# Simulated properties of Ca2Hf3Se8S24, polymorph S2 (part 1 of 2)

The nominal charges in Ca2Hf3Se8S24 are Ca +2, Hf +4, Se +4 and S -2. A structure search gave the polymorphs and their orderings their names. “The learned potential” is the interatomic potential of that search. PET-MAD and PET-OMat are open learned potentials, and are named wherever they're used. Our DFT code, like VASP, is a plane-wave DFT code. These logs supplement a report on the compound, whose other calculations supply the inputs that aren't derived here.

S2, an ordered state, as relaxed in r²SCAN+rVV10 with no U, in fractional coordinates:
P1; a 8.119, b 8.666, c 14.034, α 77.7, β 89.4, γ 74.5
Ca 0.252 0.800 0.467
Ca 0.855 0.319 0.476
Hf 0.828 0.046 0.296
Hf 0.593 0.523 0.700
Hf 0.762 0.768 0.505
Se 0.036 0.534 0.084
Se 0.500 0.629 0.052
Se 0.266 0.691 0.268
Se 0.261 0.283 0.109
Se 0.083 0.643 0.924
Se 0.289 0.796 0.930
Se 0.507 0.343 0.875
Se 0.034 0.010 0.036
S 0.670 0.016 0.150
S 0.712 0.459 0.872
S 0.275 0.677 0.687
S 0.680 0.340 0.299
S 0.021 0.585 0.447
S 0.845 0.725 0.331
S 0.527 0.993 0.389
S 0.642 0.816 0.674
S 0.943 0.303 0.288
S 0.649 0.067 0.871
S 0.149 0.953 0.277
S 0.852 0.098 0.796
S 0.306 0.467 0.635
S 0.174 0.303 0.722
S 0.578 0.573 0.510
S 0.911 0.985 0.485
S 0.185 0.188 0.989
S 0.307 0.098 0.682
S 0.234 0.127 0.532
S 0.867 0.629 0.678
S 0.469 0.756 0.171
S 0.810 0.178 0.102
S 0.740 0.242 0.663
S 0.421 0.199 0.447
Ca has 7 or 8 S at 2.74–3.24 Å; Hf has 7 or 8 S at 2.46–2.86 Å; Se has 0 to 2 S at 2.16–2.37 Å; S–S contacts of 1.99–2.18 Å; Se–Se contacts of 2.31–2.41 Å.
By those neighbours, the Ca polyhedra share corners and edges with one another and form sheets; the Hf polyhedra share faces with one another and form isolated groups; the Se polyhedra share corners with one another and form isolated groups. All the bonds between cations and anions together form isolated groups and sheets.

A calculation below may use another cell or other axes, or relax the structure again.

## Charges and bonding of Ca2Hf3Se8S24 in polymorph S2

It is one ordered structure, in space group P1.

Bader's analysis divides space at the surfaces across which the electron density has no gradient, so that each nucleus has a basin. The basins were found in the density of all electrons, rebuilt from the projector-augmented waves, with the weights of Yu and Trinkle in critic2. The smooth valence density was then added up in them, since a grid can't resolve the cusps at the nuclei.

The cell has 37 atoms, and these vectors in Å, which fix the axes x, y and z and all fractional coordinates: a₁ = (8.1189, 0.0051, 0.0053); a₂ = (2.3169, 8.3507, -0.0107); a₃ = (0.1329, 3.0734, 13.6927). The density is that of r²SCAN+rVV10 in VASP at 600 eV, on a 2×2×2 mesh of k-points, and is tabulated on a grid of 120×128×216 points.

```
       N       E                     dE             d eps       ncg     rms          rms(c)
DAV:   1    -0.489786205897E+03   -0.48979E+03   -0.95179E+00  2912   0.946E+00    0.509E+01
DAV:   2    -0.489766866838E+03    0.19339E-01   -0.78123E-01  4344   0.399E+00    0.455E+01
DAV:   3    -0.490412112352E+03   -0.64525E+00   -0.38206E+00  3816   0.518E+00    0.100E+02
DAV:   4    -0.489709419160E+03    0.70269E+00   -0.24918E+00  3752   0.464E+00    0.365E+00
DAV:   5    -0.489743731966E+03   -0.34313E-01   -0.35171E-01  3720   0.152E+00    0.630E+00
DAV:   6    -0.489743510145E+03    0.22182E-03   -0.14719E-02  3936   0.482E-01    0.310E+00
DAV:   7    -0.489743006888E+03    0.50326E-03   -0.27594E-03  3664   0.143E-01    0.858E-01
DAV:   8    -0.489743015673E+03   -0.87854E-05   -0.50911E-04  3992   0.690E-02    0.414E-01
DAV:   9    -0.489743012431E+03    0.32415E-05   -0.21339E-05  2128   0.196E-02
   1 F= -.48974301E+03 E0= -.48974301E+03  d E =-.267789E-47
```

This is critic2's table, with the atoms in order of atomic number. Volumes are in bohr³, each of 0.14818 Å³. The last column has the valence electrons in each basin, and the columns cp, ncp and mult, which label the sites, aren't used. Nor are Pop and Lap, the sums of the whole density and its Laplacian, which the cusps spoil.

```
* Integrated atomic properties
# Integrable properties 1 to 4
# Id   cp   ncp   Name  Z   mult     Volume            Pop             Lap          electrons
  1    1    1      S    16  --   1.91951212E+02  1.61131598E+01  2.29969067E-01  6.40267842E+00
  2    2    2      S    16  --   1.94979460E+02  1.61751914E+01 -3.68787558E+00  6.51506627E+00
  3    3    3      S    16  --   1.88164959E+02  1.64672828E+01  2.11532213E-01  6.46419195E+00
  4    4    4      S    16  --   1.88493687E+02  1.61858267E+01 -6.21428613E-01  6.55996739E+00
  5    5    5      S    16  --   1.75084752E+02  1.62637460E+01 -7.10214060E-02  6.64889871E+00
  6    6    6      S    16  --   1.71626518E+02  1.62648700E+01 -3.86618278E+00  6.53740923E+00
  7    7    7      S    16  --   1.69232474E+02  1.71409891E+01 -5.27878854E-01  6.58627817E+00
  8    8    8      S    16  --   1.86750675E+02  1.62454132E+01 -4.60977377E+00  6.53443995E+00
  9    9    9      S    16  --   1.80765416E+02  1.68716920E+01 -2.41301150E+00  6.52693690E+00
  10   10   10     S    16  --   1.98143245E+02  1.59999280E+01 -4.69580459E-01  6.10820862E+00
  11   11   11     S    16  --   1.65290221E+02  1.76473995E+01 -3.45332875E-01  6.66819033E+00
  12   12   12     S    16  --   1.72288667E+02  1.58467885E+01 -1.21435199E-01  5.97086872E+00
  13   13   13     S    16  --   1.37714227E+02  1.62712480E+01  3.14832786E-01  6.15490321E+00
  14   14   14     S    16  --   1.65339538E+02  1.65885685E+01  1.00197714E+00  5.99677925E+00
  15   15   15     S    16  --   1.88299735E+02  1.69308612E+01 -1.47891652E+00  7.20679253E+00
  16   16   16     S    16  --   1.91913810E+02  1.71847078E+01 -8.84418160E-01  7.22296560E+00
  17   17   17     S    16  --   1.80693290E+02  1.61888168E+01  1.62491369E-01  6.24787831E+00
  18   18   18     S    16  --   1.67700961E+02  1.56576196E+01 -2.17087001E-01  5.95812020E+00
  19   19   19     S    16  --   1.59856019E+02  1.66929526E+01  1.11482942E+00  6.19060378E+00
  20   20   20     S    16  --   1.69124431E+02  1.62308891E+01 -1.42586115E+00  6.53095423E+00
  21   21   21     S    16  --   1.74695737E+02  1.64827143E+01  2.39476560E-01  6.21296921E+00
  22   22   22     S    16  --   1.54771977E+02  1.70731040E+01  9.50226809E-01  6.23155432E+00
  23   23   23     S    16  --   1.83450293E+02  1.70272124E+01 -1.04885339E+00  6.63362007E+00
  24   24   24     S    16  --   1.82196554E+02  1.56081902E+01  3.16994874E-03  5.99472986E+00
  25   25   25     Ca   20  --   9.25573542E+01  1.82506996E+01 -7.10596675E-01  8.47149231E+00
  26   26   26     Ca   20  --   9.18944459E+01  1.79136049E+01  4.88613987E-01  8.49063865E+00
  27   27   27     Se   34  --   2.18485412E+02  3.26255090E+01 -2.38957264E-01  5.95919620E+00
  28   28   28     Se   34  --   2.11798383E+02  3.26531872E+01  1.47034447E+00  5.80259831E+00
  29   29   29     Se   34  --   2.00130973E+02  3.30166977E+01  4.88909553E-01  5.87375250E+00
  30   30   30     Se   34  --   2.01624522E+02  3.24387234E+01 -9.22621638E-01  5.84611709E+00
  31   31   31     Se   34  --   2.16811288E+02  3.34991243E+01 -5.90379302E-01  6.00899553E+00
  32   32   32     Se   34  --   2.03119799E+02  3.44357225E+01 -4.44328429E-01  6.03988013E+00
  33   33   33     Se   34  --   1.68308423E+02  4.07131239E+01  2.00220918E+00  5.88733631E+00
  34   34   34     Se   34  --   1.73133003E+02  3.34918685E+01  4.61096057E-01  5.77150913E+00
  35   35   35     Hf   72  --   8.33994544E+01  6.89657084E+01  7.62131245E+00  9.91240977E+00
  36   36   36     Hf   72  --   8.34814741E+01  7.21851261E+01  8.28980653E+00  9.92539978E+00
  37   37   37     Hf   72  --   8.23681899E+01  6.70759039E+01 -3.55256980E-01  9.90566852E+00
------------------------------------------------------------------------------------------------
  Sum                            6.26564058E+03  9.12424171E+02 -5.84399196E-12  2.47999999E+02
```

critic2 took 15.7 s, reading the grids included, with 16 threads (AMD EPYC).

The basins hold 248.000 of the cell's 248 valence electrons, and fill 928.47 of its 928.47 Å³. An atom's charge is the valence count that the calculation gives it, less the electrons N in its basin. Its radius is that of a sphere of the basin's volume.

| Site | Atoms | Fractional position | Valence | N | Charge (e) | Volume (Å³) | Radius (Å) |
| --- | --- | --- | --- | --- | --- | --- | --- |
| Ca1 | 1 | 0.252 0.800 0.467 | 10 | 8.472 | +1.528 | 13.72 | 1.48 |
| Ca2 | 1 | 0.855 0.319 0.476 | 10 | 8.491 | +1.509 | 13.62 | 1.48 |
| Hf1 | 1 | 0.828 0.046 0.296 | 12 | 9.912 | +2.088 | 12.36 | 1.43 |
| Hf2 | 1 | 0.593 0.523 0.700 | 12 | 9.925 | +2.075 | 12.37 | 1.43 |
| Hf3 | 1 | 0.762 0.768 0.505 | 12 | 9.906 | +2.094 | 12.21 | 1.43 |
| Se1 | 1 | 0.036 0.534 0.084 | 6 | 5.959 | +0.041 | 32.38 | 1.98 |
| Se2 | 1 | 0.500 0.629 0.052 | 6 | 5.803 | +0.197 | 31.39 | 1.96 |
| Se3 | 1 | 0.266 0.691 0.268 | 6 | 5.874 | +0.126 | 29.66 | 1.92 |
| Se4 | 1 | 0.261 0.283 0.109 | 6 | 5.846 | +0.154 | 29.88 | 1.92 |
| Se5 | 1 | 0.083 0.643 0.924 | 6 | 6.009 | -0.009 | 32.13 | 1.97 |
| Se6 | 1 | 0.289 0.796 0.930 | 6 | 6.040 | -0.040 | 30.10 | 1.93 |
| Se7 | 1 | 0.507 0.343 0.875 | 6 | 5.887 | +0.113 | 24.94 | 1.81 |
| Se8 | 1 | 0.034 0.010 0.036 | 6 | 5.771 | +0.229 | 25.66 | 1.83 |
| S1 | 1 | 0.670 0.016 0.150 | 6 | 6.403 | -0.403 | 28.44 | 1.89 |
| S2 | 1 | 0.712 0.459 0.872 | 6 | 6.515 | -0.515 | 28.89 | 1.90 |
| S3 | 1 | 0.275 0.677 0.687 | 6 | 6.464 | -0.464 | 27.88 | 1.88 |
| S4 | 1 | 0.680 0.340 0.299 | 6 | 6.560 | -0.560 | 27.93 | 1.88 |
| S5 | 1 | 0.021 0.585 0.447 | 6 | 6.649 | -0.649 | 25.94 | 1.84 |
| S6 | 1 | 0.845 0.725 0.331 | 6 | 6.537 | -0.537 | 25.43 | 1.82 |
| S7 | 1 | 0.527 0.993 0.389 | 6 | 6.586 | -0.586 | 25.08 | 1.82 |
| S8 | 1 | 0.642 0.816 0.674 | 6 | 6.534 | -0.534 | 27.67 | 1.88 |
| S9 | 1 | 0.943 0.303 0.288 | 6 | 6.527 | -0.527 | 26.79 | 1.86 |
| S10 | 1 | 0.649 0.067 0.871 | 6 | 6.108 | -0.108 | 29.36 | 1.91 |
| S11 | 1 | 0.149 0.953 0.277 | 6 | 6.668 | -0.668 | 24.49 | 1.80 |
| S12 | 1 | 0.852 0.098 0.796 | 6 | 5.971 | +0.029 | 25.53 | 1.83 |
| S13 | 1 | 0.306 0.467 0.635 | 6 | 6.155 | -0.155 | 20.41 | 1.70 |
| S14 | 1 | 0.174 0.303 0.722 | 6 | 5.997 | +0.003 | 24.50 | 1.80 |
| S15 | 1 | 0.578 0.573 0.510 | 6 | 7.207 | -1.207 | 27.90 | 1.88 |
| S16 | 1 | 0.911 0.985 0.484 | 6 | 7.223 | -1.223 | 28.44 | 1.89 |
| S17 | 1 | 0.185 0.188 0.989 | 6 | 6.248 | -0.248 | 26.78 | 1.86 |
| S18 | 1 | 0.307 0.098 0.682 | 6 | 5.958 | +0.042 | 24.85 | 1.81 |
| S19 | 1 | 0.234 0.127 0.532 | 6 | 6.191 | -0.191 | 23.69 | 1.78 |
| S20 | 1 | 0.867 0.629 0.678 | 6 | 6.531 | -0.531 | 25.06 | 1.82 |
| S21 | 1 | 0.469 0.756 0.171 | 6 | 6.213 | -0.213 | 25.89 | 1.84 |
| S22 | 1 | 0.810 0.178 0.102 | 6 | 6.232 | -0.232 | 22.93 | 1.76 |
| S23 | 1 | 0.740 0.242 0.663 | 6 | 6.634 | -0.634 | 27.18 | 1.87 |
| S24 | 1 | 0.421 0.199 0.447 | 6 | 5.995 | +0.005 | 27.00 | 1.86 |

For an error bar the charges were found again in r²SCAN with lighter settings: 500 eV, a 2×2×1 mesh, a grid of 96×108×180 points and no rVV10.

```
* Integrated atomic properties
# Integrable properties 1 to 4
# Id   cp   ncp   Name  Z   mult     Volume            Pop             Lap          electrons
  1    1    1      S    16  --   1.91668062E+02  1.66616215E+01  2.40331923E-01  6.40088608E+00
  2    2    2      S    16  --   1.94972782E+02  1.60851670E+01 -1.89848536E-01  6.51374870E+00
  3    3    3      S    16  --   1.88031168E+02  1.58775639E+01 -5.98157562E-01  6.46097978E+00
  4    4    4      S    16  --   1.88435421E+02  1.65415796E+01  8.88305483E-01  6.55847551E+00
  5    5    5      S    16  --   1.74977268E+02  1.66594523E+01  1.81877120E-01  6.64805701E+00
  6    6    6      S    16  --   1.71754750E+02  1.62637599E+01  8.20369821E-01  6.53705055E+00
  7    7    7      S    16  --   1.68951679E+02  1.65186078E+01 -1.40229010E-01  6.58209548E+00
  8    8    8      S    16  --   1.87013313E+02  1.61933230E+01 -5.30456130E-01  6.53428799E+00
  9    9    9      S    16  --   1.80877252E+02  1.59939061E+01  1.80393215E+00  6.52650040E+00
  10   10   10     S    16  --   1.98253106E+02  1.58565962E+01  1.44671803E-01  6.10896819E+00
  11   11   11     S    16  --   1.65143641E+02  1.68440729E+01 -2.18443608E-01  6.66696038E+00
  12   12   12     S    16  --   1.72167482E+02  1.54998799E+01 -4.16449069E-01  5.97086678E+00
  13   13   13     S    16  --   1.37674412E+02  1.54915170E+01  7.38949052E-01  6.15635901E+00
  14   14   14     S    16  --   1.65224920E+02  1.57558992E+01  1.84409403E-01  5.99611020E+00
  15   15   15     S    16  --   1.88140945E+02  1.67631724E+01  5.94686519E+00  7.20526748E+00
  16   16   16     S    16  --   1.91801548E+02  1.66435676E+01  3.47776315E+00  7.22142818E+00
  17   17   17     S    16  --   1.80813504E+02  1.66800360E+01  1.17244657E-01  6.24865321E+00
  18   18   18     S    16  --   1.67822385E+02  1.53499369E+01 -6.71629995E-01  5.95791911E+00
  19   19   19     S    16  --   1.59669868E+02  1.56677338E+01  1.97917270E-01  6.19045276E+00
  20   20   20     S    16  --   1.68606726E+02  1.82698286E+01  3.90358486E+00  6.52745507E+00
  21   21   21     S    16  --   1.74661935E+02  1.61794166E+01 -4.28800328E-01  6.21301223E+00
  22   22   22     S    16  --   1.54899774E+02  1.58512666E+01  8.05324502E-01  6.23266694E+00
  23   23   23     S    16  --   1.83473426E+02  1.69388296E+01 -1.43755560E-01  6.63285804E+00
  24   24   24     S    16  --   1.82121640E+02  1.52463083E+01  3.24465880E-01  5.99469917E+00
  25   25   25     Ca   20  --   9.27560162E+01  1.80605985E+01 -5.32531810E-01  8.47195731E+00
  26   26   26     Ca   20  --   9.22070986E+01  1.77776365E+01  3.19014510E-01  8.49156942E+00
  27   27   27     Se   34  --   2.18505544E+02  3.25155014E+01 -4.68071434E-02  5.95927967E+00
  28   28   28     Se   34  --   2.11627728E+02  3.34802228E+01  2.06702692E-01  5.80208672E+00
  29   29   29     Se   34  --   2.00100045E+02  3.22480446E+01  1.17571363E-01  5.87345745E+00
  30   30   30     Se   34  --   2.01456583E+02  3.22829768E+01 -3.04454363E-01  5.84534562E+00
  31   31   31     Se   34  --   2.17002522E+02  3.24605978E+01  5.09821044E-01  6.00975836E+00
  32   32   32     Se   34  --   2.03242369E+02  3.26541163E+01  4.06104326E-01  6.04006962E+00
  33   33   33     Se   34  --   1.68176172E+02  3.23657096E+01  3.61697942E-01  5.88607285E+00
  34   34   34     Se   34  --   1.73161537E+02  3.23490541E+01 -2.21833819E-01  5.77187143E+00
  35   35   35     Hf   72  --   8.37401392E+01  6.56313182E+01 -5.58542850E+00  9.91909421E+00
  36   36   36     Hf   72  --   8.37500439E+01  6.75542198E+01 -1.84465046E+00  9.93099716E+00
  37   37   37     Hf   72  --   8.27577729E+01  7.76602920E+01 -9.82344824E+00  9.91268115E+00
------------------------------------------------------------------------------------------------
  Sum                            6.26564058E+03  8.96873331E+02  4.15312229E-12  2.47999999E+02
```

critic2 took 9.6 s, reading the grids included, with 16 threads (Intel(R) Xeon(R) Processor).

Then they were found with those settings in the hybrid HSE06.

```
       N       E                     dE             d eps       ncg     rms          rms(c)
DAV:   1    -0.239227533988E+03   -0.23923E+03   -0.70795E+00  1576   0.944E+00    0.164E+02
DAV:   2    -0.239340289984E+03   -0.11276E+00   -0.74362E-01  2120   0.313E+00    0.187E+02
DAV:   3    -0.239330663108E+03    0.96269E-02   -0.35648E-02  2172   0.634E-01    0.153E+02
DAV:   4    -0.239326261471E+03    0.44016E-02   -0.14514E-02  1668   0.299E-01    0.120E+02
DAV:   5    -0.239325559265E+03    0.70221E-03   -0.57151E-03  1728   0.218E-01    0.931E+01
DAV:   6    -0.239325346091E+03    0.21317E-03   -0.11071E-03   944   0.128E-01    0.707E+01
DAV:   7    -0.239325266215E+03    0.79876E-04   -0.70435E-04   812   0.171E-01    0.536E+01
DAV:   8    -0.239325292738E+03   -0.26523E-04   -0.76919E-04   772   0.169E-01    0.412E+01
DAV:   9    -0.239325369459E+03   -0.76722E-04   -0.67933E-04   732   0.185E-01    0.315E+01
DAV:  10    -0.239325457869E+03   -0.88409E-04   -0.62035E-04   720   0.173E-01    0.243E+01
DAV:  11    -0.239325544195E+03   -0.86327E-04   -0.51807E-04   720   0.167E-01    0.187E+01
DAV:  12    -0.239325616758E+03   -0.72563E-04   -0.41416E-04   696   0.149E-01    0.146E+01
DAV:  13    -0.239325674035E+03   -0.57277E-04   -0.31861E-04   696   0.134E-01    0.114E+01
DAV:  14    -0.239325718074E+03   -0.44038E-04   -0.23952E-04   696   0.117E-01
   1 F= -.23932572E+03 E0= -.23932572E+03  d E =-.119718E-39
```

```
* Integrated atomic properties
# Integrable properties 1 to 4
# Id   cp   ncp   Name  Z   mult     Volume            Pop             Lap          electrons
  1    1    1      S    16  --   1.92013361E+02  1.66712096E+01  2.45446098E-01  6.41020425E+00
  2    2    2      S    16  --   1.94998942E+02  1.60912850E+01 -1.32667301E-01  6.52001917E+00
  3    3    3      S    16  --   1.87859961E+02  1.58769728E+01 -5.69684404E-01  6.46064753E+00
  4    4    4      S    16  --   1.88669261E+02  1.65536966E+01  9.61385828E-01  6.57031565E+00
  5    5    5      S    16  --   1.74876341E+02  1.66631030E+01  3.03655092E-01  6.65162365E+00
  6    6    6      S    16  --   1.71439144E+02  1.62619333E+01  6.69599704E-01  6.53518666E+00
  7    7    7      S    16  --   1.68564530E+02  1.65139784E+01 -1.85598325E-01  6.57747851E+00
  8    8    8      S    16  --   1.86813965E+02  1.61944084E+01 -7.71482402E-01  6.53543162E+00
  9    9    9      S    16  --   1.81152513E+02  1.60066026E+01  1.77424006E+00  6.53885274E+00
  10   10   10     S    16  --   1.98229958E+02  1.58576395E+01  1.50537122E-01  6.11035830E+00
  11   11   11     S    16  --   1.65067124E+02  1.68508683E+01 -2.06030738E-01  6.67345618E+00
  12   12   12     S    16  --   1.72477310E+02  1.55071429E+01 -4.24001783E-01  5.97830157E+00
  13   13   13     S    16  --   1.37650484E+02  1.54938514E+01  7.00041010E-01  6.15887236E+00
  14   14   14     S    16  --   1.64967930E+02  1.57494673E+01  2.18137585E-01  5.98995750E+00
  15   15   15     S    16  --   1.88156775E+02  1.67725046E+01  5.96105519E+00  7.21442637E+00
  16   16   16     S    16  --   1.91869331E+02  1.66519365E+01  3.53721424E+00  7.22957872E+00
  17   17   17     S    16  --   1.81023847E+02  1.66952594E+01  1.36587926E-01  6.26380372E+00
  18   18   18     S    16  --   1.67734968E+02  1.53472104E+01 -6.63415918E-01  5.95549448E+00
  19   19   19     S    16  --   1.59302923E+02  1.56647114E+01  1.51198563E-01  6.18778654E+00
  20   20   20     S    16  --   1.68424423E+02  1.82728207E+01  3.99968641E+00  6.53044155E+00
  21   21   21     S    16  --   1.74849908E+02  1.61928668E+01 -3.98974567E-01  6.22633625E+00
  22   22   22     S    16  --   1.54847757E+02  1.58616416E+01  7.01829660E-01  6.24275176E+00
  23   23   23     S    16  --   1.83280566E+02  1.69386648E+01 -1.55109687E-01  6.63287052E+00
  24   24   24     S    16  --   1.82044398E+02  1.52422990E+01  2.93450744E-01  5.99090311E+00
  25   25   25     Ca   20  --   9.24878690E+01  1.80465142E+01 -7.99974047E-01  8.45802791E+00
  26   26   26     Ca   20  --   9.20260933E+01  1.77646764E+01  2.69502781E-01  8.47864795E+00
  27   27   27     Se   34  --   2.18721836E+02  3.25142070E+01  1.91951667E-02  5.95816796E+00
  28   28   28     Se   34  --   2.11619901E+02  3.34717566E+01  1.34240254E-01  5.79370967E+00
  29   29   29     Se   34  --   2.00199241E+02  3.22405824E+01  1.08009628E-01  5.86594115E+00
  30   30   30     Se   34  --   2.01214115E+02  3.22705233E+01 -3.21433990E-01  5.83301208E+00
  31   31   31     Se   34  --   2.17336450E+02  3.24610936E+01  4.61760524E-01  6.01045828E+00
  32   32   32     Se   34  --   2.03662761E+02  3.26626836E+01  4.32269684E-01  6.04871422E+00
  33   33   33     Se   34  --   1.67855078E+02  3.23531049E+01  3.28801781E-01  5.87345847E+00
  34   34   34     Se   34  --   1.72714025E+02  3.23279837E+01 -2.15958387E-01  5.75080050E+00
  35   35   35     Hf   72  --   8.41338206E+01  6.56251023E+01 -5.62212398E+00  9.91249007E+00
  36   36   36     Hf   72  --   8.41385788E+01  6.75478138E+01 -2.00529854E+00  9.92417436E+00
  37   37   37     Hf   72  --   8.32150887E+01  7.76550265E+01 -9.08609099E+00  9.90729785E+00
------------------------------------------------------------------------------------------------
  Sum                            6.26564058E+03  8.96873143E+02 -3.01092484E-12  2.47999999E+02
```

The error bar is the root of the sum of the squares of the two changes in each element's mean. It covers the settings and the choice between these two functionals, and not the choice of how to divide space.

| Element | First run (e) | Lighter settings (e) | HSE06 (e) | ± |
| --- | --- | --- | --- | --- |
| Ca | +1.519 | +1.518 | +1.532 | 0.014 |
| Hf | +2.086 | +2.079 | +2.085 | 0.009 |
| Se | +0.101 | +0.101 | +0.108 | 0.007 |
| S | -0.421 | -0.420 | -0.424 | 0.004 |

Hirshfeld's rule divides space otherwise. It shares the density at each point among the atoms in proportion to their free, neutral densities, and usually gives smaller charges. Here it was applied to the smooth valence density of the first run.

```
* Integrated atomic properties
# Integrable properties 1 to 4
# Id   cp   ncp   Name  Z   mult     Volume            Pop             Lap          electrons
  1    1    1      S    16  --   1.70482345E+02  1.58227585E+01 -3.56794334E-01  6.11104026E+00
  2    2    2      S    16  --   1.73165277E+02  1.57697730E+01 -3.20843837E-01  6.09731163E+00
  3    3    3      S    16  --   1.61571037E+02  1.60747115E+01 -5.68788709E-01  6.07276578E+00
  4    4    4      S    16  --   1.61451773E+02  1.57353101E+01 -5.71712624E-01  6.11143583E+00
  5    5    5      S    16  --   1.41739439E+02  1.56908980E+01 -7.94754578E-01  6.07926551E+00
  6    6    6      S    16  --   1.48409867E+02  1.57811482E+01 -6.07686738E-01  6.05411754E+00
  7    7    7      S    16  --   1.41021233E+02  1.66148259E+01 -7.46841803E-01  6.06170792E+00
  8    8    8      S    16  --   1.61237471E+02  1.57828142E+01 -5.41166122E-01  6.07154094E+00
  9    9    9      S    16  --   1.56200606E+02  1.64497868E+01 -5.84254605E-01  6.10752293E+00
  10   10   10     S    16  --   1.91428316E+02  1.59189003E+01 -8.94456785E-02  6.02136781E+00
  11   11   11     S    16  --   1.40497675E+02  1.71204956E+01 -6.01963775E-01  6.13486079E+00
  12   12   12     S    16  --   1.70195888E+02  1.58506827E+01 -4.20642122E-02  5.97453076E+00
  13   13   13     S    16  --   1.28475486E+02  1.60462888E+01 -3.24947634E-01  5.93097134E+00
  14   14   14     S    16  --   1.60891788E+02  1.65396266E+01 -1.26472248E-01  5.94792836E+00
  15   15   15     S    16  --   1.37125078E+02  1.59612208E+01 -1.16869136E+00  6.24235202E+00
  16   16   16     S    16  --   1.39093021E+02  1.62116370E+01 -1.16732512E+00  6.25482756E+00
  17   17   17     S    16  --   1.68165817E+02  1.59988117E+01 -6.22529811E-02  6.03732886E+00
  18   18   18     S    16  --   1.64696387E+02  1.56473338E+01 -6.13162181E-02  5.94802763E+00
  19   19   19     S    16  --   1.40761468E+02  1.64345261E+01 -4.89273858E-01  5.93547117E+00
  20   20   20     S    16  --   1.47986405E+02  1.57595761E+01 -5.28607216E-01  6.05870486E+00
  21   21   21     S    16  --   1.65934933E+02  1.62877042E+01 -7.44225711E-02  5.99801218E+00
  22   22   22     S    16  --   1.48640512E+02  1.68221649E+01 -2.39449974E-01  5.97389907E+00
  23   23   23     S    16  --   1.50227576E+02  1.65401146E+01 -6.57116102E-01  6.14904110E+00
  24   24   24     S    16  --   1.68180075E+02  1.55451271E+01 -1.86840526E-01  5.93243759E+00
  25   25   25     Ca   20  --   1.99232636E+02  1.96345681E+01  2.47904459E+00  9.82804848E+00
  26   26   26     Ca   20  --   2.06117100E+02  1.92890827E+01  2.42455205E+00  9.84118653E+00
  27   27   27     Se   34  --   2.20388684E+02  3.26452297E+01  4.89745456E-02  5.97943458E+00
  28   28   28     Se   34  --   2.17248645E+02  3.27903722E+01  7.19009430E-02  5.95111962E+00
  29   29   29     Se   34  --   1.96802516E+02  3.30656198E+01 -1.56509604E-01  5.94645926E+00
  30   30   30     Se   34  --   2.08243801E+02  3.25525612E+01  4.87506377E-02  5.97080666E+00
  31   31   31     Se   34  --   2.16366710E+02  3.34978625E+01  1.77434074E-02  6.00814625E+00
  32   32   32     Se   34  --   2.03938726E+02  3.43881618E+01 -3.37787534E-02  5.99300303E+00
  33   33   33     Se   34  --   1.73610678E+02  4.07348423E+01 -1.18137582E-01  5.93229308E+00
  34   34   34     Se   34  --   1.82635998E+02  3.36762405E+01  9.00594953E-02  5.97309692E+00
  35   35   35     Hf   72  --   1.66884277E+02  7.08052850E+01  2.07808389E+00  1.17561533E+01
  36   36   36     Hf   72  --   1.70549149E+02  7.40351587E+01  2.10232970E+00  1.17739838E+01
  37   37   37     Hf   72  --   1.66042184E+02  6.89029499E+01  1.86001950E+00  1.17397985E+01
------------------------------------------------------------------------------------------------
  Sum                            6.26564058E+03  9.12424171E+02  1.52255986E-11  2.47999999E+02
```

critic2 took 24.9 s, reading the grids included, with 16 threads (AMD EPYC).

| Element | Valence | Mean N | Hirshfeld charge (e) | Bader charge (e) |
| --- | --- | --- | --- | --- |
| Ca | 10 | 9.835 | +0.165 | +1.519 |
| Hf | 12 | 11.757 | +0.243 | +2.086 |
| Se | 6 | 5.969 | +0.031 | +0.101 |
| S | 6 | 6.054 | -0.054 | -0.421 |

The nominal charges are oxidation states that were assumed with the composition, and not calculated, so they need not be this structure's. Against them the mean Bader charges are Ca +1.52 for +2 (76%), Hf +2.09 for +4 (52%), Se +0.10 for +4 (3%) and S -0.42 for -2 (21%).

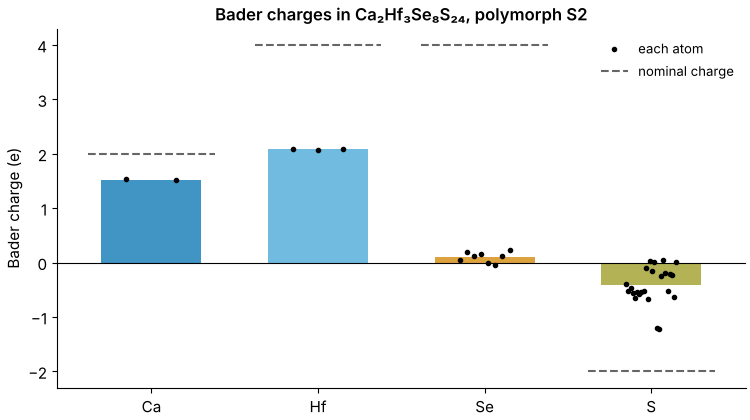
The Bader charge of each atom (dots) and each element's mean (bars), with the assumed nominal charges (dashed).

Neighbours are pairs with no third atom in the sphere that they span, and within 1.2 times either atom's nearest distance, with each distance scaled by the two covalent radii. A contact with under a fifth of the density of the densest one between the same elements is left out, as is one whose line dips twice. Along each pair's straight line the density of all electrons was interpolated, and its least value found. That lies close to the bond critical point of an unbent bond. It is low where closed shells touch, and higher where electrons are shared. Its place divides the distance into two radii.

| Pair | Distance (Å) | In the cell | Least density (e/Å³) | First radius (Å) | Second radius (Å) |
| --- | --- | --- | --- | --- | --- |
| S10–S12 | 1.993 | 1 | 1.147 | 1.00 | 1.00 |
| S14–S18 | 2.008 | 1 | 1.113 | 1.00 | 1.00 |
| S1–S22 | 2.035 | 1 | 1.034 | 1.00 | 1.04 |
| S13–S3 | 2.048 | 1 | 1.006 | 1.06 | 0.98 |
| S19–S24 | 2.066 | 1 | 1.013 | 1.05 | 1.01 |
| S12–S23 | 2.074 | 1 | 0.990 | 1.04 | 1.04 |
| S20–S8 | 2.083 | 1 | 0.931 | 1.04 | 1.04 |
| S4–S9 | 2.085 | 1 | 0.929 | 1.04 | 1.04 |
| S24–S7 | 2.093 | 1 | 0.960 | 1.07 | 1.03 |
| S5–S6 | 2.110 | 1 | 0.902 | 1.05 | 1.05 |
| S18–S19 | 2.139 | 1 | 0.892 | 1.07 | 1.07 |
| S13–S14 | 2.176 | 1 | 0.840 | 1.09 | 1.09 |
| Se7–S2 | 2.157 | 1 | 0.874 | 1.08 | 1.08 |
| Se2–S21 | 2.164 | 1 | 0.876 | 1.06 | 1.10 |
| Se4–S17 | 2.186 | 1 | 0.848 | 1.07 | 1.11 |
| Se8–S17 | 2.209 | 1 | 0.822 | 1.08 | 1.13 |
| Se3–S21 | 2.236 | 1 | 0.791 | 1.10 | 1.14 |
| Se3–S11 | 2.240 | 1 | 0.770 | 1.12 | 1.12 |
| Se8–S22 | 2.333 | 1 | 0.674 | 1.14 | 1.19 |
| Se7–S10 | 2.375 | 1 | 0.625 | 1.19 | 1.19 |
| Se1–Se5 | 2.306 | 1 | 0.734 | 1.15 | 1.15 |
| Se2–Se6 | 2.370 | 1 | 0.662 | 1.19 | 1.19 |
| Se1–Se4 | 2.397 | 1 | 0.644 | 1.20 | 1.20 |
| Se5–Se6 | 2.410 | 1 | 0.620 | 1.21 | 1.21 |
| Hf3–S16 | 2.458 | 1 | 0.533 | 1.18 | 1.28 |
| Hf2–S2 | 2.497 | 1 | 0.511 | 1.20 | 1.30 |
| Hf3–S5 | 2.510 | 1 | 0.480 | 1.20 | 1.31 |
| Hf1–S4 | 2.515 | 1 | 0.479 | 1.21 | 1.31 |
| Hf3–S20 | 2.521 | 1 | 0.472 | 1.21 | 1.31 |
| Hf1–S1 | 2.523 | 1 | 0.474 | 1.21 | 1.31 |
| Hf3–S15 | 2.525 | 1 | 0.468 | 1.21 | 1.31 |
| Hf1–S11 | 2.542 | 1 | 0.450 | 1.22 | 1.32 |
| Hf2–S3 | 2.554 | 1 | 0.446 | 1.23 | 1.33 |
| Hf2–S23 | 2.571 | 1 | 0.450 | 1.23 | 1.34 |
| Hf3–S6 | 2.601 | 1 | 0.390 | 1.25 | 1.35 |
| Hf3–S7 | 2.608 | 1 | 0.410 | 1.25 | 1.36 |
| Hf1–S9 | 2.614 | 1 | 0.387 | 1.25 | 1.36 |
| Hf2–S20 | 2.617 | 1 | 0.377 | 1.23 | 1.39 |
| Hf2–S15 | 2.618 | 1 | 0.398 | 1.26 | 1.36 |
| Hf2–S8 | 2.621 | 1 | 0.384 | 1.26 | 1.36 |
| Hf3–S8 | 2.630 | 1 | 0.369 | 1.26 | 1.37 |
| Hf1–S16 | 2.647 | 1 | 0.370 | 1.24 | 1.40 |
| Hf1–S6 | 2.694 | 1 | 0.332 | 1.27 | 1.43 |
| Hf1–S22 | 2.699 | 1 | 0.327 | 1.27 | 1.43 |
| Hf2–S13 | 2.704 | 1 | 0.298 | 1.27 | 1.43 |
| Hf1–S7 | 2.862 | 1 | 0.226 | 1.32 | 1.55 |
| Hf2–Se7 | 2.799 | 1 | 0.306 | 1.29 | 1.51 |
| Ca2–S9 | 2.744 | 1 | 0.218 | 1.23 | 1.51 |
| Ca1–S11 | 2.747 | 1 | 0.222 | 1.24 | 1.51 |
| Ca2–S16 | 2.787 | 1 | 0.189 | 1.25 | 1.53 |
| Ca2–S23 | 2.788 | 1 | 0.182 | 1.28 | 1.51 |
| Ca2–S4 | 2.810 | 1 | 0.182 | 1.26 | 1.55 |
| Ca2–S15 | 2.812 | 1 | 0.183 | 1.27 | 1.55 |
| Ca1–S15 | 2.824 | 1 | 0.181 | 1.27 | 1.55 |
| Ca1–S16 | 2.839 | 1 | 0.180 | 1.28 | 1.56 |
| Ca2–S5 | 2.921 | 1 | 0.147 | 1.31 | 1.61 |
| Ca1–S3 | 3.023 | 1 | 0.122 | 1.36 | 1.66 |
| Ca1–S5 | 3.033 | 1 | 0.117 | 1.33 | 1.70 |
| Ca2–S19 | 3.099 | 1 | 0.091 | 1.39 | 1.70 |
| Ca1–S19 | 3.122 | 1 | 0.091 | 1.37 | 1.75 |
| Ca1–S7 | 3.191 | 1 | 0.079 | 1.40 | 1.79 |
| Ca1–S13 | 3.241 | 1 | 0.070 | 1.46 | 1.78 |
| Hf1–Hf3 | 3.518 | 1 | 0.134 | 1.72 | 1.79 |
| Hf2–Hf3 | 3.600 | 1 | 0.134 | 1.80 | 1.80 |
| Ca1–Se3 | 3.122 | 1 | 0.114 | 1.37 | 1.75 |

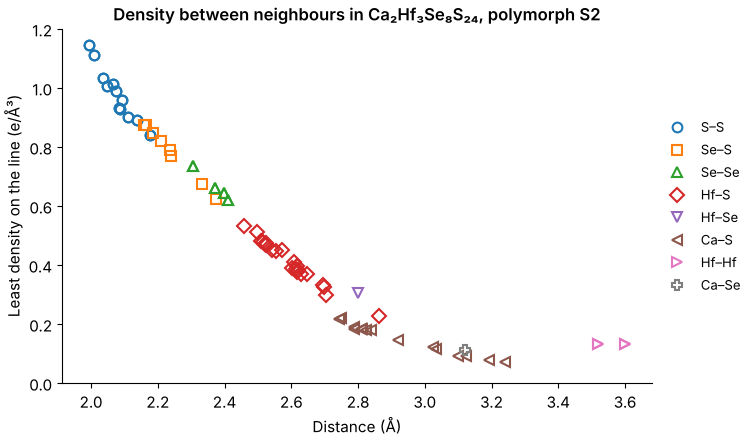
The least electron density on the straight line between each pair of neighbours, against their distance.

This is the density in e/Å³ along the densest contact of each pair of elements, against the share of the way from the first atom to the second.

| Share | S–S, 1.99 Å | Se–S, 2.16 Å | Se–Se, 2.31 Å | Hf–S, 2.46 Å | Hf–Se, 2.80 Å | Ca–S, 2.75 Å | Hf–Hf, 3.60 Å | Ca–Se, 3.12 Å |
| --- | --- | --- | --- | --- | --- | --- | --- | --- |
| 0.15 | 17.2 | 38.9 | 30.8 | 39.1 | 22.2 | 5.87 | 8.61 | 5.11 |
| 0.20 | 4.5 | 11.5 | 8.34 | 12 | 7.59 | 3.87 | 2.86 | 2.79 |
| 0.25 | 1.9 | 3.73 | 2.76 | 5.48 | 3.25 | 2.04 | 0.955 | 1.22 |
| 0.30 | 1.43 | 1.74 | 1.41 | 2.65 | 1.41 | 0.967 | 0.361 | 0.496 |
| 0.35 | 1.3 | 1.18 | 1.01 | 1.34 | 0.655 | 0.468 | 0.193 | 0.217 |
| 0.40 | 1.22 | 0.98 | 0.844 | 0.768 | 0.382 | 0.271 | 0.148 | 0.127 |
| 0.45 | 1.17 | 0.895 | 0.76 | 0.564 | 0.308 | 0.222 | 0.136 | 0.115 |
| 0.50 | 1.15 | 0.877 | 0.734 | 0.538 | 0.325 | 0.251 | 0.134 | 0.141 |
| 0.55 | 1.17 | 0.918 | 0.768 | 0.613 | 0.394 | 0.333 | 0.136 | 0.198 |
| 0.60 | 1.23 | 1.01 | 0.861 | 0.758 | 0.511 | 0.47 | 0.145 | 0.293 |
| 0.65 | 1.31 | 1.13 | 1.04 | 0.957 | 0.691 | 0.676 | 0.186 | 0.446 |
| 0.70 | 1.44 | 1.28 | 1.44 | 1.19 | 0.953 | 0.944 | 0.344 | 0.683 |
| 0.75 | 1.91 | 1.56 | 2.78 | 1.42 | 1.44 | 1.24 | 0.92 | 1.06 |
| 0.80 | 4.51 | 3.07 | 8.35 | 1.99 | 3.24 | 1.59 | 2.81 | 2.06 |
| 0.85 | 17.2 | 12 | 30.8 | 6.51 | 13.3 | 3.82 | 8.56 | 7.76 |

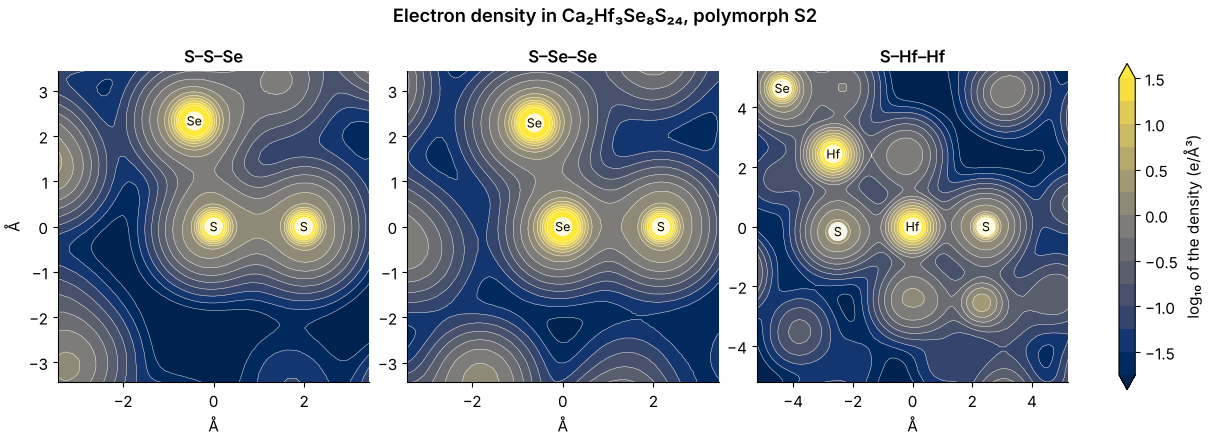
The density of all electrons in planes through S–S–Se, S–Se–Se and S–Hf–Hf, with contours a quarter of a decade apart. Atoms within 0.35 Å of a plane are labelled.

The electron localisation function, ELF, is near 1 where electrons pair, 0.5 in a uniform gas, and near 0 between closed shells. It was found from the smooth valence orbitals on a grid of 50×54×84 points, so it is only qualitative near a nucleus, and means nothing inside the cores. These are its values along the same lines.

| Share | S–S | Se–S | Se–Se | Hf–S | Hf–Se | Ca–S | Hf–Hf | Ca–Se |
| --- | --- | --- | --- | --- | --- | --- | --- | --- |
| 0.25 | 0.54 | 0.63 | 0.66 | 0.86 | 0.81 | 0.84 | 0.45 | 0.81 |
| 0.30 | 0.69 | 0.69 | 0.72 | 0.76 | 0.59 | 0.69 | 0.12 | 0.51 |
| 0.35 | 0.77 | 0.73 | 0.75 | 0.51 | 0.26 | 0.36 | 0.06 | 0.15 |
| 0.40 | 0.81 | 0.76 | 0.76 | 0.28 | 0.14 | 0.11 | 0.08 | 0.04 |
| 0.45 | 0.82 | 0.77 | 0.76 | 0.26 | 0.20 | 0.12 | 0.10 | 0.07 |
| 0.50 | 0.83 | 0.78 | 0.77 | 0.44 | 0.42 | 0.36 | 0.11 | 0.24 |
| 0.55 | 0.83 | 0.79 | 0.78 | 0.69 | 0.67 | 0.69 | 0.10 | 0.52 |
| 0.60 | 0.82 | 0.81 | 0.78 | 0.82 | 0.79 | 0.85 | 0.07 | 0.71 |
| 0.65 | 0.79 | 0.80 | 0.78 | 0.86 | 0.85 | 0.89 | 0.05 | 0.81 |
| 0.70 | 0.72 | 0.75 | 0.75 | 0.85 | 0.86 | 0.90 | 0.10 | 0.86 |
| 0.75 | 0.57 | 0.64 | 0.69 | 0.80 | 0.85 | 0.88 | 0.40 | 0.87 |

| Pair | Mean ELF where the density is least |
| --- | --- |
| S–S | 0.80 |
| Se–S | 0.77 |
| Se–Se | 0.76 |
| Hf–S | 0.30 |
| Hf–Se | 0.23 |
| Ca–S | 0.07 |
| Hf–Hf | 0.13 |
| Ca–Se | 0.06 |

Its maxima above 0.6 that lie over 0.45 Å from every nucleus mark bonding pairs, lone pairs, or the closed outer shell of an anion or a cation. One this close to a heavy atom can lie inside its core. In a void with almost no density the function is unreliable. Those over 0.5 Å beyond the nearest atom's covalent radius aren't listed. This is the highest beside each site.

| Nearest site | ELF | Fractional position | Distance (Å) | Next nearest | Its distance (Å) |
| --- | --- | --- | --- | --- | --- |
| Se8 | 0.96 | 0.080 0.944 0.095 | 0.92 | S22 | 2.57 |
| S24 | 0.96 | 0.500 0.204 0.488 | 0.88 | S19 | 2.46 |
| Se3 | 0.96 | 0.200 0.667 0.226 | 0.90 | S21 | 2.56 |
| S13 | 0.96 | 0.260 0.481 0.583 | 0.79 | S14 | 2.44 |
| S12 | 0.96 | 0.900 0.148 0.821 | 0.79 | S10 | 2.38 |
| Se2 | 0.96 | 0.460 0.537 0.071 | 0.93 | S21 | 2.60 |
| S14 | 0.96 | 0.080 0.333 0.690 | 0.84 | S18 | 2.37 |
| S19 | 0.96 | 0.140 0.204 0.524 | 0.85 | Ca2 | 2.31 |
| S10 | 0.96 | 0.680 0.019 0.929 | 0.84 | S12 | 2.41 |
| Se4 | 0.96 | 0.240 0.222 0.167 | 0.91 | S17 | 2.63 |
| S18 | 0.96 | 0.420 0.093 0.679 | 0.91 | S19 | 2.49 |
| S22 | 0.96 | 0.760 0.259 0.060 | 0.83 | S1 | 2.50 |
| Se5 | 0.96 | 0.140 0.556 0.905 | 0.87 | Se1 | 2.63 |
| Se7 | 0.95 | 0.460 0.333 0.929 | 0.84 | S2 | 2.61 |
| S17 | 0.95 | 0.120 0.278 0.952 | 0.87 | Se4 | 2.50 |
| Se1 | 0.95 | 0.080 0.593 0.119 | 0.92 | Se5 | 2.68 |
| S21 | 0.95 | 0.420 0.852 0.143 | 0.83 | Se2 | 2.47 |
| Se6 | 0.95 | 0.340 0.796 0.869 | 0.95 | Se5 | 2.78 |
| S20 | 0.95 | 0.940 0.630 0.714 | 0.79 | S8 | 2.52 |
| S8 | 0.95 | 0.640 0.870 0.714 | 0.81 | S20 | 2.53 |
| S9 | 0.94 | 0.960 0.370 0.238 | 0.85 | S4 | 2.48 |
| S7 | 0.94 | 0.440 0.981 0.357 | 0.88 | S24 | 2.45 |
| S6 | 0.94 | 0.820 0.667 0.298 | 0.81 | S5 | 2.52 |
| S4 | 0.94 | 0.620 0.407 0.250 | 0.86 | S9 | 2.56 |
| S23 | 0.94 | 0.660 0.204 0.643 | 0.88 | S12 | 2.52 |
| S5 | 0.94 | 0.020 0.481 0.452 | 0.88 | Ca2 | 2.17 |
| S3 | 0.94 | 0.220 0.759 0.643 | 0.86 | Ca1 | 2.43 |
| S2 | 0.94 | 0.780 0.444 0.917 | 0.81 | Se7 | 2.70 |
| S11 | 0.94 | 0.200 0.000 0.238 | 0.79 | Se3 | 2.53 |
| S1 | 0.94 | 0.680 0.944 0.119 | 0.82 | S22 | 2.49 |
| S15 | 0.91 | 0.620 0.481 0.488 | 0.89 | Ca2 | 2.07 |
| S16 | 0.90 | 0.900 0.074 0.500 | 0.83 | Ca2 | 2.01 |
| Hf1 | 0.88 | 0.840 0.074 0.262 | 0.50 | S22 | 2.22 |
| Hf2 | 0.88 | 0.660 0.500 0.702 | 0.53 | S20 | 2.24 |
| Hf3 | 0.87 | 0.760 0.778 0.464 | 0.55 | S6 | 2.09 |
| Ca2 | 0.87 | 0.800 0.278 0.476 | 0.64 | S16 | 2.44 |
| Ca1 | 0.87 | 0.280 0.852 0.476 | 0.59 | S19 | 2.60 |

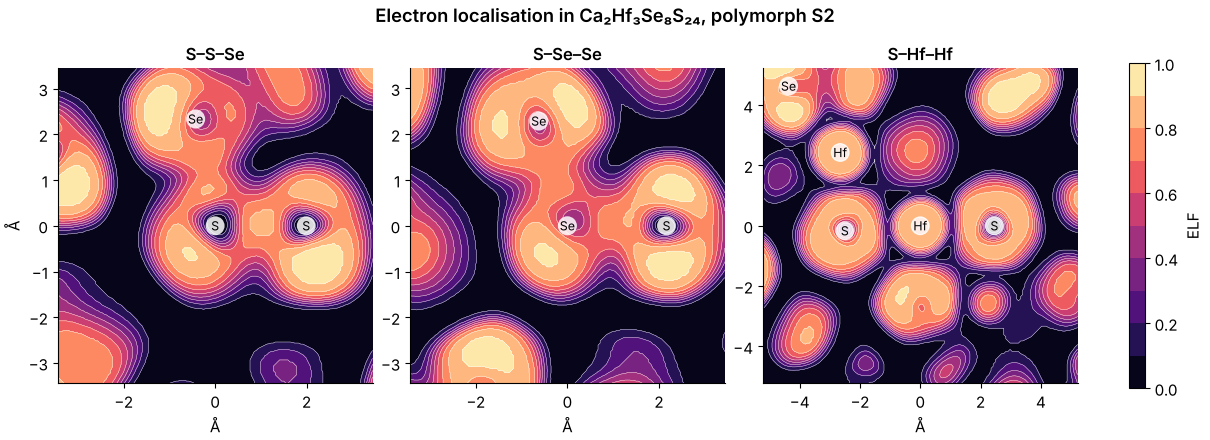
The electron localisation function of the valence electrons in planes through S–S–Se, S–Se–Se and S–Hf–Hf. Atoms within 0.35 Å of a plane are labelled, and values inside their cores mean nothing. Any specks or ragged edges where the density is low are numerical noise.

VASP averages an electron's electrostatic energy in the smooth density over a small sphere round each nucleus. Between atoms of one element, a lower energy tends to bind the core electrons more tightly. It isn't a core level, which also feels exchange and correlation, and the true shape of the atom's own shells inside its sphere. So calculated core levels can split by more or less. These are VASP's values in eV, with the atoms in order of atomic number.

```
 average (electrostatic) potential at core
       1-141.0718       2-141.1852       3-141.7451       4-141.0040       5-141.5120
       6-141.4031       7-141.5862       8-141.4852       9-140.9171      10-141.7732
      11-140.8163      12-142.1885      13-142.9361      14-142.7580      15-140.2450
      16-140.0229      17-141.7590      18-142.8789      19-142.8700      20-141.5905
      21-141.8236      22-141.9292      23-140.8413      24-142.6127      25-100.4515
      26-100.0304      27 -59.5138      28 -59.8398      29 -59.7196      30 -59.4910
      31 -59.4994      32 -59.6272      33 -60.0651      34 -59.5290      35 -95.3601
      36 -95.4746      37 -95.4374
```

| Site | Energy at the core (eV) | Below the element's mean (eV) | Madelung potential of the Bader charges (V) | Of the nominal charges (V) |
| --- | --- | --- | --- | --- |
| Ca1 | -100.451 | +0.21 | -9.02 | -41.19 |
| Ca2 | -100.030 | -0.21 | -10.00 | -49.87 |
| Hf1 | -95.360 | -0.06 | -14.31 | -39.48 |
| Hf2 | -95.475 | +0.05 | -13.24 | -48.98 |
| Hf3 | -95.437 | +0.01 | -13.33 | -61.67 |
| Se1 | -59.514 | -0.15 | -2.23 | +27.81 |
| Se2 | -59.840 | +0.18 | -3.59 | +18.74 |
| Se3 | -59.720 | +0.06 | -2.20 | -17.06 |
| Se4 | -59.491 | -0.17 | -3.35 | +11.91 |
| Se5 | -59.499 | -0.16 | -1.66 | +22.15 |
| Se6 | -59.627 | -0.03 | -0.96 | +21.50 |
| Se7 | -60.065 | +0.40 | -1.09 | -13.78 |
| Se8 | -59.529 | -0.13 | -3.90 | +4.26 |
| S1 | -141.072 | -0.55 | +2.62 | +28.22 |
| S2 | -141.185 | -0.44 | +4.48 | +36.22 |
| S3 | -141.745 | +0.12 | +5.95 | -4.42 |
| S4 | -141.004 | -0.62 | +4.98 | +7.65 |
| S5 | -141.512 | -0.11 | +7.98 | -9.46 |
| S6 | -141.403 | -0.22 | +6.08 | +7.34 |
| S7 | -141.586 | -0.04 | +7.80 | -7.78 |
| S8 | -141.485 | -0.14 | +6.51 | -10.45 |
| S9 | -140.917 | -0.71 | +4.31 | +11.64 |
| S10 | -141.773 | +0.15 | -0.90 | +17.09 |
| S11 | -140.816 | -0.81 | +7.00 | +26.47 |
| S12 | -142.189 | +0.57 | -2.31 | -2.58 |
| S13 | -142.936 | +1.31 | +2.62 | -22.87 |
| S14 | -142.758 | +1.13 | -0.54 | -19.55 |
| S15 | -140.245 | -1.38 | +14.96 | -8.05 |
| S16 | -140.023 | -1.60 | +14.89 | -9.36 |
| S17 | -141.759 | +0.14 | +0.01 | +55.66 |
| S18 | -142.879 | +1.26 | -0.85 | -27.61 |
| S19 | -142.870 | +1.25 | +2.83 | -33.57 |
| S20 | -141.590 | -0.03 | +6.69 | -8.15 |
| S21 | -141.824 | +0.20 | -0.44 | +47.22 |
| S22 | -141.929 | +0.31 | +0.69 | +37.93 |
| S23 | -140.841 | -0.78 | +6.99 | -18.30 |
| S24 | -142.613 | +0.99 | -0.55 | -26.54 |

The Madelung potentials are Ewald sums over point charges at the other nuclei. A higher one binds electrons more tightly, but it leaves out the atom's own charge and the shapes of its neighbours, so it need not follow small shifts. Their energy, E = ½ Σ qV, is -2.63 eV per atom with the Bader charges and -8.30 with the nominal ones.

## Elastic constants of Ca2Hf3Se8S24, polymorph S2

The elastic tensor says how hard the crystal is to deform in each way, and so whether it is mechanically stable, how stiff a polycrystal or a film of it would be, and how fast sound travels in it. It is found here by straining the cell a little, relaxing the atoms and reading the stress.

### The set-up

The calculations are in VASP, with the projector augmented-wave method, plane waves up to 600 eV and r²SCAN+rVV10. The cell has 37 atoms, and its k-mesh is 3×3×2, centred on Γ. There is no spin polarisation or spin–orbit coupling. Every distorted cell keeps that mesh and the same Fourier grids, of which the finer is 120×128×216, so that the errors of the grids cancel between cells. VASP calculates one fixed geometry at a time, which is called a point, and a quasi-Newton optimiser outside it moves the atoms between points, with a first guess at the curvatures that it corrects as it goes. The first point of a run starts from rough orbitals in PBE.

These settings move the minimum a little, so the cell was relaxed again, from where an earlier relaxation had ended, and then the atoms alone. The points' volumes were 928.47, 947.16, 928.31, 928.05, 928.05, 928.05, 928.05 and 928.05 Å³. The second is a deliberate change, which tests the stress against the energy. A soft crystal's stress depends strongly on where its atoms sit, so the limit on forces is 3 meV/Å, or 6 after eight points. VASP's input for the last of these points was:

```
ENCUT = 600
PREC = Normal
LASPH = True
GGA_COMPAT = False
LMAXMIX = 6
LREAL = False
ISIF = 2
ALGO = Normal
EDIFF = 1.85e-06
NELM = 100
NELMIN = 5
NBANDS = 158
ISMEAR = 0
SIGMA = 0.03
NGXF = 120
NGYF = 128
NGZF = 216
NGX = 54
NGY = 54
NGZ = 90
AMIX = 0.4
AMIX_MAG = 0.6
BMIX_MAG = 0.3
AMIN = 0.1
METAGGA = R2SCAN
LUSE_VDW = True
IVDW_NL = 2
BPARAM = 11.95
CPARAM = 0.0093
```

At the first point the electrons settled in these cycles, whose columns are the step, the energy in eV, its change, the change of the band energy, the number of evaluations, and the residuals of the orbitals and of the density:

```
DAV:   1    -0.489804239100E+03   -0.48980E+03   -0.96397E+00  3584   0.962E+00    0.508E+01
DAV:   2    -0.489783093123E+03    0.21146E-01   -0.80936E-01  5368   0.408E+00    0.457E+01
DAV:   3    -0.490577970228E+03   -0.79488E+00   -0.47554E+00  4704   0.569E+00    0.105E+02
DAV:   4    -0.489713334310E+03    0.86464E+00   -0.31971E+00  4640   0.517E+00    0.340E+00
DAV:   5    -0.489757083334E+03   -0.43749E-01   -0.44365E-01  4680   0.173E+00    0.686E+00
DAV:   6    -0.489756468762E+03    0.61457E-03   -0.15777E-02  4776   0.486E-01    0.329E+00
DAV:   7    -0.489755895224E+03    0.57354E-03   -0.37132E-03  4488   0.169E-01    0.738E-01
DAV:   8    -0.489755921819E+03   -0.26595E-04   -0.57687E-04  4872   0.756E-02    0.503E-01
DAV:   9    -0.489755922331E+03   -0.51184E-06   -0.31565E-05  4680   0.204E-02    0.414E-01
DAV:  10    -0.489755922769E+03   -0.43774E-06   -0.30315E-05  4344   0.131E-02    0.143E-01
DAV:  11    -0.489755924157E+03   -0.13881E-05   -0.47686E-06  2768   0.764E-03
```

For each point the next listing has VASP's last cycle, its energy in eV and its stress, and then the largest force. The stress is in kbar, in the order xx, yy, zz, xy, yz, zx, and is positive in compression. Below, stresses are multiplied by −0.1, to be in GPa and positive in tension, and are put in the order xx, yy, zz, yz, xz, xy.

```
point 1
DAV:  11    -0.489755924157E+03   -0.13881E-05   -0.47686E-06  2768   0.764E-03
   1 F= -.48975592E+03 E0= -.48975592E+03  d E =-.387960E-15
  in kB      -0.38253    -0.55592     0.06441    -0.06122     0.06257    -0.11975
  largest force 21.8 meV/Å
point 2
DAV:  14    -0.489736368804E+03   -0.64944E-06   -0.34980E-07  2000   0.419E-03
   1 F= -.48973637E+03 E0= -.48973637E+03  d E =-.208455E-46
  in kB      -3.37388    -3.54736    -3.11110    -0.06302     0.14568    -0.15188
  largest force 29.4 meV/Å
point 3
DAV:  13    -0.489756733586E+03    0.50567E-06   -0.66920E-07  2008   0.445E-03
   1 F= -.48975673E+03 E0= -.48975673E+03  d E =-.481185E-41
  in kB      -0.34076    -0.33391    -0.44609    -0.01173    -0.02345     0.02675
  largest force 16.4 meV/Å
point 4
DAV:   7    -0.489756932436E+03   -0.11925E-05   -0.27462E-06  2424   0.688E-03
   1 F= -.48975693E+03 E0= -.48975693E+03  d E =-.185412E-38
  in kB      -0.26779    -0.27897    -0.29310     0.00904    -0.00297     0.00575
  largest force 5.6 meV/Å
point 5
DAV:   5    -0.489756933787E+03   -0.25830E-09   -0.22681E-07  1792   0.315E-03
   1 F= -.48975693E+03 E0= -.48975693E+03  d E =-.329597E-37
  in kB      -0.27521    -0.28311    -0.30199     0.00821    -0.00275     0.00629
  largest force 5.5 meV/Å
point 6
DAV:   6    -0.489756904621E+03   -0.10896E-06   -0.25855E-06  2424   0.780E-03
   1 F= -.48975690E+03 E0= -.48975690E+03  d E =-.339715E-36
  in kB      -0.25551    -0.34074    -0.35206    -0.00138    -0.02381     0.03428
  largest force 5.2 meV/Å
point 7
DAV:   6    -0.489756952753E+03   -0.44802E-07   -0.10350E-06  2040   0.622E-03
   1 F= -.48975695E+03 E0= -.48975695E+03  d E =-.141713E-35
  in kB      -0.25593    -0.29778    -0.31995     0.00667    -0.02192     0.01898
  largest force 1.6 meV/Å
point 8
DAV:   5    -0.489756952614E+03   -0.13741E-07   -0.83657E-08  1760   0.161E-03
   1 F= -.48975695E+03 E0= -.48975695E+03  d E =-.302157E-35
  in kB      -0.25376    -0.29777    -0.31989     0.00668    -0.02107     0.01941
  largest force 1.1 meV/Å
```

The last point's cell, and its atoms' positions in Å and forces in eV/Å, follow. The atoms are in the order 24 S, 2 Ca, 8 Se and 3 Hf.

```
  volume of cell :      928.05
      direct lattice vectors                 reciprocal lattice vectors
     8.114200016  0.001251236 -0.003649847     0.123248917 -0.034328722  0.006413572
     2.322055097  8.337645592  0.004668921    -0.000030526  0.119961411 -0.026739738
     0.137871330  3.058347777 13.720385450     0.000032797 -0.000049954  0.072895055

 POSITION                                       TOTAL-FORCE (eV/Angst)
 -----------------------------------------------------------------------------------
      5.48914      0.59231      2.05616        -0.000039      0.000070     -0.000064
      6.95831      6.50150     11.96943         0.000361     -0.000051      0.000052
      3.90115      7.74051      9.42058         0.000024      0.000115      0.000190
      6.34219      3.74936      4.10288        -0.000230      0.000174     -0.000095
      1.58524      6.24015      6.13888         0.000158     -0.000069      0.000084
      8.57423      7.05061      4.54533         0.000101     -0.000066     -0.000128
      6.63160      9.46816      5.34046        -0.000134     -0.000036     -0.000131
      7.19950      8.86425      9.24620        -0.000007      0.000035      0.000050
      8.39331      3.40635      3.94735         0.000122     -0.000047      0.000110
      5.55419      3.21469     11.94456        -0.000172     -0.000172      0.000146
      3.45788      8.78574      3.80709         0.000231      0.000321      0.000312
      7.26362      3.25310     10.91943         0.000004     -0.000016     -0.000109
      3.66583      5.83108      8.71670         0.000035      0.000192     -0.000095
      2.21985      4.73346      9.91542        -0.000256     -0.000243      0.000312
      6.08747      6.34425      7.00049        -0.000321      0.000277      0.000054
      9.73885      9.69544      6.64461        -0.000034      0.000092     -0.000049
      2.06783      4.59276     13.56881         0.000076      0.000054     -0.000019
      2.80829      2.89654      9.34879         0.000358     -0.000295     -0.000056
      2.26006      2.69343      7.29283         0.000197      0.000049      0.000182
      8.59250      7.31413      9.30601         0.000155     -0.000195     -0.000097
      5.57699      6.82957      2.34734        -0.000112     -0.000212      0.000198
      6.99202      1.79942      1.40275        -0.000131     -0.000036     -0.000311
      6.66869      4.04223      9.09582        -0.000282     -0.000135     -0.000207
      3.93832      3.02967      6.13386        -0.000029     -0.000034     -0.000125
      3.96238      8.10657      6.41792         0.000274      0.000601     -0.000410
      7.73003      4.11961      6.51367        -0.000532      0.000408     -0.000868
      1.54688      4.71503      1.14116        -0.000172     -0.000010     -0.000130
      5.52860      5.41214      0.71354         0.000211      0.000094     -0.000105
      3.80286      6.57617      3.68577        -0.000024     -0.000030     -0.000115
      2.78614      2.69278      1.49286         0.000009     -0.000092     -0.000006
      2.30136      8.18371     12.67684         0.000011     -0.000270     -0.000156
      4.32285      9.48971     12.76533        -0.000052      0.000326      0.000116
      5.03315      5.52815     12.00026        -0.000131     -0.000148      0.000184
      0.30022      0.19076      0.49191        -0.000021     -0.000051      0.000010
      6.86422      1.28931      4.05206        -0.000117     -0.000802      0.000535
      6.12587      6.50104      9.61480         0.000244     -0.000214      0.000331
      8.03661      7.94598      6.92826         0.000228      0.000413      0.000408
 -----------------------------------------------------------------------------------
    total drift:                                0.003133      0.000656      0.003209
```

This is the unstrained structure of polymorph S2. Reduced by its symmetry, with the conventional cell in Å and degrees and one atom of each site, it is:

```
P1; a 8.114, b 8.655, c 14.058, α 77.7, β 89.5, γ 74.4
Ca 0.251 0.801 0.468
Ca 0.853 0.320 0.475
Hf 0.828 0.046 0.296
Hf 0.593 0.523 0.701
Hf 0.762 0.768 0.505
Se 0.036 0.535 0.083
Se 0.500 0.630 0.052
Se 0.267 0.690 0.268
Se 0.261 0.283 0.109
Se 0.084 0.643 0.924
Se 0.289 0.797 0.930
Se 0.508 0.342 0.875
Se 0.034 0.010 0.036
S 0.669 0.016 0.150
S 0.711 0.460 0.872
S 0.276 0.677 0.686
S 0.679 0.340 0.299
S 0.021 0.584 0.447
S 0.844 0.724 0.331
S 0.527 0.993 0.389
S 0.642 0.816 0.674
S 0.943 0.303 0.288
S 0.651 0.066 0.871
S 0.149 0.952 0.277
S 0.854 0.098 0.796
S 0.308 0.466 0.635
S 0.175 0.303 0.723
S 0.577 0.574 0.510
S 0.910 0.985 0.484
S 0.184 0.188 0.989
S 0.307 0.097 0.681
S 0.233 0.128 0.532
S 0.868 0.628 0.678
S 0.468 0.756 0.171
S 0.809 0.178 0.102
S 0.741 0.241 0.663
S 0.421 0.199 0.447
Ca has 7 or 8 S at 2.74–3.25 Å; Hf has 7 or 8 S at 2.46–2.86 Å; Se has 0 to 2 S at 2.16–2.37 Å; S–S contacts of 1.99–2.18 Å; Se–Se contacts of 2.31–2.41 Å.
```

Tensors and directions refer to the frame that has x along a and y in the plane of a and b. In it the conventional cell's vectors, in Å, are:

```
a = 8.1142 0.0013 -0.0036
b = 2.3221 8.3376 0.0047
c = 0.1379 3.0583 13.7204
```

### The strained cells

Hooke's law in Voigt's notation is σ = C ε, where the indices 1 to 6 stand for xx, yy, zz, yz, xz and xy, and a shear is the engineering strain, twice the tensor's entry. The symmetry of this cell leaves 21 independent constants. Each strain gives six stresses, and 6 strains fix them all. Each is taken with both signs, and half the difference of the two stresses is used, which cancels the stress at rest and the term of second order. In each run the first point has the atoms carried along by the strain, and the later ones relax them at a fixed cell. The last geometry is calculated again, from its own orbitals, since the stress settles later than the energy. The forces' change between such repeats is their noise, and can take them a little over the limit.

Strain 1 is ε₁ = 1%.

```
point 1
DAV:  11    -0.489725309051E+03   -0.11882E-05   -0.34123E-06  2480   0.768E-03
   1 F= -.48972531E+03 E0= -.48972531E+03  d E =-.684117E-48
  in kB     -11.16551    -4.31766    -4.10737    -0.67978     0.16106     1.10553
  largest force 291.2 meV/Å
point 2
DAV:   8    -0.489748398868E+03   -0.13005E-05   -0.82043E-06  3640   0.115E-02
   1 F= -.48974840E+03 E0= -.48974840E+03  d E =-.200576E-43
  in kB      -2.22895    -1.01347    -1.16244    -0.00977     0.11275    -0.27281
  largest force 20.6 meV/Å
point 3
DAV:   8    -0.489749099963E+03    0.15248E-06   -0.25272E-06  2424   0.641E-03
   1 F= -.48974910E+03 E0= -.48974910E+03  d E =-.280059E-41
  in kB      -2.92569    -0.99762    -1.27790    -0.13548     0.10347     0.00744
  largest force 11.3 meV/Å
point 4
DAV:   6    -0.489749306267E+03   -0.12704E-05   -0.95445E-06  3432   0.133E-02
   1 F= -.48974931E+03 E0= -.48974931E+03  d E =-.269549E-40
  in kB      -3.07078    -1.15090    -1.35391    -0.13915     0.10040     0.00537
  largest force 4.2 meV/Å
point 5
DAV:  14    -0.489749311416E+03   -0.34106E-08   -0.17443E-08  1760   0.112E-03
   1 F= -.48974931E+03 E0= -.48974931E+03  d E =-.567817E-38
  in kB      -2.98158    -1.12904    -1.32451    -0.12537     0.10810    -0.02814
  largest force 1.6 meV/Å
point 6
DAV:  14    -0.489749311421E+03   -0.46930E-09   -0.10185E-09  1760   0.177E-04
   1 F= -.48974931E+03 E0= -.48974931E+03  d E =-.121197E-34
  in kB      -2.98157    -1.12902    -1.32445    -0.12546     0.10811    -0.02813
  largest force 1.5 meV/Å
```

The last point's cell, positions and forces are:

```
  volume of cell :      937.33
      direct lattice vectors                 reciprocal lattice vectors
     8.195342000  0.001251200 -0.003649800     0.122028630 -0.034328723  0.006413573
     2.345275700  8.337645600  0.004668900    -0.000030223  0.119961411 -0.026739738
     0.139250000  3.058347800 13.720385500     0.000032471 -0.000049953  0.072895055

 POSITION                                       TOTAL-FORCE (eV/Angst)
 -----------------------------------------------------------------------------------
      5.56062      0.58456      2.06979        -0.000028      0.001270     -0.000114
      7.00429      6.51458     11.97501        -0.001049      0.000574      0.000339
      3.95516      7.73234      9.41615         0.000119      0.000374     -0.000084
      6.41706      3.75110      4.10657         0.000646     -0.000269      0.000244
      1.58674      6.23962      6.15146        -0.000325      0.000320     -0.000663
      8.66855      7.05390      4.55242         0.000109     -0.000153      0.000006
      6.71635      9.46296      5.33282        -0.000002      0.000077     -0.000175
      7.27283      8.86812      9.24929        -0.000063     -0.000005     -0.000363
      8.46816      3.40756      3.94803        -0.000356      0.000226     -0.000188
      5.62612      3.21635     11.94279        -0.000153      0.000039     -0.000117
      3.48256      8.79501      3.82612         0.000519     -0.000812     -0.000745
      7.34021      3.26603     10.92692        -0.000129      0.000641     -0.000267
      3.73348      5.82416      8.70050         0.000037      0.000387     -0.000302
      2.26170      4.73554      9.87713        -0.000236     -0.000319      0.000195
      6.16233      6.35524      6.99931         0.000059     -0.000164     -0.000636
      9.83595      9.69275      6.65406         0.000260     -0.000493     -0.000617
      2.05497      4.59177     13.56083         0.000421     -0.000317      0.000528
      2.82665      2.88926      9.31676         0.000005      0.000408      0.001248
      2.28614      2.68650      7.25858         0.000494     -0.000040      0.000879
      8.66454      7.31526      9.31516        -0.000326     -0.000176     -0.000231
      5.60660      6.84291      2.35900         0.000823     -0.000143      0.000190
      7.06212      1.78759      1.40773        -0.000066     -0.000336     -0.000300
      6.74909      4.04994      9.09892        -0.000907     -0.000405     -0.000816
      3.97241      3.02317      6.11385         0.000265     -0.000272     -0.000739
      3.98776      8.08795      6.42869        -0.000103     -0.000003      0.000587
      7.80693      4.12164      6.51466         0.000555     -0.000902      0.001009
      1.57489      4.71283      1.13708         0.000686     -0.000181      0.000475
      5.56098      5.41419      0.73499        -0.000487      0.000094     -0.000117
      3.82759      6.58651      3.69396         0.000176      0.000042     -0.000350
      2.79506      2.68196      1.48203         0.000546      0.000680     -0.000235
      2.34297      8.18264     12.67575        -0.000248     -0.000174      0.000194
      4.36308      9.48701     12.77758         0.000097     -0.000724     -0.000520
      5.08681      5.52561     11.99312         0.000175     -0.000375      0.000616
      0.29972      0.18483      0.50114         0.000176      0.000767      0.000045
      6.93872      1.29140      4.06094        -0.001376     -0.000129     -0.000195
      6.19251      6.50464      9.61308         0.000249      0.000440      0.000851
      8.11967      7.95224      6.93395        -0.000563      0.000054      0.000368
 -----------------------------------------------------------------------------------
    total drift:                                0.001027     -0.000524      0.002407
```

Strain 1 reversed is ε₁ = −1%.

```
point 1
DAV:  12    -0.489723062018E+03   -0.13214E-05   -0.16811E-06  2280   0.708E-03
   1 F= -.48972306E+03 E0= -.48972306E+03  d E =-.100127E-57
  in kB      11.47240     4.00781     3.67606     0.78565    -0.23561    -1.18742
  largest force 317.6 meV/Å
point 2
DAV:   9    -0.489746900042E+03   -0.76177E-06   -0.36585E-06  2648   0.833E-03
   1 F= -.48974690E+03 E0= -.48974690E+03  d E =-.586690E-48
  in kB       2.44438     0.46556     0.68031     0.20120    -0.21120     0.18646
  largest force 28.3 meV/Å
point 3
DAV:   8    -0.489747189121E+03   -0.51242E-06   -0.50456E-06  2752   0.875E-03
   1 F= -.48974719E+03 E0= -.48974719E+03  d E =-.122639E-40
  in kB       2.68992     0.46091     0.72604     0.10983    -0.10785     0.04822
  largest force 28.5 meV/Å
point 4
DAV:   7    -0.489747730783E+03    0.15510E-05   -0.82622E-06  3808   0.820E-03
   1 F= -.48974773E+03 E0= -.48974773E+03  d E =-.239525E-38
  in kB       2.87977     0.65789     0.83001     0.18473    -0.13624     0.01697
  largest force 3.9 meV/Å
point 5
DAV:  14    -0.489747725256E+03   -0.32505E-08   -0.28064E-08  1760   0.131E-03
   1 F= -.48974773E+03 E0= -.48974773E+03  d E =-.933896E-36
  in kB       2.80954     0.58239     0.79809     0.19096    -0.15509     0.05552
  largest force 5.3 meV/Å
point 6
DAV:  14    -0.489747762733E+03   -0.10750E-08   -0.16071E-08  1760   0.102E-03
   1 F= -.48974776E+03 E0= -.48974776E+03  d E =-.295326E-35
  in kB       2.81199     0.60599     0.78908     0.17493    -0.14991     0.04947
  largest force 1.4 meV/Å
point 7
DAV:  14    -0.489747762735E+03   -0.98225E-10   -0.74969E-10  1760   0.192E-04
   1 F= -.48974776E+03 E0= -.48974776E+03  d E =-.667531E-35
  in kB       2.81196     0.60586     0.78921     0.17487    -0.14990     0.04947
  largest force 1.3 meV/Å
```

The last point's cell, positions and forces are:

```
  volume of cell :      918.77
      direct lattice vectors                 reciprocal lattice vectors
     8.033058000  0.001251200 -0.003649800     0.124493855 -0.034328722  0.006413572
     2.298834500  8.337645600  0.004668900    -0.000030834  0.119961411 -0.026739738
     0.136492600  3.058347800 13.720385500     0.000033127 -0.000049953  0.072895055

 POSITION                                       TOTAL-FORCE (eV/Angst)
 -----------------------------------------------------------------------------------
      5.41738      0.59814      2.04371         0.000033     -0.000337     -0.000027
      6.91559      6.48653     11.96331         0.000337     -0.000291     -0.000102
      3.84885      7.74799      9.42730        -0.000074     -0.000242     -0.000065
      6.26633      3.74770      4.09781        -0.000118      0.000139     -0.000170
      1.58258      6.24160      6.12889        -0.000060     -0.000142      0.000090
      8.48030      7.04782      4.53937         0.000030      0.000171     -0.000054
      6.54808      9.47581      5.34706         0.000171      0.000052      0.000181
      7.12510      8.86176      9.24357        -0.000408      0.000264      0.000180
      8.31765      3.40598      3.94541         0.000009     -0.000202      0.000236
      5.48306      3.21238     11.94531        -0.000159      0.000154     -0.000214
      3.43307      8.77566      3.78879         0.000038     -0.000066     -0.000026
      7.18757      3.23863     10.91064        -0.000067     -0.000630     -0.000280
      3.59964      5.83792      8.73375        -0.000026      0.000134      0.000445
      2.17942      4.73106      9.95371        -0.000282      0.000352     -0.000769
      6.01195      6.33518      7.00194         0.000047      0.000105      0.000044
      9.64105      9.70008      6.63547         0.000165      0.000038      0.000114
      2.07770      4.59363     13.57624        -0.000159      0.000112      0.000192
      2.79066      2.90396      9.38001         0.001212     -0.000339     -0.000361
      2.23426      2.70064      7.32649        -0.000373     -0.000317     -0.000458
      8.52049      7.31573      9.29660         0.000211      0.000101      0.000216
      5.54633      6.81398      2.33695         0.000071      0.000331     -0.000273
      6.92107      1.80952      1.39798        -0.000081      0.000565      0.000659
      6.58987      4.03501      9.09205         0.000368      0.000418      0.000360
      3.90417      3.03785      6.15304         0.000048      0.000172      0.000179
      3.93383      8.12475      6.40849        -0.000351     -0.000098      0.000179
      7.65174      4.11951      6.51089         0.000118      0.000146      0.000127
      1.51881      4.71655      1.14390         0.000067      0.000264     -0.000283
      5.49611      5.40880      0.69266        -0.000320     -0.000191      0.000191
      3.77604      6.56482      3.67766        -0.000181     -0.000156      0.000128
      2.77596      2.70270      1.50283        -0.000307     -0.000170      0.000319
      2.26141      8.18363     12.67682         0.000265     -0.000236     -0.000308
      4.28332      9.49202     12.75366         0.000247      0.000473      0.000420
      4.98231      5.53014     12.00760        -0.000194      0.000066     -0.000128
      0.30006      0.19535      0.48320         0.000134     -0.000159      0.000329
      6.78976      1.28750      4.04359         0.000182      0.000147     -0.000078
      6.06093      6.49760      9.61674        -0.000367     -0.000110     -0.000496
      7.95269      7.94175      6.92275        -0.000225     -0.000517     -0.000497
 -----------------------------------------------------------------------------------
    total drift:                               -0.000065      0.000319      0.001567
```

Strain 2 is ε₂ = 1%.

```
point 1
DAV:  12    -0.489720443201E+03   -0.41393E-06   -0.13105E-06  2248   0.827E-03
   1 F= -.48972044E+03 E0= -.48972044E+03  d E =-.134425E-58
  in kB      -4.26311   -12.76820    -3.61871     0.42350    -0.73941     0.30873
  largest force 292.9 meV/Å
point 2
DAV:   8    -0.489747261756E+03    0.10362E-05   -0.13486E-05  4096   0.122E-02
   1 F= -.48974726E+03 E0= -.48974726E+03  d E =-.696196E-49
  in kB      -0.95455    -2.39467    -1.12610    -0.05482    -0.04690    -0.11242
  largest force 40.6 meV/Å
point 3
DAV:   8    -0.489748022694E+03   -0.10970E-06   -0.19964E-06  2248   0.588E-03
   1 F= -.48974802E+03 E0= -.48974802E+03  d E =-.309177E-43
  in kB      -0.94174    -3.28126    -1.02627    -0.00995    -0.07934    -0.07247
  largest force 17.0 meV/Å
point 4
DAV:   6    -0.489748173701E+03   -0.90933E-06   -0.10564E-05  3696   0.141E-02
   1 F= -.48974817E+03 E0= -.48974817E+03  d E =-.348892E-41
  in kB      -1.12648    -3.46229    -1.14672     0.00295    -0.12743    -0.04329
  largest force 6.1 meV/Å
point 5
DAV:  14    -0.489748176945E+03   -0.16589E-08   -0.13606E-08  1760   0.857E-04
   1 F= -.48974818E+03 E0= -.48974818E+03  d E =-.358106E-38
  in kB      -1.11839    -3.35276    -1.12991     0.00490    -0.12083    -0.05846
  largest force 3.3 meV/Å
point 6
DAV:  14    -0.489748193627E+03   -0.11369E-08   -0.13135E-08  1760   0.825E-04
   1 F= -.48974819E+03 E0= -.48974819E+03  d E =-.103951E-36
  in kB      -1.08520    -3.29462    -1.12112    -0.00945    -0.10870    -0.07126
  largest force 3.9 meV/Å
point 7
DAV:  14    -0.489748199413E+03   -0.26448E-08   -0.30392E-08  1760   0.126E-03
   1 F= -.48974820E+03 E0= -.48974820E+03  d E =-.961630E-36
  in kB      -1.08539    -3.36055    -1.12463    -0.00198    -0.11408    -0.06108
  largest force 0.8 meV/Å
point 8
DAV:  14    -0.489748199424E+03   -0.89130E-10   -0.78848E-10  1742   0.175E-04
   1 F= -.48974820E+03 E0= -.48974820E+03  d E =-.285022E-35
  in kB      -1.08537    -3.36055    -1.12461    -0.00202    -0.11407    -0.06110
  largest force 0.9 meV/Å
```

The last point's cell, positions and forces are:

```
  volume of cell :      937.33
      direct lattice vectors                 reciprocal lattice vectors
     8.114200000  0.001263700 -0.003649800     0.123248917 -0.033988834  0.006413572
     2.322055100  8.421022100  0.004668900    -0.000030525  0.118773673 -0.026739738
     0.137871300  3.088931300 13.720385500     0.000032796 -0.000049459  0.072895055

 POSITION                                       TOTAL-FORCE (eV/Angst)
 -----------------------------------------------------------------------------------
      5.48567      0.60332      2.07127        -0.000206     -0.000129      0.000097
      6.94873      6.56738     11.96608         0.000115      0.000027      0.000220
      3.90042      7.79862      9.41180        -0.000144     -0.000344      0.000164
      6.34675      3.76338      4.10248        -0.000020      0.000147      0.000041
      1.58277      6.31615      6.13982         0.000148     -0.000157     -0.000059
      8.57948      7.13922      4.54572        -0.000058     -0.000015     -0.000044
      6.63150      9.55549      5.34946        -0.000218     -0.000114      0.000121
      7.18825      8.93524      9.24636        -0.000102      0.000292      0.000117
      8.39902      3.42039      3.95342         0.000003     -0.000044     -0.000003
      5.54651      3.27827     11.93744         0.000129     -0.000316      0.000076
      3.46343      8.87619      3.80525        -0.000156      0.000277      0.000032
      7.26199      3.31514     10.92240         0.000041     -0.000091      0.000175
      3.67020      5.89052      8.70133         0.000428     -0.000306     -0.000250
      2.22910      4.78575      9.90022        -0.000577      0.000072     -0.000169
      6.09913      6.41245      6.99161        -0.000155      0.000014     -0.000024
      9.73999      9.78941      6.65061         0.000132      0.000157      0.000059
      2.04663      4.63724     13.55419         0.000071      0.000006      0.000000
      2.82941      2.94841      9.35129         0.000751      0.000165     -0.000384
      2.26448      2.71486      7.30144        -0.000583     -0.000139     -0.000298
      8.59170      7.39487      9.30860         0.000178     -0.000313     -0.000051
      5.57877      6.88583      2.35760         0.000374     -0.000214      0.000087
      6.98728      1.80481      1.40622        -0.000009      0.000028     -0.000118
      6.67804      4.10463      9.09393        -0.000110      0.000400     -0.000030
      3.93791      3.03811      6.13215         0.000392      0.000261      0.000038
      3.96668      8.18815      6.41716         0.000038     -0.000128      0.000053
      7.73187      4.15783      6.51165        -0.000160      0.000143     -0.000056
      1.55597      4.73125      1.14911         0.000095      0.000156     -0.000083
      5.51245      5.46437      0.72552        -0.000017      0.000026      0.000142
      3.79312      6.66345      3.68477        -0.000449      0.000048      0.000063
      2.78825      2.70299      1.47287         0.000235     -0.000003      0.000152
      2.29562      8.26970     12.68822         0.000050     -0.000029     -0.000105
      4.31797      9.57802     12.77599        -0.000130     -0.000039     -0.000123
      5.02500      5.59210     11.98723        -0.000269      0.000344     -0.000308
      0.29557      0.19756      0.49538         0.000165     -0.000125      0.000064
      6.87080      1.30024      4.06138        -0.000064     -0.000010     -0.000019
      6.12711      6.56467      9.60626         0.000120     -0.000264      0.000201
      8.04067      8.02785      6.92995        -0.000041      0.000217      0.000221
 -----------------------------------------------------------------------------------
    total drift:                                0.002895      0.000862      0.000688
```

Strain 2 reversed is ε₂ = −1%.

```
point 1
DAV:  12    -0.489718312578E+03   -0.12735E-05   -0.13743E-06  2240   0.761E-03
   1 F= -.48971831E+03 E0= -.48971831E+03  d E =-.125413E-57
  in kB       4.05540    13.20785     3.15030    -0.47432     0.79736    -0.29617
  largest force 318.1 meV/Å
point 2
DAV:   9    -0.489745154462E+03   -0.35615E-06   -0.92685E-06  3520   0.984E-03
   1 F= -.48974515E+03 E0= -.48974515E+03  d E =-.528224E-11
  in kB       0.41847     2.44535     0.40988    -0.01263     0.07143     0.20433
  largest force 29.4 meV/Å
point 3
DAV:   8    -0.489745181363E+03   -0.44151E-06   -0.68233E-06  3000   0.103E-02
   1 F= -.48974518E+03 E0= -.48974518E+03  d E =-.172682E-50
  in kB       0.45874     2.71788     0.48882     0.08973    -0.01014     0.04643
  largest force 36.2 meV/Å
point 4
DAV:   8    -0.489746984885E+03   -0.20167E-06   -0.26924E-06  2496   0.777E-03
   1 F= -.48974698E+03 E0= -.48974698E+03  d E =-.193424E-42
  in kB       0.68969     3.21379     0.65619     0.04221     0.08322     0.07768
  largest force 9.3 meV/Å
point 5
DAV:  14    -0.489746974523E+03   -0.44802E-08   -0.40144E-08  1760   0.134E-03
   1 F= -.48974697E+03 E0= -.48974697E+03  d E =-.236484E-37
  in kB       0.63862     3.11019     0.54911     0.02690     0.07357     0.16995
  largest force 12.1 meV/Å
point 6
DAV:  14    -0.489747046884E+03   -0.90949E-09   -0.22874E-08  1760   0.107E-03
   1 F= -.48974705E+03 E0= -.48974705E+03  d E =-.284712E-35
  in kB       0.63667     3.10245     0.59190     0.03964     0.07264     0.11215
  largest force 2.1 meV/Å
point 7
DAV:  14    -0.489747046894E+03    0.22919E-09   -0.84689E-10  1760   0.204E-04
   1 F= -.48974705E+03 E0= -.48974705E+03  d E =-.231637E-34
  in kB       0.63673     3.10252     0.59195     0.03966     0.07262     0.11220
  largest force 1.8 meV/Å
```

The last point's cell, positions and forces are:

```
  volume of cell :      918.77
      direct lattice vectors                 reciprocal lattice vectors
     8.114200000  0.001238700 -0.003649800     0.123248917 -0.034675477  0.006413572
     2.322055100  8.254269100  0.004668900    -0.000030526  0.121173143 -0.026739738
     0.137871300  3.027764300 13.720385500     0.000032796 -0.000050458  0.072895055

 POSITION                                       TOTAL-FORCE (eV/Angst)
 -----------------------------------------------------------------------------------
      5.49276      0.58147      2.04063        -0.000167      0.000378      0.000470
      6.96964      6.43441     11.97093        -0.000038     -0.000460     -0.000020
      3.90108      7.68295      9.42978         0.000082     -0.000621     -0.000005
      6.33807      3.73464      4.10398         0.000098      0.000166     -0.000180
      1.58772      6.16456      6.13738         0.000204     -0.000002     -0.000203
      8.56895      6.96219      4.54451        -0.000343     -0.000123     -0.000064
      6.63072      9.38067      5.33103        -0.000338     -0.000168     -0.000194
      7.21005      8.79222      9.24518         0.000055     -0.000406     -0.000114
      8.38788      3.39080      3.94183         0.000036     -0.000157     -0.000156
      5.56048      3.15138     11.95071         0.000426      0.000034     -0.000020
      3.45192      8.69465      3.80780         0.000105      0.000139      0.000037
      7.26318      3.19011     10.91434        -0.000346     -0.000018      0.000351
      3.65957      5.77220      8.73341         0.000762     -0.000403     -0.000913
      2.21224      4.67915      9.93404         0.000155      0.000347     -0.000510
      6.07472      6.27596      7.00886         0.000069      0.000003     -0.000140
      9.73755      9.60028      6.63834        -0.000063     -0.000108     -0.000177
      2.08936      4.55032     13.58407         0.000267     -0.000208      0.000192
      2.79212      2.84460      9.34801        -0.001518      0.000174      0.000915
      2.25683      2.67168      7.28728         0.000190      0.000322     -0.000016
      8.59288      7.23275      9.30218        -0.000056     -0.000295      0.000107
      5.57568      6.77332      2.33776         0.000115     -0.000916      0.000106
      6.99637      1.79513      1.39957        -0.000239     -0.000608     -0.000535
      6.65732      3.97975      9.09621         0.000092      0.000308      0.000486
      3.93770      3.02068      6.13593         0.000029     -0.000053     -0.000210
      3.95761      8.02480      6.41720         0.000852     -0.000200      0.000849
      7.72829      4.08131      6.51570         0.000100     -0.000043     -0.000312
      1.53811      4.70009      1.13358        -0.000309     -0.000103     -0.000084
      5.54648      5.36092      0.70143        -0.000115      0.000415      0.000493
      3.81268      6.48829      3.68589        -0.000029      0.000389     -0.000273
      2.78378      2.68393      1.51394         0.000300      0.000108      0.000055
      2.30782      8.09818     12.66674         0.000186     -0.000004     -0.000369
      4.32852      9.40224     12.75551        -0.000058      0.000103     -0.000177
      5.04221      5.46495     12.01374         0.000150      0.000170     -0.000445
      0.30503      0.18617      0.48786         0.000125      0.000343     -0.000286
      6.85749      1.27767      4.04273        -0.000159      0.000232      0.000040
      6.12376      6.43732      9.62238        -0.000735      0.000642      0.000743
      8.03163      7.86378      6.92571         0.000117      0.000624      0.000559
 -----------------------------------------------------------------------------------
    total drift:                                0.002548     -0.000844      0.001595
```

Strain 3 is ε₃ = 1%.

```
point 1
DAV:  12    -0.489721689796E+03   -0.67946E-06   -0.14579E-06  2224   0.828E-03
   1 F= -.48972169E+03 E0= -.48972169E+03  d E =-.486343E-45
  in kB      -4.01489    -3.58223   -12.31935     0.09740     0.12001     0.21651
  largest force 212.2 meV/Å
point 2
DAV:   9    -0.489746419321E+03    0.29234E-06   -0.40706E-06  2584   0.659E-03
   1 F= -.48974642E+03 E0= -.48974642E+03  d E =-.184928E-47
  in kB      -1.09593    -1.07174    -2.51983     0.30338     0.24898     0.16551
  largest force 59.7 meV/Å
point 3
DAV:   8    -0.489747495765E+03    0.34053E-06   -0.63558E-06  2944   0.778E-03
   1 F= -.48974750E+03 E0= -.48974750E+03  d E =-.311598E-37
  in kB      -1.15799    -0.97548    -3.27605     0.21418     0.18110     0.35264
  largest force 37.1 meV/Å
point 4
DAV:   6    -0.489747892356E+03    0.21563E-06   -0.17744E-05  4216   0.162E-02
   1 F= -.48974789E+03 E0= -.48974789E+03  d E =-.562090E-34
  in kB      -1.24159    -1.11144    -3.57332     0.23028     0.19203     0.22376
  largest force 4.2 meV/Å
point 5
DAV:  14    -0.489747913573E+03   -0.21591E-08   -0.19861E-08  1760   0.100E-03
   1 F= -.48974791E+03 E0= -.48974791E+03  d E =-.234200E-31
  in kB      -1.21965    -1.09530    -3.42106     0.23602     0.18406     0.20834
  largest force 2.8 meV/Å
point 6
DAV:  14    -0.489747938264E+03   -0.12242E-08   -0.11584E-08  1760   0.861E-04
   1 F= -.48974794E+03 E0= -.48974794E+03  d E =-.160425E-30
  in kB      -1.21710    -1.08223    -3.35041     0.24143     0.17605     0.22386
  largest force 2.6 meV/Å
point 7
DAV:  14    -0.489747938263E+03   -0.20736E-09   -0.97244E-10  1760   0.160E-04
   1 F= -.48974794E+03 E0= -.48974794E+03  d E =-.340289E-30
  in kB      -1.21728    -1.08224    -3.35027     0.24138     0.17622     0.22385
  largest force 2.6 meV/Å
```

The last point's cell, positions and forces are:

```
  volume of cell :      937.33
      direct lattice vectors                 reciprocal lattice vectors
     8.114200000  0.001251200 -0.003686300     0.123248917 -0.034328722  0.006350072
     2.322055100  8.337645600  0.004715600    -0.000030526  0.119961411 -0.026474988
     0.137871300  3.058347800 13.857589400     0.000032796 -0.000049954  0.072173321

 POSITION                                       TOTAL-FORCE (eV/Angst)
 -----------------------------------------------------------------------------------
      5.48862      0.59699      2.11364        -0.000718      0.000447     -0.000217
      6.96109      6.51779     12.05715        -0.000270      0.000524      0.000838
      3.91064      7.74578      9.49197        -0.000518     -0.000721      0.000664
      6.35240      3.74703      4.16644        -0.000439      0.000102     -0.000614
      1.58892      6.23488      6.19879         0.000318     -0.000429     -0.000075
      8.57378      7.04912      4.61019         0.000008     -0.000603     -0.000863
      6.63404      9.46461      5.41373         0.000517      0.000558      0.000247
      7.21471      8.86353      9.31566        -0.000315      0.000442      0.000164
      8.40293      3.40028      4.01095         0.000708     -0.000249     -0.000837
      5.54888      3.23326     12.03792         0.000027     -0.000436      0.000612
      3.46149      8.77807      3.85224        -0.000512      0.000626     -0.000656
      7.26405      3.26433     11.02304         0.000275     -0.000325      0.001266
      3.67812      5.83345      8.79696         0.001223      0.000642     -0.001602
      2.23784      4.73334     10.00095        -0.000677     -0.001068      0.001504
      6.09539      6.33926      7.07834         0.000001      0.000183     -0.000638
      9.74940      9.68761      6.70090         0.000017      0.000150      0.000485
      2.03959      4.59217     13.70388         0.000225      0.000099      0.001555
      2.82906      2.89837      9.43076        -0.000853      0.001790      0.001740
      2.26996      2.69243      7.37751        -0.000362     -0.000304     -0.000056
      8.60314      7.30920      9.37647         0.000469      0.000046      0.000919
      5.56042      6.81562      2.35846         0.000287      0.000420      0.000373
      6.98414      1.80831      1.44875         0.000209     -0.001065     -0.001597
      6.68741      4.04502      9.18802         0.000124      0.000251     -0.001071
      3.94192      3.02604      6.20893         0.000254     -0.000532     -0.001022
      3.97319      8.10100      6.46932         0.000079     -0.000071      0.000712
      7.73196      4.11046      6.58368         0.000656     -0.000490     -0.000103
      1.53767      4.71039      1.15643        -0.000348     -0.000947      0.000881
      5.49206      5.40629      0.71811         0.000265     -0.000540     -0.000305
      3.80180      6.56799      3.72011        -0.000134     -0.000299     -0.000106
      2.77898      2.68464      1.48337        -0.000398      0.000251     -0.000480
      2.26422      8.19116     12.82484        -0.000095     -0.000079     -0.000158
      4.28925      9.49214     12.91029        -0.000199     -0.000406     -0.000210
      5.03375      5.54907     12.08714         0.000011      0.000235      0.000123
      0.27699      0.19742      0.51709         0.000218      0.000631     -0.000877
      6.87068      1.28633      4.10702        -0.000419      0.000250      0.001063
      6.13556      6.50525      9.69723        -0.000077      0.000442     -0.001055
      8.04416      7.94103      6.99695         0.000444      0.000474     -0.000603
 -----------------------------------------------------------------------------------
    total drift:                                0.003030     -0.000266     -0.000248
```

Strain 3 reversed is ε₃ = −1%.

```
point 1
DAV:  12    -0.489719672130E+03   -0.62714E-06   -0.12483E-06  2240   0.764E-03
   1 F= -.48971967E+03 E0= -.48971967E+03  d E =-.166409E-17
  in kB       3.76274     3.18650    12.74983    -0.09292    -0.18441    -0.13669
  largest force 233.7 meV/Å
point 2
DAV:  10    -0.489745392226E+03    0.35148E-06   -0.15334E-06  2208   0.623E-03
   1 F= -.48974539E+03 E0= -.48974539E+03  d E =-.770355E-14
  in kB       0.70696     0.43417     2.87689    -0.30391    -0.32110     0.00625
  largest force 40.0 meV/Å
point 3
DAV:   8    -0.489745455944E+03   -0.29583E-06   -0.37408E-06  2712   0.724E-03
   1 F= -.48974546E+03 E0= -.48974546E+03  d E =-.921413E-52
  in kB       0.82093     0.71493     2.97816    -0.25982    -0.23445    -0.42138
  largest force 34.5 meV/Å
point 4
DAV:   8    -0.489746507058E+03   -0.15982E-06   -0.21858E-06  2480   0.600E-03
   1 F= -.48974651E+03 E0= -.48974651E+03  d E =-.341451E-47
  in kB       0.89544     0.60484     3.33094    -0.23348    -0.24116    -0.23085
  largest force 9.9 meV/Å
point 5
DAV:  14    -0.489746494237E+03   -0.50204E-08   -0.34820E-08  1760   0.127E-03
   1 F= -.48974649E+03 E0= -.48974649E+03  d E =-.410666E-41
  in kB       0.92990     0.64513     3.31479    -0.27913    -0.28958    -0.16932
  largest force 14.5 meV/Å
point 6
DAV:  14    -0.489746618258E+03   -0.45020E-08   -0.34741E-08  1760   0.130E-03
   1 F= -.48974662E+03 E0= -.48974662E+03  d E =-.139863E-39
  in kB       0.88303     0.64480     3.29139    -0.24841    -0.26847    -0.21684
  largest force 2.8 meV/Å
point 7
DAV:  14    -0.489746618274E+03    0.81855E-10   -0.11531E-09  1760   0.220E-04
   1 F= -.48974662E+03 E0= -.48974662E+03  d E =-.207410E-39
  in kB       0.88323     0.64477     3.29137    -0.24836    -0.26852    -0.21679
  largest force 2.5 meV/Å
```

The last point's cell, positions and forces are:

```
  volume of cell :      918.77
      direct lattice vectors                 reciprocal lattice vectors
     8.114200000  0.001251200 -0.003613300     0.123248917 -0.034328722  0.006478356
     2.322055100  8.337645600  0.004622200    -0.000030526  0.119961411 -0.027009836
     0.137871300  3.058347800 13.583181600     0.000032796 -0.000049953  0.073631369

 POSITION                                       TOTAL-FORCE (eV/Angst)
 -----------------------------------------------------------------------------------
      5.48906      0.58991      2.00373         0.000076     -0.000085      0.000136
      6.95659      6.48210     11.87752         0.000559      0.000098      0.000138
      3.89254      7.73653      9.34838         0.000449      0.000043     -0.000838
      6.33503      3.75273      4.04174         0.000098     -0.000019     -0.000128
      1.58328      6.24585      6.07938         0.000086      0.000154      0.000256
      8.57719      7.05287      4.48054        -0.000155      0.000257     -0.000090
      6.63150      9.47221      5.26685        -0.000676      0.000408      0.000532
      7.18507      8.86363      9.17669         0.000145     -0.000507      0.000081
      8.38659      3.41247      3.88645        -0.000254      0.000067      0.000062
      5.55470      3.19518     11.84737         0.000024     -0.000378      0.000150
      3.45649      8.79382      3.76277         0.000326     -0.000404     -0.000060
      7.25754      3.23803     10.81084         0.000251      0.000605      0.000489
      3.65185      5.83070      8.63495        -0.000143     -0.000306      0.000807
      2.20157      4.73253      9.82764         0.000845      0.001015     -0.000048
      6.08046      6.34967      6.92066        -0.000003     -0.000110     -0.000007
      9.73012      9.70338      6.59066         0.000168     -0.000016     -0.000034
      2.09147      4.59526     13.43382        -0.000527     -0.000282      0.000703
      2.79247      2.89539      9.26492        -0.002275     -0.001029     -0.000267
      2.25272      2.69432      7.20718        -0.000418     -0.000279     -0.000502
      8.58224      7.31750      9.23475        -0.000531     -0.000762     -0.000424
      5.59362      6.84179      2.33645         0.000167      0.000702     -0.000389
      7.00065      1.79025      1.36130        -0.000225      0.000417     -0.000137
      6.64433      4.03769      9.00031         0.000279      0.000515     -0.000082
      3.93614      3.03406      6.05714         0.000204      0.000006      0.000079
      3.95304      8.11273      6.36621         0.000149      0.000021     -0.000134
      7.73071      4.12965      6.44529         0.000201      0.000093     -0.000092
      1.55493      4.72040      1.12941        -0.000167      0.000189      0.000066
      5.56216      5.41623      0.70954        -0.000089     -0.000387     -0.000162
      3.80399      6.58460      3.65120         0.000079     -0.000170      0.000039
      2.79186      2.70103      1.50206         0.000410     -0.000443     -0.000534
      2.33401      8.17887     12.53259         0.000281     -0.000113     -0.000331
      4.35438      9.48706     12.62169         0.000230      0.000686     -0.000052
      5.03197      5.50742     11.91099         0.000272      0.000128     -0.000044
      0.32203      0.18396      0.46874         0.000005     -0.000263      0.000794
      6.86011      1.29302      4.00028         0.000489     -0.000361     -0.000171
      6.11551      6.49590      9.52966         0.000107      0.000334      0.000355
      8.03032      7.95093      6.85937        -0.000436      0.000179     -0.000160
 -----------------------------------------------------------------------------------
    total drift:                                0.001466     -0.001675     -0.000680
```

Strain 4 is ε₄ = 1.5%.

```
point 1
DAV:  12    -0.489733879347E+03   -0.14935E-05   -0.21757E-06  2272   0.989E-03
   1 F= -.48973388E+03 E0= -.48973388E+03  d E =-.506410E-15
  in kB       0.09623    -1.35352     0.05144     0.49582    -5.28646     0.34449
  largest force 164.6 meV/Å
point 2
DAV:   8    -0.489749770413E+03   -0.67030E-06   -0.51726E-06  3000   0.105E-02
   1 F= -.48974977E+03 E0= -.48974977E+03  d E =-.779298E-55
  in kB      -0.02367    -0.29732     0.29297    -0.10698    -1.00702     0.22805
  largest force 30.9 meV/Å
point 3
DAV:   8    -0.489750363674E+03   -0.37207E-07   -0.21125E-06  2416   0.683E-03
   1 F= -.48975036E+03 E0= -.48975036E+03  d E =-.285851E-11
  in kB      -0.04592    -0.24154     0.04454     0.04450    -1.43024     0.27113
  largest force 17.7 meV/Å
point 4
DAV:   7    -0.489750605356E+03    0.14397E-05   -0.67717E-06  3216   0.821E-03
   1 F= -.48975061E+03 E0= -.48975061E+03  d E =-.114275E-47
  in kB      -0.02836    -0.43049     0.08017     0.07843    -1.56161     0.26567
  largest force 10.9 meV/Å
point 5
DAV:  14    -0.489750711235E+03   -0.53515E-08   -0.50159E-08  1760   0.155E-03
   1 F= -.48975071E+03 E0= -.48975071E+03  d E =-.645127E-42
  in kB      -0.03285    -0.37280     0.10477     0.00623    -1.42227     0.28294
  largest force 3.2 meV/Å
point 6
DAV:  14    -0.489750721416E+03   -0.14443E-08   -0.16242E-08  1760   0.898E-04
   1 F= -.48975072E+03 E0= -.48975072E+03  d E =-.588028E-38
  in kB      -0.02449    -0.36620     0.09691     0.02057    -1.41489     0.28091
  largest force 1.2 meV/Å
point 7
DAV:  14    -0.489750721418E+03   -0.16371E-09   -0.43663E-10  1760   0.174E-04
   1 F= -.48975072E+03 E0= -.48975072E+03  d E =-.816148E-36
  in kB      -0.02452    -0.36635     0.09700     0.02056    -1.41493     0.28092
  largest force 1.1 meV/Å
```

The last point's cell, positions and forces are:

```
  volume of cell :      928.00
      direct lattice vectors                 reciprocal lattice vectors
     8.114200000  0.001223800 -0.003640400     0.123248917 -0.034378758  0.006671413
     2.322055100  8.337680600  0.067201200    -0.000030525  0.120168718 -0.027641003
     0.137871300  3.161250700 13.743323100     0.000032796 -0.000596700  0.072899530

 POSITION                                       TOTAL-FORCE (eV/Angst)
 -----------------------------------------------------------------------------------
      5.48713      0.64662      2.07181        -0.000517      0.000189     -0.000334
      6.92908      6.57664     12.02634        -0.000560     -0.000202     -0.000954
      3.89755      7.78422      9.47353        -0.000170     -0.000006      0.000380
      6.35478      3.79806      4.12016         0.000006      0.000111      0.000110
      1.58497      6.28384      6.19495         0.000141     -0.000023     -0.000526
      8.57669      7.10115      4.60280        -0.000134     -0.000253     -0.000252
      6.63493      9.52346      5.41059         0.000281     -0.000436     -0.000285
      7.20148      8.90701      9.30371        -0.000157      0.000005      0.000379
      8.40590      3.45195      3.97133        -0.000020      0.000063      0.000054
      5.56007      3.26511     11.98803         0.000480      0.000131     -0.000220
      3.46254      8.82257      3.86953         0.000189      0.000423      0.000319
      7.26369      3.30992     10.95168         0.000028     -0.000087     -0.000530
      3.66493      5.87711      8.76196        -0.000255     -0.000406      0.000053
      2.21503      4.76615      9.94527        -0.000064      0.000634      0.000291
      6.08780      6.39145      7.04718         0.000033     -0.000158     -0.000267
      9.74496      9.73772      6.71646        -0.000121      0.000273      0.000106
      2.06735      4.72959     13.60706        -0.000059     -0.000460      0.000396
      2.80859      2.93477      9.36581         0.000321     -0.000301     -0.000488
      2.26563      2.74109      7.30804        -0.000077     -0.000473     -0.000097
      8.58949      7.35201      9.36524        -0.000086      0.000146     -0.000053
      5.56897      6.86674      2.38826         0.000522      0.000789     -0.000475
      6.99987      1.83951      1.41751         0.000088      0.000008      0.000421
      6.66169      4.09068      9.12849        -0.000151     -0.000643      0.000329
      3.94511      3.08143      6.15132        -0.000121      0.000142      0.000456
      3.96552      8.15160      6.47720        -0.000034      0.000063     -0.000072
      7.72669      4.16438      6.53934         0.000032     -0.000050      0.000300
      1.54579      4.74162      1.16888         0.000227      0.000147      0.000051
      5.52334      5.44233      0.75979        -0.000155     -0.000134      0.000378
      3.79840      6.61259      3.73444        -0.000446     -0.000205      0.000220
      2.78701      2.71979      1.51350         0.000210      0.000094     -0.000162
      2.30972      8.31108     12.72937         0.000067     -0.000415      0.000493
      4.32428      9.62279     12.82924         0.000215      0.000037      0.000025
      5.02017      5.57221     12.04411         0.000239      0.000425      0.000206
      0.29829      0.22660      0.50156        -0.000083      0.000136     -0.000578
      6.87220      1.33699      4.06385         0.000351      0.000225     -0.000061
      6.12109      6.54486      9.66475         0.000059      0.000178      0.000232
      8.03747      7.98935      6.98875        -0.000282      0.000033      0.000154
 -----------------------------------------------------------------------------------
    total drift:                                0.002370     -0.001157      0.000726
```

Strain 4 reversed is ε₄ = −1.5%.

```
point 1
DAV:  11    -0.489734170089E+03   -0.13975E-05   -0.21590E-06  2408   0.654E-03
   1 F= -.48973417E+03 E0= -.48973417E+03  d E =-.130092E-10
  in kB      -0.50687     0.93708    -0.41629    -0.50053     5.27961    -0.27918
  largest force 177.9 meV/Å
point 2
DAV:   8    -0.489750103369E+03   -0.59417E-07   -0.38910E-06  2832   0.935E-03
   1 F= -.48975010E+03 E0= -.48975010E+03  d E =-.779841E-46
  in kB      -0.46478    -0.11173    -0.54298     0.09245     1.06880    -0.20069
  largest force 24.4 meV/Å
point 3
DAV:   8    -0.489750844618E+03    0.28022E-06   -0.23953E-06  2336   0.688E-03
   1 F= -.48975084E+03 E0= -.48975084E+03  d E =-.119876E-42
  in kB      -0.40641    -0.21458    -0.59844    -0.07629     1.40186    -0.23647
  largest force 13.6 meV/Å
point 4
DAV:   6    -0.489750978414E+03    0.39478E-06   -0.78721E-06  3408   0.130E-02
   1 F= -.48975098E+03 E0= -.48975098E+03  d E =-.184038E-40
  in kB      -0.40954    -0.06876    -0.59009    -0.05296     1.46439    -0.27589
  largest force 4.0 meV/Å
point 5
DAV:  14    -0.489751004384E+03    0.17099E-08   -0.15618E-08  1760   0.102E-03
   1 F= -.48975100E+03 E0= -.48975100E+03  d E =-.215015E-35
  in kB      -0.41578    -0.09790    -0.58971    -0.01741     1.40050    -0.26894
  largest force 2.3 meV/Å
point 6
DAV:  14    -0.489751004389E+03   -0.21282E-09   -0.98129E-10  1760   0.193E-04
   1 F= -.48975100E+03 E0= -.48975100E+03  d E =-.793583E-35
  in kB      -0.41573    -0.09788    -0.58962    -0.01736     1.40045    -0.26901
  largest force 2.2 meV/Å
```

The last point's cell, positions and forces are:

```
  volume of cell :      928.00
      direct lattice vectors                 reciprocal lattice vectors
     8.114200000  0.001278600 -0.003659200     0.123248917 -0.034282549  0.006156453
     2.322055100  8.337610600 -0.057863400    -0.000030526  0.119767599 -0.025841480
     0.137871300  2.955444900 13.697447900     0.000032796  0.000496787  0.072898781

 POSITION                                       TOTAL-FORCE (eV/Angst)
 -----------------------------------------------------------------------------------
      5.49012      0.53689      2.04134        -0.000344      0.000877     -0.000463
      6.98929      6.42535     11.91008        -0.000285     -0.000167      0.000167
      3.90466      7.69717      9.36707        -0.000201     -0.000015      0.000037
      6.32920      3.70015      4.08525         0.000468      0.000380     -0.000307
      1.58561      6.19641      6.08358        -0.000400      0.000075     -0.001140
      8.57229      6.99954      4.48794        -0.000131     -0.000592      0.000200
      6.62776      9.41323      5.27017         0.000447     -0.000733     -0.000340
      7.19773      8.82103      9.18806         0.000092      0.000038      0.001020
      8.38029      3.36028      3.92257        -0.000206      0.000025      0.000038
      5.54713      3.16442     11.89999         0.000393      0.000097     -0.001005
      3.45254      8.74871      3.74445         0.000798      0.000545      0.000398
      7.26120      3.19499     10.88407        -0.000106      0.000344     -0.000771
      3.66610      5.78532      8.67169        -0.000435     -0.000392      0.000098
      2.22541      4.70016      9.88672         0.000430     -0.000353      0.001007
      6.08663      6.29728      6.95289        -0.000272      0.000240     -0.000023
      9.73238      9.65320      6.57267        -0.000370      0.000753      0.000310
      2.06490      4.45746     13.52912         0.000056     -0.000121      0.000524
      2.81012      2.85852      9.33248         0.000227     -0.000829     -0.001194
      2.25540      2.64628      7.27860        -0.000175      0.000232     -0.000435
      8.59554      7.27561      9.24585        -0.000366      0.000349     -0.000785
      5.58594      6.79093      2.31099         0.001063      0.001544     -0.000262
      6.98218      1.75890      1.38857        -0.000231      0.000031     -0.000027
      6.67328      3.99399      9.06096         0.000106     -0.001392      0.000617
      3.93171      2.97827      6.11621        -0.000807      0.000093      0.000975
      3.95926      8.06272      6.35868         0.000162      0.000312     -0.000489
      7.73349      4.07500      6.48698        -0.000139      0.001022      0.000591
      1.54942      4.68919      1.11250         0.000155     -0.000256      0.000446
      5.53515      5.38155      0.67103        -0.001521     -0.001314      0.001010
      3.80641      6.53949      3.63873        -0.000500     -0.000088      0.000022
      2.78526      2.66594      1.47050         0.001343      0.000439     -0.000882
      2.29649      8.05754     12.62415         0.000106     -0.000319      0.000325
      4.32492      9.35758     12.70463        -0.000150      0.000432      0.000280
      5.04784      5.48472     11.95677         0.000128     -0.000301     -0.000043
      0.30118      0.15586      0.48329        -0.001054     -0.000203     -0.000633
      6.85560      1.24121      4.04070         0.000743     -0.001445      0.000056
      6.13042      6.45711      9.56402         0.000587      0.000219      0.000042
      8.03538      7.90240      6.86722         0.000388      0.000471      0.000635
 -----------------------------------------------------------------------------------
    total drift:                               -0.000462     -0.000118      0.000968
```

Strain 5 is ε₅ = 1.5%.

```
point 1
DAV:  12    -0.489731772912E+03   -0.12143E-05   -0.15396E-06  2240   0.775E-03
   1 F= -.48973177E+03 E0= -.48973177E+03  d E =-.109440E-57
  in kB       1.59285     0.19917     0.12185     0.31156     0.27124    -5.83754
  largest force 212.4 meV/Å
point 2
DAV:   8    -0.489749582790E+03    0.68369E-07   -0.11161E-05  4016   0.121E-02
   1 F= -.48974958E+03 E0= -.48974958E+03  d E =-.412969E-12
  in kB      -0.40022    -0.56422    -0.18597     0.37834     0.14802    -0.71184
  largest force 31.3 meV/Å
point 3
DAV:   8    -0.489749645307E+03    0.48209E-06   -0.22304E-06  2536   0.848E-03
   1 F= -.48974965E+03 E0= -.48974965E+03  d E =-.739984E-51
  in kB      -0.45719    -0.31029     0.53884     0.26719     0.29135    -1.10850
  largest force 37.5 meV/Å
point 4
DAV:   8    -0.489751253451E+03    0.31645E-06   -0.25471E-06  2424   0.689E-03
   1 F= -.48975125E+03 E0= -.48975125E+03  d E =-.518704E-45
  in kB      -0.17036    -0.36736     0.16256     0.35894     0.24682    -1.46999
  largest force 10.4 meV/Å
point 5
DAV:  14    -0.489751318434E+03   -0.56261E-08   -0.58248E-08  1760   0.167E-03
   1 F= -.48975132E+03 E0= -.48975132E+03  d E =-.414637E-44
  in kB      -0.25154    -0.42525     0.03284     0.31927     0.24915    -1.30592
  largest force 12.0 meV/Å
point 6
DAV:  14    -0.489751404500E+03    0.26193E-09   -0.22635E-08  1760   0.111E-03
   1 F= -.48975140E+03 E0= -.48975140E+03  d E =-.496259E-43
  in kB      -0.27227    -0.41691     0.12344     0.32459     0.25471    -1.29307
  largest force 3.8 meV/Å
point 7
DAV:  14    -0.489751400611E+03   -0.55843E-09   -0.14386E-08  1760   0.888E-04
   1 F= -.48975140E+03 E0= -.48975140E+03  d E =-.233401E-42
  in kB      -0.23300    -0.38139     0.12378     0.33423     0.25509    -1.32266
  largest force 3.8 meV/Å
point 8
DAV:  14    -0.489751416268E+03   -0.25921E-08   -0.16061E-08  1760   0.931E-04
   1 F= -.48975142E+03 E0= -.48975142E+03  d E =-.209232E-41
  in kB      -0.24614    -0.41149     0.11193     0.32551     0.25845    -1.31853
  largest force 0.7 meV/Å
point 9
DAV:  14    -0.489751416276E+03   -0.35652E-09   -0.53479E-10  1742   0.158E-04
   1 F= -.48975142E+03 E0= -.48975142E+03  d E =-.513305E-40
  in kB      -0.24617    -0.41155     0.11194     0.32549     0.25843    -1.31856
  largest force 0.6 meV/Å
```

The last point's cell, positions and forces are:

```
  volume of cell :      928.00
      direct lattice vectors                 reciprocal lattice vectors
     8.114172600  0.001251200  0.057206700     0.123207746 -0.034328722  0.005489514
     2.322090100  8.337645600  0.022084300     0.000170032  0.119961411 -0.026741013
     0.240774200  3.058347800 13.721419500    -0.000513946 -0.000049953  0.072898910

 POSITION                                       TOTAL-FORCE (eV/Angst)
 -----------------------------------------------------------------------------------
      5.52199      0.60939      2.11158         0.000146     -0.000111      0.000131
      7.02769      6.48263     12.00566        -0.000080      0.000053     -0.000087
      3.94985      7.73684      9.45708        -0.000159     -0.000058      0.000217
      6.38587      3.75442      4.16082        -0.000026     -0.000021      0.000199
      1.63235      6.24089      6.13889        -0.000090     -0.000022     -0.000040
      8.62633      7.05421      4.60305         0.000240     -0.000063      0.000165
      6.67595      9.47180      5.40166         0.000003     -0.000154     -0.000030
      7.24107      8.86137      9.30196        -0.000196      0.000121      0.000200
      8.43677      3.41172      4.00185         0.000063      0.000027     -0.000124
      5.62430      3.20119     11.99783        -0.000138      0.000023     -0.000063
      3.50835      8.78450      3.82580        -0.000056      0.000005      0.000046
      7.32546      3.24023     10.95925         0.000066      0.000040     -0.000150
      3.71066      5.82727      8.75493         0.000011      0.000036     -0.000130
      2.25827      4.73623      9.95256        -0.000197     -0.000144      0.000214
      6.13405      6.34294      7.04689         0.000010      0.000013      0.000025
      9.78454      9.69617      6.71115        -0.000039      0.000017     -0.000057
      2.20598      4.59759     13.58695        -0.000040      0.000147     -0.000246
      2.84069      2.89692      9.38788         0.000602      0.000142     -0.000146
      2.29942      2.69639      7.33056        -0.000026      0.000078      0.000069
      8.63932      7.31595      9.35927        -0.000058      0.000005     -0.000043
      5.62312      6.82063      2.36300         0.000025     -0.000416      0.000180
      7.02782      1.81162      1.45704         0.000095     -0.000060      0.000109
      6.71426      4.03381      9.14310        -0.000012     -0.000005      0.000040
      3.98258      3.03250      6.17935         0.000084      0.000071     -0.000042
      4.01038      8.10705      6.44220        -0.000100     -0.000007     -0.000055
      7.77958      4.12049      6.56847        -0.000219      0.000105     -0.000210
      1.56193      4.72003      1.16345        -0.000063     -0.000044      0.000016
      5.55835      5.40896      0.72483         0.000073      0.000000     -0.000268
      3.85339      6.57491      3.70723         0.000106      0.000160     -0.000063
      2.80148      2.69747      1.51919        -0.000072      0.000075     -0.000061
      2.42391      8.19232     12.70159         0.000015      0.000154      0.000051
      4.44732      9.49518     12.78730         0.000191     -0.000060     -0.000044
      5.10087      5.51449     12.05040        -0.000166     -0.000193      0.000099
      0.32346      0.19517      0.48447         0.000017      0.000010     -0.000314
      6.91150      1.29423      4.10229        -0.000249      0.000037      0.000014
      6.17290      6.49543      9.65889         0.000167     -0.000133      0.000112
      8.08176      7.94674      6.98503         0.000069      0.000170      0.000288
 -----------------------------------------------------------------------------------
    total drift:                               -0.000194     -0.000220      0.000833
```

Strain 5 reversed is ε₅ = −1.5%.

```
point 1
DAV:  12    -0.489731465047E+03   -0.66521E-06   -0.19736E-06  2256   0.943E-03
   1 F= -.48973147E+03 E0= -.48973147E+03  d E =-.315910E-16
  in kB      -1.84695    -0.70902    -0.41440    -0.28077    -0.35288     5.83019
  largest force 202.7 meV/Å
point 2
DAV:   8    -0.489749501181E+03    0.46783E-06   -0.10592E-05  3960   0.133E-02
   1 F= -.48974950E+03 E0= -.48974950E+03  d E =-.116430E-12
  in kB       0.22786    -0.10735    -0.25376    -0.36296    -0.21738     0.72101
  largest force 46.7 meV/Å
point 3
DAV:   8    -0.489750357258E+03   -0.18947E-07   -0.67997E-06  3184   0.856E-03
   1 F= -.48975036E+03 E0= -.48975036E+03  d E =-.367604E-47
  in kB      -0.09682    -0.12972    -0.78650    -0.30705    -0.29030     1.22896
  largest force 41.4 meV/Å
point 4
DAV:   8    -0.489750993541E+03    0.63663E-07   -0.15897E-06  2224   0.539E-03
   1 F= -.48975099E+03 E0= -.48975099E+03  d E =-.619476E-40
  in kB      -0.22525    -0.18684    -0.61322    -0.27672    -0.28699     1.44672
  largest force 6.6 meV/Å
point 5
DAV:  14    -0.489751046573E+03   -0.22555E-09   -0.29185E-08  1760   0.134E-03
   1 F= -.48975105E+03 E0= -.48975105E+03  d E =-.107426E-36
  in kB      -0.15977    -0.12713    -0.56749    -0.29990    -0.30141     1.33291
  largest force 3.9 meV/Å
point 6
DAV:  14    -0.489751065219E+03   -0.13169E-08   -0.14687E-08  1760   0.860E-04
   1 F= -.48975107E+03 E0= -.48975107E+03  d E =-.410501E-34
  in kB      -0.15419    -0.15953    -0.57850    -0.29138    -0.30276     1.33329
  largest force 2.0 meV/Å
point 7
DAV:  14    -0.489751065227E+03   -0.17080E-08   -0.10327E-09  1760   0.224E-04
   1 F= -.48975107E+03 E0= -.48975107E+03  d E =-.148356E-32
  in kB      -0.15411    -0.15943    -0.57835    -0.29139    -0.30279     1.33329
  largest force 1.9 meV/Å
```

The last point's cell, positions and forces are:

```
  volume of cell :      928.00
      direct lattice vectors                 reciprocal lattice vectors
     8.114227400  0.001251200 -0.064506300     0.123303954 -0.034328722  0.007338352
     2.322020100  8.337645600 -0.012746500    -0.000231087  0.119961411 -0.026741471
     0.034968400  3.058347800 13.719351500     0.000579542 -0.000049954  0.072899401

 POSITION                                       TOTAL-FORCE (eV/Angst)
 -----------------------------------------------------------------------------------
      5.45494      0.57689      2.00145        -0.000307     -0.000206      0.000322
      6.89208      6.51702     11.93112        -0.000282     -0.000055     -0.000188
      3.85328      7.74428      9.38362        -0.000244     -0.000242      0.000597
      6.29793      3.74466      4.04594         0.000164      0.000123      0.000048
      1.53816      6.23946      6.13726        -0.000182     -0.000100     -0.000274
      8.52192      7.04745      4.48640         0.000356     -0.000086     -0.000027
      6.58746      9.46479      5.27861         0.000026     -0.000259      0.000005
      7.15861      8.86588      9.18991        -0.000194      0.000423      0.000167
      8.34925      3.40152      3.89350         0.000085      0.000069     -0.000193
      5.47940      3.22807     11.88958        -0.000703      0.000175      0.000125
      3.40784      8.78770      3.78878         0.000163     -0.000038      0.000042
      7.19734      3.26243     10.87858         0.000414      0.000110     -0.000543
      3.62082      5.83495      8.67864         0.000816      0.000078     -0.000570
      2.18151      4.72955      9.87831        -0.001271     -0.000278      0.000350
      6.04102      6.34511      6.95331         0.000043     -0.000006      0.000128
      9.69338      9.69450      6.57806        -0.000014      0.000110      0.000045
      1.92817      4.58954     13.55330         0.000014      0.000304     -0.000780
      2.77710      2.89564      9.30923         0.001827      0.000474     -0.000018
      2.22097      2.69045      7.25474        -0.000929     -0.000150      0.000158
      8.54646      7.31126      9.25095         0.000052     -0.000358     -0.000370
      5.53176      6.83809      2.33214        -0.000034      0.000142     -0.000027
      6.95523      1.78811      1.34908         0.000311      0.000158      0.000255
      6.62131      4.04908      9.04771         0.000107     -0.000024      0.000093
      3.89391      3.02702      6.08782         0.000506      0.000335     -0.000102
      3.91476      8.10623      6.39343        -0.000130     -0.000051     -0.000134
      7.68108      4.11855      6.45951        -0.000122      0.000051      0.000177
      1.53388      4.71205      1.12101        -0.000155     -0.000364      0.000418
      5.49854      5.41449      0.70320        -0.000296     -0.000574     -0.000177
      3.75317      6.57822      3.66474        -0.000133      0.000094      0.000072
      2.77153      2.68927      1.46828         0.000175     -0.000050     -0.000175
      2.17956      8.17643     12.65386         0.000108      0.000111      0.000050
      4.19987      9.48452     12.74410         0.000205     -0.000184      0.000151
      4.96648      5.54327     11.94948        -0.000424     -0.000176      0.000448
      0.27654      0.18764      0.50115        -0.000100     -0.000055     -0.000064
      6.81684      1.28480      4.00213        -0.000425      0.000063     -0.000195
      6.07941      6.50578      9.56968         0.000254      0.000314      0.000076
      7.99143      7.94495      6.87023         0.000318      0.000120      0.000110
 -----------------------------------------------------------------------------------
    total drift:                                0.001241     -0.000176      0.002023
```

Strain 6 is ε₆ = 1.5%.

```
point 1
DAV:  12    -0.489727674841E+03   -0.90129E-06   -0.16071E-06  2232   0.741E-03
   1 F= -.48972767E+03 E0= -.48972767E+03  d E =-.914790E-57
  in kB      -1.13875     0.56918    -0.12093    -6.74972     0.47458     0.29228
  largest force 236.4 meV/Å
point 2
DAV:   8    -0.489750227989E+03    0.66036E-06   -0.50160E-06  3080   0.887E-03
   1 F= -.48975023E+03 E0= -.48975023E+03  d E =-.377508E-15
  in kB      -0.26268    -0.14716     0.11529    -1.10675    -0.13395     0.31511
  largest force 32.5 meV/Å
point 3
DAV:   8    -0.489750729271E+03    0.15375E-05   -0.52358E-06  2872   0.767E-03
   1 F= -.48975073E+03 E0= -.48975073E+03  d E =-.135588E-14
  in kB      -0.32693    -0.23579     0.06045    -1.32567     0.04484     0.30481
  largest force 22.4 meV/Å
point 4
DAV:   7    -0.489751067935E+03    0.11189E-05   -0.24854E-06  2472   0.626E-03
   1 F= -.48975107E+03 E0= -.48975107E+03  d E =-.148343E-11
  in kB      -0.49143    -0.29056     0.03220    -1.44253     0.05945     0.33398
  largest force 8.0 meV/Å
point 5
DAV:  14    -0.489751122985E+03   -0.28376E-09   -0.25235E-08  1760   0.115E-03
   1 F= -.48975112E+03 E0= -.48975112E+03  d E =-.331782E-44
  in kB      -0.43987    -0.24775     0.04491    -1.35880    -0.01570     0.31288
  largest force 3.5 meV/Å
point 6
DAV:  14    -0.489751137453E+03   -0.87130E-09   -0.11705E-08  1760   0.802E-04
   1 F= -.48975114E+03 E0= -.48975114E+03  d E =-.108592E-38
  in kB      -0.42250    -0.26152     0.05011    -1.35035     0.00551     0.31257
  largest force 1.3 meV/Å
point 7
DAV:  14    -0.489751137460E+03    0.14552E-10   -0.84049E-10  1760   0.239E-04
   1 F= -.48975114E+03 E0= -.48975114E+03  d E =-.272614E-36
  in kB      -0.42264    -0.26146     0.04996    -1.35029     0.00544     0.31259
  largest force 1.2 meV/Å
```

The last point's cell, positions and forces are:

```
  volume of cell :      928.00
      direct lattice vectors                 reciprocal lattice vectors
     8.114209400  0.062107700 -0.003649800     0.123513330 -0.035255072  0.006413572
     2.384587400  8.355061000  0.004668900    -0.000930288  0.119968388 -0.026739737
     0.160808900  3.059381800 13.720385500     0.000033173 -0.000050202  0.072895055

 POSITION                                       TOTAL-FORCE (eV/Angst)
 -----------------------------------------------------------------------------------
      5.48795      0.62585      2.05451        -0.000140     -0.000175      0.000003
      7.02505      6.53032     11.96689         0.000115      0.000294      0.000200
      3.95525      7.78152      9.42157         0.000006     -0.000066      0.000076
      6.32894      3.79644      4.11616        -0.000043     -0.000134      0.000108
      1.64273      6.23870      6.13501         0.000162      0.000211     -0.000263
      8.63344      7.11350      4.54283        -0.000185     -0.000235     -0.000086
      6.68757      9.52089      5.33886        -0.000117     -0.000037      0.000054
      7.25618      8.91655      9.24785         0.000100      0.000314      0.000072
      8.37942      3.46213      3.93169        -0.000004     -0.000045     -0.000164
      5.59890      3.25399     11.92847        -0.000255     -0.000020      0.000040
      3.51497      8.80533      3.80557         0.000057     -0.000048     -0.000111
      7.31165      3.28922     10.90863        -0.000140      0.000170      0.000025
      3.72413      5.87034      8.72166         0.000250      0.000248     -0.000470
      2.27917      4.77781      9.92902        -0.000444     -0.000317     -0.000173
      6.14911      6.39940      7.00296        -0.000177     -0.000342     -0.000101
      9.79337      9.76421      6.64426         0.000386      0.000264     -0.000130
      2.08333      4.61809     13.56724         0.000171     -0.000062     -0.000347
      2.85001      2.93635      9.36610         0.000370      0.000080      0.001141
      2.26699      2.71024      7.32237         0.000197      0.000321      0.000099
      8.64972      7.36751      9.30546         0.000208      0.000272      0.000174
      5.63986      6.86011      2.33746         0.000022     -0.000061      0.000152
      6.97360      1.85678      1.40696         0.000187     -0.000155     -0.000209
      6.72870      4.09436      9.08941        -0.000069     -0.000121     -0.000271
      3.92308      3.05996      6.13791        -0.000312      0.000063     -0.000174
      4.01535      8.13275      6.41690        -0.000014      0.000117     -0.000022
      7.76751      4.17299      6.50297         0.000007     -0.000019      0.000006
      1.58062      4.74227      1.14116        -0.000050     -0.000114     -0.000098
      5.58552      5.43733      0.70876         0.000105      0.000154     -0.000142
      3.87124      6.59774      3.68194        -0.000101      0.000129      0.000045
      2.79873      2.70966      1.49122        -0.000106      0.000246      0.000054
      2.37034      8.21526     12.68064         0.000039     -0.000015     -0.000128
      4.39577      9.51553     12.76664         0.000042      0.000040      0.000043
      5.09280      5.57073     11.99962        -0.000160     -0.000216     -0.000140
      0.30456      0.20703      0.49362         0.000104      0.000084      0.000251
      6.85494      1.33900      4.05150        -0.000237     -0.000448      0.000147
      6.18482      6.55099      9.61535         0.000171      0.000600      0.000086
      8.09855      8.00609      6.92699        -0.000147     -0.000975      0.000255
 -----------------------------------------------------------------------------------
    total drift:                               -0.001708     -0.000212      0.000880
```

Strain 6 reversed is ε₆ = −1.5%.

```
point 1
DAV:  11    -0.489727539573E+03   -0.18250E-05   -0.33964E-06  2624   0.710E-03
   1 F= -.48972754E+03 E0= -.48972754E+03  d E =-.458968E-11
  in kB       1.05512    -0.77807    -0.41110     6.77735    -0.52458    -0.29736
  largest force 233.1 meV/Å
point 2
DAV:   9    -0.489750336195E+03    0.24798E-06   -0.19523E-06  2328   0.674E-03
   1 F= -.48975034E+03 E0= -.48975034E+03  d E =-.507557E-11
  in kB       0.11194    -0.08171    -0.77483     1.00143     0.08371    -0.44001
  largest force 27.7 meV/Å
point 3
DAV:   8    -0.489750956982E+03    0.27537E-06   -0.30696E-06  2608   0.671E-03
   1 F= -.48975096E+03 E0= -.48975096E+03  d E =-.249544E-42
  in kB       0.03717    -0.12445    -0.60541     1.27906    -0.08550    -0.25114
  largest force 19.1 meV/Å
point 4
DAV:   7    -0.489751160114E+03    0.73360E-06   -0.13330E-06  2232   0.470E-03
   1 F= -.48975116E+03 E0= -.48975116E+03  d E =-.193091E-38
  in kB       0.01357    -0.25166    -0.69605     1.37348    -0.06780    -0.28102
  largest force 5.7 meV/Å
point 5
DAV:  14    -0.489751194767E+03   -0.45857E-08   -0.22331E-08  1760   0.117E-03
   1 F= -.48975119E+03 E0= -.48975119E+03  d E =-.212538E-35
  in kB       0.05159    -0.17992    -0.67405     1.32863    -0.03272    -0.31937
  largest force 3.1 meV/Å
point 6
DAV:  14    -0.489751207743E+03    0.78217E-10   -0.11620E-08  1760   0.765E-04
   1 F= -.48975121E+03 E0= -.48975121E+03  d E =-.216930E-34
  in kB       0.02720    -0.19216    -0.67357     1.32316    -0.04564    -0.29814
  largest force 0.7 meV/Å
point 7
DAV:  14    -0.489751207746E+03   -0.84583E-09   -0.95300E-10  1760   0.173E-04
   1 F= -.48975121E+03 E0= -.48975121E+03  d E =-.363364E-34
  in kB       0.02735    -0.19217    -0.67357     1.32318    -0.04558    -0.29814
  largest force 0.7 meV/Å
```

The last point's cell, positions and forces are:

```
  volume of cell :      928.00
      direct lattice vectors                 reciprocal lattice vectors
     8.114190600 -0.059605300 -0.003649800     0.122998370 -0.033406235  0.006413572
     2.259522800  8.320230200  0.004668900     0.000869234  0.119967930 -0.026739738
     0.114933700  3.057313800 13.720385500     0.000032423 -0.000049710  0.072895055

 POSITION                                       TOTAL-FORCE (eV/Angst)
 -----------------------------------------------------------------------------------
      5.49001      0.55674      2.05801         0.000157     -0.000049     -0.000137
      6.89134      6.47178     11.97182         0.000273      0.000351      0.000075
      3.84662      7.69980      9.42030        -0.000081      0.000212     -0.000116
      6.35325      3.70146      4.08908         0.000107      0.000102     -0.000055
      1.52761      6.24170      6.14398        -0.000040     -0.000342     -0.000010
      8.51561      6.98733      4.54834         0.000184      0.000085     -0.000175
      6.57564      9.41427      5.34120         0.000129      0.000245     -0.000279
      7.14336      8.81099      9.24525        -0.000323      0.000138     -0.000004
      8.40476      3.35144      3.96166         0.000091      0.000055      0.000160
      5.50710      3.17523     11.95965        -0.000088      0.000356     -0.000067
      3.40049      8.76696      3.80837        -0.000059      0.000360      0.000288
      7.21313      3.21599     10.92909         0.000187     -0.000330     -0.000045
      3.60716      5.79230      8.71216        -0.000007     -0.000220      0.000249
      2.16272      4.68606      9.90259        -0.000067      0.000506      0.000337
      6.02545      6.29008      6.99789        -0.000091      0.000070      0.000086
      9.68386      9.62739      6.64501        -0.000280     -0.000002      0.000135
      2.05146      4.56902     13.57197         0.000058     -0.000152     -0.000281
      2.77128      2.85561      9.33012        -0.000137     -0.000076     -0.000164
      2.25501      2.67663      7.26309         0.000264     -0.000171      0.000020
      8.53520      7.25933      9.30651         0.000284     -0.000154     -0.000020
      5.51523      6.79799      2.36029        -0.000061      0.000313     -0.000077
      7.00854      1.74102      1.39846        -0.000258      0.000316      0.000282
      6.60745      3.99024      9.10149         0.000029     -0.000335     -0.000193
      3.95335      2.99858      6.12762        -0.000325     -0.000111      0.000154
      3.90927      8.08078      6.41843         0.000200      0.000180     -0.000250
      7.69018      4.06643      6.52305         0.000089     -0.000065     -0.000003
      1.51521      4.69014      1.14030         0.000230     -0.000064      0.000149
      5.47335      5.38816      0.71917        -0.000180     -0.000231      0.000149
      3.73377      6.55527      3.69006        -0.000147      0.000033      0.000132
      2.77334      2.67752      1.49570         0.000053     -0.000313     -0.000120
      2.23624      8.15289     12.67256        -0.000221      0.000197      0.000017
      4.25304      9.46581     12.76466         0.000048     -0.000010     -0.000264
      4.97296      5.48575     12.00103        -0.000212     -0.000367      0.000390
      0.29551      0.17544      0.49067        -0.000292     -0.000026      0.000057
      6.87286      1.23920      4.05250        -0.000059     -0.000084     -0.000406
      6.06636      6.45092      9.61433         0.000409     -0.000565     -0.000215
      7.97484      7.88612      6.92979         0.000137      0.000148      0.000201
 -----------------------------------------------------------------------------------
    total drift:                                0.000547     -0.000560      0.001862
```

### From the stresses to their changes

With a finite basis, VASP's normal stresses carry an offset, which its energies don't, and which falls as one over the volume. It can be read from any strain that changes the volume, provided that both its cells settled and stayed in the same state. Between the two signs, Simpson's rule gives the work per volume as (σ₊ + 4σ₀ + σ₋)·ε/3, and the excess of that over the rise in energy per volume, divided by the change in relative volume, is the offset.

| strain | work (MPa) | rise in energy (MPa) | change in relative volume | offset (GPa) |
| --- | --- | --- | --- | --- |
| 1 | 0.39 | -0.27 | 0.020 | 0.033 |
| 2 | 0.48 | -0.20 | 0.020 | 0.034 |
| 3 | 0.45 | -0.23 | 0.020 | 0.034 |

Their median, 0.034 GPa, times the unstrained volume over the cell's own, is taken off every normal stress from here on. The values span 0.001 GPa. That leaves the unstrained cell with a stress of -0.008 -0.004 -0.002 0.002 -0.002 -0.001 GPa.

Strain 1. Less the offset, the relaxed stress is 0.265 0.080 0.099 -0.011 0.003 0.013 GPa, and the opposite strain's -0.315 -0.095 -0.113 0.015 -0.005 -0.017. Half their difference is 0.290 0.087 0.106 -0.013 0.004 0.015 GPa. From the first points, with the atoms clamped, it is 1.132 0.417 0.390 -0.020 -0.115 0.073 GPa. The atoms relaxed away from where the strain put them. Taking half the difference between the two signs, the root mean square and the largest shift of each element are, in mÅ: S 23.2 and 42.8; Ca 17.4 and 24.5; Se 18.3 and 31.3; Hf 8.5 and 10.6.

Strain 2. Less the offset, the relaxed stress is 0.075 0.303 0.079 0.011 0.006 0.000 GPa, and the opposite strain's -0.098 -0.344 -0.093 -0.007 -0.011 -0.004. Half their difference is 0.086 0.323 0.086 0.009 0.009 0.002 GPa. From the first points, with the atoms clamped, it is 0.416 1.299 0.339 0.077 -0.030 -0.045 GPa. The atoms relaxed away from where the strain put them. Taking half the difference between the two signs, the root mean square and the largest shift of each element are, in mÅ: S 19.6 and 32.7; Ca 4.3 and 4.6; Se 21.2 and 33.7; Hf 8.8 and 11.6.

Strain 3. Less the offset, the relaxed stress is 0.088 0.075 0.302 -0.018 -0.022 -0.024 GPa, and the opposite strain's -0.122 -0.099 -0.363 0.027 0.022 0.025. Half their difference is 0.105 0.087 0.332 -0.022 -0.022 -0.024 GPa. From the first points, with the atoms clamped, it is 0.389 0.339 1.254 -0.015 -0.018 -0.010 GPa. The atoms relaxed away from where the strain put them. Taking half the difference between the two signs, the root mean square and the largest shift of each element are, in mÅ: S 22.8 and 34.9; Ca 14.2 and 17.2; Se 30.6 and 40.4; Hf 13.6 and 16.6.

Strain 4. Less the offset, the relaxed stress is -0.031 0.003 -0.043 0.141 -0.028 -0.002 GPa, and the opposite strain's 0.008 -0.024 0.025 -0.140 0.027 0.002. Half their difference is -0.020 0.013 -0.034 0.141 -0.027 -0.002 GPa. From the first points, with the atoms clamped, it is -0.030 0.115 -0.023 0.528 -0.031 -0.050 GPa. The atoms relaxed away from where the strain put them. Taking half the difference between the two signs, the root mean square and the largest shift of each element are, in mÅ: S 26.4 and 44.5; Ca 6.2 and 7.2; Se 30.3 and 48.3; Hf 20.6 and 28.7.

Strain 5. Less the offset, the relaxed stress is -0.009 0.007 -0.045 -0.026 0.132 -0.033 GPa, and the opposite strain's -0.018 -0.018 0.024 0.030 -0.133 0.029. Half their difference is 0.005 0.013 -0.035 -0.028 0.133 -0.031 GPa. From the first points, with the atoms clamped, it is -0.172 -0.045 -0.027 -0.031 0.583 -0.030 GPa. The atoms relaxed away from where the strain put them. Taking half the difference between the two signs, the root mean square and the largest shift of each element are, in mÅ: S 26.1 and 42.5; Ca 4.6 and 5.4; Se 26.2 and 39.4; Hf 18.6 and 25.9.

Strain 6. Less the offset, the relaxed stress is 0.009 -0.008 -0.039 -0.001 -0.031 0.135 GPa, and the opposite strain's -0.036 -0.014 0.034 0.005 0.030 -0.132. Half their difference is 0.022 0.003 -0.036 -0.003 -0.031 0.134 GPa. From the first points, with the atoms clamped, it is 0.110 -0.067 -0.015 -0.050 -0.029 0.676 GPa. The atoms relaxed away from where the strain put them. Taking half the difference between the two signs, the root mean square and the largest shift of each element are, in mÅ: S 26.0 and 42.5; Ca 11.4 and 13.5; Se 16.4 and 23.5; Hf 12.7 and 18.7.

### Checks

The energies give a second estimate of each strain's stiffness, ε·Cε/|ε|², which owes nothing to the stresses. It can be much noisier, since the number of plane waves changes in steps with the cell, and so is only a check against gross errors. The sag is the work done on a cell, by the trapezoid rule, less its rise in energy, as a mean over the two signs. It is near zero if the response is linear, and large if the atoms or electrons fell into another state.

| strain | stiffness from the stresses (GPa) | from the energies (GPa) | mean sag (meV/atom) | largest shift of an atom (mÅ) | largest stress that the fit misses (GPa) |
| --- | --- | --- | --- | --- | --- |
| 1 | 29.0 | 29.1 | 0.000 | 43.1 | 0.001 |
| 2 | 32.3 | 32.2 | 0.001 | 34.2 | 0.000 |
| 3 | 33.2 | 33.4 | -0.001 | 43.4 | 0.001 |
| 4 | 9.4 | 9.3 | 0.001 | 48.9 | 0.000 |
| 5 | 8.8 | 8.8 | 0.001 | 43.1 | 0.000 |
| 6 | 8.9 | 8.9 | 0.001 | 43.5 | 0.000 |

To test the k-mesh, strain 1's relaxed cells were calculated again on a 4×3×2 mesh, without relaxing further. Less the offset, the stress came out, in GPa, as:

```
strain 1          0.2648 0.0799 0.0993 -0.0108 0.0030 0.0124
strain 1 reversed -0.3146 -0.0940 -0.1128 0.0151 -0.0047 -0.0176
```

Divided by the strain's smallest component, 1%, the change in half their difference moves a constant by at most 0.03 GPa.

To test the strain's size, strain 6 was repeated at half of it.

For ε₆ = 0.75%, the points were:

```
point 1
DAV:  12    -0.489749666793E+03   -0.12949E-05   -0.20013E-06  2304   0.835E-03
   1 F= -.48974967E+03 E0= -.48974967E+03  d E =-.198756E-51
  in kB      -0.73779     0.09675    -0.22758    -3.37349     0.22579     0.16336
  largest force 116.3 meV/Å
point 2
DAV:   8    -0.489755317848E+03   -0.56862E-08   -0.27817E-06  2528   0.652E-03
   1 F= -.48975532E+03 E0= -.48975532E+03  d E =-.503741E-46
  in kB      -0.30094    -0.24677    -0.08636    -0.54320    -0.08392     0.17719
  largest force 15.8 meV/Å
point 3
DAV:   7    -0.489755458689E+03    0.90506E-06   -0.17594E-06  2224   0.533E-03
   1 F= -.48975546E+03 E0= -.48975546E+03  d E =-.169422E-45
  in kB      -0.33253    -0.31829    -0.15276    -0.66023     0.02510     0.17550
  largest force 7.1 meV/Å
point 4
DAV:   6    -0.489755527907E+03   -0.19053E-06   -0.29200E-06  2584   0.807E-03
   1 F= -.48975553E+03 E0= -.48975553E+03  d E =-.473474E-44
  in kB      -0.37034    -0.28871    -0.14102    -0.70499     0.00797     0.16496
  largest force 2.7 meV/Å
point 5
DAV:  14    -0.489755527690E+03   -0.22555E-09   -0.39750E-09  1760   0.441E-04
   1 F= -.48975553E+03 E0= -.48975553E+03  d E =-.413244E-42
  in kB      -0.36709    -0.29079    -0.13940    -0.70383     0.00943     0.16528
  largest force 2.8 meV/Å
```

For ε₆ = −0.75%, the points were:

```
point 1
DAV:  12    -0.489749593003E+03   -0.75787E-06   -0.14118E-06  2240   0.814E-03
   1 F= -.48974959E+03 E0= -.48974959E+03  d E =-.270574E-14
  in kB       0.35526    -0.57920    -0.37411     3.38974    -0.27280    -0.13196
  largest force 115.7 meV/Å
point 2
DAV:   8    -0.489755301471E+03   -0.11312E-06   -0.67758E-06  2936   0.921E-03
   1 F= -.48975530E+03 E0= -.48975530E+03  d E =-.831005E-12
  in kB      -0.14116    -0.25075    -0.53299     0.54042     0.03359    -0.17687
  largest force 15.2 meV/Å
point 3
DAV:   6    -0.489755426094E+03   -0.74163E-06   -0.12056E-05  4096   0.146E-02
   1 F= -.48975543E+03 E0= -.48975543E+03  d E =-.109145E-48
  in kB      -0.13562    -0.22804    -0.45928     0.67937    -0.06096    -0.14396
  largest force 6.7 meV/Å
point 4
DAV:   6    -0.489755493755E+03    0.38064E-07   -0.12057E-06  2120   0.671E-03
   1 F= -.48975549E+03 E0= -.48975549E+03  d E =-.220192E-45
  in kB      -0.16018    -0.27853    -0.49539     0.71705    -0.05009    -0.12824
  largest force 2.7 meV/Å
point 5
DAV:  14    -0.489755493229E+03   -0.21937E-08   -0.18191E-08  1760   0.101E-03
   1 F= -.48975549E+03 E0= -.48975549E+03  d E =-.706459E-40
  in kB      -0.13892    -0.28755    -0.52326     0.68519    -0.02410    -0.13436
  largest force 4.3 meV/Å
point 6
DAV:  14    -0.489755507881E+03   -0.15862E-08   -0.10514E-08  1760   0.727E-04
   1 F= -.48975551E+03 E0= -.48975551E+03  d E =-.261761E-37
  in kB      -0.14235    -0.26516    -0.50163     0.67224    -0.02807    -0.13655
  largest force 0.6 meV/Å
point 7
DAV:  14    -0.489755507891E+03   -0.18008E-09   -0.11921E-09  1754   0.220E-04
   1 F= -.48975551E+03 E0= -.48975551E+03  d E =-.627479E-36
  in kB      -0.14217    -0.26522    -0.50156     0.67223    -0.02821    -0.13645
  largest force 0.6 meV/Å
```

Less the offset, the relaxed stress is 0.003 -0.005 -0.020 -0.001 -0.017 0.070 GPa, and the opposite strain's -0.019 -0.007 0.016 0.003 0.014 -0.067. Half their difference is 0.011 0.001 -0.018 -0.002 -0.015 0.069 GPa. Doubled, that is 0.022 0.003 -0.036 -0.004 -0.030 0.138 GPa, against the whole strain's 0.022 0.003 -0.036 -0.003 -0.031 0.134. The difference has a part of 0.0003 GPa that is common to the three normal stresses, and at most 0.0039 GPa besides. The first is read as noise in the pressure, which any strain would have, and over a normal strain of 1% it is 0.03 GPa in a constant. The second holds noise as well as any curvature, and over the whole strain's smallest component, 1.5%, it is 0.26 GPa.

### The tensor

A least-squares fit of a tensor with the crystal's symmetry to all these stresses has 15 to spare. It leaves at most 0.07 GPa unexplained in a constant, and a standard deviation of 0.04 GPa. With the atoms relaxed it is, in GPa:

```
    29.0      8.7     10.6     -1.3      0.3      1.5
     8.7     32.3      8.6      0.9      0.8      0.2
    10.6      8.6     33.2     -2.3     -2.3     -2.4
    -1.3      0.9     -2.3      9.4     -1.9     -0.1
     0.3      0.8     -2.3     -1.9      8.8     -2.0
     1.5      0.2     -2.4     -0.1     -2.0      8.9
```

With the atoms clamped it is:

```
   113.2     41.6     38.9     -2.0    -11.5      7.3
    41.6    129.9     33.9      7.7     -3.0     -4.5
    38.9     33.9    125.4     -1.5     -1.8     -1.0
    -2.0      7.7     -1.5     35.2     -2.1     -3.3
   -11.5     -3.0     -1.8     -2.1     38.9     -2.0
     7.3     -4.5     -1.0     -3.3     -2.0     45.1
```

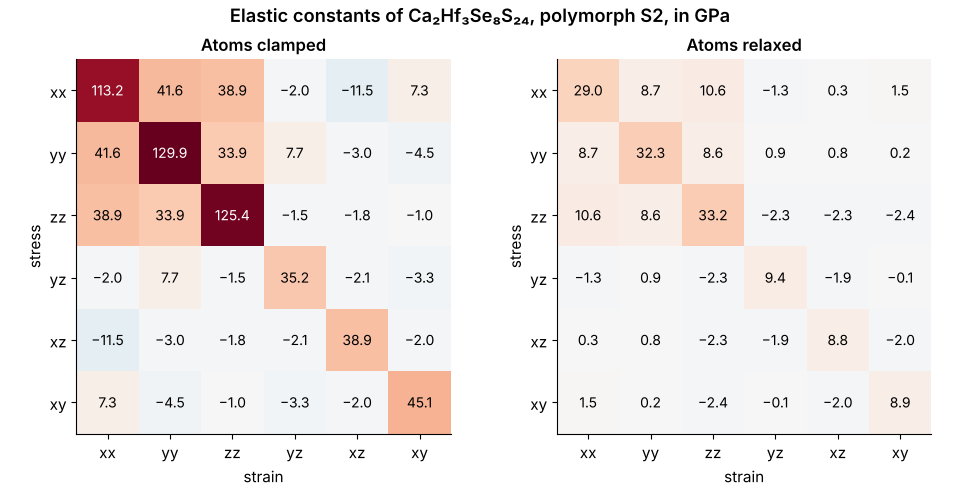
The elastic constants of polymorph S2 in GPa, with the atoms carried along by the strain (left) and after they relax (right). The atoms' own relaxation lowers the six diagonal constants by 73 to 80%.

The error bar of a constant is taken as the root of the summed squares of the fit's scatter, the change with the mesh and the change with the size of the strain, which is √(0.04² + 0.03² + 0.26²) = 0.27 GPa. A constant with an index of 1, 2 or 3 also has the noise in the pressure, which makes √(0.27² + 0.03²) = 0.27 GPa. It covers those alone, as far as the runs here test them. It leaves out the cutoff, the Fourier grids, the limit on forces, the stress left in the unstrained cell, the functional's error and the effect of temperature.

A crystal is mechanically stable if every strain costs energy, which needs all six eigenvalues to be positive in Kelvin's form, where each shear's row and column is multiplied by √2. They are 9.8, 16.9, 22.3, 23.2, 26.1 and 50.4 GPa. It is mechanically stable, since the tensor's least eigenvalue is 9.8 GPa, for a strain in the proportions ε₁ = −0.19, ε₂ = −0.15, ε₃ = 0.38, ε₄ = 0.61, ε₅ = 1, ε₆ = 0.85. This tests uniform strains only. The atoms relax within each strained cell's own size and symmetry, so an unstable vibration need not show.

### A polycrystal's moduli

The compliance is the tensor's inverse. In 1/TPa it is:

```
   42.14    -7.77   -12.52     2.13    -6.32   -11.72
   -7.77    35.63    -8.15    -8.08    -7.78    -3.72
  -12.52    -8.15    39.53    12.45    18.05    17.41
    2.13    -8.08    12.45   117.01    31.27    12.35
   -6.32    -7.78    18.05    31.27   133.97    37.44
  -11.72    -3.72    17.41    12.35    37.44   127.82
```

Voigt's bound gives every grain the same strain. With A = C₁₁ + C₂₂ + C₃₃ = 94.6, B = C₁₂ + C₁₃ + C₂₃ = 27.9 and D = C₄₄ + C₅₅ + C₆₆ = 27.1 GPa, the bulk modulus is (A + 2B)/9 = 16.7 GPa and the shear modulus (A − B + 3D)/15 = 9.9 GPa. Reuss's bound gives every grain the same stress. The same sums of the compliance are A′ = 117.30, B′ = -28.44 and D′ = 378.79 per TPa, so the bulk modulus is 1/(A′ + 2B′) = 16.5 GPa and the shear modulus 15/(4A′ − 4B′ + 3D′) = 8.7 GPa.

Hill's means of the two bounds are K = 16.6 GPa and G = 9.3 GPa. Young's modulus is then 9KG/(3K + G) = 23.5 GPa, and Poisson's ratio (3K − 2G)/(6K + 2G) = 0.264. The universal index of anisotropy comes from the ratios of the bounds, as 5 × 9.874/8.724 + 16.708/16.548 − 6 = 0.67, where an isotropic solid has 0.

Pugh's ratio K/G is 1.79. The larger it is, the more easily the crystal shears for its resistance to compression.

### How it depends on direction

Written with four indices, C_ijkl is the entry of Voigt's matrix, and S_ijkl is that of the compliance above, halved for each of its two pairs of indices that is a shear. Along a unit vector n, Young's modulus is 1/(S_ijkl n_i n_j n_k n_l), and the linear compressibility, by which a pressure shortens that direction, is S_ijkk n_i n_j. The shear modulus and Poisson's ratio also depend on a second direction at right angles, so the table has their ranges. The squares of the three sound speeds are the eigenvalues of C_ijkl n_j n_l over the density. The directions are those of the conventional cell.

| direction | Young's modulus (GPa) | linear compressibility (1/TPa) | shear modulus (GPa) | Poisson's ratio | sound speeds (km/s) |
| --- | --- | --- | --- | --- | --- |
| [1 0 0] | 23.7 | 21.85 | 5.9 to 10.7 | 0.18 to 0.30 | 1.37, 1.74, 2.84 |
| [0 1 0] | 27.6 | 20.38 | 6.7 to 10.4 | 0.10 to 0.34 | 1.47, 1.71, 2.97 |
| [0 0 1] | 21.8 | 20.33 | 6.5 to 11.0 | 0.13 to 0.43 | 1.40, 1.76, 2.96 |
| [1 1 0] | 25.4 | 21.98 | 6.3 to 10.2 | 0.05 to 0.39 | 1.40, 1.72, 2.90 |
| [1 −1 0] | 19.5 | 19.49 | 9.1 to 11.6 | 0.05 to 0.57 | 1.60, 1.80, 2.81 |
| [1 0 1] | 14.8 | 22.56 | 10.1 to 11.2 | 0.24 to 0.43 | 1.68, 1.76, 2.68 |
| [1 0 −1] | 27.8 | 18.83 | 6.5 to 9.9 | 0.15 to 0.33 | 1.45, 1.68, 3.04 |
| [0 1 1] | 17.8 | 22.97 | 6.6 to 12.9 | 0.28 to 0.31 | 1.40, 1.90, 2.75 |
| [0 1 −1] | 28.1 | 16.47 | 7.4 to 11.2 | 0.16 to 0.38 | 1.53, 1.77, 3.08 |
| [1 1 1] | 13.8 | 24.15 | 11.1 to 11.7 | 0.25 to 0.42 | 1.76, 1.83, 2.52 |
| [1 1 −1] | 25.5 | 17.06 | 8.7 to 11.0 | 0.04 to 0.52 | 1.59, 1.77, 3.01 |
| [1 −1 1] | 27.1 | 18.54 | 6.1 to 10.5 | 0.02 to 0.47 | 1.36, 1.73, 3.06 |
| [1 −1 −1] | 25.7 | 21.11 | 5.2 to 12.8 | 0.12 to 0.34 | 1.22, 1.88, 2.91 |

Over all directions, given as Cartesian unit vectors, Young's modulus runs from 13.3 GPa along (0.52, 0.43, 0.74) to 30.4 GPa along (-0.32, -0.02, 0.95), and the linear compressibility runs from 15.88 per TPa along (-0.15, -0.62, 0.77) to 24.32 per TPa along (0.65, 0.53, 0.55). The shear modulus runs from 5.1 to 13.1 GPa, and Poisson's ratio from -0.02 to 0.60.

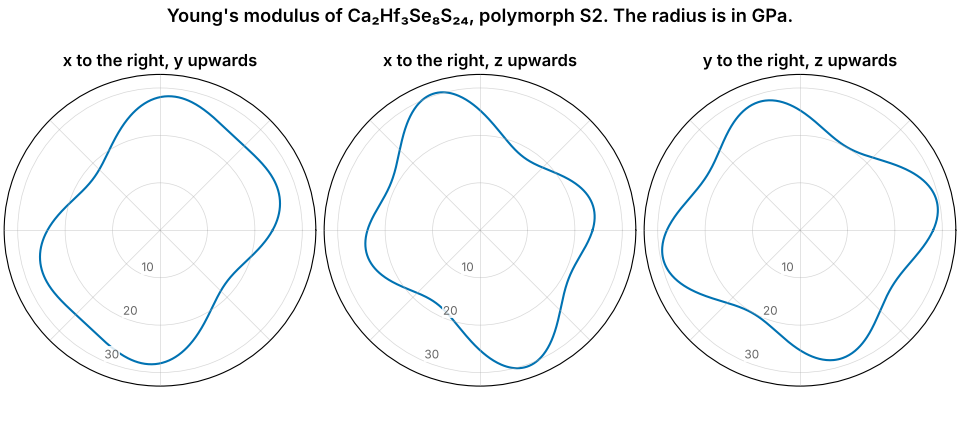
Young's modulus of polymorph S2 along each direction in the three Cartesian planes. An isotropic solid would give three equal circles. Over all directions, in these planes or not, it runs from 13.3 to 30.4 GPa.

### Sound and the Debye temperature

With the standard atomic masses, the cell's 2016.83 u in 928.05 Å³ make a density ρ of 3.609 g/cm³. In a polycrystal the longitudinal speed is √((K + 4G/3)/ρ) = 2.836 km/s and the transverse √(G/ρ) = 1.605 km/s. With these as v_l and v_t, Debye's mean speed is v = [(2/v_t³ + 1/v_l³)/3]^(−1/3) = 1.785 km/s. Averaging the single crystal's own 1/v³ over directions gives 1.771 km/s instead. With 37 atoms in the cell, Debye's wave number is k_D = (6π² N/V)^(1/3) = 1.3316 per Å, and the Debye temperature is ħ k_D v/k_B = 182 K. It governs the lattice's heat capacity at low temperatures, and ignores the optical branches.

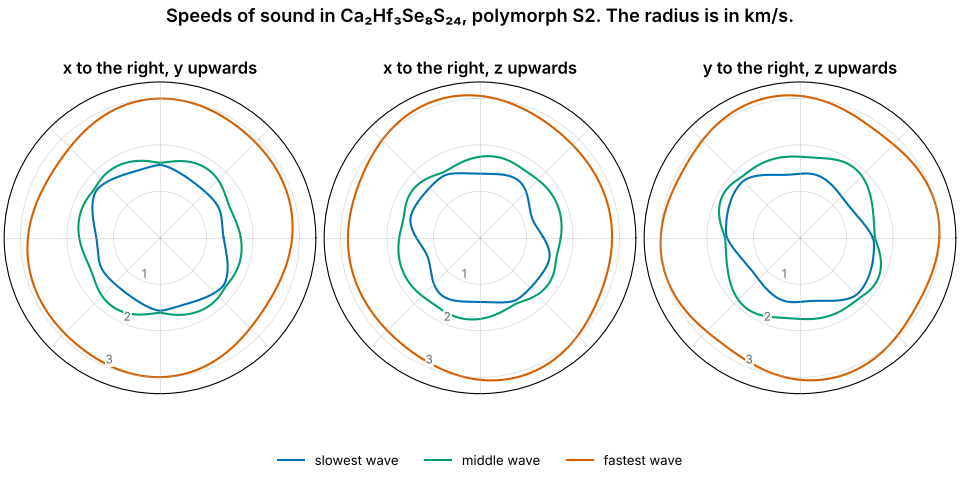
The phase speeds of the three sound waves of polymorph S2 along each direction in the three Cartesian planes. In these planes the slowest falls to 1.20 km/s, and the fastest reaches 3.10 km/s.

For error bars, the working above was repeated on 1,000 tensors. In each, every independent constant was shifted by a Gaussian draw with a standard deviation of 0.27 GPa. The noise in the pressure, 0.03 GPa, was drawn once for all the constants whose indices are both at most 3, and separately for each that has one such index. Half the range that holds the middle 68% of the results gives K = 16.6 ± 0.1 GPa, G = 9.3 ± 0.1 GPa, a Young's modulus of 23.5 ± 0.3 GPa, a Poisson's ratio of 0.264 ± 0.003, a longitudinal speed of 2.84 ± 0.01 km/s, a transverse speed of 1.61 ± 0.01 km/s and a Debye temperature of 182 ± 1 K. These leave out the uncertainty of Hill's mean itself, which the bounds put within ±0.1 GPa for K and ±0.6 GPa for G.

### Films

A film that is held to a substrate has an equal strain e in its plane and no stress on its faces. Its energy per volume is M e², where M is the plane's biaxial modulus, and its strain along the normal is proportional to e. The tensor gives these for the low-index planes:

| plane | biaxial modulus (GPa) | normal strain over e | energy at a misfit of 2% (meV/atom) |
| --- | --- | --- | --- |
| (1 0 0) | 30.7 | -0.82 | 1.9 |
| (0 1 0) | 32.5 | -0.65 | 2.0 |
| (0 0 1) | 33.3 | -0.61 | 2.1 |
| (1 1 0) | 36.3 | -0.58 | 2.3 |
| (1 0 1) | 35.2 | -0.62 | 2.2 |
| (1 0 −1) | 29.2 | -0.86 | 1.8 |
| (1 −1 0) | 31.1 | -0.76 | 1.9 |
| (0 1 1) | 38.6 | -0.52 | 2.4 |
| (0 1 −1) | 28.6 | -0.74 | 1.8 |
| (1 1 1) | 31.5 | -0.87 | 2.0 |
| (1 1 −1) | 31.7 | -0.67 | 2.0 |
| (1 −1 1) | 33.5 | -0.62 | 2.1 |
| (1 −1 −1) | 29.0 | -0.87 | 1.8 |

### How far to trust it

These are the constants of a perfect crystal at 0 K without vibrations. Warming usually softens a crystal, and pores soften a polycrystal much more. No error bar here covers the functional's own error. The cell has no centre of inversion, so a strain may polarise it. These constants are at zero electric field, and the sound speeds leave out the stiffening that such a polarisation would bring.

## Ideal strength of Ca2Hf3Se8S24, polymorph S2

The ideal strength is the highest stress that a perfect crystal bears before it gives way. A real one fails at its flaws far sooner, but the ideal strength sets the limit, and shows which bonds go first and whether shear or tension is the easier way to fail.

The settings and the unstrained structure are those of the elastic constants: VASP with plane waves up to 600 eV and r²SCAN+rVV10, in a cell of 37 atoms with a 3×3×2 k-mesh. There is no spin polarisation or spin–orbit coupling. A load is applied in steps, each to the last one's relaxed cell. One strain is imposed, and the other five and the atoms relax until those stresses match the unstrained cell's, to forces under 10 meV/Å, or 20 after eight points. A relaxation starts from a guess in the open learned potential PET-OMat, where that stays near the start. That guess could break a bond too soon, so where the stress falls by over 3% straight after its highest, the step is done again without it. A load ends once its stress has fallen by about 2% from its highest, or after twelve steps, or at a step that doesn't settle. So only the first peak is found, which may be a slip or a change of structure rather than a fracture. The first pull is across the most widely spaced planes. The shear slides the most widely spaced planes along their shortest repeat, in one sense only. The cell keeps whatever symmetry the load leaves it, so a weaker way of failing that breaks that symmetry, or needs a larger cell, would be missed. The numbers of k-points and of points in the Fourier grids stay as they were, so along a stretch the k-mesh gets finer and the grids coarser.

For each point the listings have VASP's last cycle, its energy in eV and its stress, and then the largest force. The stress is in kbar, in the order xx, yy, zz, xy, yz, zx, and is positive in compression. In the tables it is multiplied by −0.1 and resolved on the load. It is the true stress, and the strain is the engineering one. Normal stresses first have the finite basis's offset taken off, which is 0.034 GPa, with tension positive, times the unstrained volume over the cell's own. The unstrained cell keeps a stress of -0.008 -0.004 -0.002 0.002 -0.002 -0.001 GPa, with tension positive and in the order xx, yy, zz, yz, xz, xy. Indices are the conventional cell's, and Cartesian directions refer to the frame that has x along a and y in the plane of a and b. The unstrained cell's last point was:

```
DAV:   5    -0.489756952614E+03   -0.13741E-07   -0.83657E-08  1760   0.161E-03
   1 F= -.48975695E+03 E0= -.48975695E+03  d E =-.302157E-35
  in kB      -0.25376    -0.29777    -0.31989     0.00668    -0.02107     0.01941
```

Gaps are followed on the k-mesh alone, whose points are in the calculated cell's reciprocal vectors, so the true one may be smaller.

The levels, in eV, are:

```
on the mesh  k = 0.3333 0.0000 0.0000  highest filled 3.2118  lowest empty 4.7441
on the mesh  k = 0.0000 0.0000 0.5000  highest filled 3.1749  lowest empty 4.6289
```

The gap is 4.6289 − 3.2118 = 1.4171 eV.

### The pull across (0 0 1)

In Cartesian axes the pull is along (0.00, 0.00, 1.00). Each step adds a strain of 4% to the last cell. Step 4, where the stress falls, started without a guess.

Step 1:

```
point 1
DAV:  12    -0.489650250555E+03   -0.78919E-06   -0.14537E-06  2232   0.772E-03
   1 F= -.48965025E+03 E0= -.48965025E+03  d E =-.164750E-36
  in kB       0.57110     0.25886    -6.96181     0.02879    -0.42460     0.08415
  largest force 63.3 meV/Å
point 2
DAV:  10    -0.489658292553E+03    0.11936E-05   -0.12735E-06  2240   0.572E-03
   1 F= -.48965829E+03 E0= -.48965829E+03  d E =-.154605E-28
  in kB      -0.47821    -0.70966    -7.63275    -0.00102    -0.01458     0.06108
  largest force 49.0 meV/Å
point 3
DAV:   8    -0.489660189102E+03   -0.20997E-06   -0.23980E-06  2472   0.693E-03
   1 F= -.48966019E+03 E0= -.48966019E+03  d E =-.523075E-26
  in kB      -0.30656    -0.39083    -7.43747     0.01585    -0.04249    -0.02927
  largest force 25.1 meV/Å
point 4
DAV:   9    -0.489660655760E+03   -0.66308E-06   -0.10710E-06  2024   0.746E-03
   1 F= -.48966066E+03 E0= -.48966066E+03  d E =-.203777E-23
  in kB      -0.19442    -0.29493    -7.63218     0.01497    -0.05906    -0.00349
  largest force 6.8 meV/Å
```

The last point's cell, positions and forces are:

```
  volume of cell :      948.89
      direct lattice vectors                 reciprocal lattice vectors
     8.028757825  0.064105496  0.096467913     0.124777598 -0.035551070  0.004871088
     2.362586153  8.304836285  0.091968754    -0.000646216  0.120889639 -0.026551573
     0.336925367  3.140728520 14.291575382    -0.000838088 -0.000537977  0.070109277

 POSITION                                       TOTAL-FORCE (eV/Angst)
 -----------------------------------------------------------------------------------
      5.46054      0.74876      2.41138        -0.000695     -0.001348      0.006672
      7.06100      6.58878     12.42860         0.003107      0.000425     -0.001296
      4.01830      7.80669      9.82683        -0.000278     -0.000950      0.000767
      6.41119      3.84902      4.48659         0.001724      0.001062     -0.000255
      1.75647      6.22532      6.42251        -0.000713      0.000340     -0.000330
      8.64396      7.11957      4.95028        -0.001132      0.001214     -0.001022
      6.71213      9.53758      5.80990        -0.000165     -0.000027     -0.000750
      7.31653      8.91204      9.66582         0.001448     -0.002293      0.001116
      8.45623      3.48466      4.29934         0.001524     -0.002953     -0.000910
      5.62794      3.30879     12.41593        -0.000527      0.001127      0.001363
      3.61267      8.74314      4.05693         0.002179      0.001192     -0.000772
      7.34243      3.31956     11.39928         0.002258     -0.000722      0.000421
      3.78150      5.88743      9.16465         0.000188     -0.000308      0.000693
      2.36196      4.79099     10.39937        -0.000207      0.003248      0.003305
      6.19065      6.37725      7.43470         0.000208      0.001365     -0.001728
      9.83843      9.73035      7.04785        -0.000064      0.000953      0.001279
      2.20898      4.70898     14.17880        -0.003712     -0.002845      0.000247
      2.94746      2.96051      9.81315        -0.002235     -0.002033     -0.002447
      2.35985      2.75303      7.77081        -0.002481     -0.002145      0.001673
      8.69375      7.34962      9.72807        -0.001851      0.000686     -0.001382
      5.60427      6.76780      2.39702         0.000187      0.001494     -0.002175
      6.94604      1.95282      1.71061        -0.002519     -0.001218     -0.003942
      6.79240      4.09891      9.55445        -0.001912     -0.001907     -0.001104
      4.00240      3.11311      6.56961         0.000791     -0.000865     -0.000841
      4.12371      8.11999      6.70640         0.001104      0.000425     -0.001249
      7.80661      4.16770      6.90087        -0.000919      0.001030      0.000580
      1.51589      4.72833      1.26822        -0.002380      0.000621      0.002923
      5.43027      5.39433      0.73444        -0.000859     -0.000659      0.006670
      3.93083      6.53325      3.86859        -0.002994     -0.000440      0.001204
      2.76993      2.69343      1.52206         0.000888      0.003180      0.000156
      2.35934      8.32393     13.35857         0.001706      0.000989     -0.001448
      4.39566      9.60711     13.41112         0.002755      0.003560     -0.003203
      5.13022      5.62849     12.46416         0.000281     -0.000041     -0.000352
      0.23053      0.25670      0.58715         0.003365     -0.000332     -0.000344
      6.91058      1.38642      4.36962        -0.000425     -0.002095     -0.003891
      6.23118      6.56116     10.06500        -0.001082     -0.000538      0.002189
      8.13030      7.98425      7.35048         0.003438      0.000808     -0.001814
 -----------------------------------------------------------------------------------
    total drift:                                0.003520      0.000222     -0.001320
```

The levels, in eV, are:

```
on the mesh  k = 0.3333 0.0000 0.0000  highest filled 3.0309  lowest empty 4.5391
on the mesh  k = 0.0000 0.0000 0.5000  highest filled 2.9685  lowest empty 4.4485
```

The gap is 4.4485 − 3.0309 = 1.4176 eV.

Step 2:

```
point 1
DAV:  12    -0.488990729880E+03   -0.90721E-06   -0.15807E-06  2320   0.900E-03
   1 F= -.48899073E+03 E0= -.48899073E+03  d E =-.736747E-13
  in kB     -13.50186   -12.20477   -47.17518     0.29363     0.33176     1.05817
  largest force 758.6 meV/Å
point 2
DAV:  10    -0.489397577115E+03   -0.84381E-06   -0.88307E-06  3680   0.947E-03
   1 F= -.48939758E+03 E0= -.48939758E+03  d E =-.411951E-13
  in kB       0.07139     0.07716   -10.14716     0.32203     0.32374     1.22759
  largest force 401.0 meV/Å
point 3
DAV:   9    -0.489409525056E+03   -0.11832E-05   -0.11445E-05  4088   0.113E-02
   1 F= -.48940953E+03 E0= -.48940953E+03  d E =-.123371E-11
  in kB       1.37165     0.77522   -10.76822    -0.27490    -0.18108    -0.12736
  largest force 416.1 meV/Å
point 4
DAV:   9    -0.489441524247E+03   -0.10285E-06   -0.99251E-06  3664   0.115E-02
   1 F= -.48944152E+03 E0= -.48944152E+03  d E =-.618001E-50
  in kB      -0.59754    -0.79313   -12.92203    -0.19588    -0.16169    -0.40898
  largest force 134.6 meV/Å
point 5
DAV:   9    -0.489448361317E+03    0.62746E-06   -0.96390E-06  3832   0.106E-02
   1 F= -.48944836E+03 E0= -.48944836E+03  d E =-.384151E-46
  in kB      -0.59173    -0.56424   -10.61464     0.17242     0.02074     0.35792
  largest force 110.5 meV/Å
point 6
DAV:   9    -0.489451838010E+03    0.19768E-06   -0.19097E-06  2280   0.607E-03
   1 F= -.48945184E+03 E0= -.48945184E+03  d E =-.691244E-49
  in kB      -0.29270    -0.35496    -9.98162     0.05554    -0.14506     0.07748
  largest force 53.2 meV/Å
point 7
DAV:   9    -0.489453011606E+03   -0.50242E-07   -0.14532E-06  2264   0.745E-03
   1 F= -.48945301E+03 E0= -.48945301E+03  d E =-.107664E-43
  in kB      -0.14290    -0.27720   -10.18390    -0.05698    -0.04586    -0.18537
  largest force 35.2 meV/Å
point 8
DAV:   7    -0.489453439547E+03    0.37271E-06   -0.16617E-06  2336   0.592E-03
   1 F= -.48945344E+03 E0= -.48945344E+03  d E =-.202560E-43
  in kB      -0.19238    -0.25814   -10.08250     0.00239    -0.06337    -0.09733
  largest force 8.9 meV/Å
```

The last point's cell, positions and forces are:

```
  volume of cell :      974.04
      direct lattice vectors                 reciprocal lattice vectors
     7.957419305  0.118658347  0.268651371     0.126135454 -0.036536073  0.002317538
     2.398719687  8.294331157  0.206552310    -0.000919912  0.121488028 -0.026411350
     0.665673307  3.242851892 14.893419495    -0.002262506 -0.001025833  0.067468234

 POSITION                                       TOTAL-FORCE (eV/Angst)
 -----------------------------------------------------------------------------------
      5.45460      0.93688      2.95183         0.003538      0.003314      0.003046
      7.19506      6.69906     12.93611         0.003608      0.002175      0.006122
      4.19511      7.87532     10.28123        -0.001054     -0.000270     -0.000849
      6.60353      3.97309      4.94990         0.000447     -0.000374      0.000751
      2.00570      6.24396      6.73529        -0.001469      0.000713     -0.000311
      8.82344      7.22645      5.44680         0.001565      0.000153      0.004249
      6.87969      9.64677      6.38642        -0.001277     -0.000304      0.000583
      7.48476      8.97758     10.15878        -0.000761      0.000090      0.000613
      8.63866      3.56565      4.73039        -0.001660     -0.001596      0.002524
      5.77625      3.40874     12.93520        -0.002796      0.000316      0.001614
      3.86084      8.74669      4.35557         0.000206      0.001264      0.003050
      7.49535      3.40067     11.92560         0.000042      0.001825     -0.005531
      3.95745      5.95045      9.65026        -0.002663     -0.002633      0.001990
      2.54996      4.87416     10.91673        -0.000010      0.004169     -0.000955
      6.38063      6.42987      7.91936        -0.000128     -0.000039      0.000999
     10.03526      9.79403      7.57415        -0.000638     -0.000143     -0.002538
      2.41578      4.85331     14.82063         0.001223      0.001833      0.002120
      3.12189      3.03650     10.33828         0.004614     -0.003162     -0.004665
      2.52094      2.82255      8.30697        -0.003296     -0.000718     -0.000570
      8.85531      7.41207     10.23744        -0.002084      0.001300     -0.006071
      5.68882      6.74166      2.45726        -0.000157     -0.001371     -0.002846
      6.94551      2.06001      2.14043        -0.003088      0.000211     -0.005769
      6.97347      4.16322     10.06226         0.001299     -0.002196      0.004463
      4.14100      3.20495      7.08572         0.000055     -0.000616      0.002318
      4.35399      8.12917      7.03415        -0.001761      0.001030     -0.003816
      7.99439      4.23394      7.36524         0.001217      0.000024     -0.003532
      1.53480      4.72786      1.45912         0.004812     -0.000738     -0.007500
      5.33972      5.39053      0.80150         0.002293      0.000567      0.000616
      4.12875      6.54232      4.06000         0.001636      0.000159     -0.001640
      2.76681      2.66758      1.53425        -0.003954      0.002313     -0.004300
      2.55103      8.52384     14.14426        -0.001238     -0.000789      0.006253
      4.61585      9.76610     14.13916        -0.002211     -0.000048      0.000012
      5.27206      5.72564     12.95333        -0.000974     -0.001957     -0.003494
      0.16676      0.28403      0.73019         0.001421     -0.001200     -0.000936
      7.06303      1.50029      4.79344         0.000073      0.000196      0.007677
      6.39455      6.62941     10.56024         0.000078     -0.002430      0.004880
      8.30557      8.05048      7.86118         0.003091     -0.001069      0.001444
 -----------------------------------------------------------------------------------
    total drift:                               -0.001677      0.001563      0.002276
```

The levels, in eV, are:

```
on the mesh  k = 0.3333 0.0000 0.0000  highest filled 2.8063  lowest empty 4.3251
on the mesh  k = 0.0000 0.0000 0.5000  highest filled 2.7445  lowest empty 4.2559
```

The gap is 4.2559 − 2.8063 = 1.4496 eV.

Step 3:

```
point 1
DAV:  10    -0.488729241900E+03   -0.12369E-05   -0.11254E-05  3800   0.904E-03
   1 F= -.48872924E+03 E0= -.48872924E+03  d E =-.170928E-31
  in kB     -13.20411   -11.97211   -47.83102     0.22730     0.50406     1.03362
  largest force 770.1 meV/Å
point 2
DAV:  11    -0.489150520745E+03   -0.10100E-05   -0.11687E-06  2368   0.670E-03
   1 F= -.48915052E+03 E0= -.48915052E+03  d E =-.490496E-11
  in kB      -0.26371     0.04181   -12.33542     0.32187     0.13779     1.34252
  largest force 332.4 meV/Å
point 3
DAV:  10    -0.489173275807E+03   -0.53484E-06   -0.22827E-06  2552   0.739E-03
   1 F= -.48917328E+03 E0= -.48917328E+03  d E =-.816218E-11
  in kB       1.34975     0.57248   -10.43308    -0.35054    -0.26678    -0.38645
  largest force 382.0 meV/Å
point 4
DAV:  10    -0.489196597526E+03   -0.26301E-07   -0.13833E-05  3944   0.125E-02
   1 F= -.48919660E+03 E0= -.48919660E+03  d E =-.105416E-47
  in kB      -0.70956    -0.83252   -12.26185    -0.11945    -0.07243    -0.52292
  largest force 157.9 meV/Å
point 5
DAV:   9    -0.489203033136E+03   -0.17101E-06   -0.13485E-06  2352   0.572E-03
   1 F= -.48920303E+03 E0= -.48920303E+03  d E =-.280231E-37
  in kB      -0.45373    -0.22875   -11.67349     0.14822     0.01207     0.30210
  largest force 66.9 meV/Å
point 6
DAV:   9    -0.489206105060E+03    0.21441E-06   -0.15186E-06  2280   0.580E-03
   1 F= -.48920611E+03 E0= -.48920611E+03  d E =-.125758E-37
  in kB      -0.16067    -0.18769   -10.78464     0.04019    -0.06327     0.02292
  largest force 30.6 meV/Å
point 7
DAV:   8    -0.489207090895E+03   -0.11976E-05   -0.33134E-06  2520   0.818E-03
   1 F= -.48920709E+03 E0= -.48920709E+03  d E =-.336583E-32
  in kB      -0.06741    -0.28795   -10.64858    -0.01530    -0.02677    -0.21538
  largest force 31.7 meV/Å
point 8
DAV:   7    -0.489207595541E+03    0.27194E-07   -0.24377E-06  2376   0.701E-03
   1 F= -.48920760E+03 E0= -.48920760E+03  d E =-.716008E-34
  in kB      -0.13654    -0.20261   -10.69395     0.00254    -0.00381    -0.11522
  largest force 9.0 meV/Å
```

The last point's cell, positions and forces are:

```
  volume of cell :     1000.82
      direct lattice vectors                 reciprocal lattice vectors
     7.875941449  0.159570300  0.446232627     0.127743676 -0.037202345 -0.000370481
     2.418820770  8.302827152  0.281848816    -0.001012133  0.121605512 -0.025621448
     0.999051327  3.276044753 15.509424743    -0.003657010 -0.001139531  0.064953195

 POSITION                                       TOTAL-FORCE (eV/Angst)
 -----------------------------------------------------------------------------------
      5.47484      1.02878      3.44291         0.002503      0.001691      0.001577
      7.28211      6.79394     13.41309        -0.002766     -0.001753      0.001304
      4.33194      7.91240     10.74938        -0.000843     -0.001112     -0.000186
      6.73576      4.03217      5.40282        -0.000457      0.000305      0.000218
      2.20521      6.22628      7.00205        -0.001018      0.000577     -0.001276
      8.95123      7.28890      5.90058         0.000858      0.001507      0.004275
      7.00623      9.70704      6.90594         0.000099     -0.000911     -0.001703
      7.60836      9.00795     10.61031        -0.000750     -0.001422     -0.001038
      8.76460      3.60619      5.15830         0.000115     -0.000841      0.000353
      5.90306      3.47697     13.44633        -0.002215      0.000013      0.001640
      4.06587      8.77038      4.60080         0.002195     -0.000084      0.004258
      7.61438      3.45424     12.42133        -0.002348      0.000885     -0.004417
      4.08490      5.99571     10.11586        -0.002047     -0.001328      0.000710
      2.70000      4.91448     11.40398         0.000637      0.002213      0.000900
      6.52204      6.44633      8.37385         0.001249      0.000532      0.002932
     10.19906      9.80848      8.05610        -0.001657     -0.001133     -0.005960
      2.69324      4.95607     15.53537        -0.002440      0.001149     -0.007562
      3.28031      3.07724     10.83429         0.002494     -0.002462      0.003763
      2.64240      2.84178      8.82228        -0.000219     -0.001014     -0.005359
      8.97311      7.44049     10.70385        -0.004554      0.002326     -0.007443
      5.82147      6.75424      2.58926         0.001268     -0.000175      0.000104
      6.95509      2.12329      2.57433        -0.000136      0.000238     -0.001831
      7.08919      4.18732     10.54649        -0.000156     -0.001982      0.005151
      4.22840      3.23506      7.56556        -0.001250     -0.001247      0.002297
      4.54598      8.06279      7.25862        -0.001257      0.002618     -0.004819
      8.13122      4.24306      7.82398         0.002197     -0.001272     -0.000060
      1.64940      4.72774      1.70388         0.000438      0.002930      0.001883
      5.35695      5.42091      0.94047         0.001359      0.000662     -0.003020
      4.31352      6.57194      4.24594        -0.000025      0.000328     -0.001226
      2.85486      2.65969      1.58589         0.003813      0.001984      0.005645
      2.85226      8.67654     15.02300         0.000278      0.000822     -0.003369
      4.94979      9.87012     14.94820         0.002871     -0.001827      0.003036
      5.37810      5.78510     13.41968         0.001480      0.001089     -0.002732
      0.20234      0.31560      0.91839        -0.001573     -0.001500     -0.002756
      7.17194      1.55694      5.21278         0.000333      0.000130      0.008016
      6.51433      6.66243     11.02691        -0.001480     -0.000761      0.001874
      8.43232      8.07922      8.33039         0.003006     -0.001174      0.004821
 -----------------------------------------------------------------------------------
    total drift:                                0.001613      0.003559      0.004039
```

The levels, in eV, are:

```
on the mesh  k = 0.3333 0.0000 0.0000  highest filled 2.5865  lowest empty 4.1406
on the mesh  k = 0.0000 0.0000 0.5000  highest filled 2.5472  lowest empty 4.0793
```

The gap is 4.0793 − 2.5865 = 1.4928 eV.

Step 4:

```
point 1
DAV:  12    -0.488466803957E+03   -0.12452E-05   -0.14401E-06  2256   0.740E-03
   1 F= -.48846680E+03 E0= -.48846680E+03  d E =-.247913E-23
  in kB     -12.87467   -11.67046   -47.01618     0.21264     0.72769     0.91031
  largest force 752.8 meV/Å
point 2
DAV:  10    -0.488900287995E+03   -0.92620E-06   -0.45667E-06  3096   0.706E-03
   1 F= -.48890029E+03 E0= -.48890029E+03  d E =-.893589E-62
  in kB      -0.43517     0.14449   -12.07547     0.16616    -0.15706     1.34837
  largest force 252.7 meV/Å
point 3
DAV:  10    -0.488934487533E+03   -0.10617E-05   -0.13780E-05  4120   0.126E-02
   1 F= -.48893449E+03 E0= -.48893449E+03  d E =-.147902E-12
  in kB       0.54271    -0.10482   -10.40569    -0.23621    -0.31535    -0.34721
  largest force 252.4 meV/Å
point 4
DAV:   9    -0.488952904897E+03   -0.11852E-05   -0.68212E-06  3344   0.114E-02
   1 F= -.48895290E+03 E0= -.48895290E+03  d E =-.438319E-60
  in kB      -0.34891    -0.53608   -10.93758     0.07502    -0.04544    -0.28558
  largest force 142.5 meV/Å
point 5
DAV:   9    -0.488958654999E+03   -0.29354E-06   -0.30250E-06  2416   0.718E-03
   1 F= -.48895865E+03 E0= -.48895865E+03  d E =-.125009E-10
  in kB      -0.32320    -0.07815   -10.35702     0.00428     0.00462     0.17888
  largest force 74.6 meV/Å
point 6
DAV:  10    -0.488962371382E+03   -0.23534E-07   -0.14078E-06  2256   0.614E-03
   1 F= -.48896237E+03 E0= -.48896237E+03  d E =-.118071E-14
  in kB      -0.24790    -0.26324    -9.54044    -0.02376    -0.09587     0.18552
  largest force 71.1 meV/Å
point 7
DAV:   9    -0.488964171531E+03    0.42808E-06   -0.43478E-06  2888   0.910E-03
   1 F= -.48896417E+03 E0= -.48896417E+03  d E =-.244087E-11
  in kB       0.24521    -0.06094    -9.37005    -0.09671    -0.07538    -0.28048
  largest force 66.8 meV/Å
point 8
DAV:   8    -0.488966082329E+03   -0.79672E-09   -0.28286E-06  2328   0.750E-03
   1 F= -.48896608E+03 E0= -.48896608E+03  d E =-.415054E-13
  in kB      -0.05045    -0.09129    -9.50619    -0.01311     0.10019    -0.18194
  largest force 21.2 meV/Å
point 9
DAV:   6    -0.488966276983E+03   -0.13805E-05   -0.10501E-05  3872   0.141E-02
   1 F= -.48896628E+03 E0= -.48896628E+03  d E =-.123846E-12
  in kB      -0.25448    -0.19641    -9.65225     0.00057    -0.01098    -0.03583
  largest force 15.0 meV/Å
```

The last point's cell, positions and forces are:

```
  volume of cell :     1023.73
      direct lattice vectors                 reciprocal lattice vectors
     7.760521642  0.184257148  0.655539340     0.130079541 -0.037693810 -0.003874272
     2.417143275  8.312757813  0.279116563    -0.000892277  0.121347033 -0.023544770
     1.389833572  3.138895081 16.124833513    -0.005272811 -0.000568080  0.062581203

 POSITION                                       TOTAL-FORCE (eV/Angst)
 -----------------------------------------------------------------------------------
      5.51714      0.99804      3.90188        -0.000354     -0.000842      0.003389
      7.43511      6.71198     13.86235         0.002118      0.002583      0.006739
      4.44670      7.89189     11.39349         0.001008      0.000814     -0.001670
      6.81199      4.00456      5.85507         0.001137     -0.000874      0.000753
      2.36987      6.14200      7.20014         0.001291      0.001051      0.001426
      9.01753      7.26568      6.31338        -0.002090      0.001997      0.000833
      7.10884      9.68214      7.34199         0.002414      0.000281     -0.002799
      7.70546      8.97025     11.04380         0.000750      0.000041     -0.000916
      8.83790      3.57917      5.59003        -0.001332     -0.000132      0.000019
      6.00213      3.40942     13.90339        -0.001024      0.001290      0.001209
      4.23508      8.75526      4.71442        -0.003689      0.002017     -0.009965
      7.68239      3.36090     12.82427         0.001978     -0.000710      0.003871
      4.17472      6.03542     10.62986         0.000029      0.001438     -0.000624
      2.83843      4.86546     11.89587        -0.000784     -0.001480      0.000679
      6.59488      6.42619      8.81691         0.000328      0.000019     -0.001997
     10.34902      9.72972      8.46211        -0.001675     -0.000930     -0.005321
      3.13003      4.83052     16.28143         0.003192      0.000085     -0.003527
      3.45114      3.05141     11.30238        -0.004297      0.000814     -0.009215
      2.72840      2.77812      9.32016         0.004650      0.001442      0.009279
      9.07549      7.40819     11.11716        -0.002933      0.001386      0.000814
      5.99225      6.69138      2.73799        -0.002935      0.000202      0.003893
      6.96983      2.11057      3.01098         0.001573      0.001310     -0.004791
      7.12725      4.13994     10.98079         0.000222      0.003348     -0.014577
      4.24306      3.18992      7.99624        -0.002867     -0.001566      0.000498
      4.75305      7.89698      7.29350         0.001470     -0.003261      0.008718
      8.20662      4.17719      8.28563        -0.001336     -0.000743      0.005024
      1.83291      4.66705      1.94279        -0.004274      0.002946      0.006876
      5.45739      5.36805      1.09504        -0.001657     -0.000420     -0.003991
      4.45691      6.54997      4.37366         0.003332      0.000297     -0.001749
      3.02525      2.61149      1.65880         0.002702     -0.003666      0.002714
      3.30423      8.58296     15.90917        -0.000521      0.000444     -0.008216
      5.44492      9.70899     15.75443         0.003329     -0.001538      0.002039
      5.52174      5.71868     13.89482         0.001468      0.000241     -0.002970
      0.32696      0.30114      1.11117         0.001443     -0.002747      0.006454
      7.24217      1.53217      5.64715         0.000398     -0.002382      0.009151
      6.61902      6.62401     11.49149        -0.003362     -0.002473      0.000110
      8.51422      8.04552      8.76244         0.000298     -0.000282     -0.002159
 -----------------------------------------------------------------------------------
    total drift:                                0.000801      0.005587      0.000880
```

The levels, in eV, are:

```
on the mesh  k = 0.3333 0.0000 0.0000  highest filled 2.4076  lowest empty 4.0320
on the mesh  k = 0.0000 0.0000 0.5000  highest filled 2.3768  lowest empty 3.9474
```

The gap is 3.9474 − 2.4076 = 1.5398 eV.

The table follows the longest of each kind of bond that the unstrained crystal has, which are the contacts within 1.2 times an atom's nearest distance and under 1 Å longer than the sum of the covalent radii, or else under 1.1 times that sum, counting only a cation's distances to anions. Together, the steps are:

| strain (%) | stress (GPa) | energy (meV/atom) | volume (Å³/atom) | space group | gap on the mesh (eV) | longest Ca–S (Å) | longest Hf–S (Å) | longest Se–S (Å) |
| --- | --- | --- | --- | --- | --- | --- | --- | --- |
| 0.00 | -0.002 | 0.00 | 25.082 | P1 | 1.417 | 3.248 | 2.863 | 2.372 |
| 3.99 | 0.730 | 2.60 | 25.646 | P1 | 1.418 | 3.338 | 2.898 | 2.373 |
| 8.19 | 0.976 | 8.20 | 26.325 | P1 | 1.450 | 3.428 | 2.934 | 2.371 |
| 12.59 | 1.038 | 14.85 | 27.049 | P1 | 1.493 | 3.629 | 2.949 | 2.367 |
| 17.22 | 0.935 | 21.37 | 27.668 | P1 | 1.540 | 4.111 | 2.922 | 2.359 |

In the relaxed steps the other five stresses stay within 0.013 GPa of the unstrained cell's. The first step's rise in stress over its strain is 18.3 GPa, where the elastic tensor, calculated separately, gives 25.3 for a very small one. The work of a step is the mean of stress times volume at its two ends, times its logarithmic strain, summed over the components. Up to step 3 that comes to 14.4 meV per atom, against a rise in energy of 14.8.

The highest stress is 1.04 GPa, at step 3, so the peak lies at a strain between 8.2 and 17.2%. If the curve bends downwards, no step rises by more than the one before it, so the peak is at most 2 × 0.976 − 0.730 = 1.22 GPa. The strength is then 1.04 to 1.22 GPa. At step 4 the bond that has stretched most in proportion, which need not be the longest, is Ca–S, from 3.03 Å at rest to 4.11.

### The shear on (0 0 −1) along [1 0 0]

In Cartesian axes the plane's normal is (0.00, 0.00, -1.00), and the side that it faces slides along (1.00, 0.00, 0.00). Each step adds a strain of 5.3% to the last cell. Step 4, where the stress falls, started without a guess.

Step 1:

```
point 1
DAV:  12    -0.489678934723E+03   -0.16263E-05   -0.20536E-06  2336   0.683E-03
   1 F= -.48967893E+03 E0= -.48967893E+03  d E =-.802202E-12
  in kB      -0.08568    -0.39548    -0.15139     0.09358     0.06917     3.66346
  largest force 72.1 meV/Å
point 2
DAV:   9    -0.489682617449E+03   -0.16141E-05   -0.84739E-06  3560   0.103E-02
   1 F= -.48968262E+03 E0= -.48968262E+03  d E =-.288945E-37
  in kB      -0.76353    -0.79025    -1.09806    -0.10822    -0.12289     4.49142
  largest force 135.7 meV/Å
point 3
DAV:   9    -0.489690828893E+03    0.87975E-06   -0.12452E-05  3720   0.111E-02
   1 F= -.48969083E+03 E0= -.48969083E+03  d E =-.674922E-36
  in kB      -0.18695    -0.24230    -0.24431     0.10607    -0.00558     4.36146
  largest force 55.8 meV/Å
point 4
DAV:   9    -0.489691002587E+03    0.23565E-07   -0.15222E-06  2304   0.512E-03
   1 F= -.48969100E+03 E0= -.48969100E+03  d E =-.318661E-34
  in kB      -0.22812    -0.23052    -0.27959    -0.04381    -0.00537     4.05213
  largest force 42.1 meV/Å
point 5
DAV:   8    -0.489691700653E+03   -0.17520E-05   -0.30774E-06  2280   0.781E-03
   1 F= -.48969170E+03 E0= -.48969170E+03  d E =-.387584E-32
  in kB      -0.22846    -0.29201    -0.32730    -0.00274    -0.00877     4.24677
  largest force 4.0 meV/Å
```

The last point's cell, positions and forces are:

```
  volume of cell :      929.56
      direct lattice vectors                 reciprocal lattice vectors
     8.136671983 -0.049033220 -0.003703768     0.122704998 -0.033389125  0.012822525
     2.276608007  8.347391008 -0.049841497     0.000707960  0.119449191 -0.026065620
    -0.614749245  2.981533246 13.646578053     0.000035889  0.000427203  0.073186724

 POSITION                                       TOTAL-FORCE (eV/Angst)
 -----------------------------------------------------------------------------------
      5.33100      0.46919      1.98845        -0.001263     -0.002138     -0.000340
      6.38740      6.48322     11.92818        -0.000669      0.002485      0.000899
      3.44928      7.69981      9.31058        -0.000687      0.000110      0.000517
      6.09931      3.66248      4.02230        -0.001880     -0.000134      0.001450
      1.20534      6.22884      6.10559        -0.000816     -0.000506      0.000938
      8.24481      6.97602      4.48951         0.001945      0.000233      0.000211
      6.30939      9.39473      5.20636         0.000787     -0.000341     -0.001275
      6.76877      8.81729      9.15351        -0.000445     -0.001009      0.000027
      8.15367      3.31327      3.95234         0.000608      0.001230      0.000052
      4.92768      3.20747     11.82367         0.000040      0.000088      0.000558
      3.13727      8.77940      3.76844         0.000202      0.002205      0.002004
      6.69802      3.21868     10.90804         0.000695      0.000636     -0.001120
      3.24248      5.79213      8.59267        -0.000989     -0.001070      0.000085
      1.77810      4.67269      9.74725         0.001498     -0.000377      0.001651
      5.70810      6.28732      6.91683        -0.000602      0.000566      0.000370
      9.37526      9.63213      6.58722        -0.000067     -0.000097      0.000194
      1.18539      4.45677     13.47897         0.000022      0.001681     -0.002408
      2.42080      2.84438      9.20828         0.001812      0.001078     -0.003396
      1.92417      2.63564      7.13559         0.001362     -0.001739      0.001312
      8.15232      7.26107      9.25784        -0.000322      0.000249      0.000640
      5.32080      6.82239      2.41540         0.000324     -0.003199      0.001919
      6.85207      1.67278      1.37011         0.001800     -0.000162      0.000488
      6.22935      4.00515      9.04358         0.000827      0.000268      0.001485
      3.63425      2.95643      6.01802        -0.000567     -0.001313     -0.001051
      3.58054      8.06709      6.36750        -0.000315     -0.001869     -0.001807
      7.37841      4.05038      6.48871        -0.000531      0.000524     -0.000501
      1.46500      4.65716      1.10478         0.002528     -0.001513     -0.001326
      5.36277      5.37601      0.80561         0.000186      0.002195      0.001007
      3.48063      6.56885      3.66324         0.000892      0.001287     -0.003638
      2.69578      2.63402      1.45853        -0.000579      0.002164     -0.000135
      1.47728      8.04805     12.57193        -0.001247      0.001469      0.001571
      3.50102      9.35207     12.70749        -0.001079     -0.002008     -0.000082
      4.45084      5.53180     11.87004        -0.001989     -0.001247      0.000537
      0.20156      0.13084      0.52228        -0.001007      0.000905     -0.001972
      6.61102      1.20094      4.03218        -0.000569     -0.000319      0.000246
      5.67582      6.46221      9.53467        -0.001324     -0.000435      0.000283
      7.66111      7.88677      6.85477         0.001419      0.000104      0.000605
 -----------------------------------------------------------------------------------
    total drift:                                0.003978      0.003131      0.001716
```

The levels, in eV, are:

```
on the mesh  k = 0.3333 0.0000 0.5000  highest filled 3.2058  lowest empty 4.6978
on the mesh  k = 0.0000 0.0000 0.5000  highest filled 3.1693  lowest empty 4.5977
```

The gap is 4.5977 − 3.2058 = 1.3919 eV.

Step 2:

```
point 1
DAV:  12    -0.489481614378E+03   -0.17572E-05   -0.23522E-06  2320   0.863E-03
   1 F= -.48948161E+03 E0= -.48948161E+03  d E =-.649998E-45
  in kB      -0.01849     0.14182    -0.04915    -0.04575     0.07638     8.33874
  largest force 60.8 meV/Å
point 2
DAV:  10    -0.489484686951E+03    0.13686E-05   -0.35393E-06  2736   0.760E-03
   1 F= -.48948469E+03 E0= -.48948469E+03  d E =-.923448E-32
  in kB      -0.73421    -0.93074    -1.03749    -0.24598    -0.15626     8.69849
  largest force 114.5 meV/Å
point 3
DAV:   9    -0.489492193393E+03    0.10569E-05   -0.93138E-06  3384   0.103E-02
   1 F= -.48949219E+03 E0= -.48949219E+03  d E =-.489919E-28
  in kB      -0.27626    -0.28659    -0.28897     0.09371    -0.11779     8.56221
  largest force 44.5 meV/Å
point 4
DAV:   7    -0.489492877457E+03   -0.96128E-06   -0.59048E-06  3288   0.118E-02
   1 F= -.48949288E+03 E0= -.48949288E+03  d E =-.194676E-27
  in kB      -0.08321    -0.21270    -0.17044    -0.03301     0.00385     8.34610
  largest force 17.0 meV/Å
point 5
DAV:   6    -0.489493155118E+03   -0.17774E-05   -0.16342E-05  4304   0.146E-02
   1 F= -.48949316E+03 E0= -.48949316E+03  d E =-.146712E-26
  in kB      -0.25898    -0.32086    -0.36053     0.01600    -0.03586     8.42933
  largest force 5.0 meV/Å
```

The last point's cell, positions and forces are:

```
  volume of cell :      937.56
      direct lattice vectors                 reciprocal lattice vectors
     8.163967170 -0.080050582 -0.003515838     0.122176422 -0.032766144  0.019127328
     2.255311084  8.354363775 -0.094396651     0.001156915  0.119099651 -0.025307969
    -1.358352218  2.919722837 13.678160858     0.000039388  0.000813516  0.072939503

 POSITION                                       TOTAL-FORCE (eV/Angst)
 -----------------------------------------------------------------------------------
      5.17615      0.37037      1.96601        -0.000944      0.000296      0.001279
      5.84125      6.48572     11.94415        -0.002045     -0.000227     -0.001978
      3.03376      7.66765      9.24438        -0.000704     -0.001509      0.000002
      5.84360      3.59726      4.01448        -0.000783      0.000097      0.001502
      0.85049      6.21116      6.11373        -0.000447     -0.000693     -0.000023
      7.94330      6.92287      4.48331         0.000121      0.000509      0.000148
      6.02386      9.33137      5.12924         0.000379      0.000210      0.001187
      6.36712      8.78618      9.10905        -0.001873      0.000340     -0.000386
      7.89938      3.25481      4.00025         0.000131      0.000114      0.000311
      4.31728      3.22385     11.76406         0.000768      0.000235      0.000007
      2.84509      8.78472      3.77378        -0.001020      0.000826      0.001150
      6.14387      3.18734     10.96666        -0.000033      0.000525     -0.000192
      2.86310      5.75866      8.52155        -0.000598     -0.001433      0.000806
      1.35233      4.62728      9.60734         0.000435     -0.001213     -0.000280
      5.37016      6.23666      6.89606        -0.000257      0.000267      0.000270
      9.05172      9.58004      6.57907         0.000044     -0.000001      0.000174
      0.30092      4.36663     13.54178        -0.001286      0.000630     -0.001759
      2.04050      2.80164      9.11251         0.002000      0.002020     -0.002268
      1.59763      2.57580      7.02886        -0.000415     -0.001642     -0.000456
      7.74839      7.23305      9.26719         0.000093      0.000348      0.000192
      5.08296      6.81826      2.49723         0.002516     -0.001633     -0.000911
      6.69615      1.58972      1.37543         0.000308      0.000321      0.000190
      5.83285      3.97866      9.06846         0.000171     -0.000908      0.001741
      3.33719      2.89179      5.95475         0.000596     -0.000103      0.001364
      3.22940      8.01793      6.35603         0.001666      0.000511     -0.001567
      7.05411      3.99127      6.52228        -0.000519      0.000407      0.000985
      1.40195      4.62084      1.13636        -0.000034     -0.001587      0.000591
      5.19334      5.33847      0.91699        -0.000434      0.000813     -0.000703
      3.18968      6.57517      3.66856         0.000437     -0.002811     -0.003318
      2.61158      2.58586      1.47656        -0.001395      0.004314      0.002193
      0.65162      7.94902     12.63387         0.000098     -0.000201     -0.000978
      2.69595      9.22735     12.77981         0.000074     -0.000085      0.000679
      3.89778      5.55719     11.79709         0.002493      0.000003     -0.000154
      2.33887      8.46329      0.48701         0.000346      0.000173     -0.001021
      6.36081      1.13886      4.05234        -0.000395      0.000160     -0.000654
      5.26306      6.43696      9.51617         0.000261      0.000515      0.001890
      7.32190      7.84197      6.83420         0.000243      0.000413     -0.000017
 -----------------------------------------------------------------------------------
    total drift:                                0.000391      0.000579     -0.000597
```

The levels, in eV, are:

```
on the mesh  k = 0.3333 0.0000 0.5000  highest filled 3.1491  lowest empty 4.6394
on the mesh  k = 0.0000 0.0000 0.5000  highest filled 3.1051  lowest empty 4.5122
```

The gap is 4.5122 − 3.1491 = 1.3631 eV.

Step 3:

```
point 1
DAV:  12    -0.489132254857E+03   -0.10544E-05   -0.22579E-06  2280   0.993E-03
   1 F= -.48913225E+03 E0= -.48913225E+03  d E =-.221402E-17
  in kB       0.48732     0.27211    -0.11089     0.16370     0.28703    10.68285
  largest force 101.5 meV/Å
point 2
DAV:  10    -0.489162495409E+03    0.14148E-07   -0.10022E-06  2248   0.472E-03
   1 F= -.48916250E+03 E0= -.48916250E+03  d E =-.344330E-20
  in kB      -0.64612     0.00635    -0.93150    -0.14337     0.03664    10.64123
  largest force 114.0 meV/Å
point 3
DAV:   9    -0.489172646884E+03   -0.14554E-05   -0.15547E-05  3784   0.112E-02
   1 F= -.48917265E+03 E0= -.48917265E+03  d E =-.130690E-19
  in kB      -0.41491    -0.54787    -0.80875     0.01484    -0.06699    11.02904
  largest force 111.7 meV/Å
point 4
DAV:   9    -0.489175519712E+03   -0.95293E-06   -0.26284E-06  2568   0.733E-03
   1 F= -.48917552E+03 E0= -.48917552E+03  d E =-.239784E-18
  in kB      -0.24487    -0.35130    -0.21690     0.05511    -0.12905    11.40280
  largest force 30.3 meV/Å
point 5
DAV:   7    -0.489176486337E+03   -0.17174E-05   -0.13303E-05  4240   0.137E-02
   1 F= -.48917649E+03 E0= -.48917649E+03  d E =-.187969E-17
  in kB      -0.21480    -0.28200    -0.39954    -0.02228    -0.00062    11.44770
  largest force 32.9 meV/Å
point 6
DAV:   7    -0.489176760864E+03    0.24791E-06   -0.18710E-06  2160   0.593E-03
   1 F= -.48917676E+03 E0= -.48917676E+03  d E =-.142289E-16
  in kB      -0.22403    -0.29837    -0.29950     0.01169    -0.02755    11.44398
  largest force 6.3 meV/Å
```

The last point's cell, positions and forces are:

```
  volume of cell :      954.04
      direct lattice vectors                 reciprocal lattice vectors
     8.194067748 -0.084668742 -0.003210178     0.121712154 -0.032635274  0.025178362
     2.264416247  8.350886251 -0.122069743     0.001220617  0.119058392 -0.024518205
    -2.096533447  2.876325598 13.862827213     0.000038933  0.001040817  0.071925292

 POSITION                                       TOTAL-FORCE (eV/Angst)
 -----------------------------------------------------------------------------------
      7.24184      8.64854      1.89907         0.002649     -0.000539     -0.000873
      5.34204      6.51728     12.03570        -0.001413      0.001770      0.005150
      2.66640      7.64116      9.25175         0.000654      0.000266     -0.001763
      5.54664      3.55362      4.09801        -0.002030      0.000364     -0.000405
      0.52155      6.18128      6.19313         0.000211     -0.000111      0.001284
      7.65893      6.88726      4.55883         0.001525     -0.000442      0.001383
      5.75870      9.27926      5.15322         0.001917     -0.000392      0.000371
      6.00728      8.77382      9.14929         0.000678     -0.001254     -0.000037
      7.60530      3.23342      4.08593         0.000805     -0.001196     -0.002104
      3.78191      3.25025     11.78704        -0.000943      0.000217      0.000242
      2.56088      8.77688      3.84164        -0.000824      0.001998     -0.000413
      5.65462      3.16890     11.11073        -0.000150      0.000484     -0.001088
      2.53794      5.72659      8.53440        -0.001403      0.000321     -0.000405
      0.96595      4.60578      9.54633         0.004184     -0.003940     -0.000189
      5.07357      6.19755      6.96637         0.000047      0.000440      0.000261
      8.76436      9.54144      6.64102        -0.001142     -0.000412     -0.000298
      1.46705      1.45394     -0.01423         0.000217     -0.000761      0.001564
      1.67400      2.77281      9.10421        -0.005432      0.003065      0.000941
      1.27381      2.52133      7.01901         0.001827      0.000680      0.000873
      7.39162      7.23122      9.36653        -0.000361     -0.000310      0.000213
      4.85252      6.81449      2.62887         0.002818     -0.001230      0.000079
      6.47984      1.53692      1.42597         0.000562     -0.003319      0.001592
      5.51033      3.96929      9.19509         0.002066     -0.000052     -0.001313
      3.03727      2.84559      5.98554        -0.001680     -0.000215     -0.000922
      2.91161      7.96288      6.40648        -0.002427     -0.002127      0.000064
      6.75381      3.95103      6.61785        -0.001542     -0.000493     -0.000161
      1.32287      4.64783      1.16188        -0.002631      0.002228      0.002500
      5.06045      5.31121      1.07649         0.000786      0.001963      0.001937
      2.91369      6.56818      3.73023        -0.003870      0.000582      0.002120
      2.44854      2.59402      1.59676         0.003981     -0.000105     -0.000355
     -0.08542      7.86276     12.85360        -0.000673      0.003358     -0.004129
      1.95451      9.13528     13.05069         0.000377      0.000328     -0.001559
      3.40728      5.58581     11.81119        -0.001194     -0.001721     -0.001496
      2.17851      8.46114      0.56962        -0.001193      0.002774     -0.002200
      6.08864      1.10404      4.13082         0.000866     -0.001375      0.000920
      4.89953      6.42708      9.58512         0.000772     -0.000856     -0.001486
      7.02047      7.81377      6.90165         0.001967      0.000014     -0.000299
 -----------------------------------------------------------------------------------
    total drift:                               -0.001611      0.001120      0.001310
```

The levels, in eV, are:

```
on the mesh  k = 0.3333 0.0000 0.5000  highest filled 3.0416  lowest empty 4.5225
on the mesh  k = 0.0000 0.0000 0.0000  highest filled 3.0079  lowest empty 4.3526
```

The gap is 4.3526 − 3.0416 = 1.3110 eV.

Step 4:

```
point 1
DAV:  12    -0.488520996000E+03   -0.17135E-05   -0.19295E-06  2264   0.652E-03
   1 F= -.48852100E+03 E0= -.48852100E+03  d E =-.427205E-19
  in kB      -5.87338    -1.29176     3.00650    -0.59842    -1.11340    29.60183
  largest force 584.3 meV/Å
point 2
DAV:  12    -0.488742785771E+03    0.28378E-07   -0.12859E-06  2216   0.721E-03
   1 F= -.48874279E+03 E0= -.48874279E+03  d E =-.417399E-60
  in kB       1.15313     0.01491     1.63822     0.06887    -0.24960    15.66567
  largest force 198.5 meV/Å
point 3
DAV:  11    -0.488783283391E+03    0.25593E-06   -0.13218E-05  4408   0.141E-02
   1 F= -.48878328E+03 E0= -.48878328E+03  d E =-.106933E-54
  in kB       0.45060    -0.28846    -0.07722    -0.15329     0.55139    12.80822
  largest force 122.6 meV/Å
point 4
DAV:  11    -0.488809282599E+03   -0.14324E-06   -0.93171E-06  3412   0.921E-03
   1 F= -.48880928E+03 E0= -.48880928E+03  d E =-.169162E-11
  in kB      -0.88418    -0.59733    -0.02271     0.26569     0.11461    11.49438
  largest force 72.7 meV/Å
point 5
DAV:  14    -0.488833882563E+03    0.97317E-06   -0.17391E-06  2208   0.676E-03
   1 F= -.48883388E+03 E0= -.48883388E+03  d E =-.257593E-14
  in kB      -0.78917    -0.64960     1.00592     0.14484    -0.38115     9.98589
  largest force 86.2 meV/Å
point 6
DAV:  11    -0.488861048442E+03    0.36224E-06   -0.81895E-06  3744   0.846E-03
   1 F= -.48886105E+03 E0= -.48886105E+03  d E =-.141233E-58
  in kB      -0.69093    -0.32542     0.89059    -0.11291    -0.67415     8.52229
  largest force 101.6 meV/Å
point 7
DAV:  10    -0.488892862443E+03    0.16823E-06   -0.66384E-06  3584   0.110E-02
   1 F= -.48889286E+03 E0= -.48889286E+03  d E =-.764550E-14
  in kB      -0.80013    -0.36972    -0.30006    -0.50267    -0.39451     7.06688
  largest force 175.4 meV/Å
point 8
DAV:  10    -0.488924144179E+03    0.26973E-06   -0.65298E-06  3616   0.959E-03
   1 F= -.48892414E+03 E0= -.48892414E+03  d E =-.964860E-18
  in kB      -0.61985    -0.51416    -1.21778    -0.64509    -0.05621     5.63995
  largest force 189.2 meV/Å
point 9
DAV:  10    -0.488953100627E+03    0.13983E-05   -0.60491E-06  3344   0.878E-03
   1 F= -.48895310E+03 E0= -.48895310E+03  d E =-.575872E-19
  in kB       0.29443    -0.21051    -1.89270    -0.13077     0.45689     4.49312
  largest force 148.3 meV/Å
point 10
DAV:  10    -0.488962581551E+03    0.54689E-06   -0.58270E-06  3472   0.978E-03
   1 F= -.48896258E+03 E0= -.48896258E+03  d E =-.201497E-26
  in kB      -1.41858    -1.31972    -1.66404    -0.70731     0.29137     4.07136
  largest force 316.9 meV/Å
point 11
DAV:  12    -0.488966923925E+03   -0.17846E-05   -0.20072E-06  2496   0.860E-03
   1 F= -.48896692E+03 E0= -.48896692E+03  d E =-.493171E-23
  in kB      -0.48645    -0.13415     0.76920    -0.01363    -0.35622     3.38028
  largest force 213.1 meV/Å
point 12
DAV:  12    -0.488968255473E+03   -0.64240E-06   -0.11132E-06  2456   0.603E-03
   1 F= -.48896826E+03 E0= -.48896826E+03  d E =-.492722E-18
  in kB       0.81629     0.59837     1.06196     0.47328    -0.56237     3.71455
  largest force 258.9 meV/Å
point 13
DAV:  10    -0.488960921308E+03   -0.43588E-07   -0.27068E-06  2720   0.755E-03
   1 F= -.48896092E+03 E0= -.48896092E+03  d E =-.116057E-18
  in kB      -0.84451    -1.16730    -2.61079    -0.39567     0.67241     3.49970
  largest force 320.9 meV/Å
point 14
DAV:  10    -0.488978226414E+03   -0.13466E-06   -0.18080E-06  2312   0.598E-03
   1 F= -.48897823E+03 E0= -.48897823E+03  d E =-.354448E-19
  in kB      -0.36944    -0.41128    -0.21278    -0.14463    -0.08868     3.84912
  largest force 95.2 meV/Å
point 15
DAV:   9    -0.488980855050E+03    0.64623E-06   -0.41918E-06  2712   0.777E-03
   1 F= -.48898086E+03 E0= -.48898086E+03  d E =-.124278E-19
  in kB      -0.25587    -0.37790    -0.46013    -0.12158     0.04598     3.50705
  largest force 55.1 meV/Å
point 16
DAV:   8    -0.488981135448E+03    0.85379E-06   -0.56330E-06  3120   0.111E-02
   1 F= -.48898114E+03 E0= -.48898114E+03  d E =-.479281E-18
  in kB      -0.14885     0.04900    -0.23517     0.11245    -0.04059     3.42548
  largest force 70.6 meV/Å
point 17
DAV:   7    -0.488982052096E+03    0.17342E-06   -0.24639E-06  2392   0.586E-03
   1 F= -.48898205E+03 E0= -.48898205E+03  d E =-.960461E-19
  in kB      -0.17789    -0.25186    -0.17086    -0.03274    -0.07426     3.42765
  largest force 39.0 meV/Å
point 18
DAV:   7    -0.488982218965E+03   -0.72725E-07   -0.17658E-06  2256   0.584E-03
   1 F= -.48898222E+03 E0= -.48898222E+03  d E =-.459743E-19
  in kB      -0.22514    -0.30552    -0.30975    -0.04446    -0.01365     3.42545
  largest force 27.5 meV/Å
```

The last point's cell, positions and forces are:

```
  volume of cell :     1041.15
      direct lattice vectors                 reciprocal lattice vectors
     8.209231675 -0.011274848 -0.002663027     0.121776985 -0.033790287  0.028711914
     2.349806602  8.316974639 -0.178302283     0.000157391  0.119725982 -0.021717071
    -2.814999819  2.758176255 15.185395357     0.000023204  0.001399860  0.065602787

 POSITION                                       TOTAL-FORCE (eV/Angst)
 -----------------------------------------------------------------------------------
      6.69085      8.60984      2.52839        -0.004210     -0.004181      0.000317
      5.36379      6.59630     12.54173         0.004111     -0.000044     -0.002852
      2.51667      7.55676      9.83764        -0.000991      0.000793     -0.000086
      5.11704      3.48726      4.74494        -0.006268      0.000330      0.004223
      0.25870      6.01990      6.75734         0.008637      0.001646     -0.007203
      7.40545      6.78398      5.11113        -0.002933     -0.001902     -0.000132
      5.42693      9.19821      5.77772        -0.000583     -0.000958      0.001662
      5.87991      8.71522      9.71795         0.002075     -0.002177     -0.010932
      7.17193      3.17527      4.59538         0.004715     -0.002120     -0.003496
      4.13184      3.20283     12.58353        -0.000848      0.002786     -0.004325
      2.19712      8.62265      4.29413        -0.001315      0.001070      0.001711
      5.88031      3.23949     11.63871        -0.003971     -0.001866     -0.001819
      2.36208      5.61876      9.19494         0.001100      0.004428      0.001248
      0.85507      4.56950     10.35734        -0.001327     -0.009705     -0.005033
      4.81764      6.14217      7.52073         0.003417      0.001371      0.002023
      8.51371      9.46300      7.15168        -0.001931     -0.001752      0.000757
      8.59279      1.62414      0.07852        -0.004380     -0.007084      0.015193
      1.42305      2.70276      9.86474        -0.003499      0.000981      0.002354
      0.93854      2.45822      7.80163         0.001874      0.004388      0.004966
      7.24723      7.14678      9.87781        -0.000926      0.002566      0.006622
      4.56446      6.57370      3.32911        -0.001785     -0.001613     -0.002472
      5.82289      1.52726      2.06434         0.003251      0.005153      0.003777
      5.37129      3.90662      9.74208         0.004155      0.002267      0.008604
      2.65652      2.78803      6.70320         0.001369      0.001494     -0.003641
      2.62008      7.83224      6.88529         0.003748     -0.002378      0.004625
      6.48494      3.90059      7.14975        -0.001177      0.000716     -0.000210
      9.28444      4.90252      0.87442        -0.006865     -0.003889      0.009248
      4.87564      5.21088      1.66683        -0.001868      0.006226     -0.005750
      2.50438      6.39699      4.16706        -0.003653     -0.000740      0.000425
      1.76196      2.76837      1.47342        -0.008241     -0.002095     -0.011595
     -0.44235      8.03107     14.15630         0.003398     -0.006017     -0.011686
      1.42437      9.24394     14.98444         0.005090      0.000113      0.016136
      3.51559      5.49422     12.50391        -0.001638     -0.000524      0.001629
      9.83739      8.48715      1.01814         0.017780      0.013870     -0.015798
      5.65420      1.04898      4.72973        -0.000849     -0.001783      0.006483
      4.76401      6.37007     10.13774        -0.002820     -0.000478     -0.008004
      6.78477      7.73455      7.45426        -0.002642      0.001108      0.003032
 -----------------------------------------------------------------------------------
    total drift:                               -0.001626     -0.001241      0.000219
```

The levels, in eV, are:

```
on the mesh  k = 0.3333 0.0000 0.5000  highest filled 2.2984  lowest empty 3.7861
on the mesh  k = 0.0000 0.0000 0.5000  highest filled 2.2401  lowest empty 3.6612
```

The gap is 3.6612 − 2.2984 = 1.3628 eV.

The table follows the longest of each kind of bond that the unstrained crystal has, which are the contacts within 1.2 times an atom's nearest distance and under 1 Å longer than the sum of the covalent radii, or else under 1.1 times that sum, counting only a cation's distances to anions. Together, the steps are:

| strain (%) | stress (GPa) | energy (meV/atom) | volume (Å³/atom) | space group | gap on the mesh (eV) | longest Ca–S (Å) | longest Hf–S (Å) | longest Se–S (Å) |
| --- | --- | --- | --- | --- | --- | --- | --- | --- |
| 0.00 | 0.002 | 0.00 | 25.082 | P1 | 1.417 | 3.248 | 2.863 | 2.372 |
| 5.35 | 0.425 | 1.76 | 25.123 | P1 | 1.392 | 3.249 | 2.858 | 2.373 |
| 10.70 | 0.843 | 7.13 | 25.340 | P1 | 1.363 | 3.323 | 2.849 | 2.371 |
| 16.08 | 1.144 | 15.68 | 25.785 | P1 | 1.311 | 3.378 | 2.841 | 2.366 |
| 21.54 | 0.343 | 20.94 | 28.139 | P1 | 1.363 | 3.312 | 2.859 | 2.374 |

In the relaxed steps the other five stresses stay within 0.005 GPa of the unstrained cell's. The first step's rise in stress over its strain is 7.9 GPa, where the elastic tensor, calculated separately, gives 7.5 for a very small one. The work of a step is the mean of stress times volume at its two ends, times its logarithmic strain, summed over the components. Up to step 3 that comes to 15.5 meV per atom, against a rise in energy of 15.7.

The highest stress is 1.14 GPa, at step 3, so the peak lies at a strain between 10.7 and 21.5%. If the curve bends downwards, no step rises by more than the one before it, so the peak is at most 2 × 1.144 − 0.843 = 1.45 GPa. The strength is then 1.14 to 1.45 GPa. At step 4 the bond that has stretched most in proportion, which need not be the longest, is Ca–S, from 3.18 Å at rest to 3.31.

### All the loads

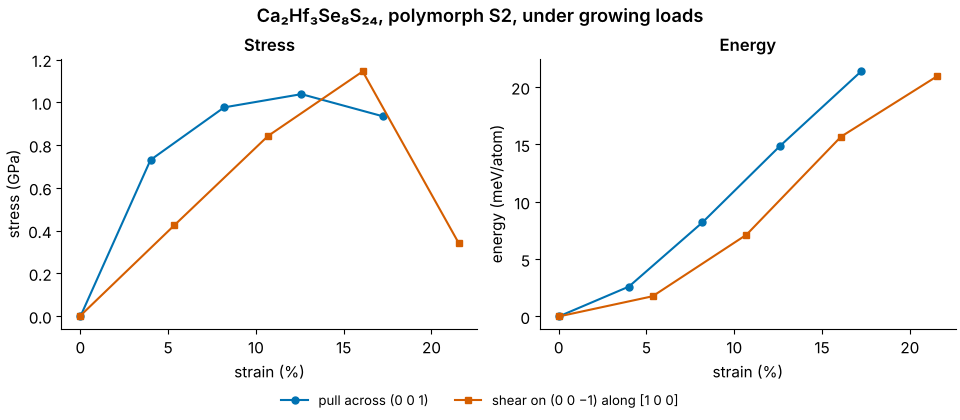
The stress (left) and the energy (right) of polymorph S2 along each load, with the other strains and the atoms relaxed at every step. A curve's peak, which lies near its highest point, is its ideal strength.

In the shear on (0 0 −1) along [1 0 0], step 4 stopped short of the limits, with a force of 28 meV/Å. These strengths are for a perfect crystal at 0 K, with its symmetry kept, and along these loads alone. The weakest direction may be another, and vibrations and flaws would lower them all. Their ranges come from the steps' size alone, and leave out the k-mesh and the functional's error.

## Vibrations at the zone centre, in DFT: polymorph S2 of Ca2Hf3Se8S24

### The relaxed cell

Frequencies are curvatures of the energy at its minimum, and a low one moves a lot with a small error in the structure. So the cell and the atoms were relaxed again with the settings that give the forces: r²SCAN+rVV10 in our DFT code, with projector-augmented waves up to 500 eV and a mesh of 4×4×2 k-points through Γ. All the runs here are without spin polarisation or spin–orbit coupling. Our DFT code's steps follow, between which the energy can also shift slightly as the basis follows the cell. The aim was forces under 0.004 eV/Å and stresses under 0.01 GPa.

| Step | Energy above the lowest (meV/atom) | Largest force component (eV/Å) | Pressure (GPa) |
| --- | --- | --- | --- |
| 1 | 0.042 | 0.0458 | 0.074 |
| 2 | 0.030 | 0.0751 | -0.003 |
| 3 | 0.003 | 0.0132 | 0.003 |
| 4 | 0.002 | 0.0076 | -0.001 |
| 5 | 0.001 | 0.0092 | 0.001 |
| 6 | 0.000 | 0.0014 | 0.001 |

The volume went from 25.094 to 25.111 Å³ per atom. The total energy at rest is -3145.8243 eV per atom, which compares only with runs of the same build and settings. The space group is P1 and the point group 1. The gap on this mesh is 1.41 eV. The primitive cell that it returned, averaged over that symmetry, has these vectors, as rows in Å. They fix the Cartesian axes x, y and z of every tensor below:

```
 8.1200  -0.0001  -0.0047
 2.3223   8.3407   0.0027
 0.1357   3.0569  13.7198
```

| Atom | Fractional coordinates in the primitive cell |
| --- | --- |
| S1 | 0.66955 0.01561 0.14998 |
| S2 | 0.71102 0.45991 0.87255 |
| S3 | 0.27564 0.67646 0.68653 |
| S4 | 0.67942 0.33986 0.29896 |
| S5 | 0.02040 0.58441 0.44730 |
| S6 | 0.84395 0.72386 0.33123 |
| S7 | 0.52642 0.99264 0.38901 |
| S8 | 0.64233 0.81608 0.67389 |
| S9 | 0.94289 0.30289 0.28775 |
| S10 | 0.65051 0.06641 0.87095 |
| S11 | 0.14892 0.95243 0.27710 |
| S12 | 0.85344 0.09837 0.79630 |
| S13 | 0.30751 0.46633 0.63512 |
| S14 | 0.17463 0.30301 0.72248 |
| S15 | 0.57736 0.57374 0.51011 |
| S16 | 0.91010 0.98511 0.48426 |
| S17 | 0.18409 0.18784 0.98877 |
| S18 | 0.30677 0.09757 0.68136 |
| S19 | 0.23294 0.12808 0.53155 |
| S20 | 0.86759 0.62850 0.67838 |
| S21 | 0.46791 0.75622 0.17118 |
| S22 | 0.80899 0.17798 0.10212 |
| S23 | 0.74139 0.24144 0.66319 |
| S24 | 0.42070 0.19923 0.44697 |
| Ca1 | 0.25116 0.80063 0.46758 |
| Ca2 | 0.85301 0.31985 0.47488 |
| Se1 | 0.03650 0.53480 0.08289 |
| Se2 | 0.50001 0.62963 0.05217 |
| Se3 | 0.26614 0.69061 0.26844 |
| Se4 | 0.26045 0.28288 0.10865 |
| Se5 | 0.08461 0.64242 0.92362 |
| Se6 | 0.28924 0.79647 0.93029 |
| Se7 | 0.50746 0.34227 0.87471 |
| Se8 | 0.03358 0.00957 0.03586 |
| Hf1 | 0.82788 0.04608 0.29550 |
| Hf2 | 0.59355 0.52266 0.70077 |
| Hf3 | 0.76215 0.76773 0.50492 |

### Displaced cells and force constants

Each atom that symmetry doesn't relate to an earlier one was moved by 0.015 Å, in as many directions as its site's symmetry needs, and in both senses unless symmetry turns one into the other. That takes 222 cells, where there would be 222 without symmetry. Our DFT code returned these energies in eV (at zero smearing) and forces along x, y and z in eV/Å, with the shifts in Å:

```
at rest; energy -116395.498078
S1 0.00054 -0.00025 -0.00010
S2 -0.00062 -0.00032 -0.00012
S3 0.00006 0.00047 0.00034
S4 0.00009 -0.00038 -0.00022
S5 -0.00003 -0.00008 0.00004
S6 0.00020 0.00014 -0.00019
S7 -0.00023 0.00022 0.00031
S8 0.00002 -0.00006 -0.00039
S9 0.00009 -0.00024 -0.00026
S10 -0.00005 -0.00028 0.00109
S11 -0.00006 -0.00009 0.00013
S12 0.00011 -0.00002 -0.00019
S13 0.00053 -0.00039 -0.00018
S14 -0.00029 -0.00028 0.00051
S15 -0.00019 -0.00023 0.00018
S16 -0.00025 -0.00022 0.00001
S17 -0.00144 -0.00058 0.00017
S18 0.00041 -0.00029 0.00050
S19 -0.00021 -0.00004 -0.00022
S20 -0.00017 0.00021 -0.00006
S21 -0.00054 0.00015 -0.00009
S22 -0.00050 0.00064 0.00048
S23 0.00016 0.00020 -0.00078
S24 0.00011 0.00000 0.00012
Ca1 0.00065 0.00044 -0.00075
Ca2 -0.00084 0.00014 -0.00003
Se1 -0.00060 -0.00038 0.00078
Se2 -0.00025 -0.00085 -0.00052
Se3 0.00039 0.00031 0.00005
Se4 0.00071 0.00061 0.00008
Se5 -0.00052 -0.00014 -0.00041
Se6 0.00093 0.00072 -0.00006
Se7 0.00051 -0.00028 -0.00047
Se8 0.00108 -0.00014 -0.00043
Hf1 0.00020 0.00049 -0.00006
Hf2 0.00010 0.00060 0.00028
Hf3 -0.00014 0.00021 0.00045

S1 moved by 0.01500 0.00000 -0.00001; energy -116395.496679
S1 -0.18828 -0.11861 0.02175
S2 -0.00028 -0.00052 -0.00001
S3 0.00014 0.00040 0.00051
S4 0.00053 0.00124 -0.00134
S5 -0.00155 0.00008 0.00001
S6 0.00151 -0.00354 0.00537
S7 -0.00055 -0.00130 -0.00372
S8 -0.00021 -0.00024 -0.00004
S9 0.00011 0.00228 0.00132
S10 -0.00082 -0.00026 0.00161
S11 -0.00049 -0.00027 -0.00091
S12 0.00095 0.00009 -0.00053
S13 0.00052 -0.00043 -0.00035
S14 -0.00042 -0.00029 0.00040
S15 -0.00072 -0.00046 0.00091
S16 -0.00140 -0.00190 0.00433
S17 0.00535 -0.00413 -0.00354
S18 0.00071 -0.00042 0.00043
S19 -0.00058 -0.00036 -0.00053
S20 -0.00043 0.00020 0.00012
S21 0.00134 0.00490 -0.00235
S22 0.12731 0.09736 -0.05730
S23 -0.00006 -0.00003 0.00012
S24 0.00087 0.00091 -0.00050
Ca1 0.00006 0.00072 -0.00089
Ca2 -0.00074 -0.00017 -0.00058
Se1 0.00238 -0.00252 0.00139
Se2 -0.00065 -0.00125 0.00045
Se3 0.00216 0.00028 -0.00082
Se4 -0.00282 -0.00084 0.00033
Se5 -0.00083 -0.00001 -0.00033
Se6 0.00055 0.00113 0.00013
Se7 -0.00016 0.00021 -0.00025
Se8 0.01320 0.01009 -0.00367
Hf1 0.03978 0.01507 0.04001
Hf2 0.00030 0.00113 -0.00047
Hf3 0.00319 0.00145 -0.00104

S1 moved by -0.01500 0.00000 0.00001; energy -116395.496698
S1 0.18221 0.11049 -0.01984
S2 -0.00096 -0.00012 -0.00024
S3 -0.00002 0.00054 0.00017
S4 -0.00035 -0.00201 0.00083
S5 0.00154 -0.00022 -0.00002
S6 -0.00128 0.00383 -0.00575
S7 0.00009 0.00175 0.00435
S8 0.00025 0.00011 -0.00075
S9 0.00002 -0.00278 -0.00184
S10 0.00073 -0.00030 0.00058
S11 0.00033 0.00011 0.00115
S12 -0.00073 -0.00013 0.00015
S13 0.00054 -0.00035 -0.00001
S14 -0.00016 -0.00027 0.00063
S15 0.00034 0.00001 -0.00056
S16 0.00089 0.00142 -0.00426
S17 -0.00810 0.00295 0.00372
S18 0.00012 -0.00016 0.00058
S19 0.00016 0.00029 0.00009
S20 0.00009 0.00021 -0.00025
S21 -0.00220 -0.00456 0.00222
S22 -0.12227 -0.08970 0.05489
S23 0.00039 0.00043 -0.00170
S24 -0.00066 -0.00092 0.00075
Ca1 0.00125 0.00017 -0.00059
Ca2 -0.00095 0.00045 0.00055
Se1 -0.00366 0.00184 0.00014
Se2 0.00017 -0.00042 -0.00154
Se3 -0.00149 0.00035 0.00098
Se4 0.00427 0.00202 -0.00015
Se5 -0.00021 -0.00029 -0.00051
Se6 0.00128 0.00032 -0.00024
Se7 0.00116 -0.00078 -0.00068
Se8 -0.01071 -0.01004 0.00269
Hf1 -0.03851 -0.01331 -0.03857
Hf2 -0.00010 0.00006 0.00105
Hf3 -0.00347 -0.00100 0.00195

S1 moved by 0.00402 0.01445 0.00000; energy -116395.496737
S1 -0.16398 -0.14105 0.03124
S2 -0.00032 -0.00044 -0.00043
S3 0.00015 0.00038 0.00050
S4 0.00151 0.00318 0.00181
S5 0.00090 0.00178 -0.00391
S6 -0.00458 -0.00001 -0.00198
S7 -0.00099 -0.00146 -0.00033
S8 0.00014 -0.00035 -0.00045
S9 0.00187 0.00091 0.00265
S10 -0.00077 -0.00051 0.00168
S11 0.00005 -0.00095 -0.00017
S12 0.00113 -0.00014 -0.00048
S13 0.00029 -0.00039 -0.00046
S14 -0.00037 -0.00029 0.00050
S15 -0.00012 -0.00022 0.00049
S16 -0.00163 -0.00171 0.00276
S17 -0.00295 -0.00199 0.00165
S18 0.00064 -0.00052 0.00061
S19 -0.00073 -0.00017 -0.00062
S20 -0.00028 0.00006 0.00008
S21 0.00336 0.00400 -0.00103
S22 0.13071 0.11820 -0.05041
S23 -0.00013 0.00006 0.00010
S24 0.00089 0.00058 -0.00054
Ca1 0.00062 0.00076 -0.00106
Ca2 -0.00140 -0.00075 -0.00184
Se1 -0.00097 0.00057 0.00063
Se2 -0.00078 -0.00076 -0.00063
Se3 0.00214 0.00044 -0.00128
Se4 -0.00125 0.00242 -0.00102
Se5 -0.00011 -0.00001 -0.00011
Se6 0.00253 -0.00171 -0.00092
Se7 -0.00004 0.00038 -0.00034
Se8 0.00563 -0.00643 -0.00664
Hf1 0.02790 0.02282 0.02969
Hf2 0.00017 0.00096 0.00003
Hf3 0.00077 0.00233 0.00023

S1 moved by -0.00402 -0.01445 0.00000; energy -116395.496775
S1 0.15606 0.13577 -0.02867
S2 -0.00092 -0.00020 0.00019
S3 -0.00003 0.00055 0.00018
S4 -0.00129 -0.00387 -0.00215
S5 -0.00089 -0.00199 0.00410
S6 0.00494 0.00038 0.00146
S7 0.00056 0.00190 0.00081
S8 -0.00010 0.00022 -0.00033
S9 -0.00168 -0.00143 -0.00318
S10 0.00067 -0.00006 0.00051
S11 -0.00020 0.00077 0.00044
S12 -0.00090 0.00010 0.00011
S13 0.00079 -0.00040 0.00011
S14 -0.00020 -0.00026 0.00053
S15 -0.00026 -0.00022 -0.00014
S16 0.00111 0.00128 -0.00277
S17 0.00002 0.00081 -0.00129
S18 0.00019 -0.00006 0.00040
S19 0.00031 0.00009 0.00017
S20 -0.00006 0.00035 -0.00021
S21 -0.00441 -0.00366 0.00080
S22 -0.12346 -0.11210 0.04790
S23 0.00046 0.00034 -0.00167
S24 -0.00068 -0.00054 0.00081
Ca1 0.00067 0.00010 -0.00042
Ca2 -0.00028 0.00105 0.00178
Se1 -0.00022 -0.00131 0.00091
Se2 0.00030 -0.00101 -0.00052
Se3 -0.00136 0.00021 0.00146
Se4 0.00263 -0.00122 0.00117
Se5 -0.00092 -0.00028 -0.00069
Se6 -0.00058 0.00308 0.00078
Se7 0.00105 -0.00094 -0.00059
Se8 -0.00352 0.00605 0.00574
Hf1 -0.02682 -0.02178 -0.02896
Hf2 0.00003 0.00023 0.00054
Hf3 -0.00104 -0.00194 0.00067

S1 moved by 0.00014 0.00326 0.01464; energy -116395.497277
S1 -0.00726 -0.00133 -0.10969
S2 -0.00066 -0.00095 0.00135
S3 0.00025 0.00035 0.00062
S4 0.00122 0.00506 0.00191
S5 -0.00199 -0.00085 -0.00001
S6 0.00440 -0.00528 0.00659
S7 -0.00279 0.00030 0.00750
S8 -0.00030 -0.00042 0.00016
S9 0.00300 0.00327 0.00099
S10 -0.00102 -0.00069 0.00263
S11 0.00306 -0.00134 -0.00061
S12 0.00063 0.00001 -0.00044
S13 0.00070 -0.00030 -0.00026
S14 -0.00043 0.00003 0.00057
S15 -0.00084 -0.00076 0.00134
S16 -0.00140 -0.00244 0.00621
S17 -0.00596 0.00198 0.00439
S18 0.00058 -0.00072 0.00022
S19 -0.00064 0.00007 -0.00013
S20 -0.00048 0.00001 0.00057
S21 -0.00337 0.00021 0.00067
S22 -0.03213 -0.01536 0.01559
S23 -0.00006 0.00001 0.00052
S24 0.00031 -0.00080 -0.00026
Ca1 0.00022 0.00104 -0.00116
Ca2 -0.00071 -0.00035 -0.00196
Se1 0.00041 -0.00175 0.00086
Se2 0.00047 -0.00138 -0.00064
Se3 -0.00021 -0.00031 0.00041
Se4 -0.00114 0.00123 0.00074
Se5 -0.00062 0.00022 -0.00082
Se6 0.00121 0.00043 -0.00009
Se7 0.00078 0.00009 -0.00119
Se8 -0.00338 -0.01038 -0.00207
Hf1 0.04565 0.02680 0.06787
Hf2 0.00017 0.00155 -0.00171
Hf3 0.00233 0.00275 -0.00069

S1 moved by -0.00014 -0.00326 -0.01464; energy -116395.497303
S1 0.00576 0.00007 0.10525
S2 -0.00057 0.00031 -0.00158
S3 -0.00013 0.00058 0.00005
S4 -0.00101 -0.00571 -0.00229
S5 0.00195 0.00068 0.00012
S6 -0.00400 0.00548 -0.00697
S7 0.00229 0.00010 -0.00677
S8 0.00034 0.00029 -0.00094
S9 -0.00282 -0.00372 -0.00158
S10 0.00097 0.00013 -0.00055
S11 -0.00313 0.00112 0.00086
S12 -0.00045 -0.00005 0.00005
S13 0.00037 -0.00048 -0.00010
S14 -0.00015 -0.00058 0.00045
S15 0.00046 0.00032 -0.00098
S16 0.00089 0.00200 -0.00609
S17 0.00318 -0.00306 -0.00405
S18 0.00026 0.00014 0.00079
S19 0.00020 -0.00015 -0.00031
S20 0.00014 0.00041 -0.00069
S21 0.00226 0.00001 -0.00092
S22 0.03056 0.01615 -0.01403
S23 0.00040 0.00039 -0.00213
S24 -0.00008 0.00083 0.00048
Ca1 0.00106 -0.00017 -0.00034
Ca2 -0.00098 0.00063 0.00189
Se1 -0.00160 0.00097 0.00069
Se2 -0.00099 -0.00037 -0.00039
Se3 0.00102 0.00094 -0.00032
Se4 0.00257 -0.00004 -0.00060
Se5 -0.00043 -0.00051 -0.00001
Se6 0.00062 0.00106 -0.00003
Se7 0.00023 -0.00067 0.00025
Se8 0.00554 0.01010 0.00126
Hf1 -0.04219 -0.02447 -0.06437
Hf2 0.00002 -0.00037 0.00228
Hf3 -0.00257 -0.00234 0.00165

S2 moved by 0.01500 0.00000 -0.00001; energy -116395.496468
S1 0.00088 -0.00003 -0.00018
S2 -0.21239 -0.08887 -0.03874
S3 0.00010 0.00014 0.00120
S4 0.00009 -0.00021 -0.00003
S5 -0.00016 -0.00020 0.00033
S6 -0.00020 -0.00009 -0.00031
S7 -0.00032 0.00019 0.00036
S8 0.00064 -0.00184 -0.00237
S9 0.00005 -0.00011 -0.00011
S10 -0.00059 0.01301 -0.00103
S11 -0.00001 -0.00007 0.00055
S12 -0.00266 -0.00668 -0.00234
S13 -0.00019 0.00029 -0.00038
S14 -0.00036 0.00023 0.00197
S15 -0.00239 -0.00244 0.00560
S16 -0.00008 -0.00003 0.00009
S17 -0.00003 -0.00063 0.00050
S18 0.00037 -0.00089 0.00049
S19 0.00009 0.00029 -0.00010
S20 0.00184 0.00533 -0.01049
S21 -0.00063 0.00024 -0.00037
S22 -0.00051 0.00018 0.00224
S23 0.00150 -0.00136 0.00218
S24 0.00000 -0.00011 0.00012
Ca1 -0.00001 0.00075 -0.00148
Ca2 -0.00052 -0.00035 -0.00070
Se1 -0.00015 -0.00056 0.00127
Se2 0.00066 -0.00287 -0.00266
Se3 0.00038 0.00035 0.00030
Se4 0.00037 0.00076 -0.00019
Se5 -0.00125 -0.00024 -0.00058
Se6 0.00212 -0.00061 -0.00026
Se7 0.17910 0.07416 0.00631
Se8 0.00056 0.00019 -0.00040
Hf1 0.00037 0.00024 -0.00100
Hf2 0.03045 0.00959 0.03960
Hf3 0.00287 0.00224 0.00063

S2 moved by -0.01500 0.00000 0.00001; energy -116395.496433
S1 0.00020 -0.00046 0.00001
S2 0.22176 0.09512 0.03914
S3 0.00006 0.00077 -0.00050
S4 0.00009 -0.00054 -0.00041
S5 0.00011 0.00004 -0.00025
S6 0.00060 0.00037 -0.00009
S7 -0.00014 0.00024 0.00026
S8 -0.00059 0.00164 0.00168
S9 0.00014 -0.00036 -0.00040
S10 0.00049 -0.01357 0.00334
S11 -0.00012 -0.00011 -0.00029
S12 0.00292 0.00665 0.00190
S13 0.00128 -0.00110 0.00000
S14 -0.00022 -0.00079 -0.00095
S15 0.00201 0.00203 -0.00524
S16 -0.00042 -0.00040 -0.00006
S17 -0.00282 -0.00058 -0.00016
S18 0.00045 0.00034 0.00053
S19 -0.00050 -0.00037 -0.00035
S20 -0.00218 -0.00486 0.01035
S21 -0.00046 0.00006 0.00021
S22 -0.00051 0.00109 -0.00134
S23 -0.00119 0.00184 -0.00375
S24 0.00021 0.00011 0.00013
Ca1 0.00131 0.00013 -0.00002
Ca2 -0.00116 0.00064 0.00063
Se1 -0.00102 -0.00020 0.00030
Se2 -0.00110 0.00118 0.00162
Se3 0.00041 0.00026 -0.00019
Se4 0.00103 0.00046 0.00035
Se5 0.00020 -0.00006 -0.00027
Se6 -0.00024 0.00205 0.00012
Se7 -0.18897 -0.08147 -0.00734
Se8 0.00160 -0.00042 -0.00043
Hf1 0.00003 0.00073 0.00089
Hf2 -0.03015 -0.00862 -0.03968
Hf3 -0.00316 -0.00184 0.00023

S2 moved by 0.00402 0.01445 0.00000; energy -116395.497087
S1 0.00044 -0.00026 -0.00072
S2 -0.14421 -0.09582 -0.00785
S3 0.00127 -0.00016 0.00056
S4 0.00012 -0.00024 -0.00003
S5 -0.00014 -0.00013 0.00009
S6 0.00034 -0.00003 -0.00048
S7 -0.00025 0.00053 0.00018
S8 0.00284 0.00126 -0.00631
S9 0.00001 -0.00010 -0.00005
S10 0.00762 0.02477 0.00731
S11 -0.00026 0.00014 0.00046
S12 0.00371 -0.00537 -0.00685
S13 -0.00060 -0.00127 -0.00085
S14 0.00032 0.00039 0.00142
S15 -0.00099 0.00014 0.00049
S16 0.00013 0.00024 -0.00009
S17 -0.00076 0.00000 -0.00005
S18 -0.00005 -0.00066 0.00036
S19 0.00029 0.00013 -0.00020
S20 0.00151 0.00303 -0.00681
S21 -0.00177 0.00044 0.00081
S22 -0.00003 0.00182 -0.00021
S23 0.00144 0.00190 0.00349
S24 -0.00002 -0.00023 0.00006
Ca1 0.00045 0.00032 -0.00144
Ca2 -0.00056 0.00003 -0.00109
Se1 -0.00042 -0.00037 0.00152
Se2 0.00054 0.00000 0.00001
Se3 0.00051 0.00060 0.00037
Se4 0.00044 0.00071 -0.00015
Se5 -0.00018 -0.00087 -0.00103
Se6 -0.00049 0.00261 0.00058
Se7 0.11729 0.05859 -0.00063
Se8 0.00115 -0.00120 -0.00035
Hf1 0.00072 0.00050 -0.00035
Hf2 0.00948 0.00717 0.01647
Hf3 0.00011 0.00138 0.00133

S2 moved by -0.00402 -0.01445 0.00000; energy -116395.497083
S1 0.00064 -0.00024 0.00054
S2 0.14942 0.09731 0.00702
S3 -0.00115 0.00109 0.00011
S4 0.00006 -0.00051 -0.00040
S5 0.00008 -0.00004 -0.00001
S6 0.00004 0.00031 0.00010
S7 -0.00021 -0.00010 0.00045
S8 -0.00280 -0.00137 0.00539
S9 0.00018 -0.00037 -0.00046
S10 -0.00805 -0.02585 -0.00514
S11 0.00013 -0.00031 -0.00020
S12 -0.00361 0.00531 0.00649
S13 0.00167 0.00052 0.00049
S14 -0.00088 -0.00094 -0.00039
S15 0.00058 -0.00064 0.00002
S16 -0.00063 -0.00067 0.00012
S17 -0.00210 -0.00117 0.00038
S18 0.00088 0.00008 0.00066
S19 -0.00070 -0.00021 -0.00025
S20 -0.00184 -0.00265 0.00665
S21 0.00066 -0.00014 -0.00098
S22 -0.00098 -0.00053 0.00119
S23 -0.00109 -0.00156 -0.00506
S24 0.00023 0.00024 0.00018
Ca1 0.00083 0.00056 -0.00007
Ca2 -0.00110 0.00024 0.00100
Se1 -0.00077 -0.00039 0.00005
Se2 -0.00101 -0.00169 -0.00105
Se3 0.00028 0.00001 -0.00025
Se4 0.00097 0.00051 0.00031
Se5 -0.00087 0.00054 0.00018
Se6 0.00235 -0.00113 -0.00069
Se7 -0.12250 -0.06101 -0.00031
Se8 0.00103 0.00091 -0.00050
Hf1 -0.00031 0.00048 0.00022
Hf2 -0.00907 -0.00567 -0.01537
Hf3 -0.00034 -0.00092 -0.00044

S2 moved by 0.00014 0.00326 0.01464; energy -116395.497182
S1 0.00061 -0.00061 0.00132
S2 -0.05989 -0.01473 -0.11744
S3 0.00455 -0.00064 0.00186
S4 0.00000 -0.00001 0.00035
S5 -0.00044 -0.00021 0.00082
S6 -0.00083 0.00005 0.00034
S7 -0.00046 -0.00001 0.00061
S8 -0.00123 -0.00418 0.00272
S9 -0.00002 -0.00014 0.00002
S10 -0.00459 0.00547 0.00325
S11 -0.00062 0.00031 0.00136
S12 0.00521 0.00004 -0.00133
S13 0.00197 -0.00177 0.00010
S14 -0.00048 0.00004 0.00131
S15 -0.00346 -0.00123 0.01105
S16 -0.00048 -0.00041 0.00146
S17 -0.00133 -0.00130 0.00031
S18 0.00068 -0.00040 0.00041
S19 -0.00032 0.00004 -0.00009
S20 -0.00560 -0.00288 0.00318
S21 -0.00257 0.00134 0.00181
S22 -0.00075 -0.00122 0.00425
S23 0.00025 0.00415 0.00247
S24 0.00023 -0.00004 0.00011
Ca1 -0.00025 0.00100 -0.00286
Ca2 -0.00015 -0.00077 -0.00123
Se1 -0.00044 -0.00024 0.00088
Se2 0.00238 -0.00048 -0.00028
Se3 0.00076 0.00088 0.00068
Se4 0.00028 0.00028 0.00020
Se5 -0.00035 0.00018 -0.00061
Se6 -0.00026 0.00200 -0.00018
Se7 0.02371 0.00412 0.00066
Se8 0.00121 0.00035 -0.00037
Hf1 0.00038 0.00009 -0.00211
Hf2 0.03825 0.00848 0.08649
Hf3 0.00404 0.00245 -0.00150

S2 moved by -0.00014 -0.00326 -0.01464; energy -116395.497160
S1 0.00047 0.00011 -0.00149
S2 0.06048 0.01329 0.12306
S3 -0.00451 0.00158 -0.00115
S4 0.00018 -0.00074 -0.00078
S5 0.00038 0.00005 -0.00073
S6 0.00121 0.00024 -0.00072
S7 0.00000 0.00043 0.00001
S8 0.00129 0.00416 -0.00355
S9 0.00021 -0.00033 -0.00053
S10 0.00448 -0.00582 -0.00105
S11 0.00048 -0.00048 -0.00108
S12 -0.00491 -0.00021 0.00090
S13 -0.00091 0.00100 -0.00046
S14 -0.00008 -0.00060 -0.00028
S15 0.00312 0.00077 -0.01082
S16 -0.00003 -0.00004 -0.00139
S17 -0.00153 0.00014 0.00001
S18 0.00013 -0.00018 0.00060
S19 -0.00009 -0.00012 -0.00036
S20 0.00528 0.00328 -0.00310
S21 0.00144 -0.00092 -0.00184
S22 -0.00026 0.00241 -0.00316
S23 0.00007 -0.00380 -0.00409
S24 -0.00001 0.00005 0.00013
Ca1 0.00155 -0.00013 0.00135
Ca2 -0.00154 0.00106 0.00115
Se1 -0.00076 -0.00051 0.00067
Se2 -0.00283 -0.00128 -0.00078
Se3 0.00005 -0.00026 -0.00057
Se4 0.00115 0.00092 -0.00004
Se5 -0.00069 -0.00047 -0.00025
Se6 0.00211 -0.00056 0.00002
Se7 -0.02179 -0.00411 -0.00134
Se8 0.00094 -0.00063 -0.00047
Hf1 0.00003 0.00087 0.00197
Hf2 -0.04079 -0.00714 -0.09211
Hf3 -0.00438 -0.00201 0.00228

S3 moved by 0.01500 0.00000 -0.00001; energy -116395.497312
S1 0.00062 -0.00018 0.00009
S2 -0.00060 0.00095 0.00429
S3 -0.10284 0.01727 0.00017
S4 0.00010 -0.00063 -0.00028
S5 0.00002 0.00083 -0.00063
S6 0.00065 -0.00017 -0.00037
S7 -0.00020 0.00064 0.00043
S8 0.00693 0.00229 0.00055
S9 0.00012 -0.00022 -0.00044
S10 0.00060 -0.00079 0.00113
S11 0.00012 0.00000 0.00040
S12 -0.00077 0.00063 -0.00105
S13 0.00747 0.01577 -0.00137
S14 -0.00307 0.00461 0.00353
S15 0.00588 -0.00297 -0.00671
S16 0.00144 -0.00070 0.00131
S17 -0.00150 -0.00066 0.00045
S18 0.00329 0.00429 0.00111
S19 0.00015 0.00068 -0.00110
S20 0.00882 0.00432 -0.00024
S21 -0.00071 0.00012 -0.00008
S22 -0.00047 0.00036 0.00066
S23 -0.00059 -0.00670 -0.00238
S24 -0.00009 -0.00056 0.00004
Ca1 0.00252 -0.00133 -0.00307
Ca2 -0.00189 0.00150 0.00104
Se1 -0.00013 -0.00087 -0.00009
Se2 0.00023 -0.00096 -0.00077
Se3 0.00035 0.00034 0.00008
Se4 0.00077 0.00037 0.00029
Se5 -0.00064 0.00070 -0.00130
Se6 0.00113 0.00077 -0.00009
Se7 0.00224 -0.00258 0.00192
Se8 0.00102 0.00032 -0.00028
Hf1 0.00032 0.00033 -0.00099
Hf2 0.07167 -0.03519 0.00291
Hf3 -0.00297 -0.00256 0.00085

S3 moved by -0.01500 0.00000 0.00001; energy -116395.497329
S1 0.00046 -0.00032 -0.00027
S2 -0.00064 -0.00155 -0.00442
S3 0.09923 -0.01442 -0.00039
S4 0.00009 -0.00012 -0.00015
S5 -0.00009 -0.00100 0.00070
S6 -0.00025 0.00045 0.00000
S7 -0.00026 -0.00021 0.00020
S8 -0.00684 -0.00232 -0.00125
S9 0.00006 -0.00025 -0.00007
S10 -0.00070 0.00022 0.00104
S11 -0.00024 -0.00019 -0.00012
S12 0.00100 -0.00066 0.00067
S13 -0.00635 -0.01559 0.00165
S14 0.00275 -0.00521 -0.00275
S15 -0.00620 0.00249 0.00697
S16 -0.00196 0.00028 -0.00129
S17 -0.00138 -0.00051 -0.00011
S18 -0.00257 -0.00502 -0.00007
S19 -0.00055 -0.00074 0.00071
S20 -0.00947 -0.00386 0.00010
S21 -0.00037 0.00019 -0.00009
S22 -0.00054 0.00092 0.00030
S23 0.00087 0.00701 0.00076
S24 0.00031 0.00058 0.00020
Ca1 -0.00128 0.00220 0.00165
Ca2 0.00021 -0.00121 -0.00111
Se1 -0.00107 0.00011 0.00166
Se2 -0.00073 -0.00073 -0.00030
Se3 0.00043 0.00027 0.00003
Se4 0.00064 0.00085 -0.00012
Se5 -0.00038 -0.00100 0.00048
Se6 0.00076 0.00067 -0.00001
Se7 -0.00121 0.00202 -0.00280
Se8 0.00116 -0.00060 -0.00058
Hf1 0.00008 0.00065 0.00086
Hf2 -0.06768 0.03368 -0.00204
Hf3 0.00269 0.00293 -0.00002

S3 moved by 0.00402 0.01445 0.00000; energy -116395.496479
S1 0.00049 -0.00029 -0.00014
S2 -0.00091 -0.00053 0.00005
S3 -0.01116 -0.21647 -0.05617
S4 0.00006 -0.00011 -0.00034
S5 -0.00107 0.00046 -0.00093
S6 0.00010 -0.00042 -0.00013
S7 -0.00025 0.00035 0.00029
S8 0.00728 -0.00361 0.00027
S9 -0.00004 -0.00034 -0.00007
S10 0.00050 -0.00001 0.00018
S11 -0.00021 0.00006 -0.00066
S12 0.00013 -0.00063 0.00108
S13 0.01629 0.16994 0.06102
S14 0.00079 0.01134 -0.00221
S15 -0.00108 -0.00170 0.00110
S16 -0.00109 0.00046 -0.00108
S17 -0.00134 -0.00070 0.00026
S18 0.00587 0.00506 -0.00031
S19 0.00023 0.00183 -0.00349
S20 0.00330 0.00056 -0.00112
S21 -0.00050 0.00013 0.00014
S22 -0.00059 0.00093 0.00042
S23 -0.00179 0.00075 -0.00143
S24 -0.00120 -0.00040 0.00148
Ca1 0.00067 0.00017 0.00300
Ca2 -0.00100 0.00027 -0.00071
Se1 -0.00027 0.00009 0.00060
Se2 -0.00034 -0.00047 -0.00047
Se3 0.00038 0.00038 -0.00018
Se4 0.00062 0.00063 0.00001
Se5 0.00002 -0.00090 -0.00156
Se6 0.00097 0.00128 0.00088
Se7 0.00045 0.00296 0.00069
Se8 0.00119 -0.00046 -0.00058
Hf1 0.00066 0.00025 0.00058
Hf2 -0.01773 0.02897 -0.00285
Hf3 0.00055 0.00018 0.00238

S3 moved by -0.00402 -0.01445 0.00000; energy -116395.496398
S1 0.00059 -0.00019 -0.00005
S2 -0.00032 -0.00012 -0.00035
S3 0.01266 0.23094 0.06239
S4 0.00013 -0.00065 -0.00009
S5 0.00106 -0.00065 0.00105
S6 0.00028 0.00072 -0.00026
S7 -0.00021 0.00006 0.00034
S8 -0.00716 0.00350 -0.00107
S9 0.00023 -0.00012 -0.00045
S10 -0.00062 -0.00058 0.00201
S11 0.00010 -0.00025 0.00094
S12 0.00009 0.00060 -0.00148
S13 -0.01661 -0.18392 -0.06680
S14 -0.00133 -0.01225 0.00307
S15 0.00056 0.00130 -0.00064
S16 0.00058 -0.00090 0.00109
S17 -0.00153 -0.00047 0.00007
S18 -0.00511 -0.00592 0.00128
S19 -0.00061 -0.00186 0.00304
S20 -0.00360 -0.00018 0.00101
S21 -0.00058 0.00018 -0.00031
S22 -0.00042 0.00034 0.00053
S23 0.00215 -0.00031 -0.00008
S24 0.00140 0.00045 -0.00124
Ca1 0.00059 0.00079 -0.00446
Ca2 -0.00066 -0.00001 0.00065
Se1 -0.00091 -0.00088 0.00095
Se2 -0.00016 -0.00123 -0.00058
Se3 0.00041 0.00023 0.00028
Se4 0.00080 0.00058 0.00017
Se5 -0.00105 0.00064 0.00067
Se6 0.00091 0.00016 -0.00102
Se7 0.00055 -0.00352 -0.00168
Se8 0.00098 0.00019 -0.00027
Hf1 -0.00028 0.00073 -0.00068
Hf2 0.01787 -0.02767 0.00343
Hf3 -0.00078 0.00030 -0.00148

S3 moved by 0.00014 0.00326 0.01464; energy -116395.497303
S1 0.00069 -0.00014 0.00014
S2 0.00015 -0.00043 0.00121
S3 0.00310 -0.10885 -0.08176
S4 0.00018 -0.00035 -0.00001
S5 -0.00066 0.00089 -0.00034
S6 -0.00015 -0.00063 -0.00064
S7 -0.00002 0.00017 0.00073
S8 0.00098 -0.00082 -0.00111
S9 0.00004 -0.00038 -0.00005
S10 0.00081 0.00033 0.00316
S11 0.00063 -0.00063 0.00179
S12 -0.00102 -0.00081 -0.00068
S13 -0.00695 0.10926 0.06003
S14 0.01191 0.00158 -0.01247
S15 -0.00914 0.00404 0.00379
S16 0.00082 -0.00086 0.00026
S17 -0.00139 -0.00070 0.00008
S18 -0.00104 -0.00691 0.00127
S19 -0.00054 0.00007 0.00078
S20 0.00117 0.00150 -0.00219
S21 -0.00046 0.00013 -0.00036
S22 -0.00045 0.00042 0.00076
S23 0.00074 -0.00027 -0.00108
S24 -0.00047 0.00059 0.00008
Ca1 -0.00195 0.00094 0.01282
Ca2 -0.00066 -0.00081 0.00040
Se1 -0.00075 0.00076 0.00123
Se2 0.00045 -0.00121 -0.00038
Se3 0.00028 0.00026 0.00028
Se4 0.00058 0.00082 -0.00012
Se5 -0.00137 -0.00140 0.00181
Se6 0.00036 0.00143 -0.00002
Se7 0.00361 -0.00629 -0.00185
Se8 0.00093 0.00029 -0.00043
Hf1 -0.00043 0.00072 -0.00060
Hf2 -0.00188 0.00548 0.00964
Hf3 0.00189 0.00186 0.00383

S3 moved by -0.00014 -0.00326 -0.01464; energy -116395.497278
S1 0.00039 -0.00034 -0.00034
S2 -0.00137 -0.00021 -0.00144
S3 -0.00229 0.11376 0.08389
S4 0.00000 -0.00040 -0.00044
S5 0.00062 -0.00108 0.00041
S6 0.00056 0.00092 0.00026
S7 -0.00044 0.00026 -0.00011
S8 -0.00095 0.00065 0.00032
S9 0.00014 -0.00009 -0.00046
S10 -0.00090 -0.00088 -0.00096
S11 -0.00077 0.00046 -0.00156
S12 0.00126 0.00075 0.00031
S13 0.00777 -0.11436 -0.06088
S14 -0.01260 -0.00206 0.01355
S15 0.00893 -0.00456 -0.00352
S16 -0.00133 0.00044 -0.00026
S17 -0.00148 -0.00047 0.00024
S18 0.00187 0.00645 -0.00025
S19 0.00011 -0.00018 -0.00119
S20 -0.00147 -0.00111 0.00206
S21 -0.00064 0.00018 0.00016
S22 -0.00055 0.00082 0.00019
S23 -0.00043 0.00074 -0.00046
S24 0.00069 -0.00058 0.00018
Ca1 0.00328 0.00004 -0.01538
Ca2 -0.00101 0.00111 -0.00047
Se1 -0.00046 -0.00149 0.00036
Se2 -0.00090 -0.00054 -0.00064
Se3 0.00051 0.00036 -0.00019
Se4 0.00084 0.00040 0.00029
Se5 0.00028 0.00107 -0.00254
Se6 0.00147 0.00002 -0.00022
Se7 -0.00256 0.00568 0.00092
Se8 0.00122 -0.00050 -0.00041
Hf1 0.00084 0.00026 0.00052
Hf2 0.00156 -0.00402 -0.00903
Hf3 -0.00220 -0.00146 -0.00291

S4 moved by 0.01500 0.00000 -0.00001; energy -116395.496339
S1 0.00101 0.00106 0.00074
S2 -0.00062 -0.00029 -0.00022
S3 0.00007 0.00043 0.00043
S4 -0.23443 0.05358 0.00355
S5 -0.00005 0.00033 0.00004
S6 -0.00137 -0.00150 0.00031
S7 0.00318 0.00700 -0.00187
S8 -0.00006 -0.00009 -0.00062
S9 0.20767 -0.03976 -0.01290
S10 -0.00010 -0.00024 0.00107
S11 -0.00247 0.00263 0.00177
S12 0.00015 0.00007 -0.00026
S13 0.00043 -0.00041 -0.00011
S14 -0.00029 -0.00010 0.00041
S15 -0.00024 -0.00007 -0.00057
S16 0.00039 0.00029 -0.00089
S17 -0.00004 0.00062 0.00066
S18 0.00048 -0.00056 0.00113
S19 0.00218 0.00215 -0.00217
S20 -0.00003 0.00023 -0.00023
S21 -0.00091 -0.00084 0.00137
S22 -0.00046 0.00325 0.00187
S23 0.00006 0.00020 -0.00073
S24 -0.00172 -0.00202 -0.00046
Ca1 0.00000 0.00035 -0.00169
Ca2 0.00793 0.00098 0.01202
Se1 -0.00071 -0.00144 0.00258
Se2 0.00004 -0.00128 -0.00100
Se3 -0.00001 -0.00217 0.00025
Se4 0.00059 -0.00052 -0.00270
Se5 -0.00041 0.00015 -0.00129
Se6 0.00045 0.00091 -0.00022
Se7 0.00048 -0.00028 -0.00057
Se8 0.00115 -0.00089 0.00035
Hf1 0.01731 -0.02137 -0.00231
Hf2 0.00000 0.00034 0.00070
Hf3 0.00034 -0.00073 0.00160

S4 moved by -0.01500 0.00000 0.00001; energy -116395.496406
S1 0.00013 -0.00159 -0.00093
S2 -0.00062 -0.00035 -0.00002
S3 0.00006 0.00050 0.00024
S4 0.22055 -0.05168 -0.00312
S5 0.00000 -0.00050 0.00003
S6 0.00177 0.00180 -0.00072
S7 -0.00369 -0.00670 0.00256
S8 0.00010 -0.00003 -0.00016
S9 -0.19320 0.03631 0.01108
S10 0.00000 -0.00032 0.00111
S11 0.00223 -0.00266 -0.00150
S12 0.00008 -0.00011 -0.00012
S13 0.00063 -0.00037 -0.00025
S14 -0.00029 -0.00046 0.00062
S15 -0.00012 -0.00040 0.00092
S16 -0.00091 -0.00062 0.00080
S17 -0.00283 -0.00179 -0.00034
S18 0.00036 -0.00002 -0.00012
S19 -0.00283 -0.00226 0.00179
S20 -0.00030 0.00018 0.00011
S21 -0.00018 0.00114 -0.00154
S22 -0.00061 -0.00184 -0.00079
S23 0.00027 0.00019 -0.00085
S24 0.00219 0.00211 0.00062
Ca1 0.00134 0.00055 0.00019
Ca2 -0.00948 -0.00063 -0.01169
Se1 -0.00049 0.00067 -0.00096
Se2 -0.00053 -0.00043 -0.00004
Se3 0.00084 0.00265 -0.00016
Se4 0.00080 0.00175 0.00294
Se5 -0.00063 -0.00044 0.00043
Se6 0.00140 0.00055 0.00009
Se7 0.00053 -0.00028 -0.00036
Se8 0.00104 0.00059 -0.00118
Hf1 -0.01711 0.02251 0.00216
Hf2 0.00019 0.00086 -0.00015
Hf3 -0.00071 0.00114 -0.00068

S4 moved by 0.00402 0.01445 0.00000; energy -116395.497269
S1 0.00219 0.00316 0.00469
S2 -0.00046 -0.00022 0.00019
S3 -0.00019 0.00080 0.00031
S4 -0.01032 -0.10785 -0.00001
S5 0.00065 0.00130 -0.00083
S6 0.00418 0.00644 -0.00195
S7 0.00344 0.00397 -0.00166
S8 0.00039 0.00033 -0.00025
S9 0.02579 -0.00518 -0.00145
S10 -0.00024 -0.00030 0.00129
S11 -0.00767 0.00168 -0.00029
S12 0.00008 0.00018 -0.00061
S13 0.00059 -0.00045 -0.00036
S14 -0.00030 -0.00033 0.00038
S15 0.00039 0.00272 0.00232
S16 -0.00291 0.00323 -0.00618
S17 -0.00091 0.00010 0.00020
S18 0.00048 -0.00054 0.00091
S19 -0.00019 0.00059 -0.00066
S20 0.00013 0.00046 -0.00025
S21 -0.00243 0.00569 -0.00354
S22 -0.00221 0.00460 0.00314
S23 0.00005 0.00001 0.00003
S24 0.00239 0.00029 -0.00253
Ca1 0.00171 0.00008 0.00051
Ca2 0.00148 0.00178 0.00232
Se1 -0.00056 -0.00102 0.00247
Se2 -0.00055 -0.00062 0.00050
Se3 0.00113 -0.00086 -0.00047
Se4 0.00024 0.00007 -0.00075
Se5 -0.00076 -0.00041 -0.00085
Se6 0.00091 0.00129 0.00029
Se7 0.00033 -0.00035 -0.00049
Se8 0.00251 -0.00127 -0.00019
Hf1 -0.01540 0.08278 0.00246
Hf2 0.00007 0.00070 -0.00118
Hf3 -0.00403 -0.00283 0.00249

S4 moved by -0.00402 -0.01445 0.00000; energy -116395.497253
S1 -0.00119 -0.00372 -0.00499
S2 -0.00078 -0.00042 -0.00044
S3 0.00031 0.00014 0.00036
S4 0.01025 0.11265 -0.00032
S5 -0.00071 -0.00149 0.00090
S6 -0.00377 -0.00614 0.00159
S7 -0.00394 -0.00357 0.00226
S8 -0.00035 -0.00045 -0.00053
S9 -0.02688 0.00459 0.00103
S10 0.00013 -0.00026 0.00088
S11 0.00770 -0.00188 0.00057
S12 0.00014 -0.00022 0.00023
S13 0.00048 -0.00033 -0.00001
S14 -0.00027 -0.00023 0.00064
S15 -0.00078 -0.00316 -0.00194
S16 0.00242 -0.00369 0.00632
S17 -0.00197 -0.00127 0.00013
S18 0.00034 -0.00004 0.00011
S19 -0.00022 -0.00069 0.00026
S20 -0.00048 -0.00005 0.00012
S21 0.00129 -0.00527 0.00326
S22 0.00122 -0.00341 -0.00230
S23 0.00028 0.00038 -0.00160
S24 -0.00225 -0.00018 0.00275
Ca1 -0.00043 0.00080 -0.00199
Ca2 -0.00312 -0.00151 -0.00233
Se1 -0.00063 0.00026 -0.00094
Se2 0.00007 -0.00107 -0.00154
Se3 -0.00038 0.00152 0.00055
Se4 0.00118 0.00114 0.00093
Se5 -0.00028 0.00012 0.00003
Se6 0.00095 0.00015 -0.00040
Se7 0.00068 -0.00021 -0.00044
Se8 -0.00034 0.00102 -0.00067
Hf1 0.01739 -0.08724 -0.00267
Hf2 0.00013 0.00049 0.00175
Hf3 0.00379 0.00323 -0.00160

S4 moved by 0.00014 0.00326 0.01464; energy -116395.497647
S1 -0.00017 0.00276 0.00255
S2 -0.00040 -0.00016 0.00049
S3 -0.00006 0.00043 0.00057
S4 0.01259 -0.02877 -0.05271
S5 0.00038 0.00039 -0.00116
S6 0.00254 0.00311 -0.00099
S7 0.00004 -0.00010 -0.00020
S8 0.00018 0.00014 0.00001
S9 -0.01888 0.00227 0.00569
S10 -0.00011 -0.00046 0.00156
S11 -0.00154 0.00020 0.00191
S12 -0.00034 0.00051 -0.00128
S13 0.00077 -0.00029 -0.00022
S14 -0.00070 0.00007 0.00044
S15 -0.00078 0.00193 0.00296
S16 0.00188 -0.00720 0.00233
S17 -0.00220 -0.00116 -0.00024
S18 0.00121 -0.00058 -0.00026
S19 -0.00071 0.00033 -0.00194
S20 -0.00046 -0.00012 0.00027
S21 -0.00033 -0.00235 0.00046
S22 -0.00525 0.00453 0.00117
S23 -0.00016 -0.00004 0.00105
S24 -0.00213 -0.00246 0.00544
Ca1 0.00024 0.00085 0.00029
Ca2 0.01473 0.00080 0.02388
Se1 -0.00099 0.00007 0.00010
Se2 0.00064 -0.00007 -0.00003
Se3 0.00069 -0.00053 -0.00116
Se4 -0.00080 0.00163 0.00255
Se5 -0.00053 -0.00005 -0.00067
Se6 -0.00041 0.00122 0.00045
Se7 0.00027 -0.00047 -0.00046
Se8 0.00461 -0.00066 -0.00077
Hf1 -0.00575 0.02133 0.00912
Hf2 0.00041 0.00084 -0.00177
Hf3 0.00152 0.00209 0.00057

S4 moved by -0.00014 -0.00326 -0.01464; energy -116395.497666
S1 0.00123 -0.00326 -0.00274
S2 -0.00084 -0.00047 -0.00073
S3 0.00018 0.00050 0.00011
S4 -0.01229 0.02777 0.05024
S5 -0.00043 -0.00054 0.00122
S6 -0.00211 -0.00280 0.00058
S7 -0.00051 0.00051 0.00083
S8 -0.00014 -0.00026 -0.00079
S9 0.01772 -0.00253 -0.00586
S10 0.00000 -0.00011 0.00062
S11 0.00134 -0.00039 -0.00168
S12 0.00056 -0.00054 0.00090
S13 0.00030 -0.00049 -0.00015
S14 0.00012 -0.00063 0.00059
S15 0.00039 -0.00233 -0.00257
S16 -0.00236 0.00670 -0.00226
S17 -0.00070 -0.00002 0.00058
S18 -0.00040 0.00000 0.00128
S19 0.00038 -0.00038 0.00151
S20 0.00012 0.00053 -0.00040
S21 -0.00076 0.00266 -0.00061
S22 0.00445 -0.00343 -0.00034
S23 0.00048 0.00043 -0.00260
S24 0.00219 0.00238 -0.00523
Ca1 0.00106 0.00002 -0.00178
Ca2 -0.01528 -0.00029 -0.02235
Se1 -0.00018 -0.00080 0.00142
Se2 -0.00114 -0.00165 -0.00104
Se3 0.00015 0.00112 0.00129
Se4 0.00220 -0.00040 -0.00236
Se5 -0.00051 -0.00024 -0.00014
Se6 0.00229 0.00020 -0.00061
Se7 0.00074 -0.00008 -0.00047
Se8 -0.00251 0.00036 -0.00013
Hf1 0.00625 -0.02020 -0.00900
Hf2 -0.00021 0.00035 0.00234
Hf3 -0.00180 -0.00168 0.00035

S5 moved by 0.01500 0.00000 -0.00001; energy -116395.497053
S1 -0.00098 0.00111 -0.00241
S2 -0.00076 -0.00039 -0.00053
S3 0.00010 -0.00067 -0.00006
S4 0.00007 0.00033 0.00005
S5 -0.13626 0.05551 -0.03915
S6 0.05982 -0.02833 0.06798
S7 0.00081 -0.00053 0.00432
S8 -0.00108 0.00065 -0.00243
S9 -0.00037 -0.00015 0.00062
S10 0.00000 -0.00023 0.00095
S11 0.00000 0.00073 -0.00101
S12 0.00020 -0.00010 0.00016
S13 -0.00002 -0.00108 0.00260
S14 0.00011 -0.00014 0.00062
S15 0.00842 -0.00131 -0.00043
S16 -0.00483 0.00462 0.00169
S17 -0.00143 -0.00055 0.00029
S18 0.00039 -0.00034 -0.00048
S19 0.00029 -0.00177 0.00037
S20 -0.00106 0.00207 -0.00165
S21 -0.00077 0.00195 -0.00060
S22 -0.00094 0.00030 0.00064
S23 -0.00009 0.00039 -0.00117
S24 -0.00047 0.00041 -0.00023
Ca1 0.00317 0.00549 -0.00236
Ca2 0.01445 0.01016 -0.00426
Se1 -0.00050 -0.00034 0.00085
Se2 0.00000 -0.00148 -0.00110
Se3 0.00556 0.00002 -0.00229
Se4 0.00078 0.00065 -0.00010
Se5 -0.00071 -0.00017 -0.00037
Se6 0.00119 0.00084 -0.00025
Se7 0.00059 -0.00029 -0.00054
Se8 0.00110 -0.00032 -0.00061
Hf1 0.00025 -0.00387 -0.00031
Hf2 0.00026 0.00017 0.00212
Hf3 0.05268 -0.04337 -0.02092

S5 moved by -0.01500 0.00000 0.00001; energy -116395.497040
S1 0.00210 -0.00161 0.00221
S2 -0.00049 -0.00025 0.00028
S3 -0.00001 0.00157 0.00075
S4 0.00012 -0.00109 -0.00047
S5 0.13887 -0.05916 0.04111
S6 -0.06031 0.03000 -0.07102
S7 -0.00125 0.00093 -0.00367
S8 0.00112 -0.00081 0.00167
S9 0.00058 -0.00030 -0.00114
S10 -0.00010 -0.00034 0.00123
S11 -0.00010 -0.00086 0.00121
S12 0.00003 0.00006 -0.00053
S13 0.00110 0.00032 -0.00299
S14 -0.00069 -0.00038 0.00038
S15 -0.00904 0.00086 0.00085
S16 0.00435 -0.00514 -0.00166
S17 -0.00144 -0.00061 0.00005
S18 0.00044 -0.00026 0.00147
S19 -0.00070 0.00169 -0.00081
S20 0.00075 -0.00175 0.00150
S21 -0.00026 -0.00162 0.00036
S22 -0.00007 0.00097 0.00031
S23 0.00042 0.00001 -0.00041
S24 0.00066 -0.00037 0.00048
Ca1 -0.00142 -0.00417 0.00092
Ca2 -0.01666 -0.01050 0.00432
Se1 -0.00069 -0.00042 0.00070
Se2 -0.00049 -0.00022 0.00005
Se3 -0.00475 0.00059 0.00236
Se4 0.00063 0.00057 0.00027
Se5 -0.00034 -0.00012 -0.00046
Se6 0.00067 0.00060 0.00012
Se7 0.00043 -0.00026 -0.00040
Se8 0.00106 0.00005 -0.00025
Hf1 0.00016 0.00481 0.00026
Hf2 -0.00006 0.00102 -0.00158
Hf3 -0.05461 0.04619 0.02256

S5 moved by 0.00402 0.01445 0.00000; energy -116395.497282
S1 0.00027 0.00197 -0.00190
S2 -0.00077 -0.00035 -0.00035
S3 0.00097 0.00049 0.00114
S4 0.00049 0.00108 0.00000
S5 0.01899 -0.11536 0.01737
S6 -0.00466 0.02850 -0.02019
S7 -0.00057 0.00307 -0.00219
S8 0.00009 -0.00136 0.00156
S9 0.00286 0.00388 0.00191
S10 0.00008 -0.00025 0.00089
S11 -0.00050 -0.00078 -0.00020
S12 0.00021 -0.00019 0.00014
S13 -0.00271 0.00078 -0.00262
S14 -0.00034 -0.00019 0.00034
S15 0.00355 -0.00340 -0.00080
S16 -0.00143 0.01670 -0.00179
S17 -0.00144 -0.00063 0.00014
S18 0.00046 -0.00033 0.00052
S19 -0.00129 0.00214 -0.00098
S20 0.00143 -0.00076 0.00151
S21 -0.00130 0.00042 0.00010
S22 -0.00025 0.00148 0.00004
S23 0.00019 0.00033 -0.00166
S24 -0.00018 -0.00144 0.00019
Ca1 0.00604 0.01043 -0.00027
Ca2 0.01162 0.00955 -0.00195
Se1 -0.00070 -0.00033 0.00062
Se2 0.00009 -0.00145 -0.00105
Se3 0.00303 0.00100 -0.00109
Se4 0.00096 0.00043 0.00007
Se5 -0.00045 -0.00016 -0.00030
Se6 0.00125 0.00073 0.00008
Se7 0.00057 -0.00029 -0.00055
Se8 0.00077 0.00017 -0.00012
Hf1 -0.00764 -0.00002 -0.00527
Hf2 0.00086 0.00183 0.00109
Hf3 -0.03055 0.04233 0.01556

S5 moved by -0.00402 -0.01445 0.00000; energy -116395.497284
S1 0.00082 -0.00245 0.00168
S2 -0.00047 -0.00028 0.00011
S3 -0.00083 0.00047 -0.00043
S4 -0.00030 -0.00187 -0.00048
S5 -0.01761 0.11491 -0.01807
S6 0.00516 -0.02865 0.02005
S7 0.00012 -0.00263 0.00286
S8 -0.00004 0.00126 -0.00232
S9 -0.00273 -0.00446 -0.00248
S10 -0.00019 -0.00031 0.00129
S11 0.00040 0.00065 0.00041
S12 0.00000 0.00016 -0.00053
S13 0.00388 -0.00151 0.00228
S14 -0.00023 -0.00034 0.00065
S15 -0.00392 0.00297 0.00117
S16 0.00090 -0.01668 0.00186
S17 -0.00143 -0.00053 0.00020
S18 0.00038 -0.00025 0.00049
S19 0.00088 -0.00221 0.00055
S20 -0.00173 0.00118 -0.00167
S21 0.00023 -0.00011 -0.00025
S22 -0.00077 -0.00023 0.00090
S23 0.00014 0.00006 0.00013
S24 0.00040 0.00145 0.00004
Ca1 -0.00416 -0.00912 -0.00117
Ca2 -0.01428 -0.01011 0.00203
Se1 -0.00050 -0.00043 0.00093
Se2 -0.00058 -0.00026 -0.00001
Se3 -0.00229 -0.00038 0.00118
Se4 0.00045 0.00078 0.00010
Se5 -0.00059 -0.00013 -0.00053
Se6 0.00062 0.00072 -0.00019
Se7 0.00045 -0.00027 -0.00038
Se8 0.00139 -0.00044 -0.00073
Hf1 0.00804 0.00115 0.00514
Hf2 -0.00072 -0.00065 -0.00054
Hf3 0.02909 -0.04146 -0.01428

S5 moved by 0.00014 0.00326 0.01464; energy -116395.497157
S1 0.00058 -0.00387 0.00042
S2 -0.00036 -0.00035 0.00062
S3 -0.00039 -0.00031 0.00035
S4 0.00019 -0.00095 -0.00117
S5 -0.02611 -0.00183 -0.12473
S6 0.06194 -0.03907 0.07902
S7 -0.00199 0.00306 -0.00380
S8 -0.00128 -0.00001 0.00341
S9 0.00146 0.00124 -0.00009
S10 -0.00009 -0.00040 0.00116
S11 0.00116 0.00059 -0.00130
S12 -0.00009 0.00013 -0.00057
S13 0.00165 -0.00088 0.00404
S14 -0.00083 -0.00071 0.00157
S15 -0.00492 -0.00126 0.00188
S16 0.00139 0.01066 -0.00166
S17 -0.00124 -0.00039 0.00025
S18 0.00060 -0.00034 0.00022
S19 0.00019 -0.00145 0.00004
S20 -0.00451 0.00452 0.00417
S21 0.00007 0.00024 0.00223
S22 -0.00064 -0.00134 0.00096
S23 0.00018 0.00045 -0.00037
S24 -0.00005 -0.00071 0.00030
Ca1 0.00134 0.00374 0.00066
Ca2 -0.00109 0.00123 0.00077
Se1 -0.00025 -0.00057 0.00079
Se2 -0.00022 -0.00108 -0.00038
Se3 -0.00651 0.00112 0.00029
Se4 0.00008 0.00072 0.00017
Se5 -0.00072 -0.00021 -0.00051
Se6 0.00072 0.00089 0.00048
Se7 0.00026 -0.00060 -0.00045
Se8 0.00128 -0.00023 -0.00117
Hf1 0.00186 -0.00123 0.00902
Hf2 0.00228 0.00231 -0.00174
Hf3 -0.02595 0.02690 0.02511

S5 moved by -0.00014 -0.00326 -0.01464; energy -116395.497144
S1 0.00051 0.00339 -0.00068
S2 -0.00087 -0.00029 -0.00087
S3 0.00051 0.00122 0.00033
S4 -0.00001 0.00022 0.00073
S5 0.03013 -0.00191 0.12818
S6 -0.06504 0.04238 -0.08290
S7 0.00157 -0.00269 0.00437
S8 0.00129 -0.00008 -0.00417
S9 -0.00132 -0.00178 -0.00045
S10 -0.00002 -0.00016 0.00102
S11 -0.00129 -0.00075 0.00156
S12 0.00031 -0.00017 0.00020
S13 -0.00057 0.00010 -0.00428
S14 0.00026 0.00015 -0.00051
S15 0.00456 0.00079 -0.00150
S16 -0.00186 -0.01107 0.00167
S17 -0.00164 -0.00078 0.00009
S18 0.00022 -0.00023 0.00079
S19 -0.00061 0.00138 -0.00050
S20 0.00405 -0.00400 -0.00412
S21 -0.00107 0.00011 -0.00250
S22 -0.00039 0.00257 -0.00001
S23 0.00014 -0.00004 -0.00120
S24 0.00025 0.00074 -0.00004
Ca1 -0.00005 -0.00285 -0.00222
Ca2 -0.00047 -0.00088 -0.00090
Se1 -0.00095 -0.00019 0.00077
Se2 -0.00027 -0.00062 -0.00066
Se3 0.00730 -0.00059 -0.00008
Se4 0.00134 0.00049 0.00000
Se5 -0.00033 -0.00008 -0.00032
Se6 0.00114 0.00056 -0.00062
Se7 0.00076 0.00004 -0.00049
Se8 0.00089 -0.00005 0.00029
Hf1 -0.00150 0.00210 -0.00904
Hf2 -0.00204 -0.00110 0.00229
Hf3 0.02504 -0.02591 -0.02422

S6 moved by 0.01500 0.00000 -0.00001; energy -116395.497288
S1 0.00201 -0.00556 0.00537
S2 -0.00102 -0.00005 -0.00122
S3 0.00050 0.00025 0.00002
S4 -0.00148 0.00415 0.00116
S5 0.06043 -0.02259 0.07075
S6 -0.10575 0.02079 -0.06042
S7 0.00079 -0.00513 -0.00308
S8 0.00097 0.00021 -0.00234
S9 -0.00023 -0.00046 -0.00020
S10 0.00002 -0.00017 0.00099
S11 0.00718 0.00449 -0.00145
S12 0.00018 -0.00001 -0.00005
S13 0.00196 -0.00080 0.00330
S14 0.00096 -0.00045 0.00020
S15 0.00709 0.00243 -0.01004
S16 0.00070 0.00101 0.00327
S17 -0.00139 -0.00062 0.00012
S18 -0.00012 -0.00025 0.00109
S19 -0.00008 0.00027 -0.00039
S20 -0.00057 0.00019 -0.00201
S21 0.00043 -0.00033 0.00169
S22 0.00012 0.00056 0.00033
S23 0.00019 0.00018 -0.00104
S24 0.00188 -0.00104 0.00024
Ca1 0.00087 0.00026 -0.00016
Ca2 -0.00246 -0.00240 -0.00071
Se1 -0.00041 -0.00055 0.00090
Se2 -0.00063 -0.00041 0.00013
Se3 0.00475 0.00105 -0.00319
Se4 0.00052 0.00078 0.00004
Se5 -0.00050 -0.00001 -0.00062
Se6 0.00081 0.00056 -0.00018
Se7 0.00075 -0.00013 -0.00042
Se8 0.00080 -0.00007 -0.00026
Hf1 0.01583 0.00909 0.00239
Hf2 -0.00035 -0.00016 0.00313
Hf3 0.00523 -0.00510 -0.00732

S6 moved by -0.01500 0.00000 0.00001; energy -116395.497288
S1 -0.00077 0.00510 -0.00557
S2 -0.00022 -0.00059 0.00098
S3 -0.00039 0.00068 0.00066
S4 0.00166 -0.00497 -0.00160
S5 -0.05970 0.02110 -0.06777
S6 0.10501 -0.01945 0.05722
S7 -0.00122 0.00555 0.00377
S8 -0.00090 -0.00036 0.00148
S9 0.00044 -0.00004 -0.00032
S10 -0.00012 -0.00040 0.00120
S11 -0.00705 -0.00444 0.00159
S12 0.00005 -0.00003 -0.00032
S13 -0.00088 0.00004 -0.00368
S14 -0.00155 -0.00010 0.00084
S15 -0.00759 -0.00293 0.01057
S16 -0.00121 -0.00144 -0.00323
S17 -0.00148 -0.00055 0.00022
S18 0.00094 -0.00033 -0.00009
S19 -0.00034 -0.00035 -0.00005
S20 0.00023 0.00019 0.00191
S21 -0.00151 0.00070 -0.00184
S22 -0.00111 0.00076 0.00058
S23 0.00013 0.00022 -0.00052
S24 -0.00171 0.00113 0.00003
Ca1 0.00045 0.00064 -0.00130
Ca2 0.00079 0.00270 0.00063
Se1 -0.00078 -0.00021 0.00066
Se2 0.00014 -0.00133 -0.00119
Se3 -0.00385 -0.00047 0.00320
Se4 0.00089 0.00044 0.00013
Se5 -0.00054 -0.00028 -0.00021
Se6 0.00107 0.00088 0.00006
Se7 0.00027 -0.00043 -0.00051
Se8 0.00135 -0.00019 -0.00058
Hf1 -0.01560 -0.00815 -0.00252
Hf2 0.00054 0.00133 -0.00258
Hf3 -0.00544 0.00558 0.00816

S6 moved by 0.00402 0.01445 0.00000; energy -116395.497255
S1 -0.00260 -0.00085 -0.00411
S2 -0.00095 -0.00035 -0.00048
S3 -0.00012 -0.00008 -0.00040
S4 -0.00191 0.00761 0.00158
S5 -0.01183 0.03067 -0.02925
S6 -0.00930 -0.11228 0.00250
S7 -0.00363 0.00769 0.00381
S8 -0.00057 0.00034 0.00154
S9 0.00160 0.00471 -0.00048
S10 -0.00006 -0.00029 0.00109
S11 0.00539 0.00281 -0.00106
S12 0.00006 0.00005 -0.00041
S13 0.00072 -0.00085 0.00153
S14 0.00007 -0.00027 0.00031
S15 0.00280 0.00000 -0.00596
S16 0.00404 0.00965 0.00748
S17 -0.00135 -0.00030 0.00038
S18 0.00034 -0.00037 0.00088
S19 -0.00147 0.00143 -0.00041
S20 -0.00105 -0.00032 0.00068
S21 -0.00041 -0.00010 -0.00045
S22 -0.00142 -0.00096 -0.00008
S23 0.00017 0.00057 -0.00033
S24 -0.00067 -0.00055 -0.00033
Ca1 -0.00045 0.00136 -0.00049
Ca2 -0.00324 -0.00530 -0.00014
Se1 -0.00067 -0.00066 0.00087
Se2 -0.00044 -0.00042 -0.00002
Se3 0.00044 -0.00020 -0.00022
Se4 0.00041 0.00064 0.00020
Se5 -0.00053 0.00003 -0.00065
Se6 0.00066 0.00077 -0.00007
Se7 0.00043 -0.00032 -0.00044
Se8 0.00131 -0.00056 -0.00119
Hf1 0.02408 0.04138 0.00598
Hf2 0.00146 0.00073 0.00146
Hf3 -0.00134 0.01459 0.01667

S6 moved by -0.00402 -0.01445 0.00000; energy -116395.497271
S1 0.00376 0.00042 0.00386
S2 -0.00029 -0.00028 0.00024
S3 0.00024 0.00101 0.00108
S4 0.00210 -0.00830 -0.00202
S5 0.01211 -0.03041 0.02953
S6 0.00853 0.10843 -0.00280
S7 0.00313 -0.00717 -0.00319
S8 0.00064 -0.00046 -0.00236
S9 -0.00150 -0.00534 -0.00011
S10 -0.00004 -0.00028 0.00110
S11 -0.00547 -0.00294 0.00127
S12 0.00016 -0.00008 0.00002
S13 0.00038 0.00008 -0.00189
S14 -0.00065 -0.00028 0.00072
S15 -0.00321 -0.00039 0.00636
S16 -0.00449 -0.00992 -0.00731
S17 -0.00152 -0.00086 -0.00004
S18 0.00048 -0.00020 0.00011
S19 0.00104 -0.00150 -0.00001
S20 0.00072 0.00073 -0.00081
S21 -0.00063 0.00044 0.00030
S22 0.00035 0.00221 0.00099
S23 0.00015 -0.00018 -0.00122
S24 0.00084 0.00059 0.00060
Ca1 0.00174 -0.00052 -0.00099
Ca2 0.00159 0.00573 -0.00002
Se1 -0.00052 -0.00010 0.00068
Se2 -0.00006 -0.00130 -0.00105
Se3 0.00033 0.00077 0.00035
Se4 0.00100 0.00057 -0.00003
Se5 -0.00051 -0.00032 -0.00017
Se6 0.00121 0.00067 -0.00004
Se7 0.00058 -0.00024 -0.00049
Se8 0.00085 0.00029 0.00032
Hf1 -0.02264 -0.03694 -0.00660
Hf2 -0.00129 0.00046 -0.00091
Hf3 0.00090 -0.01437 -0.01548

S6 moved by 0.00014 0.00326 0.01464; energy -116395.496827
S1 0.00512 -0.00340 0.00615
S2 -0.00078 -0.00061 0.00045
S3 -0.00018 0.00046 -0.00029
S4 0.00022 -0.00078 -0.00027
S5 0.06363 -0.03275 0.08059
S6 -0.05501 -0.00617 -0.17006
S7 -0.00346 0.00343 0.00079
S8 -0.00385 0.00148 0.00607
S9 -0.00020 0.00116 -0.00079
S10 0.00001 -0.00033 0.00102
S11 -0.00313 -0.00262 0.00047
S12 -0.00005 -0.00008 -0.00041
S13 0.00208 -0.00121 0.00059
S14 -0.00106 -0.00048 0.00020
S15 -0.00454 -0.00387 0.00425
S16 0.00515 0.00695 0.00252
S17 -0.00162 -0.00084 0.00001
S18 0.00100 -0.00022 0.00112
S19 -0.00053 0.00040 -0.00056
S20 -0.00198 0.00091 0.00193
S21 -0.00045 -0.00009 -0.00079
S22 0.00038 0.00253 -0.00040
S23 0.00036 0.00008 -0.00098
S24 0.00106 -0.00082 -0.00089
Ca1 0.00321 0.00124 0.00238
Ca2 -0.00341 -0.00400 0.00288
Se1 -0.00098 -0.00028 0.00019
Se2 0.00008 -0.00124 -0.00130
Se3 0.00082 -0.00048 0.00165
Se4 0.00101 0.00050 0.00029
Se5 -0.00020 -0.00008 0.00003
Se6 0.00136 0.00054 0.00030
Se7 0.00057 -0.00036 -0.00012
Se8 0.00068 0.00077 0.00014
Hf1 0.00290 0.01431 0.00408
Hf2 0.00094 0.00251 0.00001
Hf3 -0.00916 0.02345 0.05876

S6 moved by -0.00014 -0.00326 -0.01464; energy -116395.496868
S1 -0.00416 0.00286 -0.00641
S2 -0.00046 -0.00004 -0.00068
S3 0.00030 0.00046 0.00096
S4 -0.00004 -0.00003 -0.00021
S5 -0.06062 0.02990 -0.07717
S6 0.05327 0.00819 0.16194
S7 0.00292 -0.00312 -0.00031
S8 0.00379 -0.00156 -0.00663
S9 0.00037 -0.00167 0.00029
S10 -0.00011 -0.00024 0.00116
S11 0.00294 0.00242 -0.00017
S12 0.00027 0.00004 0.00002
S13 -0.00096 0.00043 -0.00091
S14 0.00049 -0.00007 0.00081
S15 0.00406 0.00337 -0.00388
S16 -0.00554 -0.00714 -0.00243
S17 -0.00126 -0.00033 0.00033
S18 -0.00016 -0.00036 -0.00011
S19 0.00014 -0.00050 0.00011
S20 0.00160 -0.00046 -0.00201
S21 -0.00060 0.00039 0.00057
S22 -0.00135 -0.00131 0.00137
S23 -0.00003 0.00030 -0.00057
S24 -0.00078 0.00085 0.00115
Ca1 -0.00192 -0.00038 -0.00383
Ca2 0.00177 0.00428 -0.00292
Se1 -0.00019 -0.00048 0.00136
Se2 -0.00058 -0.00044 0.00026
Se3 -0.00010 0.00107 -0.00155
Se4 0.00039 0.00072 -0.00012
Se5 -0.00085 -0.00021 -0.00086
Se6 0.00048 0.00092 -0.00042
Se7 0.00045 -0.00020 -0.00081
Se8 0.00151 -0.00107 -0.00103
Hf1 -0.00257 -0.01363 -0.00421
Hf2 -0.00073 -0.00127 0.00056
Hf3 0.00823 -0.02166 -0.05364

S7 moved by 0.01500 0.00000 -0.00001; energy -116395.497368
S1 0.00021 -0.00096 -0.00253
S2 -0.00071 -0.00031 -0.00036
S3 0.00009 0.00043 0.00056
S4 0.00353 0.00253 -0.00062
S5 0.00101 -0.00070 -0.00166
S6 0.00121 -0.00364 -0.00262
S7 -0.09471 0.02556 -0.00951
S8 0.00022 -0.00007 -0.00033
S9 -0.00010 0.00162 -0.00110
S10 0.00000 -0.00027 0.00101
S11 0.01187 -0.00174 0.00519
S12 0.00013 0.00006 -0.00012
S13 0.00146 0.00020 -0.00088
S14 -0.00075 -0.00151 -0.00142
S15 -0.00212 0.00194 0.00046
S16 0.02232 -0.00047 0.00870
S17 -0.00125 -0.00053 0.00035
S18 0.00251 -0.00110 0.00556
S19 0.01407 -0.01548 -0.01768
S20 -0.00042 0.00070 0.00421
S21 -0.00024 -0.00004 -0.00027
S22 -0.00032 0.00043 -0.00038
S23 0.00027 0.00005 -0.00076
S24 0.01352 -0.00231 -0.00499
Ca1 -0.00061 0.00073 -0.00232
Ca2 -0.00268 -0.00109 -0.00126
Se1 -0.00071 -0.00055 0.00073
Se2 -0.00008 -0.00078 -0.00013
Se3 0.00061 -0.00049 -0.00006
Se4 0.00085 0.00054 -0.00032
Se5 -0.00060 -0.00009 -0.00042
Se6 0.00094 0.00075 -0.00013
Se7 0.00059 -0.00024 -0.00031
Se8 0.00077 -0.00012 -0.00048
Hf1 0.00568 0.01126 0.00229
Hf2 0.00034 0.00015 0.00091
Hf3 0.02310 -0.01448 0.02067

S7 moved by -0.01500 0.00000 0.00001; energy -116395.497383
S1 0.00084 0.00048 0.00236
S2 -0.00053 -0.00032 0.00011
S3 0.00004 0.00049 0.00012
S4 -0.00335 -0.00322 0.00016
S5 -0.00105 0.00059 0.00172
S6 -0.00080 0.00395 0.00225
S7 0.09262 -0.02460 0.00978
S8 -0.00017 -0.00005 -0.00047
S9 0.00026 -0.00207 0.00059
S10 -0.00010 -0.00030 0.00117
S11 -0.01216 0.00144 -0.00506
S12 0.00009 -0.00010 -0.00026
S13 -0.00041 -0.00099 0.00052
S14 0.00019 0.00102 0.00251
S15 0.00177 -0.00236 -0.00015
S16 -0.02227 0.00009 -0.00843
S17 -0.00163 -0.00063 -0.00002
S18 -0.00177 0.00058 -0.00466
S19 -0.01434 0.01546 0.01756
S20 0.00011 -0.00028 -0.00430
S21 -0.00084 0.00033 0.00008
S22 -0.00069 0.00085 0.00130
S23 0.00006 0.00034 -0.00082
S24 -0.01328 0.00223 0.00510
Ca1 0.00159 0.00007 0.00104
Ca2 0.00099 0.00136 0.00121
Se1 -0.00048 -0.00020 0.00081
Se2 -0.00040 -0.00092 -0.00092
Se3 0.00019 0.00110 0.00016
Se4 0.00056 0.00068 0.00049
Se5 -0.00044 -0.00019 -0.00040
Se6 0.00092 0.00069 0.00000
Se7 0.00043 -0.00032 -0.00062
Se8 0.00139 -0.00015 -0.00037
Hf1 -0.00388 -0.01015 -0.00308
Hf2 -0.00016 0.00103 -0.00032
Hf3 -0.02331 0.01408 -0.01914

S7 moved by 0.00402 0.01445 0.00000; energy -116395.496732
S1 -0.00102 -0.00170 -0.00031
S2 -0.00067 0.00001 -0.00047
S3 0.00048 0.00050 0.00035
S4 0.00774 0.00235 -0.00116
S5 -0.00047 0.00277 0.00173
S6 -0.00464 0.00794 0.00047
S7 -0.00045 -0.18762 -0.03489
S8 0.00031 0.00036 -0.00083
S9 0.00042 0.00113 -0.00215
S10 0.00001 -0.00022 0.00092
S11 0.00418 -0.00085 0.00201
S12 0.00008 0.00039 -0.00012
S13 0.00042 -0.00025 -0.00056
S14 0.00018 -0.00079 0.00067
S15 0.00078 0.01117 -0.00562
S16 0.00725 -0.00126 0.00362
S17 -0.00142 -0.00038 0.00033
S18 0.00030 -0.00049 0.00337
S19 -0.00897 -0.00952 0.00314
S20 0.00017 0.00116 -0.00482
S21 -0.00027 -0.00009 -0.00001
S22 -0.00073 0.00127 0.00062
S23 -0.00002 -0.00005 -0.00084
S24 0.00037 0.14625 0.04360
Ca1 -0.00112 0.00168 -0.00161
Ca2 -0.00018 -0.00068 -0.00112
Se1 -0.00067 -0.00052 0.00100
Se2 -0.00024 -0.00063 -0.00018
Se3 0.00100 -0.00054 -0.00013
Se4 0.00087 0.00066 -0.00013
Se5 -0.00048 -0.00012 -0.00048
Se6 0.00088 0.00073 -0.00025
Se7 0.00073 -0.00033 -0.00063
Se8 0.00099 -0.00062 -0.00036
Hf1 0.00669 0.01331 0.00331
Hf2 -0.00106 0.00036 0.00223
Hf3 -0.01147 0.01463 -0.01066

S7 moved by -0.00402 -0.01445 0.00000; energy -116395.496763
S1 0.00210 0.00122 0.00020
S2 -0.00057 -0.00064 0.00024
S3 -0.00035 0.00046 0.00034
S4 -0.00730 -0.00305 0.00065
S5 0.00038 -0.00298 -0.00169
S6 0.00512 -0.00776 -0.00084
S7 0.00144 0.18031 0.03134
S8 -0.00027 -0.00048 0.00002
S9 -0.00020 -0.00158 0.00157
S10 -0.00011 -0.00034 0.00126
S11 -0.00436 0.00075 -0.00177
S12 0.00015 -0.00042 -0.00026
S13 0.00064 -0.00053 0.00018
S14 -0.00074 0.00023 0.00036
S15 -0.00116 -0.01178 0.00607
S16 -0.00782 0.00076 -0.00366
S17 -0.00145 -0.00078 0.00000
S18 0.00050 -0.00012 -0.00225
S19 0.00843 0.00945 -0.00355
S20 -0.00051 -0.00080 0.00474
S21 -0.00082 0.00040 -0.00018
S22 -0.00027 0.00002 0.00034
S23 0.00034 0.00045 -0.00073
S24 -0.00237 -0.13831 -0.03960
Ca1 0.00225 -0.00085 0.00029
Ca2 -0.00146 0.00095 0.00109
Se1 -0.00053 -0.00025 0.00056
Se2 -0.00026 -0.00108 -0.00088
Se3 -0.00023 0.00114 0.00025
Se4 0.00053 0.00056 0.00030
Se5 -0.00055 -0.00017 -0.00034
Se6 0.00098 0.00072 0.00014
Se7 0.00028 -0.00023 -0.00031
Se8 0.00118 0.00034 -0.00050
Hf1 -0.00583 -0.01214 -0.00353
Hf2 0.00123 0.00083 -0.00168
Hf3 0.01161 -0.01426 0.01185

S7 moved by 0.00014 0.00326 0.01464; energy -116395.497182
S1 -0.00369 -0.00004 0.00692
S2 -0.00058 -0.00039 0.00015
S3 0.00027 0.00042 0.00076
S4 -0.00057 -0.00130 -0.00059
S5 0.00379 -0.00309 -0.00281
S6 -0.00424 0.00653 -0.00036
S7 -0.00501 -0.07486 -0.10624
S8 0.00155 -0.00180 0.00098
S9 -0.00072 -0.00136 -0.00061
S10 -0.00016 -0.00032 0.00110
S11 0.00185 0.00284 0.00066
S12 0.00014 0.00009 -0.00039
S13 0.00009 -0.00046 -0.00071
S14 -0.00003 0.00103 0.00328
S15 -0.00039 -0.00121 -0.00129
S16 0.00758 0.00158 -0.00011
S17 -0.00196 -0.00047 0.00036
S18 -0.00285 0.00208 -0.00297
S19 -0.00994 0.00730 0.01398
S20 -0.00053 0.00154 -0.00028
S21 -0.00064 0.00011 -0.00001
S22 -0.00041 0.00274 0.00144
S23 0.00011 -0.00007 -0.00055
S24 -0.00856 0.07562 0.04252
Ca1 0.00032 0.00066 0.00108
Ca2 0.00019 0.00038 0.00091
Se1 -0.00052 -0.00031 0.00060
Se2 -0.00042 -0.00080 -0.00063
Se3 0.00027 -0.00016 -0.00041
Se4 0.00068 0.00083 -0.00007
Se5 -0.00046 -0.00019 -0.00034
Se6 0.00074 0.00088 0.00011
Se7 0.00049 -0.00039 -0.00058
Se8 0.00144 -0.00109 -0.00047
Hf1 0.00511 -0.00256 0.00322
Hf2 -0.00009 0.00149 -0.00047
Hf3 0.01714 -0.01524 0.04181

S7 moved by -0.00014 -0.00326 -0.01464; energy -116395.497179
S1 0.00485 -0.00048 -0.00734
S2 -0.00066 -0.00024 -0.00038
S3 -0.00014 0.00052 -0.00008
S4 0.00071 0.00053 0.00015
S5 -0.00370 0.00283 0.00287
S6 0.00476 -0.00634 -0.00007
S7 0.00484 0.07242 0.10595
S8 -0.00144 0.00162 -0.00169
S9 0.00092 0.00090 0.00010
S10 0.00005 -0.00024 0.00108
S11 -0.00198 -0.00304 -0.00038
S12 0.00009 -0.00013 0.00001
S13 0.00099 -0.00032 0.00034
S14 -0.00054 -0.00157 -0.00223
S15 0.00003 0.00085 0.00162
S16 -0.00809 -0.00202 0.00008
S17 -0.00090 -0.00069 -0.00003
S18 0.00361 -0.00265 0.00396
S19 0.00922 -0.00695 -0.01418
S20 0.00018 -0.00109 -0.00001
S21 -0.00044 0.00019 -0.00016
S22 -0.00062 -0.00150 -0.00050
S23 0.00021 0.00046 -0.00101
S24 0.00785 -0.07230 -0.04162
Ca1 0.00099 0.00020 -0.00258
Ca2 -0.00182 -0.00009 -0.00098
Se1 -0.00067 -0.00045 0.00095
Se2 -0.00007 -0.00090 -0.00043
Se3 0.00052 0.00077 0.00051
Se4 0.00072 0.00039 0.00024
Se5 -0.00058 -0.00010 -0.00048
Se6 0.00112 0.00056 -0.00024
Se7 0.00053 -0.00017 -0.00036
Se8 0.00073 0.00082 -0.00039
Hf1 -0.00454 0.00347 -0.00340
Hf2 0.00025 -0.00029 0.00103
Hf3 -0.01701 0.01504 -0.04035

S8 moved by 0.01500 0.00000 -0.00001; energy -116395.497014
S1 0.00031 -0.00005 -0.00047
S2 0.00000 0.00244 -0.00204
S3 0.00683 0.00598 0.00003
S4 0.00001 0.00003 -0.00014
S5 -0.00115 0.00031 -0.00136
S6 0.00115 -0.00074 -0.00393
S7 -0.00004 0.00047 0.00178
S8 -0.14233 0.09100 0.01219
S9 0.00017 -0.00019 -0.00028
S10 0.00047 -0.00031 0.00093
S11 0.00025 -0.00031 -0.00029
S12 0.00036 0.00114 0.00023
S13 0.00153 -0.00046 0.00054
S14 0.00101 -0.00343 -0.00044
S15 0.00027 0.00610 0.00678
S16 0.00400 0.00026 -0.00243
S17 -0.00143 -0.00054 0.00005
S18 0.00448 -0.00418 0.00113
S19 -0.00029 -0.00013 0.00044
S20 0.09390 -0.11156 0.00127
S21 -0.00050 0.00023 -0.00001
S22 -0.00051 0.00070 0.00027
S23 -0.00245 0.00310 0.00117
S24 -0.00077 0.00107 -0.00006
Ca1 -0.00072 0.00131 -0.00104
Ca2 0.00049 -0.00052 -0.00055
Se1 -0.00086 -0.00037 0.00113
Se2 -0.00046 -0.00075 -0.00035
Se3 0.00036 0.00037 0.00011
Se4 0.00082 0.00066 -0.00004
Se5 -0.00031 -0.00051 -0.00065
Se6 0.00113 0.00074 -0.00027
Se7 0.00089 0.00036 -0.00274
Se8 0.00101 -0.00020 -0.00035
Hf1 0.00032 -0.00047 0.00135
Hf2 0.01950 0.01561 -0.00225
Hf3 0.01255 -0.00713 -0.00970

S8 moved by -0.01500 0.00000 0.00001; energy -116395.497028
S1 0.00077 -0.00044 0.00027
S2 -0.00123 -0.00308 0.00178
S3 -0.00693 -0.00518 0.00067
S4 0.00017 -0.00078 -0.00029
S5 0.00105 -0.00044 0.00143
S6 -0.00073 0.00104 0.00352
S7 -0.00043 -0.00003 -0.00116
S8 0.13942 -0.08497 -0.01300
S9 0.00002 -0.00028 -0.00024
S10 -0.00057 -0.00026 0.00124
S11 -0.00037 0.00012 0.00054
S12 -0.00012 -0.00114 -0.00061
S13 -0.00050 -0.00035 -0.00089
S14 -0.00168 0.00305 0.00147
S15 -0.00061 -0.00653 -0.00641
S16 -0.00442 -0.00069 0.00235
S17 -0.00144 -0.00062 0.00029
S18 -0.00362 0.00361 -0.00014
S19 -0.00015 0.00007 -0.00091
S20 -0.09106 0.10630 -0.00138
S21 -0.00058 0.00008 -0.00017
S22 -0.00050 0.00057 0.00068
S23 0.00280 -0.00274 -0.00273
S24 0.00098 -0.00106 0.00032
Ca1 0.00202 -0.00040 -0.00045
Ca2 -0.00216 0.00080 0.00048
Se1 -0.00034 -0.00039 0.00042
Se2 -0.00003 -0.00096 -0.00070
Se3 0.00043 0.00024 0.00000
Se4 0.00059 0.00056 0.00021
Se5 -0.00072 0.00021 -0.00017
Se6 0.00073 0.00071 0.00015
Se7 0.00013 -0.00091 0.00181
Se8 0.00115 -0.00007 -0.00051
Hf1 0.00010 0.00144 -0.00146
Hf2 -0.01940 -0.01484 0.00298
Hf3 -0.01279 0.00737 0.01059

S8 moved by 0.00402 0.01445 0.00000; energy -116395.496966
S1 0.00031 -0.00043 -0.00049
S2 -0.00212 0.00219 -0.00509
S3 0.00413 -0.00211 0.00042
S4 0.00004 0.00012 -0.00009
S5 0.00038 -0.00146 0.00003
S6 0.00071 0.00023 0.00027
S7 -0.00019 0.00070 -0.00108
S8 0.04624 -0.16583 -0.01296
S9 0.00020 0.00007 -0.00027
S10 0.00048 0.00047 0.00044
S11 0.00036 -0.00050 -0.00031
S12 0.00011 0.00116 0.00143
S13 -0.00024 0.00085 0.00087
S14 0.00008 0.00341 0.00003
S15 -0.00006 0.00778 0.00680
S16 0.00436 0.00051 -0.00562
S17 -0.00140 -0.00054 0.00012
S18 -0.00367 -0.00297 -0.00001
S19 0.00041 0.00107 -0.00105
S20 -0.07094 0.07885 -0.00120
S21 -0.00046 0.00014 -0.00012
S22 -0.00052 0.00080 0.00036
S23 -0.00344 0.00736 0.00244
S24 -0.00076 -0.00098 0.00013
Ca1 0.00005 0.00182 -0.00053
Ca2 0.00000 -0.00162 -0.00160
Se1 -0.00064 -0.00035 0.00081
Se2 -0.00028 -0.00071 -0.00048
Se3 0.00036 0.00047 -0.00002
Se4 0.00079 0.00060 0.00003
Se5 -0.00053 0.00011 -0.00059
Se6 0.00087 0.00053 0.00001
Se7 0.00152 -0.00132 -0.00212
Se8 0.00112 -0.00043 -0.00058
Hf1 0.00118 0.00046 0.00184
Hf2 0.02718 0.05200 -0.00221
Hf3 -0.00564 0.01756 0.02039

S8 moved by -0.00402 -0.01445 0.00000; energy -116395.496940
S1 0.00078 -0.00006 0.00030
S2 0.00091 -0.00286 0.00492
S3 -0.00400 0.00324 0.00024
S4 0.00014 -0.00088 -0.00035
S5 -0.00044 0.00134 0.00004
S6 -0.00034 0.00006 -0.00059
S7 -0.00028 -0.00028 0.00169
S8 -0.04761 0.17176 0.01154
S9 -0.00002 -0.00054 -0.00024
S10 -0.00057 -0.00100 0.00175
S11 -0.00049 0.00032 0.00057
S12 0.00012 -0.00115 -0.00180
S13 0.00131 -0.00165 -0.00128
S14 -0.00064 -0.00390 0.00100
S15 -0.00035 -0.00838 -0.00662
S16 -0.00484 -0.00097 0.00557
S17 -0.00147 -0.00063 0.00021
S18 0.00461 0.00216 0.00106
S19 -0.00083 -0.00112 0.00056
S20 0.07354 -0.08009 0.00117
S21 -0.00062 0.00016 -0.00007
S22 -0.00049 0.00047 0.00060
S23 0.00387 -0.00700 -0.00403
S24 0.00096 0.00097 0.00013
Ca1 0.00124 -0.00092 -0.00099
Ca2 -0.00169 0.00190 0.00155
Se1 -0.00056 -0.00041 0.00074
Se2 -0.00021 -0.00099 -0.00057
Se3 0.00043 0.00014 0.00013
Se4 0.00062 0.00062 0.00014
Se5 -0.00051 -0.00039 -0.00023
Se6 0.00099 0.00091 -0.00013
Se7 -0.00053 0.00076 0.00128
Se8 0.00104 0.00016 -0.00027
Hf1 -0.00076 0.00054 -0.00196
Hf2 -0.02882 -0.05533 0.00349
Hf3 0.00549 -0.01695 -0.01955

S8 moved by 0.00014 0.00326 0.01464; energy -116395.497432
S1 0.00084 -0.00046 0.00042
S2 -0.00301 -0.00533 0.00321
S3 0.00152 0.00002 -0.00044
S4 -0.00014 -0.00008 0.00017
S5 -0.00184 0.00207 0.00333
S6 -0.00157 0.00266 0.00585
S7 -0.00017 -0.00014 0.00135
S8 0.02958 -0.05809 -0.07472
S9 0.00018 -0.00027 0.00001
S10 -0.00083 -0.00024 0.00140
S11 -0.00046 0.00002 0.00057
S12 0.00078 0.00053 0.00047
S13 -0.00145 0.00002 0.00077
S14 -0.00083 -0.00124 -0.00091
S15 0.00293 0.01322 0.00402
S16 -0.00436 -0.00225 0.00203
S17 -0.00157 -0.00061 0.00028
S18 0.00063 -0.00251 -0.00067
S19 0.00040 0.00109 -0.00015
S20 -0.01418 0.01726 0.00091
S21 -0.00050 0.00016 -0.00011
S22 -0.00051 0.00070 0.00077
S23 0.00240 -0.00132 -0.00114
S24 -0.00062 -0.00047 0.00065
Ca1 0.00121 0.00114 0.00055
Ca2 -0.00049 -0.00135 0.00112
Se1 -0.00059 -0.00020 0.00032
Se2 -0.00011 -0.00105 -0.00130
Se3 0.00038 0.00034 0.00008
Se4 0.00067 0.00057 0.00016
Se5 -0.00051 -0.00013 -0.00032
Se6 0.00074 0.00074 0.00032
Se7 0.00450 -0.00082 -0.00092
Se8 0.00142 -0.00037 -0.00071
Hf1 0.00023 0.00143 -0.00156
Hf2 -0.00127 0.01548 0.00917
Hf3 -0.01341 0.01949 0.04503

S8 moved by -0.00014 -0.00326 -0.01464; energy -116395.497427
S1 0.00024 -0.00003 -0.00060
S2 0.00169 0.00457 -0.00343
S3 -0.00137 0.00093 0.00113
S4 0.00032 -0.00068 -0.00061
S5 0.00185 -0.00230 -0.00330
S6 0.00201 -0.00245 -0.00633
S7 -0.00032 0.00057 -0.00074
S8 -0.03048 0.05869 0.07717
S9 0.00000 -0.00020 -0.00053
S10 0.00070 -0.00033 0.00080
S11 0.00034 -0.00020 -0.00032
S12 -0.00054 -0.00054 -0.00082
S13 0.00253 -0.00084 -0.00113
S14 0.00017 0.00076 0.00193
S15 -0.00342 -0.01392 -0.00380
S16 0.00392 0.00188 -0.00207
S17 -0.00131 -0.00055 0.00006
S18 0.00034 0.00189 0.00172
S19 -0.00080 -0.00121 -0.00025
S20 0.01298 -0.01583 -0.00070
S21 -0.00058 0.00014 -0.00007
S22 -0.00049 0.00057 0.00018
S23 -0.00213 0.00181 -0.00038
S24 0.00086 0.00051 -0.00041
Ca1 0.00005 -0.00028 -0.00207
Ca2 -0.00120 0.00165 -0.00122
Se1 -0.00060 -0.00056 0.00123
Se2 -0.00038 -0.00065 0.00025
Se3 0.00041 0.00027 0.00003
Se4 0.00074 0.00065 0.00001
Se5 -0.00053 -0.00015 -0.00050
Se6 0.00112 0.00070 -0.00045
Se7 -0.00342 0.00022 -0.00002
Se8 0.00075 0.00010 -0.00014
Hf1 0.00021 -0.00046 0.00145
Hf2 0.00165 -0.01414 -0.00848
Hf3 0.01466 -0.02055 -0.04759

S9 moved by 0.01500 0.00000 -0.00001; energy -116395.496292
S1 0.00060 0.00157 0.00247
S2 -0.00066 -0.00040 -0.00022
S3 0.00009 0.00032 0.00032
S4 0.19328 -0.02761 -0.01394
S5 -0.00050 0.00295 0.00080
S6 -0.00012 0.00183 -0.00085
S7 -0.00041 0.00058 -0.00061
S8 0.00009 0.00003 -0.00032
S9 -0.23574 0.00159 0.02523
S10 -0.00007 -0.00030 0.00098
S11 -0.00155 -0.00044 -0.00035
S12 0.00024 -0.00009 -0.00013
S13 0.00059 -0.00031 -0.00018
S14 -0.00057 -0.00005 0.00042
S15 -0.00035 0.00017 0.00037
S16 0.00052 -0.00043 -0.00009
S17 -0.00137 -0.00065 0.00025
S18 0.00087 -0.00080 0.00012
S19 0.00092 0.00093 -0.00011
S20 -0.00029 0.00017 -0.00020
S21 -0.00128 0.00031 -0.00014
S22 0.00359 0.00120 0.00342
S23 -0.00004 0.00026 -0.00077
S24 -0.00101 0.00033 0.00068
Ca1 -0.00013 -0.00011 -0.00112
Ca2 0.00340 -0.00229 -0.00905
Se1 -0.00048 0.00018 0.00107
Se2 0.00013 -0.00047 -0.00009
Se3 0.00156 -0.00469 -0.00025
Se4 0.00386 -0.00027 -0.00240
Se5 -0.00067 -0.00043 -0.00108
Se6 0.00090 0.00024 0.00013
Se7 0.00050 -0.00014 -0.00042
Se8 0.00096 -0.00037 -0.00089
Hf1 0.03200 0.02700 -0.00391
Hf2 0.00011 0.00066 0.00033
Hf3 0.00099 -0.00045 0.00052

S9 moved by -0.01500 0.00000 0.00001; energy -116395.496212
S1 0.00050 -0.00209 -0.00267
S2 -0.00058 -0.00024 -0.00002
S3 0.00003 0.00062 0.00035
S4 -0.20759 0.02929 0.01490
S5 0.00044 -0.00311 -0.00071
S6 0.00056 -0.00158 0.00049
S7 -0.00005 -0.00017 0.00123
S8 -0.00006 -0.00016 -0.00046
S9 0.25131 -0.00348 -0.02708
S10 -0.00003 -0.00026 0.00120
S11 0.00146 0.00058 0.00061
S12 -0.00002 0.00005 -0.00025
S13 0.00048 -0.00047 -0.00019
S14 -0.00001 -0.00051 0.00061
S15 -0.00001 -0.00063 -0.00002
S16 -0.00101 0.00012 0.00001
S17 -0.00151 -0.00053 0.00006
S18 -0.00003 0.00020 0.00088
S19 -0.00146 -0.00102 -0.00030
S20 -0.00004 0.00024 0.00007
S21 0.00020 0.00001 -0.00002
S22 -0.00465 0.00013 -0.00248
S23 0.00037 0.00013 -0.00082
S24 0.00141 -0.00026 -0.00051
Ca1 0.00145 0.00101 -0.00038
Ca2 -0.00498 0.00257 0.00891
Se1 -0.00074 -0.00094 0.00062
Se2 -0.00063 -0.00125 -0.00096
Se3 -0.00079 0.00512 0.00035
Se4 -0.00239 0.00149 0.00258
Se5 -0.00038 0.00013 0.00018
Se6 0.00095 0.00121 -0.00025
Se7 0.00051 -0.00041 -0.00051
Se8 0.00125 0.00010 0.00005
Hf1 -0.03274 -0.02728 0.00390
Hf2 0.00008 0.00055 0.00022
Hf3 -0.00132 0.00085 0.00040

S9 moved by 0.00402 0.01445 0.00000; energy -116395.497375
S1 0.00293 0.00074 0.00387
S2 -0.00051 -0.00024 -0.00008
S3 0.00009 0.00031 0.00021
S4 0.01782 -0.00266 -0.00260
S5 -0.00007 0.00491 0.00082
S6 -0.00008 0.00572 -0.00007
S7 0.00148 0.00118 -0.00124
S8 0.00009 0.00025 -0.00047
S9 -0.06203 -0.07913 -0.00526
S10 -0.00026 -0.00039 0.00127
S11 0.00000 0.01213 0.00057
S12 -0.00009 0.00019 -0.00046
S13 0.00052 -0.00017 -0.00016
S14 -0.00027 -0.00031 0.00047
S15 -0.00003 0.00091 0.00018
S16 0.00321 0.00461 -0.00561
S17 -0.00120 0.00002 0.00085
S18 0.00043 -0.00040 0.00030
S19 0.00062 0.00016 -0.00007
S20 0.00000 0.00026 -0.00043
S21 -0.00067 0.00012 0.00054
S22 0.00391 0.00560 0.00831
S23 0.00024 -0.00004 0.00041
S24 -0.00111 0.00081 0.00099
Ca1 0.00011 -0.00016 -0.00113
Ca2 -0.00252 0.00291 0.00586
Se1 -0.00241 -0.00009 0.00229
Se2 -0.00054 -0.00062 -0.00071
Se3 -0.00095 -0.00056 0.00008
Se4 0.00028 0.00090 0.00006
Se5 0.00109 0.00040 -0.00314
Se6 0.00106 0.00080 -0.00038
Se7 0.00035 -0.00023 -0.00050
Se8 0.00141 -0.00156 -0.00058
Hf1 0.03767 0.04540 -0.00532
Hf2 -0.00004 0.00038 0.00022
Hf3 -0.00056 -0.00218 0.00092

S9 moved by -0.00402 -0.01445 0.00000; energy -116395.497361
S1 -0.00198 -0.00122 -0.00414
S2 -0.00073 -0.00039 -0.00016
S3 0.00003 0.00062 0.00046
S4 -0.01639 0.00198 0.00202
S5 0.00003 -0.00501 -0.00072
S6 0.00051 -0.00536 -0.00024
S7 -0.00199 -0.00074 0.00189
S8 -0.00005 -0.00038 -0.00030
S9 0.06373 0.08237 0.00488
S10 0.00016 -0.00018 0.00091
S11 -0.00006 -0.01263 -0.00030
S12 0.00031 -0.00024 0.00009
S13 0.00055 -0.00061 -0.00021
S14 -0.00030 -0.00024 0.00056
S15 -0.00036 -0.00138 0.00017
S16 -0.00374 -0.00512 0.00581
S17 -0.00166 -0.00117 -0.00052
S18 0.00039 -0.00017 0.00071
S19 -0.00102 -0.00025 -0.00037
S20 -0.00035 0.00014 0.00031
S21 -0.00040 0.00016 -0.00073
S22 -0.00495 -0.00447 -0.00764
S23 0.00008 0.00044 -0.00199
S24 0.00131 -0.00079 -0.00075
Ca1 0.00119 0.00104 -0.00030
Ca2 0.00087 -0.00276 -0.00605
Se1 0.00121 -0.00064 -0.00073
Se2 0.00004 -0.00109 -0.00035
Se3 0.00178 0.00124 -0.00001
Se4 0.00114 0.00029 0.00008
Se5 -0.00210 -0.00069 0.00225
Se6 0.00081 0.00063 0.00026
Se7 0.00066 -0.00032 -0.00043
Se8 0.00073 0.00130 -0.00029
Hf1 -0.04004 -0.04779 0.00552
Hf2 0.00024 0.00082 0.00036
Hf3 0.00033 0.00261 -0.00004

S9 moved by 0.00014 0.00326 0.01464; energy -116395.497417
S1 0.00259 0.00240 0.00139
S2 -0.00045 -0.00013 0.00013
S3 -0.00012 0.00069 0.00046
S4 -0.01733 0.00244 0.00532
S5 0.00086 0.00289 -0.00010
S6 0.00021 0.00112 -0.00064
S7 -0.00065 -0.00124 0.00002
S8 0.00001 0.00000 -0.00014
S9 0.02374 -0.03100 -0.08376
S10 -0.00032 -0.00041 0.00171
S11 0.00064 0.00264 -0.00048
S12 -0.00070 0.00068 -0.00124
S13 0.00054 -0.00052 -0.00038
S14 -0.00045 -0.00032 0.00035
S15 -0.00154 0.00096 0.00058
S16 -0.00572 -0.00623 0.00304
S17 -0.00068 0.00031 0.00060
S18 0.00097 -0.00065 0.00029
S19 -0.00202 -0.00058 0.00128
S20 -0.00031 0.00015 0.00013
S21 -0.00106 0.00018 0.00021
S22 0.00885 0.00945 0.00638
S23 0.00058 -0.00050 0.00182
S24 0.00138 0.00177 -0.00082
Ca1 0.00041 0.00067 0.00044
Ca2 -0.01462 0.01016 0.04454
Se1 0.00215 -0.00006 0.00313
Se2 -0.00017 -0.00094 -0.00095
Se3 -0.00009 0.00253 -0.00040
Se4 -0.00213 0.00043 0.00008
Se5 -0.00256 -0.00134 0.00055
Se6 0.00032 0.00031 0.00091
Se7 0.00045 -0.00059 -0.00045
Se8 0.00075 -0.00070 0.00038
Hf1 0.00499 0.00406 0.01509
Hf2 0.00047 0.00037 -0.00088
Hf3 0.00098 0.00102 0.00141

S9 moved by -0.00014 -0.00326 -0.01464; energy -116395.497437
S1 -0.00160 -0.00291 -0.00158
S2 -0.00079 -0.00051 -0.00037
S3 0.00024 0.00025 0.00022
S4 0.01869 -0.00340 -0.00599
S5 -0.00089 -0.00301 0.00017
S6 0.00019 -0.00079 0.00024
S7 0.00019 0.00166 0.00060
S8 0.00003 -0.00012 -0.00064
S9 -0.02358 0.03011 0.08107
S10 0.00021 -0.00016 0.00049
S11 -0.00076 -0.00276 0.00077
S12 0.00090 -0.00071 0.00085
S13 0.00054 -0.00026 0.00002
S14 -0.00013 -0.00024 0.00069
S15 0.00113 -0.00138 -0.00021
S16 0.00518 0.00570 -0.00294
S17 -0.00223 -0.00150 -0.00028
S18 -0.00015 0.00008 0.00074
S19 0.00164 0.00050 -0.00170
S20 -0.00004 0.00026 -0.00026
S21 -0.00002 0.00013 -0.00040
S22 -0.01008 -0.00851 -0.00567
S23 -0.00024 0.00088 -0.00334
S24 -0.00119 -0.00175 0.00103
Ca1 0.00089 0.00019 -0.00191
Ca2 0.01202 -0.00908 -0.04189
Se1 -0.00334 -0.00065 -0.00180
Se2 -0.00031 -0.00076 -0.00009
Se3 0.00086 -0.00196 0.00050
Se4 0.00354 0.00082 0.00017
Se5 0.00156 0.00108 -0.00133
Se6 0.00157 0.00115 -0.00107
Se7 0.00056 0.00003 -0.00048
Se8 0.00143 0.00043 -0.00128
Hf1 -0.00449 -0.00299 -0.01524
Hf2 -0.00027 0.00081 0.00142
Hf3 -0.00127 -0.00062 -0.00050

S10 moved by 0.01500 0.00000 -0.00001; energy -116395.496578
S1 -0.00025 -0.00079 -0.00100
S2 -0.00102 0.00804 -0.00667
S3 0.00071 0.00087 0.00111
S4 0.00004 -0.00056 -0.00023
S5 0.00002 0.00005 -0.00003
S6 0.00027 0.00011 -0.00012
S7 -0.00018 0.00026 0.00019
S8 0.00054 0.00035 -0.00126
S9 0.00007 -0.00045 -0.00048
S10 -0.20181 -0.02390 0.09142
S11 -0.00015 -0.00002 0.00023
S12 0.18605 0.01807 -0.07002
S13 0.00027 -0.00062 -0.00047
S14 -0.00130 -0.00074 0.00106
S15 0.00039 0.00054 0.00009
S16 -0.00009 -0.00009 0.00003
S17 -0.00208 -0.00096 0.00118
S18 -0.00107 -0.00006 0.00065
S19 0.00124 -0.00009 0.00009
S20 0.00004 0.00001 0.00023
S21 -0.00063 0.00000 -0.00013
S22 0.00053 0.00106 0.00010
S23 -0.00792 0.00007 -0.02880
S24 -0.00015 -0.00011 -0.00010
Ca1 0.00072 0.00017 -0.00079
Ca2 -0.00133 0.00084 0.00084
Se1 -0.00102 -0.00028 0.00097
Se2 -0.00008 -0.00105 -0.00058
Se3 0.00039 0.00034 0.00009
Se4 0.00119 0.00114 0.00009
Se5 0.00021 -0.00071 -0.00058
Se6 0.00114 0.00104 0.00042
Se7 0.02043 -0.00254 0.00618
Se8 0.00554 0.00093 0.00052
Hf1 0.00048 0.00060 0.00009
Hf2 -0.00075 -0.00141 0.00551
Hf3 -0.00045 -0.00009 0.00018

S10 moved by -0.01500 0.00000 0.00001; energy -116395.496637
S1 0.00131 0.00027 0.00080
S2 0.00007 -0.00852 0.00631
S3 -0.00059 0.00006 -0.00045
S4 0.00014 -0.00020 -0.00020
S5 -0.00007 -0.00021 0.00010
S6 0.00013 0.00017 -0.00026
S7 -0.00028 0.00017 0.00043
S8 -0.00050 -0.00046 0.00050
S9 0.00012 -0.00003 -0.00004
S10 0.19035 0.02226 -0.08129
S11 0.00002 -0.00016 0.00003
S12 -0.17456 -0.01728 0.06171
S13 0.00083 -0.00017 0.00010
S14 0.00068 0.00021 -0.00002
S15 -0.00076 -0.00095 0.00025
S16 -0.00041 -0.00034 0.00000
S17 -0.00080 -0.00019 -0.00084
S18 0.00192 -0.00052 0.00035
S19 -0.00167 0.00002 -0.00055
S20 -0.00037 0.00040 -0.00036
S21 -0.00045 0.00030 -0.00007
S22 -0.00151 0.00025 0.00084
S23 0.00827 0.00005 0.02700
S24 0.00036 0.00013 0.00034
Ca1 0.00059 0.00071 -0.00070
Ca2 -0.00036 -0.00055 -0.00095
Se1 -0.00018 -0.00048 0.00058
Se2 -0.00040 -0.00067 -0.00046
Se3 0.00039 0.00027 0.00002
Se4 0.00025 0.00008 0.00009
Se5 -0.00126 0.00043 -0.00025
Se6 0.00072 0.00042 -0.00055
Se7 -0.01976 0.00230 -0.00699
Se8 -0.00318 -0.00120 -0.00127
Hf1 -0.00007 0.00038 -0.00020
Hf2 0.00087 0.00257 -0.00473
Hf3 0.00016 0.00049 0.00071

S10 moved by 0.00402 0.01445 0.00000; energy -116395.497160
S1 0.00035 -0.00061 -0.00069
S2 0.01221 0.02400 -0.00118
S3 -0.00026 0.00101 0.00103
S4 0.00012 -0.00046 -0.00039
S5 0.00004 -0.00003 -0.00010
S6 0.00033 0.00009 -0.00022
S7 -0.00020 0.00028 0.00023
S8 0.00013 0.00076 -0.00076
S9 0.00007 -0.00039 -0.00042
S10 -0.07456 -0.10661 0.05618
S11 -0.00018 0.00004 0.00019
S12 0.05996 0.02180 -0.03091
S13 0.00103 -0.00093 -0.00081
S14 -0.00167 -0.00029 0.00117
S15 0.00022 0.00035 -0.00010
S16 -0.00010 -0.00030 -0.00030
S17 -0.00147 -0.00062 0.00006
S18 -0.00070 -0.00028 0.00064
S19 0.00049 -0.00003 -0.00026
S20 -0.00102 0.00009 0.00101
S21 -0.00106 -0.00025 0.00004
S22 -0.00028 0.00139 0.00050
S23 -0.00026 0.00297 -0.01713
S24 -0.00013 -0.00010 0.00003
Ca1 0.00071 0.00023 -0.00067
Ca2 -0.00145 0.00048 0.00123
Se1 -0.00079 -0.00034 0.00101
Se2 0.00065 -0.00030 -0.00089
Se3 0.00048 0.00046 0.00011
Se4 0.00051 0.00064 -0.00009
Se5 -0.00118 0.00031 -0.00051
Se6 0.00118 0.00078 0.00050
Se7 -0.00096 0.04894 -0.00802
Se8 0.00188 -0.00093 0.00037
Hf1 0.00054 0.00055 0.00072
Hf2 0.00601 0.00710 -0.00264
Hf3 -0.00063 0.00020 0.00106

S10 moved by -0.00402 -0.01445 0.00000; energy -116395.497187
S1 0.00073 0.00013 0.00050
S2 -0.01311 -0.02394 0.00110
S3 0.00037 -0.00005 -0.00040
S4 0.00007 -0.00030 -0.00005
S5 -0.00010 -0.00013 0.00017
S6 0.00007 0.00019 -0.00017
S7 -0.00026 0.00014 0.00040
S8 -0.00009 -0.00094 -0.00005
S9 0.00012 -0.00008 -0.00009
S10 0.07487 0.10223 -0.05298
S11 0.00005 -0.00022 0.00007
S12 -0.05958 -0.02251 0.02981
S13 0.00005 0.00016 0.00047
S14 0.00108 -0.00028 -0.00014
S15 -0.00060 -0.00082 0.00047
S16 -0.00041 -0.00013 0.00033
S17 -0.00144 -0.00057 0.00028
S18 0.00156 -0.00030 0.00038
S19 -0.00092 -0.00004 -0.00019
S20 0.00066 0.00032 -0.00109
S21 -0.00002 0.00055 -0.00022
S22 -0.00073 -0.00013 0.00046
S23 0.00063 -0.00267 0.01568
S24 0.00035 0.00012 0.00022
Ca1 0.00059 0.00066 -0.00082
Ca2 -0.00022 -0.00019 -0.00132
Se1 -0.00041 -0.00042 0.00055
Se2 -0.00113 -0.00140 -0.00015
Se3 0.00031 0.00015 -0.00001
Se4 0.00091 0.00057 0.00024
Se5 0.00018 -0.00064 -0.00033
Se6 0.00069 0.00066 -0.00064
Se7 0.00112 -0.04571 0.00663
Se8 0.00027 0.00068 -0.00123
Hf1 -0.00014 0.00043 -0.00085
Hf2 -0.00589 -0.00573 0.00310
Hf3 0.00035 0.00022 -0.00016

S10 moved by 0.00014 0.00326 0.01464; energy -116395.497441
S1 0.00105 0.00016 0.00133
S2 0.00015 0.01155 0.00055
S3 0.00000 -0.00038 0.00273
S4 0.00008 -0.00017 0.00017
S5 -0.00015 -0.00024 0.00012
S6 0.00012 0.00015 -0.00027
S7 -0.00030 0.00008 0.00034
S8 -0.00013 -0.00052 0.00001
S9 -0.00002 -0.00005 0.00028
S10 0.07527 0.00923 -0.09057
S11 -0.00013 -0.00010 0.00034
S12 -0.06368 -0.00491 0.04503
S13 0.00086 -0.00097 -0.00131
S14 -0.00121 -0.00023 0.00053
S15 0.00031 -0.00123 0.00009
S16 -0.00009 0.00001 0.00021
S17 -0.00192 -0.00097 0.00067
S18 0.00067 0.00010 0.00194
S19 0.00071 0.00009 0.00031
S20 -0.00089 0.00008 -0.00009
S21 -0.00054 0.00024 0.00006
S22 -0.00043 0.00036 0.00055
S23 -0.01733 -0.01053 0.03335
S24 -0.00017 -0.00001 -0.00006
Ca1 0.00054 0.00043 -0.00118
Ca2 -0.00060 -0.00088 -0.00190
Se1 -0.00042 -0.00066 0.00068
Se2 0.00016 -0.00092 -0.00112
Se3 0.00035 0.00046 0.00017
Se4 0.00079 0.00101 0.00084
Se5 -0.00123 0.00045 0.00004
Se6 0.00091 0.00107 -0.00027
Se7 -0.00120 -0.00354 0.00742
Se8 0.00343 -0.00007 -0.00014
Hf1 0.00043 0.00038 0.00002
Hf2 0.00441 -0.00006 -0.00183
Hf3 0.00017 0.00061 0.00096

S10 moved by -0.00014 -0.00326 -0.01464; energy -116395.497403
S1 0.00005 -0.00062 -0.00147
S2 -0.00136 -0.01222 -0.00086
S3 0.00012 0.00130 -0.00206
S4 0.00011 -0.00058 -0.00060
S5 0.00009 0.00008 -0.00005
S6 0.00028 0.00013 -0.00011
S7 -0.00016 0.00036 0.00028
S8 0.00017 0.00038 -0.00080
S9 0.00021 -0.00042 -0.00080
S10 -0.07921 -0.00981 0.09441
S11 0.00000 -0.00008 -0.00009
S12 0.06733 0.00490 -0.04678
S13 0.00023 0.00020 0.00094
S14 0.00063 -0.00033 0.00050
S15 -0.00071 0.00081 0.00025
S16 -0.00041 -0.00044 -0.00017
S17 -0.00095 -0.00019 -0.00032
S18 0.00011 -0.00068 -0.00097
S19 -0.00112 -0.00017 -0.00075
S20 0.00054 0.00035 -0.00005
S21 -0.00054 0.00006 -0.00025
S22 -0.00057 0.00092 0.00046
S23 0.01826 0.01132 -0.03519
S24 0.00038 0.00002 0.00031
Ca1 0.00077 0.00045 -0.00031
Ca2 -0.00108 0.00119 0.00180
Se1 -0.00078 -0.00009 0.00088
Se2 -0.00065 -0.00078 0.00007
Se3 0.00043 0.00015 -0.00006
Se4 0.00061 0.00021 -0.00068
Se5 0.00018 -0.00070 -0.00087
Se6 0.00096 0.00038 0.00015
Se7 0.00195 0.00247 -0.00826
Se8 -0.00125 -0.00020 -0.00070
Hf1 -0.00001 0.00061 -0.00013
Hf2 -0.00414 0.00126 0.00234
Hf3 -0.00047 -0.00021 -0.00006

S11 moved by 0.01500 0.00000 -0.00001; energy -116395.497063
S1 0.00012 -0.00002 0.00298
S2 -0.00057 -0.00053 -0.00064
S3 0.00024 0.00026 0.00109
S4 -0.00224 -0.00756 -0.00004
S5 0.00002 -0.00056 0.00139
S6 0.00726 0.00377 -0.00416
S7 0.01189 0.00136 0.00199
S8 0.00033 0.00029 -0.00088
S9 -0.00149 0.00024 0.00037
S10 -0.00013 -0.00038 0.00105
S11 -0.13440 0.03209 0.01356
S12 0.00025 -0.00015 -0.00009
S13 0.00036 -0.00008 -0.00008
S14 -0.00006 -0.00023 0.00040
S15 0.00136 -0.00002 -0.00048
S16 0.00505 -0.00204 -0.00842
S17 -0.00163 -0.00056 0.00064
S18 0.00050 -0.00038 0.00071
S19 0.00017 -0.00058 -0.00090
S20 0.00010 0.00020 -0.00024
S21 0.00815 -0.01653 -0.01243
S22 0.00321 -0.00108 0.00639
S23 0.00017 0.00004 -0.00092
S24 0.00015 0.00027 -0.00034
Ca1 0.00314 -0.00292 0.00828
Ca2 -0.00040 0.00035 -0.00057
Se1 0.00011 -0.00062 0.00107
Se2 0.00647 0.00009 0.00395
Se3 0.01195 -0.00317 -0.00500
Se4 0.00064 0.00268 -0.00052
Se5 -0.00143 0.00058 -0.00150
Se6 -0.00172 0.00143 -0.00016
Se7 0.00052 -0.00006 -0.00056
Se8 0.00294 -0.00269 0.00135
Hf1 0.08211 -0.00296 -0.01008
Hf2 -0.00014 0.00041 0.00076
Hf3 -0.00300 -0.00093 0.00204

S11 moved by -0.01500 0.00000 0.00001; energy -116395.497037
S1 0.00094 -0.00050 -0.00326
S2 -0.00067 -0.00010 0.00039
S3 -0.00011 0.00068 -0.00043
S4 0.00246 0.00708 -0.00039
S5 -0.00008 0.00040 -0.00133
S6 -0.00697 -0.00356 0.00383
S7 -0.01213 -0.00082 -0.00121
S8 -0.00029 -0.00042 0.00010
S9 0.00152 -0.00065 -0.00090
S10 0.00003 -0.00018 0.00113
S11 0.13975 -0.03445 -0.01412
S12 -0.00003 0.00011 -0.00029
S13 0.00071 -0.00071 -0.00029
S14 -0.00051 -0.00033 0.00062
S15 -0.00177 -0.00043 0.00083
S16 -0.00554 0.00163 0.00857
S17 -0.00124 -0.00061 -0.00031
S18 0.00033 -0.00020 0.00031
S19 -0.00061 0.00050 0.00046
S20 -0.00044 0.00021 0.00012
S21 -0.00936 0.01673 0.01215
S22 -0.00431 0.00242 -0.00552
S23 0.00016 0.00035 -0.00064
S24 0.00008 -0.00026 0.00059
Ca1 -0.00197 0.00383 -0.00983
Ca2 -0.00129 -0.00008 0.00049
Se1 -0.00131 -0.00013 0.00050
Se2 -0.00690 -0.00189 -0.00502
Se3 -0.01130 0.00390 0.00507
Se4 0.00077 -0.00145 0.00070
Se5 0.00040 -0.00087 0.00068
Se6 0.00361 0.00003 0.00004
Se7 0.00050 -0.00050 -0.00037
Se8 -0.00075 0.00244 -0.00212
Hf1 -0.08671 0.00565 0.01075
Hf2 0.00034 0.00079 -0.00019
Hf3 0.00273 0.00139 -0.00113

S11 moved by 0.00402 0.01445 0.00000; energy -116395.496957
S1 0.00026 -0.00099 -0.00026
S2 -0.00059 -0.00017 0.00006
S3 0.00020 0.00055 -0.00003
S4 0.00200 -0.00131 -0.00016
S5 0.00073 -0.00114 0.00126
S6 0.00634 0.00277 -0.00413
S7 0.00148 0.00012 0.00374
S8 -0.00010 -0.00031 -0.00034
S9 -0.00069 0.01261 -0.00021
S10 -0.00001 -0.00020 0.00104
S11 -0.00638 -0.15205 -0.00294
S12 0.00011 -0.00002 -0.00015
S13 0.00036 -0.00061 -0.00002
S14 -0.00026 -0.00010 0.00061
S15 0.00050 -0.00059 -0.00015
S16 -0.00287 -0.00090 0.00286
S17 -0.00126 -0.00019 0.00073
S18 0.00035 -0.00016 0.00022
S19 -0.00023 -0.00035 -0.00007
S20 -0.00019 0.00020 0.00011
S21 -0.00812 -0.00018 0.01042
S22 -0.00158 0.00072 -0.00183
S23 0.00017 0.00025 -0.00085
S24 -0.00057 -0.00150 -0.00049
Ca1 -0.00148 0.00285 -0.00849
Ca2 -0.00112 -0.00021 0.00167
Se1 0.00056 -0.00070 0.00006
Se2 -0.00217 -0.00053 -0.00021
Se3 -0.00104 0.12852 -0.00162
Se4 0.00165 0.00400 -0.00264
Se5 -0.00035 0.00054 -0.00068
Se6 0.00092 0.00009 -0.00045
Se7 0.00043 -0.00038 -0.00040
Se8 0.00054 0.00049 0.00202
Hf1 0.01235 0.00485 -0.00048
Hf2 0.00032 0.00073 0.00017
Hf3 -0.00026 0.00329 0.00165

S11 moved by -0.00402 -0.01445 0.00000; energy -116395.496922
S1 0.00084 0.00049 0.00012
S2 -0.00066 -0.00049 -0.00034
S3 -0.00008 0.00040 0.00070
S4 -0.00183 0.00048 -0.00032
S5 -0.00083 0.00097 -0.00120
S6 -0.00607 -0.00255 0.00382
S7 -0.00191 0.00028 -0.00312
S8 0.00015 0.00020 -0.00045
S9 0.00109 -0.01266 -0.00032
S10 -0.00010 -0.00037 0.00114
S11 0.00301 0.16066 0.00437
S12 0.00012 -0.00003 -0.00022
S13 0.00070 -0.00018 -0.00035
S14 -0.00032 -0.00045 0.00042
S15 -0.00088 0.00015 0.00050
S16 0.00246 0.00046 -0.00298
S17 -0.00160 -0.00096 -0.00039
S18 0.00047 -0.00042 0.00079
S19 -0.00017 0.00026 -0.00037
S20 -0.00015 0.00022 -0.00025
S21 0.00721 0.00031 -0.01089
S22 0.00058 0.00061 0.00284
S23 0.00016 0.00014 -0.00074
S24 0.00076 0.00152 0.00073
Ca1 0.00282 -0.00194 0.00674
Ca2 -0.00057 0.00054 -0.00168
Se1 -0.00172 -0.00004 0.00146
Se2 0.00185 -0.00116 -0.00079
Se3 0.00396 -0.13677 0.00134
Se4 -0.00020 -0.00268 0.00274
Se5 -0.00074 -0.00082 -0.00016
Se6 0.00089 0.00137 0.00031
Se7 0.00059 -0.00016 -0.00053
Se8 0.00168 -0.00084 -0.00280
Hf1 -0.01138 -0.00401 0.00018
Hf2 -0.00012 0.00045 0.00043
Hf3 -0.00009 -0.00297 -0.00072

S11 moved by 0.00014 0.00326 0.01464; energy -116395.497408
S1 -0.00051 -0.00045 -0.00104
S2 -0.00020 -0.00005 0.00112
S3 0.00034 -0.00040 0.00210
S4 0.00221 -0.00108 0.00178
S5 -0.00095 -0.00030 -0.00117
S6 -0.00022 -0.00020 -0.00038
S7 0.00459 0.00066 0.00134
S8 -0.00043 -0.00048 0.00017
S9 -0.00057 0.00318 -0.00102
S10 0.00005 -0.00023 0.00129
S11 0.01869 -0.04406 -0.08242
S12 -0.00028 0.00000 -0.00103
S13 0.00077 0.00022 -0.00005
S14 -0.00026 -0.00006 0.00066
S15 0.00072 -0.00154 0.00123
S16 -0.00827 0.00219 0.00710
S17 0.00034 0.00058 0.00042
S18 0.00042 -0.00045 0.00015
S19 0.00029 -0.00007 -0.00011
S20 -0.00008 0.00011 0.00033
S21 -0.00323 0.00971 0.00446
S22 0.00281 -0.00044 0.00444
S23 0.00046 0.00004 0.00002
S24 -0.00075 -0.00035 -0.00011
Ca1 0.00712 -0.01084 0.04052
Ca2 -0.00111 0.00062 0.00125
Se1 -0.00047 -0.00031 0.00122
Se2 -0.00465 0.00076 0.00011
Se3 -0.00434 0.03528 0.00840
Se4 -0.00007 -0.00124 -0.00092
Se5 0.00000 -0.00030 -0.00002
Se6 0.00133 0.00022 -0.00149
Se7 0.00010 -0.00066 -0.00050
Se8 0.00357 -0.00051 0.01052
Hf1 -0.01850 0.00626 0.00350
Hf2 -0.00051 0.00155 -0.00167
Hf3 0.00158 0.00264 -0.00019

S11 moved by -0.00014 -0.00326 -0.01464; energy -116395.497414
S1 0.00160 -0.00004 0.00080
S2 -0.00104 -0.00058 -0.00135
S3 -0.00022 0.00132 -0.00140
S4 -0.00208 0.00033 -0.00220
S5 0.00087 0.00014 0.00125
S6 0.00067 0.00051 -0.00001
S7 -0.00496 -0.00023 -0.00075
S8 0.00047 0.00035 -0.00095
S9 0.00062 -0.00363 0.00052
S10 -0.00016 -0.00034 0.00089
S11 -0.02001 0.04467 0.08048
S12 0.00052 -0.00004 0.00067
S13 0.00031 -0.00099 -0.00031
S14 -0.00032 -0.00049 0.00037
S15 -0.00107 0.00108 -0.00087
S16 0.00769 -0.00257 -0.00698
S17 -0.00328 -0.00181 -0.00015
S18 0.00041 -0.00013 0.00087
S19 -0.00069 -0.00001 -0.00034
S20 -0.00026 0.00030 -0.00045
S21 0.00236 -0.00961 -0.00465
S22 -0.00380 0.00167 -0.00349
S23 -0.00014 0.00036 -0.00160
S24 0.00095 0.00037 0.00036
Ca1 -0.00533 0.01086 -0.03979
Ca2 -0.00057 -0.00030 -0.00130
Se1 -0.00072 -0.00043 0.00034
Se2 0.00420 -0.00247 -0.00112
Se3 0.00533 -0.03453 -0.00788
Se4 0.00150 0.00245 0.00118
Se5 -0.00106 0.00001 -0.00081
Se6 0.00051 0.00125 0.00137
Se7 0.00091 0.00010 -0.00043
Se8 -0.00149 0.00021 -0.01189
Hf1 0.01945 -0.00517 -0.00372
Hf2 0.00069 -0.00035 0.00221
Hf3 -0.00188 -0.00225 0.00113

S12 moved by 0.01500 0.00000 -0.00001; energy -116395.496285
S1 0.00138 0.00057 0.00025
S2 -0.00334 0.00428 0.00403
S3 -0.00083 0.00073 -0.00087
S4 0.00013 -0.00042 -0.00068
S5 0.00007 0.00000 -0.00019
S6 0.00026 0.00007 -0.00034
S7 -0.00021 0.00018 0.00035
S8 0.00026 -0.00014 0.00030
S9 0.00022 -0.00048 -0.00103
S10 0.17448 0.01156 -0.06674
S11 0.00008 -0.00014 -0.00027
S12 -0.23719 0.03641 0.02668
S13 0.00165 -0.00094 -0.00045
S14 0.00032 0.00102 0.00106
S15 -0.00197 -0.00119 0.00039
S16 -0.00049 -0.00073 -0.00045
S17 -0.00082 -0.00060 0.00030
S18 0.00190 -0.00102 0.00032
S19 -0.00098 -0.00003 -0.00037
S20 -0.00072 0.00037 -0.00016
S21 -0.00069 0.00006 -0.00019
S22 -0.00170 -0.00022 -0.00011
S23 0.04169 -0.02133 0.05227
S24 0.00047 0.00021 0.00055
Ca1 0.00044 0.00052 -0.00036
Ca2 -0.00060 0.00133 0.00184
Se1 -0.00045 -0.00072 0.00093
Se2 0.00004 -0.00041 -0.00028
Se3 0.00041 0.00019 0.00000
Se4 0.00074 0.00029 -0.00031
Se5 -0.00056 -0.00106 -0.00056
Se6 0.00194 0.00040 -0.00023
Se7 0.01920 -0.03078 -0.01511
Se8 0.00030 -0.00091 -0.00075
Hf1 0.00015 0.00048 0.00077
Hf2 0.00426 0.00172 -0.00239
Hf3 0.00017 0.00073 0.00180

S12 moved by -0.01500 0.00000 0.00001; energy -116395.496224
S1 -0.00031 -0.00107 -0.00047
S2 0.00224 -0.00488 -0.00435
S3 0.00094 0.00020 0.00156
S4 0.00006 -0.00034 0.00023
S5 -0.00011 -0.00016 0.00026
S6 0.00014 0.00021 -0.00004
S7 -0.00025 0.00026 0.00028
S8 -0.00022 0.00000 -0.00108
S9 -0.00003 0.00000 0.00051
S10 -0.18613 -0.01229 0.07659
S11 -0.00021 -0.00004 0.00052
S12 0.24913 -0.03721 -0.03406
S13 -0.00052 0.00016 0.00004
S14 -0.00091 -0.00152 -0.00001
S15 0.00162 0.00087 -0.00010
S16 -0.00001 0.00031 0.00046
S17 -0.00200 -0.00052 0.00003
S18 -0.00105 0.00044 0.00070
S19 0.00057 -0.00005 -0.00009
S20 0.00040 0.00004 0.00005
S21 -0.00039 0.00025 0.00000
S22 0.00069 0.00152 0.00106
S23 -0.04111 0.02203 -0.05466
S24 -0.00026 -0.00020 -0.00031
Ca1 0.00087 0.00035 -0.00112
Ca2 -0.00114 -0.00102 -0.00189
Se1 -0.00074 -0.00003 0.00061
Se2 -0.00052 -0.00130 -0.00078
Se3 0.00038 0.00042 0.00010
Se4 0.00066 0.00090 0.00047
Se5 -0.00052 0.00079 -0.00026
Se6 -0.00008 0.00105 0.00010
Se7 -0.01871 0.03081 0.01456
Se8 0.00183 0.00060 -0.00018
Hf1 0.00026 0.00050 -0.00085
Hf2 -0.00406 -0.00070 0.00301
Hf3 -0.00051 -0.00035 -0.00089

S12 moved by 0.00402 0.01445 0.00000; energy -116395.497534
S1 0.00088 -0.00017 0.00006
S2 -0.00791 -0.00237 0.00209
S3 0.00045 -0.00024 -0.00059
S4 0.00019 -0.00022 0.00014
S5 -0.00008 -0.00021 0.00016
S6 0.00023 0.00019 -0.00031
S7 -0.00015 0.00059 0.00035
S8 0.00116 0.00074 0.00011
S9 0.00006 -0.00007 0.00017
S10 0.06533 0.02059 -0.02685
S11 -0.00015 -0.00006 0.00004
S12 -0.02959 -0.06717 0.06214
S13 0.00117 0.00069 -0.00069
S14 0.00163 0.00011 0.00080
S15 -0.00132 0.00294 -0.00281
S16 -0.00031 0.00058 0.00025
S17 -0.00079 0.00000 0.00057
S18 0.00077 -0.00054 0.00006
S19 -0.00027 -0.00010 0.00016
S20 0.00006 -0.00019 -0.00037
S21 -0.00036 0.00053 0.00010
S22 -0.00095 0.00087 0.00095
S23 -0.01141 0.02683 -0.02401
S24 0.00062 0.00025 0.00000
Ca1 0.00121 0.00007 -0.00088
Ca2 0.00049 0.00114 -0.00319
Se1 -0.00028 -0.00033 0.00013
Se2 -0.00055 -0.00134 -0.00090
Se3 0.00032 0.00018 -0.00004
Se4 0.00079 0.00067 0.00022
Se5 -0.00108 0.00112 -0.00086
Se6 -0.00031 0.00082 -0.00016
Se7 -0.01403 0.01000 0.00238
Se8 0.00030 -0.00021 -0.00298
Hf1 0.00014 0.00041 -0.00068
Hf2 -0.00448 0.00475 -0.00591
Hf3 -0.00179 -0.00084 0.00035

S12 moved by -0.00402 -0.01445 0.00000; energy -116395.497538
S1 0.00021 -0.00031 -0.00026
S2 0.00643 0.00227 -0.00211
S3 -0.00032 0.00118 0.00127
S4 0.00000 -0.00054 -0.00058
S5 0.00002 0.00005 -0.00009
S6 0.00017 0.00009 -0.00008
S7 -0.00031 -0.00016 0.00028
S8 -0.00116 -0.00092 -0.00092
S9 0.00013 -0.00040 -0.00069
S10 -0.06529 -0.02063 0.02927
S11 0.00002 -0.00011 0.00022
S12 0.02977 0.06637 -0.06253
S13 -0.00014 -0.00146 0.00033
S14 -0.00215 -0.00068 0.00019
S15 0.00093 -0.00335 0.00314
S16 -0.00019 -0.00102 -0.00022
S17 -0.00209 -0.00119 -0.00022
S18 0.00010 -0.00005 0.00093
S19 -0.00015 0.00002 -0.00059
S20 -0.00039 0.00062 0.00027
S21 -0.00072 -0.00021 -0.00027
S22 -0.00006 0.00040 0.00003
S23 0.01174 -0.02672 0.02210
S24 -0.00039 -0.00024 0.00024
Ca1 0.00009 0.00081 -0.00062
Ca2 -0.00218 -0.00084 0.00314
Se1 -0.00093 -0.00044 0.00146
Se2 0.00007 -0.00039 -0.00018
Se3 0.00047 0.00043 0.00014
Se4 0.00064 0.00057 -0.00006
Se5 0.00007 -0.00141 0.00002
Se6 0.00219 0.00066 0.00004
Se7 0.01521 -0.01050 -0.00326
Se8 0.00185 -0.00001 0.00209
Hf1 0.00026 0.00057 0.00056
Hf2 0.00461 -0.00374 0.00638
Hf3 0.00149 0.00126 0.00055

S12 moved by 0.00014 0.00326 0.01464; energy -116395.496938
S1 0.00023 -0.00048 -0.00028
S2 -0.00412 -0.00731 0.00046
S3 -0.00068 0.00183 -0.00067
S4 0.00004 -0.00076 -0.00113
S5 0.00030 0.00014 -0.00038
S6 0.00034 -0.00010 -0.00037
S7 -0.00014 0.00036 0.00010
S8 0.00068 0.00165 -0.00001
S9 0.00014 -0.00049 -0.00112
S10 -0.06024 -0.00925 0.04853
S11 0.00001 -0.00007 -0.00075
S12 0.03821 0.03613 -0.16309
S13 -0.00095 0.00026 0.00097
S14 0.00116 -0.00068 -0.00113
S15 -0.00051 0.00085 -0.00126
S16 -0.00078 -0.00105 -0.00202
S17 0.00102 0.00109 -0.00053
S18 -0.00096 -0.00004 0.00012
S19 0.00012 -0.00007 -0.00003
S20 0.00035 0.00081 -0.00031
S21 -0.00040 0.00024 0.00019
S22 -0.00092 0.00149 -0.00028
S23 0.04203 -0.03491 0.10366
S24 -0.00001 0.00002 0.00043
Ca1 0.00057 0.00039 0.00035
Ca2 -0.00079 0.00070 0.00517
Se1 0.00000 -0.00061 0.00029
Se2 -0.00091 -0.00074 -0.00054
Se3 0.00043 0.00006 -0.00008
Se4 -0.00053 -0.00011 -0.00029
Se5 -0.00084 -0.00079 0.00066
Se6 0.00041 -0.00013 -0.00025
Se7 -0.01524 0.02995 0.00855
Se8 0.00105 -0.00258 0.00332
Hf1 0.00021 0.00048 0.00269
Hf2 0.00097 -0.01659 -0.00260
Hf3 -0.00027 0.00031 0.00161

S12 moved by -0.00014 -0.00326 -0.01464; energy -116395.496918
S1 0.00083 -0.00002 0.00007
S2 0.00297 0.00657 -0.00063
S3 0.00073 -0.00088 0.00129
S4 0.00014 -0.00001 0.00066
S5 -0.00034 -0.00029 0.00043
S6 0.00007 0.00038 -0.00002
S7 -0.00032 0.00009 0.00052
S8 -0.00065 -0.00177 -0.00077
S9 0.00005 0.00000 0.00057
S10 0.05694 0.00848 -0.04491
S11 -0.00013 -0.00011 0.00096
S12 -0.03198 -0.04010 0.16880
S13 0.00207 -0.00107 -0.00134
S14 -0.00182 0.00009 0.00217
S15 0.00012 -0.00106 0.00149
S16 0.00028 0.00063 0.00202
S17 -0.00381 -0.00222 0.00087
S18 0.00180 -0.00054 0.00088
S19 -0.00052 -0.00001 -0.00041
S20 -0.00070 -0.00040 0.00017
S21 -0.00068 0.00006 -0.00036
S22 -0.00010 -0.00019 0.00120
S23 -0.04419 0.03959 -0.11228
S24 0.00021 -0.00001 -0.00020
Ca1 0.00076 0.00047 -0.00179
Ca2 -0.00102 -0.00033 -0.00511
Se1 -0.00120 -0.00015 0.00128
Se2 0.00041 -0.00094 -0.00050
Se3 0.00036 0.00054 0.00018
Se4 0.00190 0.00131 0.00041
Se5 -0.00020 0.00050 -0.00151
Se6 0.00146 0.00157 0.00010
Se7 0.01593 -0.03067 -0.00968
Se8 0.00110 0.00228 -0.00412
Hf1 0.00019 0.00051 -0.00271
Hf2 -0.00058 0.01771 0.00292
Hf3 -0.00013 0.00004 -0.00064

S13 moved by 0.01500 0.00000 -0.00001; energy -116395.497265
S1 0.00054 -0.00050 0.00014
S2 -0.00138 -0.00130 0.00163
S3 0.00706 0.01506 -0.01080
S4 -0.00001 -0.00029 0.00001
S5 -0.00060 -0.00334 0.00197
S6 0.00159 -0.00009 0.00139
S7 0.00071 -0.00018 -0.00007
S8 0.00101 -0.00116 -0.00222
S9 0.00016 -0.00027 -0.00025
S10 -0.00033 0.00030 0.00129
S11 -0.00024 -0.00022 0.00040
S12 0.00118 0.00037 -0.00180
S13 -0.10908 -0.03264 0.02486
S14 0.06393 0.01082 -0.04291
S15 0.00002 -0.00119 -0.00699
S16 -0.00120 -0.00146 -0.00064
S17 -0.00132 -0.00040 -0.00004
S18 -0.01479 0.00509 0.00181
S19 0.00171 -0.00080 0.00111
S20 0.00727 -0.00050 -0.00425
S21 -0.00053 0.00027 -0.00022
S22 -0.00052 0.00040 0.00069
S23 0.00732 -0.00655 -0.00114
S24 -0.00011 0.00012 -0.00020
Ca1 -0.00041 0.00128 0.00077
Ca2 0.00095 -0.00167 0.00098
Se1 -0.00073 -0.00044 0.00088
Se2 -0.00010 -0.00112 -0.00076
Se3 0.00048 0.00016 0.00025
Se4 0.00058 0.00061 0.00036
Se5 -0.00038 -0.00020 -0.00025
Se6 0.00065 0.00104 0.00023
Se7 0.00233 0.00108 0.00011
Se8 0.00126 -0.00018 -0.00059
Hf1 -0.00032 0.00151 -0.00007
Hf2 0.02910 0.01047 0.02861
Hf3 0.00420 0.00591 0.00571

S13 moved by -0.01500 0.00000 0.00001; energy -116395.497256
S1 0.00055 0.00001 -0.00032
S2 0.00008 0.00065 -0.00177
S3 -0.00673 -0.01514 0.01122
S4 0.00019 -0.00046 -0.00043
S5 0.00052 0.00320 -0.00177
S6 -0.00125 0.00035 -0.00180
S7 -0.00116 0.00057 0.00070
S8 -0.00102 0.00101 0.00140
S9 0.00004 -0.00020 -0.00026
S10 0.00023 -0.00087 0.00089
S11 0.00011 0.00004 -0.00013
S12 -0.00098 -0.00039 0.00149
S13 0.10888 0.03411 -0.02878
S14 -0.06616 -0.01338 0.04625
S15 -0.00051 0.00059 0.00724
S16 0.00067 0.00097 0.00067
S17 -0.00155 -0.00076 0.00036
S18 0.01555 -0.00614 -0.00066
S19 -0.00207 0.00077 -0.00143
S20 -0.00754 0.00104 0.00398
S21 -0.00055 0.00004 0.00004
S22 -0.00049 0.00088 0.00026
S23 -0.00704 0.00689 -0.00049
S24 0.00034 -0.00006 0.00040
Ca1 0.00172 -0.00030 -0.00224
Ca2 -0.00256 0.00187 -0.00108
Se1 -0.00047 -0.00031 0.00068
Se2 -0.00040 -0.00058 -0.00030
Se3 0.00031 0.00044 -0.00014
Se4 0.00083 0.00060 -0.00018
Se5 -0.00065 -0.00009 -0.00058
Se6 0.00123 0.00040 -0.00036
Se7 -0.00128 -0.00169 -0.00111
Se8 0.00091 -0.00010 -0.00028
Hf1 0.00068 -0.00051 -0.00006
Hf2 -0.02619 -0.00817 -0.02667
Hf3 -0.00428 -0.00525 -0.00471

S13 moved by 0.00402 0.01445 0.00000; energy -116395.496316
S1 0.00050 -0.00029 0.00005
S2 -0.00014 -0.00168 -0.00082
S3 0.01791 0.18381 0.07216
S4 0.00005 -0.00041 -0.00005
S5 -0.00083 0.00036 -0.00020
S6 0.00017 -0.00026 -0.00050
S7 0.00060 0.00009 0.00013
S8 0.00023 0.00094 -0.00073
S9 0.00019 -0.00004 -0.00043
S10 -0.00036 -0.00062 0.00066
S11 0.00020 -0.00043 0.00087
S12 -0.00013 0.00132 -0.00024
S13 -0.06069 -0.22872 -0.03925
S14 0.02516 0.00622 -0.02171
S15 0.00622 0.00363 -0.00575
S16 0.00045 -0.00073 0.00019
S17 -0.00146 -0.00034 -0.00019
S18 0.00064 0.03064 -0.00129
S19 0.00024 -0.00167 -0.00020
S20 0.00239 -0.00167 -0.00137
S21 -0.00046 0.00022 -0.00016
S22 -0.00047 0.00053 0.00049
S23 -0.00381 0.00021 -0.00170
S24 -0.00034 -0.00045 0.00045
Ca1 -0.00048 0.00339 -0.00871
Ca2 0.00005 -0.00039 0.00099
Se1 -0.00062 -0.00134 0.00085
Se2 -0.00044 -0.00094 -0.00071
Se3 0.00038 0.00022 0.00034
Se4 0.00070 0.00049 0.00044
Se5 -0.00063 0.00091 -0.00060
Se6 0.00127 0.00142 0.00103
Se7 -0.00134 0.00161 -0.00285
Se8 0.00121 -0.00015 -0.00042
Hf1 -0.00033 0.00067 -0.00035
Hf2 0.01346 0.00254 0.00887
Hf3 0.00048 0.00090 0.00071

S13 moved by -0.00402 -0.01445 0.00000; energy -116395.496376
S1 0.00058 -0.00019 -0.00024
S2 -0.00108 0.00101 0.00055
S3 -0.01613 -0.16973 -0.06563
S4 0.00014 -0.00035 -0.00039
S5 0.00082 -0.00055 0.00034
S6 0.00022 0.00056 0.00010
S7 -0.00105 0.00033 0.00048
S8 -0.00021 -0.00102 -0.00004
S9 0.00001 -0.00043 -0.00009
S10 0.00023 0.00003 0.00150
S11 -0.00031 0.00024 -0.00060
S12 0.00035 -0.00132 -0.00014
S13 0.06213 0.21664 0.03122
S14 -0.02806 -0.00819 0.02466
S15 -0.00654 -0.00407 0.00610
S16 -0.00094 0.00028 -0.00014
S17 -0.00142 -0.00083 0.00051
S18 0.00002 -0.03184 0.00250
S19 -0.00066 0.00149 -0.00030
S20 -0.00265 0.00205 0.00125
S21 -0.00063 0.00009 -0.00002
S22 -0.00054 0.00072 0.00046
S23 0.00410 0.00022 0.00016
S24 0.00057 0.00046 -0.00027
Ca1 0.00176 -0.00245 0.00703
Ca2 -0.00171 0.00068 -0.00104
Se1 -0.00058 0.00056 0.00072
Se2 -0.00004 -0.00079 -0.00033
Se3 0.00041 0.00039 -0.00024
Se4 0.00072 0.00073 -0.00026
Se5 -0.00040 -0.00118 -0.00027
Se6 0.00059 0.00002 -0.00121
Se7 0.00226 -0.00213 0.00181
Se8 0.00095 -0.00010 -0.00042
Hf1 0.00070 0.00030 0.00023
Hf2 -0.01286 -0.00111 -0.00810
Hf3 -0.00075 -0.00052 0.00012

S13 moved by 0.00014 0.00326 0.01464; energy -116395.496828
S1 0.00037 -0.00048 -0.00010
S2 -0.00065 -0.00120 0.00004
S3 0.00233 0.10683 0.06273
S4 0.00016 -0.00058 -0.00018
S5 0.00252 -0.00302 0.00470
S6 0.00347 0.00085 0.00018
S7 -0.00076 0.00002 -0.00019
S8 0.00071 0.00111 0.00037
S9 0.00011 -0.00017 -0.00049
S10 -0.00038 -0.00095 -0.00004
S11 0.00010 -0.00002 0.00038
S12 -0.00023 -0.00019 0.00117
S13 0.01889 -0.09371 -0.15024
S14 -0.04732 -0.02112 0.06317
S15 -0.00058 0.00033 0.00562
S16 0.00138 0.00079 0.00027
S17 -0.00115 -0.00024 0.00050
S18 0.00389 0.01086 -0.00247
S19 0.00486 0.00252 -0.00089
S20 0.00096 0.00146 -0.00093
S21 -0.00046 0.00026 0.00029
S22 -0.00054 0.00094 0.00074
S23 0.00046 -0.00042 -0.00143
S24 0.00034 -0.00058 -0.00089
Ca1 0.00140 -0.00560 -0.00131
Ca2 -0.00209 0.00181 -0.00040
Se1 -0.00050 -0.00084 0.00071
Se2 -0.00078 -0.00036 -0.00080
Se3 0.00054 0.00042 -0.00010
Se4 0.00069 0.00047 0.00034
Se5 -0.00044 0.00046 -0.00072
Se6 0.00162 0.00143 0.00200
Se7 0.00490 0.00394 0.00734
Se8 0.00138 -0.00079 -0.00063
Hf1 0.00029 0.00075 -0.00026
Hf2 0.00860 -0.00087 0.01211
Hf3 -0.00412 -0.00410 -0.00062

S13 moved by -0.00014 -0.00326 -0.01464; energy -116395.496848
S1 0.00072 0.00000 -0.00009
S2 -0.00057 0.00056 -0.00033
S3 -0.00176 -0.10154 -0.06140
S4 0.00003 -0.00017 -0.00025
S5 -0.00262 0.00293 -0.00470
S6 -0.00319 -0.00056 -0.00060
S7 0.00032 0.00040 0.00080
S8 -0.00069 -0.00123 -0.00115
S9 0.00007 -0.00030 -0.00001
S10 0.00029 0.00039 0.00216
S11 -0.00023 -0.00017 -0.00012
S12 0.00046 0.00015 -0.00149
S13 -0.01666 0.08912 0.14811
S14 0.04507 0.01944 -0.06144
S15 0.00007 -0.00082 -0.00529
S16 -0.00191 -0.00124 -0.00025
S17 -0.00172 -0.00093 -0.00019
S18 -0.00312 -0.01116 0.00359
S19 -0.00522 -0.00258 0.00047
S20 -0.00125 -0.00106 0.00075
S21 -0.00061 0.00005 -0.00047
S22 -0.00046 0.00034 0.00021
S23 -0.00026 0.00089 -0.00014
S24 -0.00012 0.00057 0.00112
Ca1 -0.00015 0.00654 -0.00016
Ca2 0.00043 -0.00155 0.00032
Se1 -0.00070 0.00009 0.00085
Se2 0.00028 -0.00135 -0.00025
Se3 0.00024 0.00019 0.00021
Se4 0.00072 0.00075 -0.00017
Se5 -0.00060 -0.00076 -0.00012
Se6 0.00024 0.00000 -0.00216
Se7 -0.00373 -0.00444 -0.00793
Se8 0.00079 0.00052 -0.00022
Hf1 0.00010 0.00021 0.00013
Hf2 -0.00822 0.00211 -0.01130
Hf3 0.00395 0.00461 0.00150

S14 moved by 0.01500 0.00000 -0.00001; energy -116395.497194
S1 0.00041 -0.00030 -0.00022
S2 -0.00068 0.00032 -0.00046
S3 -0.00286 0.00231 0.01256
S4 0.00009 -0.00039 -0.00063
S5 0.00038 -0.00025 -0.00048
S6 0.00145 0.00017 -0.00100
S7 -0.00069 0.00082 0.00045
S8 0.00132 -0.00002 -0.00090
S9 -0.00018 -0.00015 -0.00044
S10 -0.00103 -0.00142 0.00041
S11 0.00016 -0.00012 0.00017
S12 0.00074 0.00174 0.00093
S13 0.06669 0.01010 -0.05161
S14 -0.11782 0.03824 0.07128
S15 0.00604 0.00466 -0.00330
S16 0.00094 0.00093 -0.00050
S17 -0.00171 -0.00117 0.00026
S18 0.04975 -0.06180 -0.01439
S19 -0.01095 0.00609 -0.00878
S20 0.00109 -0.00253 0.00144
S21 -0.00059 0.00011 -0.00016
S22 -0.00050 0.00049 0.00046
S23 0.00291 0.00001 -0.00060
S24 0.00074 -0.00198 0.00179
Ca1 0.00138 0.00109 -0.00375
Ca2 -0.00178 0.00044 -0.00083
Se1 -0.00052 -0.00021 0.00075
Se2 0.00003 -0.00094 -0.00044
Se3 0.00033 0.00047 -0.00013
Se4 0.00063 0.00054 -0.00059
Se5 -0.00072 -0.00011 -0.00018
Se6 0.00081 0.00067 -0.00021
Se7 0.00272 -0.00022 0.00121
Se8 0.00094 0.00025 -0.00026
Hf1 0.00077 0.00037 0.00049
Hf2 0.00285 0.00474 -0.00540
Hf3 -0.00316 -0.00293 0.00304

S14 moved by -0.01500 0.00000 0.00001; energy -116395.497212
S1 0.00067 -0.00019 0.00003
S2 -0.00054 -0.00096 0.00023
S3 0.00295 -0.00150 -0.01177
S4 0.00009 -0.00036 0.00020
S5 -0.00043 0.00009 0.00057
S6 -0.00105 0.00011 0.00062
S7 0.00024 -0.00040 0.00019
S8 -0.00137 -0.00003 0.00015
S9 0.00037 -0.00033 -0.00008
S10 0.00095 0.00088 0.00176
S11 -0.00029 -0.00006 0.00010
S12 -0.00049 -0.00183 -0.00131
S13 -0.06340 -0.00896 0.04867
S14 0.11538 -0.03986 -0.06715
S15 -0.00635 -0.00511 0.00358
S16 -0.00143 -0.00137 0.00052
S17 -0.00117 0.00003 0.00005
S18 -0.04932 0.06031 0.01480
S19 0.01044 -0.00607 0.00845
S20 -0.00132 0.00290 -0.00162
S21 -0.00049 0.00020 -0.00002
S22 -0.00050 0.00079 0.00048
S23 -0.00281 0.00040 -0.00095
S24 -0.00051 0.00198 -0.00154
Ca1 -0.00008 -0.00020 0.00223
Ca2 0.00015 -0.00015 0.00077
Se1 -0.00068 -0.00055 0.00081
Se2 -0.00052 -0.00077 -0.00061
Se3 0.00045 0.00013 0.00024
Se4 0.00079 0.00067 0.00078
Se5 -0.00031 -0.00019 -0.00066
Se6 0.00105 0.00078 0.00008
Se7 -0.00166 -0.00033 -0.00209
Se8 0.00124 -0.00053 -0.00060
Hf1 -0.00037 0.00062 -0.00061
Hf2 -0.00257 -0.00348 0.00585
Hf3 0.00288 0.00335 -0.00213

S14 moved by 0.00402 0.01445 0.00000; energy -116395.496839
S1 0.00050 -0.00027 0.00017
S2 -0.00013 0.00038 -0.00001
S3 0.00421 0.01168 0.00292
S4 0.00026 -0.00048 0.00003
S5 0.00022 -0.00009 -0.00054
S6 0.00036 0.00020 -0.00064
S7 -0.00158 0.00021 0.00166
S8 -0.00280 0.00451 -0.00250
S9 0.00024 -0.00031 -0.00033
S10 -0.00079 -0.00048 0.00095
S11 0.00004 0.00006 0.00031
S12 0.00149 0.00050 -0.00029
S13 0.03064 0.00700 -0.03557
S14 0.00293 -0.17112 -0.01444
S15 -0.00016 0.00151 0.00049
S16 0.00113 0.00065 -0.00016
S17 -0.00195 -0.00085 -0.00020
S18 -0.05104 0.13102 0.01469
S19 0.01155 0.01263 0.03746
S20 -0.00163 -0.00130 0.00071
S21 -0.00055 0.00018 -0.00008
S22 -0.00046 0.00057 0.00066
S23 0.00084 0.00092 -0.00071
S24 0.00166 0.00149 -0.00552
Ca1 0.00037 -0.00162 -0.00089
Ca2 -0.00210 0.00084 0.00058
Se1 -0.00049 -0.00027 0.00060
Se2 -0.00024 -0.00100 -0.00065
Se3 0.00051 0.00041 0.00008
Se4 0.00086 0.00072 0.00009
Se5 -0.00064 -0.00026 -0.00002
Se6 0.00095 0.00073 -0.00043
Se7 0.00093 -0.00019 -0.00154
Se8 0.00098 -0.00026 -0.00019
Hf1 0.00088 0.00056 -0.00067
Hf2 0.00449 0.00271 0.00147
Hf3 -0.00147 -0.00099 0.00250

S14 moved by -0.00402 -0.01445 0.00000; energy -116395.496822
S1 0.00059 -0.00022 -0.00037
S2 -0.00108 -0.00102 -0.00021
S3 -0.00369 -0.01029 -0.00242
S4 -0.00008 -0.00027 -0.00048
S5 -0.00023 -0.00007 0.00061
S6 0.00002 0.00008 0.00023
S7 0.00111 0.00022 -0.00108
S8 0.00272 -0.00455 0.00171
S9 -0.00006 -0.00016 -0.00018
S10 0.00066 -0.00010 0.00125
S11 -0.00017 -0.00024 -0.00007
S12 -0.00130 -0.00057 -0.00009
S13 -0.02752 -0.00603 0.03332
S14 -0.00988 0.17788 0.02120
S15 -0.00006 -0.00193 -0.00018
S16 -0.00163 -0.00106 0.00017
S17 -0.00093 -0.00032 0.00051
S18 0.05578 -0.14093 -0.01691
S19 -0.01190 -0.01285 -0.03824
S20 0.00141 0.00165 -0.00083
S21 -0.00054 0.00012 -0.00011
S22 -0.00055 0.00070 0.00029
S23 -0.00049 -0.00056 -0.00085
S24 -0.00138 -0.00154 0.00580
Ca1 0.00093 0.00239 -0.00047
Ca2 0.00038 -0.00053 -0.00067
Se1 -0.00070 -0.00048 0.00095
Se2 -0.00024 -0.00071 -0.00040
Se3 0.00028 0.00020 0.00001
Se4 0.00056 0.00050 0.00006
Se5 -0.00040 -0.00004 -0.00080
Se6 0.00090 0.00072 0.00029
Se7 0.00010 -0.00035 0.00059
Se8 0.00119 -0.00001 -0.00067
Hf1 -0.00047 0.00040 0.00057
Hf2 -0.00448 -0.00136 -0.00099
Hf3 0.00115 0.00135 -0.00154

S14 moved by 0.00014 0.00326 0.01464; energy -116395.497182
S1 0.00043 -0.00023 0.00003
S2 0.00095 0.00033 0.00059
S3 0.00418 -0.00062 -0.01189
S4 0.00003 -0.00051 -0.00019
S5 0.00012 -0.00027 0.00101
S6 -0.00014 0.00003 -0.00052
S7 -0.00240 0.00086 0.00321
S8 -0.00163 0.00072 -0.00223
S9 0.00005 -0.00027 -0.00043
S10 0.00037 0.00024 0.00098
S11 -0.00016 0.00007 0.00028
S12 0.00092 0.00018 -0.00195
S13 -0.03919 -0.01038 0.05969
S14 0.07332 -0.07706 -0.10622
S15 -0.00725 -0.00313 -0.00010
S16 -0.00032 -0.00100 -0.00041
S17 -0.00163 -0.00111 0.00273
S18 -0.03058 0.06682 0.03256
S19 -0.00722 0.01786 0.02461
S20 0.00140 -0.00202 -0.00012
S21 -0.00046 0.00026 -0.00004
S22 -0.00061 0.00065 0.00066
S23 0.00074 -0.00003 -0.00047
S24 0.00439 0.00404 -0.00361
Ca1 0.00039 0.00119 -0.00103
Ca2 -0.00029 -0.00123 0.00046
Se1 -0.00051 -0.00106 0.00095
Se2 -0.00037 -0.00096 -0.00073
Se3 0.00039 0.00020 0.00018
Se4 0.00076 0.00134 0.00069
Se5 -0.00075 0.00011 -0.00112
Se6 0.00134 0.00031 -0.00040
Se7 0.00139 -0.00047 -0.00178
Se8 0.00064 -0.00023 -0.00033
Hf1 0.00105 0.00100 -0.00039
Hf2 -0.00084 0.00209 0.00177
Hf3 0.00144 0.00227 0.00356

S14 moved by -0.00014 -0.00326 -0.01464; energy -116395.497164
S1 0.00065 -0.00025 -0.00023
S2 -0.00214 -0.00096 -0.00082
S3 -0.00401 0.00166 0.01265
S4 0.00016 -0.00025 -0.00025
S5 -0.00018 0.00010 -0.00095
S6 0.00055 0.00024 0.00014
S7 0.00199 -0.00045 -0.00262
S8 0.00162 -0.00087 0.00139
S9 0.00014 -0.00020 -0.00009
S10 -0.00046 -0.00082 0.00119
S11 0.00003 -0.00026 -0.00003
S12 -0.00068 -0.00020 0.00159
S13 0.04123 0.01042 -0.06040
S14 -0.07639 0.07926 0.10774
S15 0.00692 0.00265 0.00042
S16 -0.00018 0.00056 0.00042
S17 -0.00126 -0.00009 -0.00233
S18 0.03229 -0.07053 -0.03152
S19 0.00730 -0.01844 -0.02531
S20 -0.00171 0.00245 0.00010
S21 -0.00062 0.00004 -0.00014
S22 -0.00040 0.00062 0.00029
S23 -0.00038 0.00042 -0.00107
S24 -0.00428 -0.00406 0.00375
Ca1 0.00092 -0.00033 -0.00041
Ca2 -0.00139 0.00154 -0.00052
Se1 -0.00068 0.00028 0.00061
Se2 -0.00011 -0.00075 -0.00032
Se3 0.00039 0.00041 -0.00008
Se4 0.00066 -0.00009 -0.00051
Se5 -0.00030 -0.00041 0.00025
Se6 0.00053 0.00113 0.00026
Se7 -0.00037 -0.00006 0.00082
Se8 0.00150 -0.00004 -0.00052
Hf1 -0.00067 -0.00002 0.00029
Hf2 0.00105 -0.00087 -0.00117
Hf3 -0.00175 -0.00182 -0.00263

S15 moved by 0.01500 0.00000 -0.00001; energy -116395.497067
S1 0.00001 -0.00003 -0.00081
S2 -0.00286 -0.00050 -0.00350
S3 0.00608 -0.00202 -0.00834
S4 0.00003 0.00026 -0.00095
S5 0.00882 0.00137 -0.00528
S6 0.00756 0.00121 -0.00493
S7 -0.00218 0.00174 -0.00023
S8 0.00042 -0.00008 0.00283
S9 -0.00007 -0.00001 -0.00167
S10 0.00052 -0.00002 0.00154
S11 0.00150 0.00019 0.00095
S12 -0.00169 -0.00066 -0.00033
S13 0.00086 0.00610 -0.00202
S14 0.00577 -0.00209 -0.00627
S15 -0.13498 -0.01873 0.00406
S16 0.01396 0.01033 -0.00397
S17 -0.00138 -0.00062 0.00021
S18 0.00031 -0.00101 0.00217
S19 -0.00098 -0.00034 -0.00070
S20 0.00478 0.00481 0.01193
S21 0.00020 0.00041 -0.00070
S22 -0.00045 0.00056 0.00015
S23 0.00209 -0.00041 0.00244
S24 0.00011 -0.00029 0.00049
Ca1 0.01083 -0.01135 -0.00054
Ca2 0.01541 -0.01546 -0.00324
Se1 -0.00074 -0.00074 0.00114
Se2 -0.00027 -0.00084 -0.00014
Se3 0.00083 -0.00012 0.00271
Se4 0.00085 0.00061 -0.00004
Se5 -0.00073 0.00021 -0.00069
Se6 0.00111 0.00066 -0.00022
Se7 0.00024 -0.00148 0.00076
Se8 0.00078 0.00001 -0.00028
Hf1 0.00119 -0.00164 0.00339
Hf2 0.01784 0.00221 0.00466
Hf3 0.04423 0.02776 0.00542

S15 moved by -0.01500 0.00000 0.00001; energy -116395.497084
S1 0.00107 -0.00046 0.00061
S2 0.00155 -0.00011 0.00312
S3 -0.00600 0.00306 0.00917
S4 0.00016 -0.00098 0.00053
S5 -0.00863 -0.00153 0.00526
S6 -0.00713 -0.00095 0.00451
S7 0.00170 -0.00137 0.00086
S8 -0.00046 -0.00012 -0.00365
S9 0.00026 -0.00045 0.00116
S10 -0.00063 -0.00055 0.00063
S11 -0.00164 -0.00037 -0.00072
S12 0.00191 0.00068 -0.00002
S13 0.00034 -0.00701 0.00157
S14 -0.00662 0.00147 0.00758
S15 0.13242 0.01519 -0.00327
S16 -0.01432 -0.01070 0.00396
S17 -0.00150 -0.00055 0.00012
S18 0.00051 0.00046 -0.00120
S19 0.00057 0.00026 0.00028
S20 -0.00502 -0.00438 -0.01186
S21 -0.00128 -0.00011 0.00051
S22 -0.00056 0.00072 0.00079
S23 -0.00180 0.00080 -0.00410
S24 0.00010 0.00029 -0.00025
Ca1 -0.01035 0.01314 -0.00121
Ca2 -0.01675 0.01503 0.00299
Se1 -0.00046 -0.00001 0.00041
Se2 -0.00022 -0.00086 -0.00091
Se3 -0.00005 0.00073 -0.00261
Se4 0.00057 0.00061 0.00021
Se5 -0.00030 -0.00051 -0.00014
Se6 0.00075 0.00079 0.00009
Se7 0.00075 0.00091 -0.00172
Se8 0.00139 -0.00029 -0.00057
Hf1 -0.00077 0.00260 -0.00347
Hf2 -0.01757 -0.00094 -0.00405
Hf3 -0.04203 -0.02447 -0.00461

S15 moved by 0.00402 0.01445 0.00000; energy -116395.497150
S1 0.00017 -0.00012 -0.00084
S2 -0.00339 0.00062 -0.00226
S3 -0.00091 -0.00098 0.00239
S4 0.00024 0.00268 0.00103
S5 0.00125 -0.00261 -0.00173
S6 0.00476 -0.00010 -0.00496
S7 0.00133 0.01162 -0.00335
S8 0.00627 0.00640 0.01251
S9 0.00044 0.00086 0.00027
S10 0.00082 0.00018 0.00011
S11 0.00056 -0.00044 -0.00085
S12 -0.00132 0.00319 0.00002
S13 -0.00025 0.00544 -0.00100
S14 0.00603 -0.00036 -0.00429
S15 -0.05443 -0.11348 -0.00397
S16 0.00926 0.01521 -0.00397
S17 -0.00122 -0.00047 0.00010
S18 -0.00041 -0.00171 0.00131
S19 -0.00068 0.00002 -0.00023
S20 -0.00035 0.00202 0.00553
S21 -0.00037 0.00021 -0.00018
S22 -0.00052 0.00075 -0.00030
S23 -0.00127 0.00104 -0.00906
S24 0.00110 -0.00032 -0.00212
Ca1 -0.01061 0.01188 -0.00386
Ca2 -0.00999 0.01167 -0.00008
Se1 -0.00066 -0.00040 0.00110
Se2 -0.00021 -0.00062 -0.00016
Se3 0.00029 0.00034 0.00049
Se4 0.00067 0.00065 -0.00001
Se5 -0.00054 -0.00010 -0.00086
Se6 0.00106 0.00051 -0.00018
Se7 0.00108 -0.00211 0.00122
Se8 0.00106 -0.00034 -0.00061
Hf1 -0.00031 -0.00154 0.00466
Hf2 0.00864 0.01455 0.00728
Hf3 0.04239 0.03586 0.00685

S15 moved by -0.00402 -0.01445 0.00000; energy -116395.497172
S1 0.00091 -0.00037 0.00064
S2 0.00210 -0.00125 0.00187
S3 0.00111 0.00192 -0.00180
S4 -0.00004 -0.00344 -0.00149
S5 -0.00133 0.00241 0.00180
S6 -0.00433 0.00036 0.00454
S7 -0.00176 -0.01101 0.00388
S8 -0.00615 -0.00638 -0.01306
S9 -0.00025 -0.00133 -0.00080
S10 -0.00092 -0.00074 0.00206
S11 -0.00068 0.00026 0.00111
S12 0.00162 -0.00329 -0.00027
S13 0.00133 -0.00625 0.00064
S14 -0.00670 -0.00024 0.00540
S15 0.04999 0.11121 0.00467
S16 -0.00967 -0.01551 0.00395
S17 -0.00166 -0.00070 0.00023
S18 0.00125 0.00114 -0.00029
S19 0.00025 -0.00011 -0.00022
S20 -0.00003 -0.00167 -0.00562
S21 -0.00070 0.00010 -0.00001
S22 -0.00048 0.00053 0.00124
S23 0.00154 -0.00060 0.00746
S24 -0.00089 0.00030 0.00233
Ca1 0.01152 -0.01092 0.00224
Ca2 0.00891 -0.01192 -0.00014
Se1 -0.00054 -0.00037 0.00045
Se2 -0.00029 -0.00108 -0.00088
Se3 0.00050 0.00027 -0.00036
Se4 0.00075 0.00056 0.00018
Se5 -0.00050 -0.00019 0.00004
Se6 0.00081 0.00093 0.00005
Se7 -0.00010 0.00155 -0.00217
Se8 0.00110 0.00007 -0.00023
Hf1 0.00071 0.00252 -0.00474
Hf2 -0.00830 -0.01347 -0.00669
Hf3 -0.03911 -0.03331 -0.00603

S15 moved by 0.00014 0.00326 0.01464; energy -116395.497200
S1 0.00120 -0.00011 0.00091
S2 0.00421 -0.00134 0.01085
S3 -0.00724 0.00306 0.00442
S4 -0.00060 0.00260 0.00233
S5 -0.00083 -0.00154 0.00180
S6 -0.00914 -0.00338 0.00386
S7 0.00050 -0.00335 -0.00056
S8 0.00790 0.00648 0.00511
S9 0.00037 -0.00005 0.00035
S10 0.00004 -0.00046 0.00083
S11 -0.00064 -0.00034 0.00097
S12 0.00012 -0.00236 -0.00082
S13 -0.00662 -0.00350 0.00614
S14 -0.00256 0.00107 -0.00073
S15 -0.00162 -0.02996 -0.11423
S16 0.00118 0.00154 -0.00012
S17 -0.00148 -0.00072 0.00040
S18 0.00148 0.00012 0.00032
S19 -0.00085 0.00007 0.00015
S20 0.00488 0.00675 0.00297
S21 0.00019 0.00022 -0.00125
S22 -0.00072 0.00056 0.00102
S23 0.00299 -0.00458 0.00501
S24 -0.00117 0.00024 0.00123
Ca1 -0.00063 0.00171 0.00276
Ca2 -0.00535 0.00467 0.00278
Se1 -0.00027 0.00004 0.00013
Se2 -0.00010 -0.00127 -0.00154
Se3 0.00221 -0.00006 0.00351
Se4 0.00044 0.00058 0.00031
Se5 -0.00047 -0.00032 -0.00015
Se6 0.00066 0.00083 0.00070
Se7 0.00075 0.00012 0.00154
Se8 0.00153 -0.00019 -0.00079
Hf1 -0.00063 0.00115 -0.00084
Hf2 -0.00375 0.00846 0.05061
Hf3 0.01399 0.01324 0.01002

S15 moved by -0.00014 -0.00326 -0.01464; energy -116395.497220
S1 -0.00011 -0.00038 -0.00109
S2 -0.00537 0.00069 -0.01087
S3 0.00718 -0.00203 -0.00364
S4 0.00079 -0.00343 -0.00281
S5 0.00072 0.00139 -0.00170
S6 0.00967 0.00372 -0.00434
S7 -0.00099 0.00371 0.00125
S8 -0.00773 -0.00642 -0.00580
S9 -0.00019 -0.00042 -0.00085
S10 -0.00014 -0.00010 0.00135
S11 0.00052 0.00016 -0.00069
S12 0.00012 0.00228 0.00047
S13 0.00764 0.00268 -0.00653
S14 0.00192 -0.00163 0.00177
S15 0.00130 0.02968 0.10973
S16 -0.00179 -0.00213 0.00019
S17 -0.00140 -0.00045 -0.00006
S18 -0.00064 -0.00069 0.00069
S19 0.00043 -0.00016 -0.00059
S20 -0.00513 -0.00627 -0.00309
S21 -0.00127 0.00009 0.00108
S22 -0.00028 0.00071 -0.00006
S23 -0.00264 0.00492 -0.00658
S24 0.00138 -0.00022 -0.00097
Ca1 0.00203 -0.00095 -0.00417
Ca2 0.00372 -0.00447 -0.00275
Se1 -0.00092 -0.00080 0.00142
Se2 -0.00038 -0.00045 0.00048
Se3 -0.00148 0.00068 -0.00347
Se4 0.00097 0.00064 -0.00014
Se5 -0.00057 0.00002 -0.00068
Se6 0.00121 0.00061 -0.00082
Se7 0.00026 -0.00068 -0.00241
Se8 0.00063 -0.00008 -0.00006
Hf1 0.00104 -0.00019 0.00066
Hf2 0.00388 -0.00710 -0.04559
Hf3 -0.01437 -0.01291 -0.00932

S16 moved by 0.01500 0.00000 -0.00001; energy -116395.497144
S1 -0.00058 -0.00134 -0.00097
S2 -0.00045 0.00003 -0.00043
S3 0.00177 -0.00089 0.00173
S4 0.00075 -0.00335 0.00262
S5 -0.00458 0.00002 0.00173
S6 0.00116 0.00431 0.00433
S7 0.02185 0.00179 0.00766
S8 0.00421 0.00354 -0.00546
S9 0.00084 0.00317 -0.00662
S10 0.00011 -0.00016 0.00123
S11 0.00521 -0.00436 -0.00718
S12 -0.00013 -0.00002 -0.00073
S13 -0.00040 0.00059 0.00130
S14 0.00090 0.00084 0.00019
S15 0.01395 0.00565 0.00025
S16 -0.12418 -0.05786 -0.00220
S17 -0.00138 -0.00034 0.00039
S18 0.00077 -0.00068 0.00040
S19 0.00735 0.00179 0.00192
S20 0.00042 0.00098 -0.00284
S21 -0.00108 -0.00058 -0.00045
S22 -0.00079 -0.00009 0.00320
S23 -0.00037 0.00093 -0.00056
S24 0.00120 0.00483 0.00114
Ca1 0.01359 -0.00746 -0.00536
Ca2 0.00032 -0.00046 -0.00015
Se1 -0.00103 -0.00076 0.00121
Se2 0.00024 -0.00097 -0.00077
Se3 0.00087 0.00215 -0.00100
Se4 0.00077 0.00066 -0.00010
Se5 -0.00037 -0.00007 -0.00057
Se6 0.00087 0.00087 -0.00010
Se7 0.00045 -0.00035 -0.00094
Se8 0.00116 -0.00043 -0.00049
Hf1 0.01520 0.00737 0.00978
Hf2 -0.00203 -0.00221 0.00187
Hf3 0.04338 0.04288 -0.00405

S16 moved by -0.01500 0.00000 0.00001; energy -116395.497147
S1 0.00171 0.00087 0.00086
S2 -0.00079 -0.00066 0.00019
S3 -0.00163 0.00180 -0.00103
S4 -0.00055 0.00254 -0.00302
S5 0.00460 -0.00011 -0.00166
S6 -0.00075 -0.00401 -0.00474
S7 -0.02275 -0.00143 -0.00723
S8 -0.00421 -0.00367 0.00473
S9 -0.00068 -0.00363 0.00608
S10 -0.00021 -0.00040 0.00095
S11 -0.00539 0.00413 0.00740
S12 0.00036 -0.00003 0.00035
S13 0.00147 -0.00137 -0.00166
S14 -0.00147 -0.00137 0.00085
S15 -0.01433 -0.00612 0.00011
S16 0.12459 0.06151 0.00219
S17 -0.00149 -0.00082 -0.00006
S18 0.00008 0.00012 0.00064
S19 -0.00759 -0.00181 -0.00226
S20 -0.00076 -0.00061 0.00275
S21 -0.00001 0.00088 0.00028
S22 -0.00020 0.00138 -0.00222
S23 0.00070 -0.00057 -0.00104
S24 -0.00094 -0.00476 -0.00098
Ca1 -0.01119 0.00745 0.00372
Ca2 -0.00200 0.00066 0.00014
Se1 -0.00016 0.00000 0.00034
Se2 -0.00073 -0.00073 -0.00030
Se3 -0.00008 -0.00154 0.00108
Se4 0.00063 0.00056 0.00028
Se5 -0.00067 -0.00022 -0.00026
Se6 0.00099 0.00057 -0.00002
Se7 0.00056 -0.00021 0.00000
Se8 0.00101 0.00015 -0.00037
Hf1 -0.01479 -0.00649 -0.01023
Hf2 0.00222 0.00344 -0.00132
Hf3 -0.04557 -0.04548 0.00544

S16 moved by 0.00402 0.01445 0.00000; energy -116395.496678
S1 -0.00135 -0.00158 -0.00225
S2 -0.00040 0.00018 -0.00047
S3 0.00003 0.00093 -0.00012
S4 0.00070 0.00215 -0.00711
S5 0.00346 0.01514 0.00767
S6 0.00163 0.01063 0.00579
S7 0.00556 -0.00026 0.00431
S8 0.00161 0.00153 -0.00393
S9 0.00004 0.00564 -0.00904
S10 0.00011 -0.00037 0.00138
S11 -0.00047 -0.00137 0.00064
S12 -0.00046 0.00093 -0.00137
S13 -0.00088 -0.00032 0.00126
S14 0.00113 0.00057 -0.00047
S15 0.01362 0.01383 -0.00088
S16 -0.08893 -0.16827 0.00269
S17 -0.00124 -0.00036 0.00029
S18 0.00111 -0.00096 0.00124
S19 0.00396 0.00048 -0.00027
S20 0.00287 0.00245 -0.00452
S21 -0.00050 0.00033 -0.00065
S22 -0.00120 -0.00021 0.00285
S23 -0.00095 0.00430 0.00341
S24 0.00279 0.00128 -0.00006
Ca1 -0.00794 0.01164 -0.00037
Ca2 0.00131 0.02577 -0.00288
Se1 -0.00145 -0.00106 0.00163
Se2 -0.00015 -0.00099 -0.00013
Se3 0.00087 0.00032 -0.00013
Se4 0.00086 0.00058 -0.00021
Se5 -0.00021 -0.00001 -0.00055
Se6 0.00127 0.00085 -0.00017
Se7 0.00061 -0.00021 -0.00103
Se8 0.00073 -0.00024 -0.00064
Hf1 0.01119 0.01835 0.00860
Hf2 -0.00158 -0.00283 0.00328
Hf3 0.05225 0.06115 -0.00777

S16 moved by -0.00402 -0.01445 0.00000; energy -116395.496671
S1 0.00246 0.00111 0.00212
S2 -0.00084 -0.00082 0.00024
S3 0.00007 0.00003 0.00078
S4 -0.00052 -0.00295 0.00660
S5 -0.00350 -0.01565 -0.00774
S6 -0.00125 -0.01051 -0.00632
S7 -0.00587 0.00074 -0.00367
S8 -0.00156 -0.00162 0.00316
S9 0.00016 -0.00606 0.00834
S10 -0.00022 -0.00020 0.00081
S11 0.00022 0.00128 -0.00027
S12 0.00068 -0.00095 0.00098
S13 0.00197 -0.00048 -0.00164
S14 -0.00173 -0.00112 0.00151
S15 -0.01421 -0.01441 0.00125
S16 0.09284 0.16967 -0.00320
S17 -0.00163 -0.00080 0.00005
S18 -0.00025 0.00037 -0.00017
S19 -0.00437 -0.00058 -0.00016
S20 -0.00323 -0.00207 0.00445
S21 -0.00057 -0.00001 0.00048
S22 0.00022 0.00149 -0.00180
S23 0.00126 -0.00388 -0.00492
S24 -0.00254 -0.00123 0.00026
Ca1 0.00952 -0.01083 -0.00105
Ca2 -0.00272 -0.02305 0.00265
Se1 0.00024 0.00029 -0.00006
Se2 -0.00035 -0.00071 -0.00091
Se3 -0.00010 0.00024 0.00026
Se4 0.00056 0.00064 0.00038
Se5 -0.00082 -0.00028 -0.00028
Se6 0.00060 0.00060 0.00005
Se7 0.00040 -0.00035 0.00010
Se8 0.00145 -0.00005 -0.00022
Hf1 -0.01086 -0.01723 -0.00887
Hf2 0.00179 0.00401 -0.00277
Hf3 -0.05730 -0.06464 0.00959

S16 moved by 0.00014 0.00326 0.01464; energy -116395.497409
S1 0.00432 0.00112 0.00513
S2 -0.00051 -0.00035 0.00126
S3 0.00124 -0.00082 0.00074
S4 -0.00062 -0.00571 0.00176
S5 0.00262 0.00113 0.00055
S6 0.00361 0.00884 0.00187
S7 0.00828 0.00139 0.00038
S8 -0.00219 -0.00493 0.00228
S9 0.00000 -0.00483 0.00236
S10 0.00000 -0.00063 0.00141
S11 -0.00858 0.00503 0.00647
S12 -0.00044 0.00055 -0.00253
S13 -0.00038 -0.00007 0.00027
S14 -0.00052 -0.00017 -0.00010
S15 -0.00157 -0.00022 0.00045
S16 -0.01634 -0.03189 -0.08346
S17 -0.00134 -0.00034 0.00023
S18 0.00081 -0.00068 0.00045
S19 0.00214 -0.00021 -0.00206
S20 -0.00526 -0.00113 0.00185
S21 -0.00017 0.00063 0.00061
S22 -0.00012 0.00081 0.00607
S23 -0.00060 0.00395 0.00315
S24 -0.00012 0.00222 0.00099
Ca1 -0.00545 0.00434 0.00670
Ca2 -0.00041 0.00291 0.00427
Se1 -0.00021 -0.00027 0.00038
Se2 -0.00075 -0.00077 -0.00108
Se3 -0.00037 -0.00139 0.00059
Se4 0.00034 0.00058 0.00026
Se5 -0.00056 -0.00010 -0.00038
Se6 0.00050 0.00087 0.00038
Se7 -0.00010 -0.00054 -0.00040
Se8 0.00188 -0.00108 -0.00091
Hf1 0.00543 0.00543 0.03452
Hf2 0.00174 0.00233 0.00084
Hf3 0.01371 0.01401 0.00471

S16 moved by -0.00014 -0.00326 -0.01464; energy -116395.497392
S1 -0.00333 -0.00166 -0.00546
S2 -0.00074 -0.00028 -0.00151
S3 -0.00111 0.00174 -0.00006
S4 0.00081 0.00504 -0.00219
S5 -0.00269 -0.00121 -0.00043
S6 -0.00329 -0.00872 -0.00234
S7 -0.00875 -0.00094 0.00031
S8 0.00218 0.00476 -0.00303
S9 0.00021 0.00442 -0.00291
S10 -0.00010 0.00007 0.00077
S11 0.00869 -0.00533 -0.00638
S12 0.00067 -0.00059 0.00214
S13 0.00144 -0.00070 -0.00062
S14 -0.00005 -0.00039 0.00112
S15 0.00134 -0.00013 -0.00013
S16 0.01642 0.03107 0.08736
S17 -0.00153 -0.00083 0.00010
S18 0.00001 0.00011 0.00058
S19 -0.00266 0.00010 0.00159
S20 0.00488 0.00152 -0.00198
S21 -0.00090 -0.00033 -0.00081
S22 -0.00089 0.00044 -0.00521
S23 0.00090 -0.00346 -0.00467
S24 0.00037 -0.00222 -0.00078
Ca1 0.00674 -0.00339 -0.00816
Ca2 -0.00129 -0.00277 -0.00437
Se1 -0.00098 -0.00049 0.00117
Se2 0.00027 -0.00094 0.00003
Se3 0.00116 0.00203 -0.00049
Se4 0.00109 0.00064 -0.00009
Se5 -0.00048 -0.00019 -0.00045
Se6 0.00137 0.00057 -0.00051
Se7 0.00112 -0.00002 -0.00053
Se8 0.00028 0.00082 0.00006
Hf1 -0.00589 -0.00445 -0.03830
Hf2 -0.00157 -0.00116 -0.00020
Hf3 -0.01370 -0.01315 -0.00364

S17 moved by 0.01500 0.00000 -0.00001; energy -116395.497413
S1 0.00718 -0.00364 -0.00396
S2 0.00077 0.00000 -0.00011
S3 0.00000 0.00058 0.00036
S4 0.00149 -0.00021 -0.00103
S5 -0.00002 -0.00009 0.00025
S6 0.00024 0.00022 -0.00040
S7 -0.00004 0.00019 -0.00022
S8 0.00002 -0.00003 -0.00053
S9 0.00018 -0.00002 0.00048
S10 -0.00067 -0.00013 0.00058
S11 -0.00024 0.00015 0.00189
S12 0.00069 0.00049 0.00215
S13 0.00065 -0.00045 0.00012
S14 -0.00055 -0.00074 0.00043
S15 -0.00013 -0.00002 0.00010
S16 -0.00019 -0.00003 0.00008
S17 -0.08673 -0.06794 0.02150
S18 0.00049 -0.00012 0.00038
S19 -0.00027 -0.00016 -0.00037
S20 -0.00026 0.00020 -0.00002
S21 -0.00087 -0.00087 0.00016
S22 0.01043 0.00615 -0.00007
S23 -0.00051 0.00019 -0.00200
S24 -0.00005 0.00015 0.00016
Ca1 0.00055 0.00039 -0.00072
Ca2 -0.00095 0.00027 0.00068
Se1 -0.01083 0.01401 -0.00646
Se2 -0.00002 0.00014 0.00038
Se3 0.00116 0.00157 -0.00081
Se4 0.02224 0.00557 0.02032
Se5 -0.00120 -0.00135 0.00382
Se6 0.00014 0.00484 -0.00049
Se7 0.00252 -0.00005 -0.00189
Se8 0.05361 0.04041 -0.03573
Hf1 0.00092 -0.00020 0.00026
Hf2 0.00024 0.00051 0.00010
Hf3 0.00002 0.00002 0.00063

S17 moved by -0.01500 0.00000 0.00001; energy -116395.497442
S1 -0.00627 0.00318 0.00402
S2 -0.00202 -0.00061 -0.00015
S3 0.00012 0.00035 0.00032
S4 -0.00130 -0.00054 0.00061
S5 -0.00003 -0.00007 -0.00017
S6 0.00015 0.00007 0.00000
S7 -0.00042 0.00025 0.00086
S8 0.00002 -0.00010 -0.00025
S9 0.00003 -0.00046 -0.00100
S10 0.00061 -0.00046 0.00163
S11 0.00014 -0.00030 -0.00172
S12 -0.00049 -0.00053 -0.00256
S13 0.00042 -0.00034 -0.00048
S14 -0.00001 0.00018 0.00061
S15 -0.00025 -0.00044 0.00027
S16 -0.00030 -0.00040 -0.00004
S17 0.08672 0.06989 -0.02364
S18 0.00033 -0.00046 0.00063
S19 -0.00014 0.00008 -0.00007
S20 -0.00008 0.00021 -0.00010
S21 -0.00020 0.00119 -0.00036
S22 -0.01173 -0.00514 0.00122
S23 0.00085 0.00020 0.00045
S24 0.00026 -0.00015 0.00009
Ca1 0.00075 0.00049 -0.00077
Ca2 -0.00072 0.00002 -0.00077
Se1 0.00973 -0.01499 0.00782
Se2 -0.00049 -0.00186 -0.00145
Se3 -0.00039 -0.00101 0.00092
Se4 -0.02030 -0.00352 -0.01901
Se5 0.00014 0.00104 -0.00472
Se6 0.00178 -0.00346 0.00034
Se7 -0.00142 -0.00046 0.00090
Se8 -0.05453 -0.04413 0.03637
Hf1 -0.00062 0.00118 -0.00048
Hf2 -0.00006 0.00071 0.00044
Hf3 -0.00030 0.00040 0.00025

S17 moved by 0.00402 0.01445 0.00000; energy -116395.496838
S1 -0.00110 -0.00158 0.00147
S2 -0.00025 0.00036 -0.00097
S3 -0.00003 0.00040 0.00025
S4 0.00163 0.00003 -0.00110
S5 0.00000 -0.00014 0.00030
S6 0.00018 0.00045 -0.00057
S7 -0.00013 0.00040 0.00024
S8 0.00006 -0.00002 -0.00046
S9 0.00007 0.00043 0.00070
S10 -0.00060 -0.00016 0.00055
S11 -0.00008 0.00037 0.00168
S12 0.00023 0.00072 0.00195
S13 0.00074 -0.00020 0.00019
S14 -0.00095 -0.00050 0.00003
S15 -0.00021 -0.00005 -0.00001
S16 -0.00001 -0.00001 0.00023
S17 -0.08932 -0.14539 -0.02304
S18 0.00057 -0.00051 0.00049
S19 -0.00032 0.00019 0.00017
S20 -0.00019 0.00025 -0.00011
S21 -0.00083 0.00038 -0.00081
S22 0.00811 -0.00803 0.00164
S23 -0.00038 0.00014 -0.00194
S24 -0.00001 -0.00003 0.00019
Ca1 0.00058 0.00038 -0.00060
Ca2 -0.00091 0.00031 0.00066
Se1 -0.00899 0.03551 0.00835
Se2 -0.00062 -0.00072 0.00022
Se3 0.00101 0.00128 -0.00082
Se4 0.02718 0.03455 0.04316
Se5 -0.00125 -0.00209 0.00723
Se6 0.00269 0.01119 -0.00038
Se7 0.00166 -0.00032 -0.00101
Se8 0.06262 0.07277 -0.03735
Hf1 -0.00156 -0.00071 -0.00182
Hf2 0.00037 0.00032 0.00078
Hf3 0.00002 0.00005 0.00051

S17 moved by -0.00402 -0.01445 0.00000; energy -116395.496855
S1 0.00211 0.00115 -0.00164
S2 -0.00095 -0.00099 0.00070
S3 0.00015 0.00053 0.00043
S4 -0.00144 -0.00078 0.00066
S5 -0.00006 -0.00002 -0.00022
S6 0.00022 -0.00017 0.00018
S7 -0.00033 0.00004 0.00039
S8 -0.00002 -0.00011 -0.00031
S9 0.00014 -0.00092 -0.00121
S10 0.00048 -0.00041 0.00164
S11 -0.00003 -0.00051 -0.00147
S12 -0.00001 -0.00077 -0.00231
S13 0.00034 -0.00058 -0.00056
S14 0.00036 -0.00004 0.00102
S15 -0.00017 -0.00041 0.00037
S16 -0.00049 -0.00042 -0.00021
S17 0.09003 0.14564 0.01744
S18 0.00027 -0.00008 0.00053
S19 -0.00009 -0.00026 -0.00061
S20 -0.00015 0.00016 -0.00003
S21 -0.00025 -0.00008 0.00067
S22 -0.00924 0.00940 -0.00086
S23 0.00071 0.00026 0.00038
S24 0.00022 0.00004 0.00005
Ca1 0.00073 0.00049 -0.00089
Ca2 -0.00077 -0.00002 -0.00073
Se1 0.00772 -0.03576 -0.00638
Se2 0.00014 -0.00102 -0.00134
Se3 -0.00023 -0.00069 0.00089
Se4 -0.02390 -0.03124 -0.03942
Se5 0.00021 0.00177 -0.00812
Se6 -0.00083 -0.01021 0.00022
Se7 -0.00063 -0.00021 0.00009
Se8 -0.06575 -0.07673 0.03881
Hf1 0.00196 0.00167 0.00168
Hf2 -0.00017 0.00089 -0.00022
Hf3 -0.00030 0.00037 0.00040

S17 moved by 0.00014 0.00326 0.01464; energy -116395.496784
S1 -0.00375 0.00212 0.00418
S2 -0.00029 -0.00049 -0.00010
S3 0.00032 0.00047 0.00023
S4 0.00085 -0.00040 -0.00077
S5 0.00010 -0.00016 0.00018
S6 0.00014 0.00044 -0.00047
S7 -0.00003 0.00037 0.00050
S8 -0.00009 -0.00007 -0.00029
S9 0.00019 0.00056 0.00021
S10 0.00085 -0.00065 0.00156
S11 0.00041 0.00044 0.00057
S12 0.00024 0.00048 -0.00062
S13 0.00039 -0.00064 0.00029
S14 -0.00032 -0.00068 0.00298
S15 -0.00015 -0.00028 0.00039
S16 0.00003 -0.00012 0.00011
S17 0.00297 -0.05923 -0.16493
S18 0.00020 -0.00012 0.00045
S19 -0.00001 0.00013 -0.00007
S20 -0.00016 0.00016 -0.00010
S21 -0.00095 -0.00037 0.00130
S22 -0.00402 -0.00682 0.00144
S23 -0.00001 -0.00007 -0.00103
S24 -0.00007 -0.00027 0.00029
Ca1 0.00079 0.00047 -0.00068
Ca2 -0.00074 0.00018 0.00007
Se1 -0.00863 0.02579 0.00333
Se2 -0.00128 -0.00155 -0.00081
Se3 0.00108 0.00056 -0.00056
Se4 0.05129 0.05495 0.11920
Se5 -0.00263 -0.00161 0.00284
Se6 0.00414 0.00393 -0.00042
Se7 -0.00070 -0.00020 0.00075
Se8 -0.03766 -0.01764 0.03146
Hf1 -0.00246 -0.00077 -0.00154
Hf2 0.00007 0.00080 -0.00007
Hf3 -0.00011 0.00028 0.00011

S17 moved by -0.00014 -0.00326 -0.01464; energy -116395.496820
S1 0.00474 -0.00256 -0.00433
S2 -0.00095 -0.00014 -0.00015
S3 -0.00020 0.00046 0.00045
S4 -0.00067 -0.00036 0.00032
S5 -0.00015 0.00000 -0.00011
S6 0.00026 -0.00015 0.00009
S7 -0.00043 0.00006 0.00013
S8 0.00013 -0.00006 -0.00050
S9 0.00002 -0.00105 -0.00073
S10 -0.00094 0.00008 0.00061
S11 -0.00053 -0.00061 -0.00031
S12 -0.00002 -0.00052 0.00022
S13 0.00069 -0.00013 -0.00067
S14 -0.00026 0.00015 -0.00203
S15 -0.00023 -0.00018 -0.00003
S16 -0.00052 -0.00031 -0.00009
S17 -0.00916 0.05266 0.15900
S18 0.00063 -0.00048 0.00056
S19 -0.00040 -0.00020 -0.00037
S20 -0.00018 0.00026 -0.00002
S21 -0.00012 0.00067 -0.00147
S22 0.00303 0.00793 -0.00050
S23 0.00034 0.00046 -0.00054
S24 0.00027 0.00027 -0.00005
Ca1 0.00052 0.00040 -0.00080
Ca2 -0.00093 0.00011 -0.00014
Se1 0.00730 -0.02598 -0.00159
Se2 0.00079 -0.00018 -0.00025
Se3 -0.00030 0.00004 0.00065
Se4 -0.04618 -0.04865 -0.11263
Se5 0.00163 0.00120 -0.00367
Se6 -0.00226 -0.00248 0.00034
Se7 0.00169 -0.00038 -0.00164
Se8 0.03959 0.01741 -0.03260
Hf1 0.00284 0.00174 0.00141
Hf2 0.00012 0.00040 0.00064
Hf3 -0.00018 0.00013 0.00080

S18 moved by 0.01500 0.00000 -0.00001; energy -116395.497533
S1 0.00083 -0.00010 0.00003
S2 -0.00066 -0.00079 0.00026
S3 0.00297 0.00531 -0.00224
S4 0.00015 -0.00032 0.00059
S5 -0.00006 -0.00003 0.00022
S6 -0.00032 0.00022 0.00039
S7 0.00192 -0.00046 -0.00287
S8 0.00399 -0.00556 0.00093
S9 0.00054 -0.00034 0.00034
S10 -0.00159 -0.00105 0.00154
S11 0.00002 -0.00017 0.00015
S12 0.00160 -0.00008 -0.00163
S13 -0.01455 0.00406 0.00253
S14 0.04952 -0.06888 -0.01656
S15 -0.00029 -0.00106 0.00145
S16 0.00010 0.00040 0.00029
S17 -0.00136 -0.00045 -0.00009
S18 -0.07321 0.07130 -0.01011
S19 0.04489 -0.00430 0.03365
S20 0.00130 0.00023 -0.00081
S21 -0.00042 0.00024 0.00018
S22 -0.00039 0.00079 0.00047
S23 0.00160 0.00124 0.00001
S24 -0.01389 -0.00279 -0.00726
Ca1 0.00100 0.00074 0.00063
Ca2 -0.00163 0.00170 0.00084
Se1 -0.00067 -0.00033 0.00081
Se2 -0.00080 -0.00060 -0.00071
Se3 0.00041 0.00035 0.00016
Se4 0.00064 0.00065 0.00013
Se5 -0.00021 -0.00026 -0.00020
Se6 0.00123 0.00025 0.00005
Se7 0.00019 0.00104 -0.00105
Se8 0.00106 -0.00057 -0.00042
Hf1 -0.00149 -0.00001 -0.00065
Hf2 -0.00266 -0.00066 0.00125
Hf3 0.00021 0.00031 -0.00231

S18 moved by -0.01500 0.00000 0.00001; energy -116395.497525
S1 0.00025 -0.00039 -0.00022
S2 -0.00058 0.00015 -0.00051
S3 -0.00289 -0.00445 0.00298
S4 0.00003 -0.00043 -0.00104
S5 -0.00001 -0.00012 -0.00015
S6 0.00073 0.00007 -0.00077
S7 -0.00234 0.00093 0.00348
S8 -0.00411 0.00530 -0.00171
S9 -0.00036 -0.00013 -0.00085
S10 0.00139 0.00047 0.00060
S11 -0.00015 -0.00001 0.00010
S12 -0.00136 0.00004 0.00120
S13 0.01579 -0.00502 -0.00294
S14 -0.04955 0.06947 0.01804
S15 -0.00009 0.00061 -0.00110
S16 -0.00059 -0.00082 -0.00026
S17 -0.00151 -0.00071 0.00042
S18 0.07320 -0.07271 0.01115
S19 -0.04506 0.00432 -0.03444
S20 -0.00154 0.00016 0.00068
S21 -0.00066 0.00006 -0.00037
S22 -0.00062 0.00050 0.00048
S23 -0.00123 -0.00079 -0.00154
S24 0.01411 0.00262 0.00747
Ca1 0.00031 0.00018 -0.00212
Ca2 0.00000 -0.00141 -0.00089
Se1 -0.00053 -0.00043 0.00075
Se2 0.00030 -0.00109 -0.00034
Se3 0.00037 0.00026 -0.00006
Se4 0.00077 0.00057 0.00005
Se5 -0.00082 -0.00003 -0.00062
Se6 0.00061 0.00119 -0.00018
Se7 0.00080 -0.00157 0.00010
Se8 0.00111 0.00028 -0.00043
Hf1 0.00190 0.00098 0.00053
Hf2 0.00280 0.00187 -0.00069
Hf3 -0.00047 0.00009 0.00320

S18 moved by 0.00402 0.01445 0.00000; energy -116395.496807
S1 0.00050 -0.00040 -0.00045
S2 -0.00123 -0.00065 -0.00008
S3 0.00543 0.00615 -0.00801
S4 -0.00015 -0.00054 -0.00025
S5 -0.00007 -0.00010 0.00004
S6 0.00009 0.00006 0.00006
S7 -0.00045 0.00007 0.00176
S8 -0.00266 -0.00298 -0.00181
S9 -0.00027 -0.00025 -0.00046
S10 -0.00021 -0.00054 0.00161
S11 -0.00013 0.00004 -0.00006
S12 -0.00020 -0.00009 -0.00030
S13 0.00167 0.03103 0.00472
S14 -0.04780 0.13823 0.03211
S15 -0.00093 -0.00169 0.00123
S16 -0.00056 -0.00062 -0.00017
S17 -0.00125 -0.00081 0.00032
S18 0.05217 -0.19179 -0.01558
S19 -0.00836 0.01167 -0.01157
S20 -0.00187 0.00537 0.00172
S21 -0.00054 0.00021 0.00006
S22 -0.00059 0.00098 0.00042
S23 0.00337 0.00021 -0.00039
S24 -0.00164 0.00100 -0.00389
Ca1 0.00147 0.00164 0.00156
Ca2 0.00124 -0.00164 -0.00197
Se1 -0.00101 -0.00066 0.00126
Se2 -0.00059 -0.00061 -0.00061
Se3 0.00041 0.00017 0.00008
Se4 0.00067 0.00066 -0.00057
Se5 -0.00011 0.00013 -0.00049
Se6 0.00095 0.00010 -0.00052
Se7 0.00169 0.00016 0.00139
Se8 0.00107 -0.00049 -0.00075
Hf1 0.00022 0.00100 0.00075
Hf2 -0.00027 0.00357 -0.00062
Hf3 -0.00007 0.00145 -0.00054

S18 moved by -0.00402 -0.01445 0.00000; energy -116395.496856
S1 0.00059 -0.00009 0.00025
S2 -0.00002 0.00001 -0.00017
S3 -0.00510 -0.00495 0.00855
S4 0.00034 -0.00022 -0.00020
S5 0.00002 -0.00007 0.00003
S6 0.00030 0.00021 -0.00043
S7 0.00001 0.00037 -0.00120
S8 0.00268 0.00297 0.00107
S9 0.00045 -0.00022 -0.00006
S10 0.00014 -0.00002 0.00057
S11 0.00000 -0.00023 0.00031
S12 0.00042 0.00004 -0.00007
S13 -0.00100 -0.03091 -0.00511
S14 0.04334 -0.12935 -0.02758
S15 0.00053 0.00121 -0.00082
S16 0.00002 0.00016 0.00020
S17 -0.00162 -0.00036 -0.00001
S18 -0.04736 0.18098 0.01311
S19 0.00798 -0.01209 0.01107
S20 0.00163 -0.00507 -0.00186
S21 -0.00055 0.00009 -0.00025
S22 -0.00042 0.00030 0.00051
S23 -0.00303 0.00018 -0.00116
S24 0.00180 -0.00108 0.00435
Ca1 -0.00016 -0.00069 -0.00300
Ca2 -0.00288 0.00188 0.00186
Se1 -0.00018 -0.00009 0.00030
Se2 0.00012 -0.00109 -0.00042
Se3 0.00038 0.00044 0.00001
Se4 0.00075 0.00056 0.00073
Se5 -0.00094 -0.00043 -0.00035
Se6 0.00091 0.00138 0.00038
Se7 -0.00067 -0.00071 -0.00230
Se8 0.00109 0.00022 -0.00009
Hf1 0.00017 -0.00001 -0.00082
Hf2 0.00047 -0.00232 0.00119
Hf3 -0.00018 -0.00098 0.00141

S18 moved by 0.00014 0.00326 0.01464; energy -116395.497179
S1 0.00044 -0.00016 -0.00050
S2 -0.00078 -0.00053 -0.00020
S3 0.00168 0.00055 -0.00046
S4 0.00065 -0.00019 -0.00108
S5 -0.00098 0.00018 -0.00031
S6 0.00078 0.00034 0.00039
S7 0.00454 0.00175 -0.00307
S8 -0.00020 -0.00117 -0.00184
S9 -0.00038 -0.00033 -0.00055
S10 0.00015 -0.00021 0.00263
S11 0.00011 -0.00040 -0.00020
S12 -0.00022 -0.00042 -0.00042
S13 0.00271 0.00408 -0.00170
S14 -0.02763 0.05486 0.03600
S15 0.00133 -0.00015 0.00006
S16 -0.00047 0.00040 -0.00027
S17 -0.00152 -0.00063 0.00015
S18 0.00620 -0.05868 -0.10896
S19 0.03662 0.00224 0.05071
S20 -0.00117 0.00278 0.00063
S21 -0.00064 0.00020 0.00008
S22 -0.00045 0.00069 0.00027
S23 0.00161 0.00052 -0.00049
S24 -0.02936 -0.01364 0.02709
Ca1 0.00211 0.00603 0.00145
Ca2 0.00278 -0.00032 0.00085
Se1 -0.00064 -0.00029 0.00089
Se2 -0.00028 -0.00092 -0.00029
Se3 0.00029 0.00029 -0.00037
Se4 0.00082 0.00057 -0.00004
Se5 -0.00068 -0.00040 -0.00050
Se6 0.00141 0.00028 0.00047
Se7 0.00051 0.00032 0.00101
Se8 0.00092 -0.00015 -0.00049
Hf1 -0.00046 -0.00011 0.00149
Hf2 -0.00025 0.00211 -0.00144
Hf3 0.00044 0.00052 -0.00100

S18 moved by -0.00014 -0.00326 -0.01464; energy -116395.497127
S1 0.00064 -0.00033 0.00030
S2 -0.00047 -0.00013 -0.00005
S3 -0.00154 0.00048 0.00107
S4 -0.00045 -0.00059 0.00066
S5 0.00095 -0.00037 0.00039
S6 -0.00038 -0.00008 -0.00077
S7 -0.00511 -0.00117 0.00362
S8 0.00018 0.00104 0.00103
S9 0.00057 -0.00013 0.00001
S10 -0.00022 -0.00035 -0.00043
S11 -0.00024 0.00021 0.00046
S12 0.00044 0.00037 0.00007
S13 -0.00185 -0.00493 0.00145
S14 0.02642 -0.05240 -0.03471
S15 -0.00164 -0.00029 0.00029
S16 -0.00006 -0.00085 0.00030
S17 -0.00134 -0.00054 0.00017
S18 -0.00275 0.05589 0.11845
S19 -0.03905 -0.00335 -0.05910
S20 0.00086 -0.00237 -0.00070
S21 -0.00045 0.00011 -0.00026
S22 -0.00055 0.00058 0.00067
S23 -0.00131 -0.00012 -0.00107
S24 0.02995 0.01376 -0.02763
Ca1 -0.00080 -0.00513 -0.00295
Ca2 -0.00449 0.00058 -0.00098
Se1 -0.00055 -0.00046 0.00067
Se2 -0.00020 -0.00080 -0.00074
Se3 0.00050 0.00031 0.00047
Se4 0.00059 0.00064 0.00020
Se5 -0.00037 0.00009 -0.00034
Se6 0.00047 0.00117 -0.00059
Se7 0.00048 -0.00087 -0.00191
Se8 0.00124 -0.00011 -0.00036
Hf1 0.00086 0.00113 -0.00157
Hf2 0.00042 -0.00086 0.00193
Hf3 -0.00077 -0.00010 0.00196

S19 moved by 0.01500 0.00000 -0.00001; energy -116395.496724
S1 0.00018 -0.00067 -0.00042
S2 -0.00032 0.00012 -0.00034
S3 0.00042 0.00082 -0.00008
S4 0.00262 -0.00105 -0.00064
S5 0.00048 -0.00136 0.00073
S6 0.00035 -0.00120 -0.00022
S7 0.01422 -0.01274 -0.00682
S8 -0.00006 0.00062 0.00007
S9 0.00126 0.00029 -0.00226
S10 0.00141 0.00005 0.00194
S11 0.00033 -0.00024 0.00066
S12 -0.00067 0.00013 0.00011
S13 0.00240 -0.00046 0.00499
S14 -0.01093 0.01489 -0.01024
S15 -0.00095 -0.00048 -0.00042
S16 0.00712 0.00203 0.00186
S17 -0.00150 -0.00069 0.00038
S18 0.04542 -0.02127 0.04392
S19 -0.18148 -0.00399 0.02829
S20 0.00003 -0.00048 -0.00099
S21 -0.00055 0.00017 -0.00034
S22 -0.00059 0.00062 0.00075
S23 -0.00011 0.00017 -0.00166
S24 0.10997 0.02888 -0.05639
Ca1 -0.00025 0.00045 -0.00202
Ca2 0.00652 -0.00672 0.00024
Se1 -0.00091 -0.00070 0.00116
Se2 -0.00010 -0.00094 -0.00042
Se3 0.00042 0.00024 -0.00012
Se4 0.00107 0.00066 -0.00035
Se5 -0.00051 -0.00005 -0.00051
Se6 0.00094 0.00090 -0.00016
Se7 0.00045 -0.00099 -0.00088
Se8 0.00096 -0.00008 -0.00059
Hf1 -0.00024 0.00195 0.00005
Hf2 0.00036 0.00038 0.00116
Hf3 0.00224 0.00075 -0.00043

S19 moved by -0.01500 0.00000 0.00001; energy -116395.496766
S1 0.00092 0.00020 0.00024
S2 -0.00091 -0.00075 0.00010
S3 -0.00028 0.00013 0.00075
S4 -0.00238 0.00030 0.00023
S5 -0.00051 0.00117 -0.00065
S6 0.00009 0.00147 -0.00012
S7 -0.01421 0.01323 0.00733
S8 0.00008 -0.00072 -0.00086
S9 -0.00112 -0.00076 0.00175
S10 -0.00150 -0.00060 0.00023
S11 -0.00046 0.00005 -0.00041
S12 0.00088 -0.00018 -0.00049
S13 -0.00138 -0.00033 -0.00532
S14 0.01047 -0.01538 0.01120
S15 0.00059 0.00005 0.00076
S16 -0.00782 -0.00247 -0.00192
S17 -0.00137 -0.00048 -0.00005
S18 -0.04454 0.02076 -0.04195
S19 0.17393 0.00195 -0.02367
S20 -0.00034 0.00086 0.00086
S21 -0.00052 0.00013 0.00017
S22 -0.00041 0.00065 0.00020
S23 0.00042 0.00021 0.00009
S24 -0.10262 -0.02735 0.05089
Ca1 0.00155 0.00055 0.00061
Ca2 -0.00860 0.00735 -0.00033
Se1 -0.00028 -0.00005 0.00038
Se2 -0.00040 -0.00076 -0.00065
Se3 0.00036 0.00037 0.00023
Se4 0.00034 0.00056 0.00053
Se5 -0.00053 -0.00024 -0.00031
Se6 0.00092 0.00054 0.00003
Se7 0.00055 0.00041 -0.00007
Se8 0.00121 -0.00020 -0.00027
Hf1 0.00063 -0.00108 -0.00024
Hf2 -0.00019 0.00084 -0.00058
Hf3 -0.00261 -0.00045 0.00132

S19 moved by 0.00402 0.01445 0.00000; energy -116395.497485
S1 0.00014 -0.00040 -0.00006
S2 -0.00023 -0.00012 -0.00012
S3 0.00082 0.00220 -0.00001
S4 0.00286 -0.00051 -0.00003
S5 -0.00158 0.00224 -0.00177
S6 0.00053 0.00116 -0.00006
S7 -0.01135 -0.00871 0.00667
S8 -0.00010 0.00124 0.00062
S9 0.00133 -0.00015 -0.00131
S10 0.00028 -0.00017 0.00143
S11 -0.00048 -0.00029 0.00028
S12 -0.00009 -0.00004 -0.00012
S13 0.00032 -0.00173 0.00401
S14 0.00269 0.01474 0.01309
S15 -0.00069 -0.00016 0.00012
S16 0.00347 0.00040 0.00034
S17 -0.00157 -0.00036 0.00033
S18 0.00832 0.00702 0.01210
S19 -0.05078 -0.06753 -0.00887
S20 -0.00030 -0.00033 -0.00125
S21 -0.00052 0.00010 -0.00019
S22 -0.00039 0.00087 0.00059
S23 0.00024 -0.00004 -0.00134
S24 0.04704 0.03496 -0.02182
Ca1 0.00032 0.01100 -0.00071
Ca2 -0.00578 0.00295 -0.00188
Se1 -0.00061 -0.00043 0.00081
Se2 -0.00008 -0.00093 -0.00048
Se3 0.00042 0.00017 0.00011
Se4 0.00092 0.00058 0.00008
Se5 -0.00057 -0.00023 -0.00041
Se6 0.00081 0.00102 -0.00001
Se7 0.00016 -0.00030 -0.00119
Se8 0.00103 -0.00029 -0.00039
Hf1 0.00165 0.00155 0.00071
Hf2 -0.00008 0.00026 0.00088
Hf3 0.00185 0.00026 -0.00013

S19 moved by -0.00402 -0.01445 0.00000; energy -116395.497477
S1 0.00095 -0.00008 -0.00013
S2 -0.00102 -0.00052 -0.00013
S3 -0.00073 -0.00129 0.00071
S4 -0.00273 -0.00024 -0.00043
S5 0.00149 -0.00235 0.00180
S6 -0.00013 -0.00088 -0.00030
S7 0.01084 0.00894 -0.00629
S8 0.00013 -0.00136 -0.00141
S9 -0.00119 -0.00031 0.00082
S10 -0.00039 -0.00039 0.00073
S11 0.00036 0.00011 -0.00002
S12 0.00031 0.00000 -0.00025
S13 0.00082 0.00105 -0.00442
S14 -0.00329 -0.01562 -0.01194
S15 0.00031 -0.00031 0.00027
S16 -0.00400 -0.00090 -0.00031
S17 -0.00130 -0.00082 0.00000
S18 -0.00754 -0.00775 -0.01075
S19 0.05020 0.06973 0.00873
S20 -0.00004 0.00074 0.00114
S21 -0.00055 0.00021 0.00001
S22 -0.00061 0.00041 0.00035
S23 0.00010 0.00044 -0.00022
S24 -0.04617 -0.03557 0.02193
Ca1 0.00087 -0.01102 -0.00105
Ca2 0.00409 -0.00282 0.00180
Se1 -0.00059 -0.00033 0.00075
Se2 -0.00042 -0.00077 -0.00057
Se3 0.00037 0.00044 -0.00001
Se4 0.00049 0.00065 0.00009
Se5 -0.00047 -0.00006 -0.00041
Se6 0.00106 0.00042 -0.00012
Se7 0.00085 -0.00025 0.00028
Se8 0.00114 0.00002 -0.00045
Hf1 -0.00129 -0.00061 -0.00085
Hf2 0.00028 0.00093 -0.00033
Hf3 -0.00221 0.00016 0.00100

S19 moved by 0.00014 0.00326 0.01464; energy -116395.497046
S1 0.00016 -0.00057 0.00009
S2 -0.00042 -0.00031 0.00002
S3 -0.00065 -0.00222 0.00195
S4 -0.00131 -0.00030 -0.00187
S5 0.00018 -0.00044 0.00007
S6 0.00011 0.00027 -0.00046
S7 -0.02042 0.00714 0.01449
S8 0.00065 -0.00081 0.00007
S9 0.00038 -0.00011 0.00104
S10 0.00027 -0.00040 0.00167
S11 -0.00083 0.00020 0.00017
S12 -0.00002 0.00038 -0.00009
S13 0.00152 -0.00099 -0.00014
S14 -0.00730 0.04344 0.02027
S15 -0.00072 -0.00006 0.00054
S16 0.00231 -0.00077 -0.00171
S17 -0.00161 -0.00009 0.00024
S18 0.03418 -0.01799 0.06405
S19 0.01982 -0.03209 -0.13509
S20 0.00031 -0.00038 0.00000
S21 -0.00060 0.00006 -0.00024
S22 -0.00056 0.00077 0.00062
S23 -0.00090 -0.00032 -0.00071
S24 -0.02844 -0.00002 0.03533
Ca1 0.00098 0.00363 -0.00077
Ca2 -0.00302 -0.00076 0.00052
Se1 -0.00056 -0.00055 0.00067
Se2 0.00012 -0.00086 -0.00026
Se3 0.00049 -0.00010 0.00006
Se4 0.00067 0.00059 0.00059
Se5 -0.00054 -0.00017 -0.00044
Se6 0.00042 0.00078 0.00026
Se7 0.00058 0.00000 -0.00141
Se8 0.00100 -0.00023 -0.00017
Hf1 0.00336 0.00141 0.00021
Hf2 0.00033 0.00067 0.00083
Hf3 0.00004 0.00121 -0.00044

S19 moved by -0.00014 -0.00326 -0.01464; energy -116395.497087
S1 0.00092 0.00009 -0.00028
S2 -0.00081 -0.00033 -0.00027
S3 0.00080 0.00315 -0.00128
S4 0.00155 -0.00046 0.00143
S5 -0.00022 0.00025 0.00001
S6 0.00031 -0.00002 0.00008
S7 0.02041 -0.00653 -0.01401
S8 -0.00063 0.00067 -0.00086
S9 -0.00025 -0.00035 -0.00161
S10 -0.00037 -0.00016 0.00049
S11 0.00072 -0.00040 0.00007
S12 0.00026 -0.00043 -0.00028
S13 -0.00065 0.00023 -0.00027
S14 0.00705 -0.04322 -0.01843
S15 0.00038 -0.00038 -0.00018
S16 -0.00269 0.00040 0.00175
S17 -0.00126 -0.00108 0.00008
S18 -0.03142 0.01801 -0.05514
S19 -0.02586 0.03041 0.12793
S20 -0.00063 0.00080 -0.00012
S21 -0.00048 0.00025 0.00006
S22 -0.00045 0.00051 0.00033
S23 0.00118 0.00072 -0.00083
S24 0.03152 0.00026 -0.03687
Ca1 0.00033 -0.00286 -0.00074
Ca2 0.00141 0.00101 -0.00056
Se1 -0.00064 -0.00020 0.00089
Se2 -0.00061 -0.00085 -0.00079
Se3 0.00029 0.00072 0.00004
Se4 0.00074 0.00062 -0.00041
Se5 -0.00050 -0.00013 -0.00039
Se6 0.00144 0.00066 -0.00039
Se7 0.00041 -0.00055 0.00048
Se8 0.00117 -0.00005 -0.00069
Hf1 -0.00297 -0.00050 -0.00028
Hf2 -0.00013 0.00055 -0.00027
Hf3 -0.00033 -0.00077 0.00131

S20 moved by 0.01500 0.00000 -0.00001; energy -116395.496641
S1 0.00028 -0.00029 -0.00040
S2 0.00142 0.00087 -0.00597
S3 0.00933 0.00149 0.00136
S4 0.00023 -0.00010 -0.00058
S5 -0.00094 0.00180 -0.00477
S6 -0.00022 -0.00067 -0.00184
S7 -0.00047 0.00061 -0.00014
S8 0.09095 -0.09832 0.00707
S9 -0.00003 -0.00002 -0.00044
S10 0.00015 -0.00120 0.00056
S11 0.00020 -0.00019 0.00024
S12 -0.00044 0.00036 0.00029
S13 0.00792 0.00014 0.00073
S14 0.00088 -0.00220 0.00251
S15 0.00467 -0.00175 0.00554
S16 0.00032 0.00280 -0.00588
S17 -0.00153 -0.00058 0.00017
S18 0.00189 -0.00255 -0.00005
S19 -0.00003 -0.00022 0.00030
S20 -0.19037 0.08927 -0.02265
S21 -0.00046 0.00011 -0.00030
S22 -0.00059 0.00064 0.00028
S23 -0.00096 0.00100 -0.00072
S24 0.00070 -0.00025 0.00010
Ca1 -0.00134 0.00114 -0.00198
Ca2 -0.00085 -0.00049 -0.00010
Se1 -0.00049 -0.00032 0.00081
Se2 -0.00011 -0.00076 -0.00036
Se3 0.00052 0.00024 0.00024
Se4 0.00082 0.00058 0.00007
Se5 -0.00056 0.00020 -0.00030
Se6 0.00092 0.00070 0.00001
Se7 0.00145 0.00077 -0.00173
Se8 0.00107 -0.00014 -0.00044
Hf1 0.00112 0.00071 0.00219
Hf2 0.05593 0.01553 -0.00578
Hf3 0.01860 -0.00893 0.03193

S20 moved by -0.01500 0.00000 0.00001; energy -116395.496611
S1 0.00080 -0.00020 0.00021
S2 -0.00261 -0.00150 0.00575
S3 -0.00895 -0.00058 -0.00070
S4 -0.00004 -0.00065 0.00015
S5 0.00087 -0.00197 0.00482
S6 0.00058 0.00096 0.00146
S7 0.00006 -0.00025 0.00077
S8 -0.09403 0.10321 -0.00815
S9 0.00022 -0.00045 -0.00007
S10 -0.00026 0.00066 0.00162
S11 -0.00033 0.00001 0.00002
S12 0.00068 -0.00042 -0.00063
S13 -0.00690 -0.00097 -0.00115
S14 -0.00154 0.00163 -0.00150
S15 -0.00512 0.00132 -0.00529
S16 -0.00086 -0.00322 0.00587
S17 -0.00135 -0.00059 0.00016
S18 -0.00096 0.00187 0.00107
S19 -0.00040 0.00015 -0.00075
S20 0.19693 -0.09243 0.02221
S21 -0.00062 0.00019 0.00011
S22 -0.00041 0.00064 0.00067
S23 0.00136 -0.00050 -0.00085
S24 -0.00048 0.00025 0.00015
Ca1 0.00264 -0.00026 0.00050
Ca2 -0.00081 0.00076 0.00001
Se1 -0.00071 -0.00044 0.00075
Se2 -0.00038 -0.00094 -0.00069
Se3 0.00026 0.00036 -0.00014
Se4 0.00059 0.00064 0.00010
Se5 -0.00048 -0.00049 -0.00054
Se6 0.00094 0.00075 -0.00014
Se7 -0.00047 -0.00138 0.00086
Se8 0.00110 -0.00013 -0.00042
Hf1 -0.00071 0.00028 -0.00232
Hf2 -0.06009 -0.01571 0.00696
Hf3 -0.01852 0.00943 -0.03091

S20 moved by 0.00402 0.01445 0.00000; energy -116395.497309
S1 0.00047 -0.00040 -0.00035
S2 0.00481 0.00148 -0.00509
S3 0.00643 0.00005 0.00201
S4 0.00015 -0.00005 -0.00070
S5 0.00159 -0.00105 0.00326
S6 0.00010 -0.00060 0.00015
S7 0.00020 0.00114 0.00131
S8 -0.08182 0.08247 -0.00533
S9 0.00003 -0.00011 -0.00037
S10 -0.00019 -0.00059 0.00083
S11 0.00000 -0.00012 0.00007
S12 0.00012 -0.00037 0.00062
S13 0.00177 -0.00189 0.00169
S14 -0.00262 -0.00146 -0.00097
S15 0.00554 -0.00004 0.00785
S16 0.00066 0.00268 -0.00341
S17 -0.00147 -0.00053 0.00011
S18 0.00085 0.00426 0.00173
S19 -0.00080 -0.00043 -0.00057
S20 0.03786 -0.11713 0.02007
S21 -0.00052 0.00014 -0.00018
S22 -0.00046 0.00066 0.00015
S23 0.00179 0.00385 -0.00106
S24 -0.00017 0.00004 -0.00013
Ca1 -0.00044 0.00168 -0.00091
Ca2 0.00000 -0.00077 -0.00026
Se1 -0.00073 -0.00048 0.00114
Se2 -0.00041 -0.00061 -0.00022
Se3 0.00071 0.00020 0.00025
Se4 0.00082 0.00060 0.00004
Se5 -0.00039 -0.00006 -0.00025
Se6 0.00115 0.00069 -0.00023
Se7 0.00128 0.00073 -0.00322
Se8 0.00097 -0.00010 -0.00034
Hf1 -0.00009 0.00082 0.00221
Hf2 0.02628 0.01665 -0.00695
Hf3 -0.00347 0.00865 -0.01294

S20 moved by -0.00402 -0.01445 0.00000; energy -116395.497306
S1 0.00061 -0.00009 0.00015
S2 -0.00608 -0.00210 0.00489
S3 -0.00635 0.00095 -0.00137
S4 0.00003 -0.00070 0.00025
S5 -0.00161 0.00091 -0.00320
S6 0.00031 0.00089 -0.00055
S7 -0.00061 -0.00078 -0.00066
S8 0.07842 -0.08085 0.00427
S9 0.00016 -0.00036 -0.00014
S10 0.00007 0.00004 0.00136
S11 -0.00013 -0.00006 0.00019
S12 0.00011 0.00032 -0.00103
S13 -0.00073 0.00112 -0.00205
S14 0.00197 0.00106 0.00199
S15 -0.00596 -0.00044 -0.00754
S16 -0.00118 -0.00302 0.00328
S17 -0.00141 -0.00063 0.00022
S18 0.00003 -0.00499 -0.00074
S19 0.00040 0.00037 0.00014
S20 -0.03330 0.11601 -0.02044
S21 -0.00056 0.00017 -0.00001
S22 -0.00054 0.00062 0.00080
S23 -0.00147 -0.00359 -0.00049
S24 0.00039 -0.00003 0.00037
Ca1 0.00174 -0.00081 -0.00058
Ca2 -0.00168 0.00105 0.00016
Se1 -0.00046 -0.00028 0.00042
Se2 -0.00007 -0.00109 -0.00082
Se3 0.00008 0.00040 -0.00014
Se4 0.00059 0.00062 0.00013
Se5 -0.00066 -0.00023 -0.00058
Se6 0.00072 0.00075 0.00010
Se7 -0.00029 -0.00130 0.00232
Se8 0.00119 -0.00017 -0.00051
Hf1 0.00051 0.00017 -0.00230
Hf2 -0.02745 -0.01562 0.00781
Hf3 0.00320 -0.00828 0.01429

S20 moved by 0.00014 0.00326 0.01464; energy -116395.497188
S1 0.00072 -0.00019 0.00047
S2 -0.00974 -0.00401 0.00316
S3 0.00086 -0.00073 -0.00122
S4 -0.00006 -0.00046 0.00006
S5 -0.00114 0.00162 0.00467
S6 -0.00171 0.00127 0.00165
S7 0.00399 -0.00553 0.00169
S8 -0.02116 0.02151 -0.00090
S9 -0.00005 -0.00056 0.00000
S10 0.00019 0.00070 0.00081
S11 -0.00024 0.00014 0.00045
S12 0.00006 -0.00041 -0.00019
S13 -0.00359 -0.00097 -0.00055
S14 0.00065 -0.00014 -0.00017
S15 0.01236 0.00227 0.00397
S16 -0.00278 -0.00349 0.00231
S17 -0.00140 -0.00062 0.00012
S18 -0.00026 0.00287 0.00108
S19 -0.00127 -0.00108 -0.00005
S20 -0.00382 -0.00438 -0.11974
S21 -0.00027 0.00025 -0.00013
S22 -0.00040 0.00074 0.00075
S23 0.00043 -0.00014 -0.00147
S24 0.00151 -0.00010 0.00092
Ca1 -0.00083 0.00038 0.00017
Ca2 -0.00039 0.00037 0.00101
Se1 -0.00048 -0.00020 0.00090
Se2 -0.00020 -0.00104 -0.00096
Se3 0.00052 0.00020 0.00053
Se4 0.00060 0.00069 0.00009
Se5 -0.00035 0.00005 -0.00008
Se6 0.00118 0.00090 0.00047
Se7 -0.00369 -0.00070 0.00253
Se8 0.00137 -0.00038 -0.00056
Hf1 0.00056 0.00078 -0.00181
Hf2 0.00944 0.00198 0.01768
Hf3 0.01941 -0.01158 0.08233

S20 moved by -0.00014 -0.00326 -0.01464; energy -116395.497165
S1 0.00036 -0.00031 -0.00066
S2 0.00834 0.00328 -0.00343
S3 -0.00075 0.00163 0.00192
S4 0.00025 -0.00030 -0.00050
S5 0.00112 -0.00183 -0.00469
S6 0.00212 -0.00105 -0.00208
S7 -0.00454 0.00608 -0.00111
S8 0.02182 -0.02250 -0.00024
S9 0.00024 0.00009 -0.00052
S10 -0.00030 -0.00122 0.00136
S11 0.00011 -0.00032 -0.00019
S12 0.00020 0.00037 -0.00017
S13 0.00463 0.00018 0.00020
S14 -0.00118 -0.00049 0.00111
S15 -0.01295 -0.00281 -0.00371
S16 0.00232 0.00311 -0.00235
S17 -0.00147 -0.00054 0.00021
S18 0.00115 -0.00347 0.00002
S19 0.00082 0.00101 -0.00041
S20 0.00438 0.00411 0.12469
S21 -0.00080 0.00005 -0.00005
S22 -0.00060 0.00052 0.00020
S23 -0.00011 0.00060 -0.00011
S24 -0.00129 0.00009 -0.00069
Ca1 0.00215 0.00052 -0.00167
Ca2 -0.00132 -0.00014 -0.00111
Se1 -0.00070 -0.00057 0.00066
Se2 -0.00028 -0.00066 -0.00009
Se3 0.00026 0.00041 -0.00044
Se4 0.00081 0.00053 0.00008
Se5 -0.00068 -0.00031 -0.00073
Se6 0.00070 0.00055 -0.00059
Se7 0.00452 0.00003 -0.00338
Se8 0.00079 0.00011 -0.00029
Hf1 -0.00014 0.00024 0.00172
Hf2 -0.00907 -0.00071 -0.01692
Hf3 -0.02094 0.01376 -0.08605

S21 moved by 0.01500 0.00000 -0.00001; energy -116395.497053
S1 0.00225 0.00331 -0.00383
S2 -0.00071 -0.00155 -0.00190
S3 -0.00011 0.00056 0.00041
S4 -0.00028 -0.00220 0.00041
S5 -0.00032 -0.00080 0.00080
S6 0.00119 -0.00002 -0.00006
S7 0.00007 0.00041 0.00016
S8 0.00006 0.00001 -0.00037
S9 -0.00066 -0.00016 -0.00080
S10 -0.00014 -0.00080 0.00121
S11 0.00851 -0.01043 -0.00049
S12 -0.00004 0.00021 -0.00010
S13 0.00054 -0.00030 -0.00013
S14 -0.00034 -0.00027 0.00059
S15 0.00054 -0.00026 0.00092
S16 -0.00078 -0.00003 0.00034
S17 -0.00177 -0.00080 -0.00021
S18 0.00053 -0.00032 0.00041
S19 -0.00022 -0.00002 -0.00029
S20 -0.00009 0.00020 0.00021
S21 -0.13527 -0.03805 0.04009
S22 0.00289 0.00369 -0.00052
S23 0.00019 0.00007 -0.00065
S24 0.00012 0.00006 0.00009
Ca1 -0.00043 -0.00185 -0.00564
Ca2 -0.00106 0.00017 -0.00015
Se1 -0.00290 -0.00107 -0.00073
Se2 0.02253 0.00594 0.01282
Se3 0.09549 0.03407 -0.05368
Se4 0.00102 0.00061 0.00065
Se5 -0.00103 -0.00118 0.00492
Se6 0.00471 0.00924 0.00299
Se7 0.00102 0.00021 -0.00057
Se8 0.00116 0.00084 0.00004
Hf1 0.00285 0.00009 0.00231
Hf2 0.00056 0.00051 0.00045
Hf3 -0.00011 -0.00008 0.00028

S21 moved by -0.01500 0.00000 0.00001; energy -116395.497045
S1 -0.00129 -0.00377 0.00355
S2 -0.00054 0.00092 0.00166
S3 0.00023 0.00038 0.00027
S4 0.00046 0.00146 -0.00086
S5 0.00019 0.00065 -0.00069
S6 -0.00075 0.00029 -0.00027
S7 -0.00054 0.00001 0.00046
S8 -0.00002 -0.00013 -0.00041
S9 0.00082 -0.00029 0.00028
S10 0.00003 0.00023 0.00097
S11 -0.00902 0.01038 0.00078
S12 0.00026 -0.00025 -0.00028
S13 0.00053 -0.00048 -0.00024
S14 -0.00024 -0.00028 0.00043
S15 -0.00094 -0.00019 -0.00057
S16 0.00029 -0.00040 -0.00033
S17 -0.00110 -0.00038 0.00054
S18 0.00029 -0.00027 0.00060
S19 -0.00019 -0.00006 -0.00015
S20 -0.00025 0.00021 -0.00033
S21 0.13908 0.03852 -0.04537
S22 -0.00375 -0.00231 0.00143
S23 0.00014 0.00032 -0.00091
S24 0.00009 -0.00004 0.00015
Ca1 0.00171 0.00270 0.00418
Ca2 -0.00061 0.00012 0.00008
Se1 0.00170 0.00032 0.00232
Se2 -0.02293 -0.00708 -0.01336
Se3 -0.09930 -0.03445 0.05837
Se4 0.00041 0.00062 -0.00045
Se5 -0.00004 0.00089 -0.00580
Se6 -0.00281 -0.00787 -0.00318
Se7 0.00000 -0.00077 -0.00036
Se8 0.00099 -0.00111 -0.00090
Hf1 -0.00238 0.00095 -0.00237
Hf2 -0.00036 0.00069 0.00012
Hf3 -0.00017 0.00047 0.00064

S21 moved by 0.00402 0.01445 0.00000; energy -116395.496990
S1 0.00562 0.00323 -0.00156
S2 -0.00056 -0.00039 0.00045
S3 -0.00002 0.00048 0.00033
S4 -0.00094 0.00484 -0.00375
S5 0.00163 -0.00048 0.00033
S6 -0.00006 -0.00005 -0.00035
S7 -0.00033 0.00007 0.00028
S8 0.00010 -0.00007 -0.00037
S9 0.00003 -0.00029 -0.00038
S10 -0.00023 -0.00078 0.00129
S11 -0.01371 0.00142 0.00873
S12 -0.00002 0.00044 -0.00017
S13 0.00065 -0.00034 -0.00007
S14 -0.00034 -0.00023 0.00064
S15 0.00026 -0.00025 0.00045
S16 -0.00109 0.00021 0.00050
S17 -0.00253 -0.00013 -0.00056
S18 0.00054 -0.00026 0.00051
S19 -0.00020 -0.00009 -0.00032
S20 -0.00018 0.00020 0.00011
S21 -0.07400 -0.12953 -0.05634
S22 0.00173 0.00276 -0.00146
S23 0.00017 0.00020 -0.00088
S24 -0.00012 0.00012 0.00016
Ca1 -0.00002 -0.00047 -0.00302
Ca2 -0.00093 0.00023 0.00006
Se1 -0.00108 -0.00040 -0.00048
Se2 0.01406 0.09633 0.07055
Se3 0.05738 0.03205 -0.03251
Se4 0.00142 0.00105 -0.00028
Se5 -0.00477 -0.00089 0.00143
Se6 0.01212 -0.00996 0.01482
Se7 0.00029 -0.00049 -0.00068
Se8 0.00148 0.00124 0.00027
Hf1 0.00361 -0.00025 0.00204
Hf2 0.00016 0.00053 0.00018
Hf3 -0.00013 -0.00001 0.00004

S21 moved by -0.00402 -0.01445 0.00000; energy -116395.496976
S1 -0.00444 -0.00378 0.00145
S2 -0.00069 -0.00026 -0.00071
S3 0.00014 0.00046 0.00034
S4 0.00117 -0.00568 0.00340
S5 -0.00167 0.00034 -0.00026
S6 0.00041 0.00030 0.00000
S7 -0.00013 0.00036 0.00034
S8 -0.00006 -0.00005 -0.00041
S9 0.00015 -0.00021 -0.00016
S10 0.00012 0.00021 0.00089
S11 0.01364 -0.00144 -0.00845
S12 0.00025 -0.00048 -0.00021
S13 0.00042 -0.00044 -0.00029
S14 -0.00023 -0.00032 0.00039
S15 -0.00064 -0.00020 -0.00009
S16 0.00061 -0.00063 -0.00048
S17 -0.00037 -0.00103 0.00087
S18 0.00029 -0.00032 0.00049
S19 -0.00022 0.00002 -0.00012
S20 -0.00016 0.00021 -0.00023
S21 0.07335 0.13256 0.06065
S22 -0.00267 -0.00135 0.00231
S23 0.00016 0.00019 -0.00069
S24 0.00034 -0.00011 0.00008
Ca1 0.00132 0.00134 0.00153
Ca2 -0.00075 0.00006 -0.00012
Se1 -0.00012 -0.00038 0.00202
Se2 -0.01471 -0.10113 -0.07656
Se3 -0.05726 -0.03126 0.03302
Se4 -0.00001 0.00019 0.00044
Se5 0.00374 0.00058 -0.00217
Se6 -0.01007 0.01158 -0.01501
Se7 0.00074 -0.00005 -0.00025
Se8 0.00068 -0.00151 -0.00113
Hf1 -0.00321 0.00115 -0.00213
Hf2 0.00004 0.00067 0.00039
Hf3 -0.00015 0.00041 0.00085

S21 moved by 0.00014 0.00326 0.01464; energy -116395.496880
S1 -0.00065 0.00008 0.00064
S2 -0.00088 0.00070 0.00170
S3 0.00006 0.00069 0.00003
S4 0.00129 -0.00292 0.00029
S5 -0.00016 0.00018 0.00238
S6 0.00186 -0.00077 -0.00070
S7 -0.00045 0.00031 0.00037
S8 0.00011 -0.00012 -0.00039
S9 0.00005 0.00042 -0.00009
S10 -0.00011 -0.00024 0.00125
S11 -0.01587 0.01497 0.00367
S12 0.00000 0.00028 0.00004
S13 0.00044 -0.00042 0.00023
S14 -0.00036 -0.00023 0.00058
S15 -0.00073 -0.00016 -0.00097
S16 -0.00077 -0.00060 0.00093
S17 -0.00141 -0.00129 0.00157
S18 0.00070 -0.00020 0.00066
S19 -0.00045 -0.00008 -0.00037
S20 -0.00038 0.00017 -0.00007
S21 0.03284 -0.09481 -0.14146
S22 -0.00021 -0.00149 -0.00041
S23 0.00023 0.00037 -0.00115
S24 0.00006 -0.00025 0.00025
Ca1 -0.00101 0.00133 0.00036
Ca2 -0.00083 -0.00015 -0.00023
Se1 -0.00004 -0.00046 0.00010
Se2 -0.00729 0.09748 0.07326
Se3 -0.02998 -0.00730 0.02828
Se4 0.00173 0.00041 -0.00093
Se5 -0.00492 -0.00168 0.00169
Se6 0.02533 -0.00802 0.02721
Se7 0.00030 -0.00098 -0.00065
Se8 -0.00140 0.00263 0.00012
Hf1 0.00193 0.00121 0.00032
Hf2 0.00016 0.00010 0.00092
Hf3 0.00082 0.00085 0.00058

S21 moved by -0.00014 -0.00326 -0.01464; energy -116395.496843
S1 0.00171 -0.00053 -0.00083
S2 -0.00036 -0.00136 -0.00196
S3 0.00006 0.00024 0.00066
S4 -0.00112 0.00221 -0.00078
S5 -0.00001 -0.00032 -0.00227
S6 -0.00139 0.00102 0.00040
S7 -0.00003 0.00013 0.00027
S8 -0.00008 -0.00001 -0.00038
S9 0.00012 -0.00087 -0.00041
S10 0.00001 -0.00034 0.00093
S11 0.01518 -0.01500 -0.00333
S12 0.00023 -0.00032 -0.00043
S13 0.00064 -0.00036 -0.00060
S14 -0.00021 -0.00032 0.00044
S15 0.00033 -0.00030 0.00133
S16 0.00027 0.00018 -0.00090
S17 -0.00146 0.00013 -0.00128
S18 0.00012 -0.00038 0.00034
S19 0.00004 0.00001 -0.00006
S20 0.00004 0.00024 -0.00005
S21 -0.03103 0.10214 0.14773
S22 -0.00087 0.00272 0.00135
S23 0.00010 0.00002 -0.00040
S24 0.00015 0.00026 -0.00001
Ca1 0.00226 -0.00048 -0.00189
Ca2 -0.00083 0.00046 0.00015
Se1 -0.00112 -0.00031 0.00151
Se2 0.00675 -0.10633 -0.08176
Se3 0.02882 0.00803 -0.02683
Se4 -0.00030 0.00083 0.00116
Se5 0.00388 0.00149 -0.00266
Se6 -0.02384 0.00916 -0.02776
Se7 0.00074 0.00044 -0.00029
Se8 0.00361 -0.00291 -0.00096
Hf1 -0.00136 -0.00019 -0.00038
Hf2 0.00003 0.00111 -0.00038
Hf3 -0.00108 -0.00046 0.00030

S22 moved by 0.01500 0.00000 -0.00001; energy -116395.496766
S1 0.12243 0.09386 -0.05340
S2 -0.00063 0.00016 -0.00048
S3 0.00009 0.00037 0.00041
S4 0.00014 -0.00216 -0.00474
S5 -0.00045 0.00030 -0.00017
S6 0.00080 -0.00092 0.00090
S7 -0.00004 -0.00007 0.00046
S8 0.00002 -0.00008 -0.00040
S9 0.00420 0.00319 0.00860
S10 0.00096 -0.00034 0.00117
S11 0.00371 -0.00229 0.00401
S12 -0.00107 -0.00015 -0.00055
S13 0.00052 -0.00035 -0.00024
S14 -0.00029 -0.00023 0.00040
S15 -0.00013 -0.00025 -0.00004
S16 -0.00055 -0.00086 0.00051
S17 0.00974 0.00522 -0.00497
S18 0.00053 -0.00041 0.00058
S19 -0.00030 0.00010 -0.00030
S20 -0.00026 0.00028 0.00002
S21 0.00281 0.00154 -0.00008
S22 -0.17368 -0.05391 0.05937
S23 0.00062 0.00027 -0.00109
S24 -0.00006 -0.00006 -0.00006
Ca1 0.00081 0.00037 -0.00127
Ca2 -0.00045 0.00039 -0.00035
Se1 -0.00102 0.00106 0.00126
Se2 -0.00073 0.00077 -0.00150
Se3 0.00102 0.00059 0.00074
Se4 0.00083 0.00024 -0.00105
Se5 -0.00033 0.00046 -0.00005
Se6 0.00449 -0.00214 -0.00430
Se7 0.00133 -0.00079 0.00047
Se8 0.02174 -0.04287 -0.00391
Hf1 0.00344 -0.00149 -0.00193
Hf2 -0.00009 0.00042 0.00090
Hf3 -0.00015 -0.00024 0.00108

S22 moved by -0.01500 0.00000 0.00001; energy -116395.496759
S1 -0.12716 -0.10055 0.05668
S2 -0.00063 -0.00082 0.00025
S3 0.00003 0.00056 0.00027
S4 0.00000 0.00144 0.00439
S5 0.00042 -0.00048 0.00025
S6 -0.00043 0.00125 -0.00134
S7 -0.00041 0.00051 0.00013
S8 0.00003 -0.00005 -0.00039
S9 -0.00405 -0.00369 -0.00917
S10 -0.00108 -0.00023 0.00102
S11 -0.00381 0.00205 -0.00365
S12 0.00132 0.00010 0.00021
S13 0.00055 -0.00043 -0.00013
S14 -0.00029 -0.00033 0.00063
S15 -0.00024 -0.00018 0.00039
S16 0.00004 0.00045 -0.00056
S17 -0.01241 -0.00662 0.00512
S18 0.00030 -0.00017 0.00043
S19 -0.00013 -0.00017 -0.00013
S20 -0.00008 0.00014 -0.00015
S21 -0.00383 -0.00117 -0.00009
S22 0.17715 0.06286 -0.06074
S23 -0.00030 0.00012 -0.00050
S24 0.00028 0.00007 0.00030
Ca1 0.00050 0.00050 -0.00021
Ca2 -0.00125 -0.00009 0.00029
Se1 -0.00013 -0.00178 0.00029
Se2 0.00020 -0.00247 0.00035
Se3 -0.00023 0.00002 -0.00060
Se4 0.00054 0.00103 0.00128
Se5 -0.00068 -0.00072 -0.00075
Se6 -0.00248 0.00339 0.00409
Se7 -0.00031 0.00025 -0.00144
Se8 -0.01862 0.04135 0.00211
Hf1 -0.00295 0.00248 0.00185
Hf2 0.00028 0.00077 -0.00032
Hf3 -0.00015 0.00063 -0.00017

S22 moved by 0.00402 0.01445 0.00000; energy -116395.496446
S1 0.12013 0.11331 -0.04950
S2 -0.00107 0.00111 -0.00232
S3 -0.00020 0.00081 0.00009
S4 0.00257 0.00244 0.00171
S5 -0.00044 0.00095 -0.00212
S6 0.00023 -0.00165 0.00229
S7 -0.00037 0.00082 0.00229
S8 0.00008 0.00008 -0.00036
S9 0.00176 0.00562 0.00997
S10 0.00060 0.00035 0.00069
S11 -0.00073 -0.00013 0.00001
S12 -0.00104 0.00041 0.00045
S13 0.00031 -0.00041 0.00011
S14 -0.00043 -0.00029 0.00050
S15 -0.00025 -0.00010 0.00002
S16 -0.00102 -0.00104 0.00047
S17 0.00696 -0.00914 -0.00617
S18 0.00059 -0.00002 0.00051
S19 -0.00025 0.00023 -0.00017
S20 -0.00019 0.00024 0.00007
S21 0.00326 0.00179 -0.00247
S22 -0.10054 -0.19703 0.03887
S23 0.00039 0.00038 -0.00161
S24 -0.00004 -0.00102 0.00023
Ca1 0.00107 0.00088 -0.00029
Ca2 -0.00064 0.00042 0.00086
Se1 -0.00143 -0.00074 0.00121
Se2 0.00163 -0.00157 0.00373
Se3 0.00085 0.00169 -0.00055
Se4 0.00212 -0.00063 0.00118
Se5 -0.00229 -0.00200 -0.00182
Se6 -0.00927 0.01284 0.00631
Se7 0.00075 -0.00155 0.00021
Se8 -0.02217 0.06732 0.01230
Hf1 -0.00073 0.00530 -0.01791
Hf2 0.00066 -0.00013 0.00007
Hf3 -0.00087 0.00048 0.00113

S22 moved by -0.00402 -0.01445 0.00000; energy -116395.496392
S1 -0.12695 -0.11898 0.05309
S2 -0.00019 -0.00175 0.00203
S3 0.00032 0.00013 0.00059
S4 -0.00238 -0.00323 -0.00216
S5 0.00045 -0.00115 0.00227
S6 0.00009 0.00206 -0.00280
S7 -0.00007 -0.00038 -0.00170
S8 -0.00004 -0.00020 -0.00042
S9 -0.00149 -0.00600 -0.01034
S10 -0.00072 -0.00092 0.00149
S11 0.00062 -0.00002 0.00024
S12 0.00128 -0.00045 -0.00082
S13 0.00077 -0.00037 -0.00047
S14 -0.00014 -0.00026 0.00053
S15 -0.00013 -0.00035 0.00033
S16 0.00054 0.00062 -0.00049
S17 -0.00985 0.00814 0.00664
S18 0.00024 -0.00056 0.00050
S19 -0.00017 -0.00030 -0.00027
S20 -0.00015 0.00017 -0.00019
S21 -0.00429 -0.00144 0.00229
S22 0.10601 0.20474 -0.04076
S23 -0.00006 0.00001 0.00004
S24 0.00025 0.00103 0.00002
Ca1 0.00023 -0.00001 -0.00119
Ca2 -0.00102 -0.00011 -0.00090
Se1 0.00022 0.00002 0.00032
Se2 -0.00214 -0.00017 -0.00481
Se3 -0.00009 -0.00107 0.00065
Se4 -0.00069 0.00174 -0.00107
Se5 0.00126 0.00172 0.00097
Se6 0.01113 -0.01143 -0.00646
Se7 0.00030 0.00101 -0.00113
Se8 0.02572 -0.06914 -0.01401
Hf1 0.00103 -0.00428 0.01771
Hf2 -0.00047 0.00132 0.00051
Hf3 0.00058 -0.00008 -0.00025

S22 moved by 0.00014 0.00326 0.01464; energy -116395.497387
S1 -0.03226 -0.01329 0.01394
S2 0.00102 -0.00119 0.00332
S3 0.00017 0.00045 0.00058
S4 0.00195 0.00282 0.00069
S5 0.00006 -0.00034 0.00013
S6 0.00005 -0.00075 -0.00044
S7 -0.00110 0.00073 0.00166
S8 -0.00017 -0.00010 -0.00008
S9 0.00314 0.00821 0.00593
S10 -0.00031 -0.00002 0.00099
S11 0.00543 -0.00401 0.00469
S12 -0.00066 0.00069 -0.00087
S13 0.00069 -0.00044 0.00016
S14 -0.00033 -0.00009 0.00066
S15 -0.00052 -0.00089 0.00084
S16 0.00226 0.00126 0.00543
S17 -0.00070 -0.00144 -0.00036
S18 0.00044 -0.00026 0.00031
S19 0.00006 0.00006 -0.00007
S20 -0.00036 -0.00006 0.00030
S21 -0.00079 -0.00119 -0.00115
S22 0.04275 -0.01698 -0.09202
S23 0.00025 -0.00004 -0.00011
S24 -0.00021 -0.00069 0.00044
Ca1 0.00005 0.00128 -0.00130
Ca2 -0.00007 -0.00050 0.00087
Se1 -0.00102 -0.00045 0.00073
Se2 0.00023 -0.00003 0.00331
Se3 0.00111 0.00139 -0.00034
Se4 0.00209 -0.00181 0.00008
Se5 -0.00196 -0.00129 -0.00102
Se6 -0.00737 0.00919 0.00056
Se7 -0.00004 -0.00189 0.00129
Se8 -0.01005 0.03590 0.02229
Hf1 -0.00545 -0.01690 0.02899
Hf2 0.00014 0.00076 0.00001
Hf3 0.00147 0.00192 -0.00043

S22 moved by -0.00014 -0.00326 -0.01464; energy -116395.497378
S1 0.03409 0.01326 -0.01463
S2 -0.00228 0.00061 -0.00364
S3 -0.00006 0.00049 0.00009
S4 -0.00175 -0.00344 -0.00106
S5 -0.00011 0.00019 -0.00008
S6 0.00033 0.00099 0.00007
S7 0.00062 -0.00030 -0.00103
S8 0.00021 -0.00003 -0.00071
S9 -0.00293 -0.00862 -0.00650
S10 0.00022 -0.00056 0.00113
S11 -0.00552 0.00378 -0.00445
S12 0.00089 -0.00076 0.00056
S13 0.00037 -0.00034 -0.00052
S14 -0.00025 -0.00046 0.00037
S15 0.00014 0.00044 -0.00051
S16 -0.00271 -0.00166 -0.00525
S17 -0.00211 0.00019 0.00072
S18 0.00038 -0.00031 0.00070
S19 -0.00047 -0.00013 -0.00036
S20 0.00002 0.00048 -0.00043
S21 -0.00025 0.00151 0.00093
S22 -0.04555 0.01967 0.09073
S23 0.00007 0.00047 -0.00151
S24 0.00042 0.00069 -0.00020
Ca1 0.00125 -0.00040 -0.00018
Ca2 -0.00161 0.00079 -0.00084
Se1 -0.00016 -0.00027 0.00074
Se2 -0.00070 -0.00172 -0.00435
Se3 -0.00035 -0.00075 0.00045
Se4 -0.00067 0.00303 0.00008
Se5 0.00091 0.00097 0.00024
Se6 0.00922 -0.00775 -0.00067
Se7 0.00101 0.00136 -0.00229
Se8 0.01348 -0.03726 -0.02342
Hf1 0.00552 0.01697 -0.02611
Hf2 0.00006 0.00041 0.00056
Hf3 -0.00175 -0.00149 0.00137

S23 moved by 0.01500 0.00000 -0.00001; energy -116395.497614
S1 0.00031 -0.00049 -0.00028
S2 0.00072 0.00061 -0.00026
S3 -0.00064 -0.00137 0.00134
S4 -0.00002 -0.00047 -0.00052
S5 -0.00028 0.00001 0.00004
S6 0.00023 0.00014 0.00001
S7 -0.00012 0.00002 0.00031
S8 -0.00261 -0.00315 0.00265
S9 -0.00011 -0.00009 0.00014
S10 -0.00816 0.00155 -0.01748
S11 -0.00006 -0.00009 0.00043
S12 0.04129 -0.02370 0.04890
S13 0.00765 -0.00644 0.00148
S14 0.00266 -0.00036 0.00109
S15 0.00175 -0.00206 0.00342
S16 -0.00079 -0.00121 -0.00053
S17 -0.00211 -0.00096 0.00008
S18 0.00179 0.00263 0.00134
S19 -0.00049 0.00011 -0.00132
S20 -0.00133 0.00224 -0.00020
S21 -0.00052 0.00015 -0.00003
S22 -0.00004 0.00074 0.00053
S23 -0.06198 0.03781 -0.01565
S24 0.00027 -0.00013 0.00106
Ca1 0.00041 0.00077 -0.00130
Ca2 0.00434 -0.00194 -0.01483
Se1 -0.00057 -0.00032 0.00067
Se2 -0.00028 -0.00081 -0.00063
Se3 0.00043 0.00040 0.00012
Se4 0.00088 0.00060 0.00024
Se5 -0.00056 -0.00012 -0.00025
Se6 0.00084 0.00093 -0.00006
Se7 -0.00012 0.00100 -0.00298
Se8 0.00154 0.00011 0.00119
Hf1 0.00014 0.00046 -0.00008
Hf2 0.01400 -0.00651 -0.00713
Hf3 0.00150 -0.00003 -0.00150

S23 moved by -0.01500 0.00000 0.00001; energy -116395.497605
S1 0.00077 0.00000 0.00008
S2 -0.00196 -0.00126 0.00000
S3 0.00082 0.00231 -0.00069
S4 0.00019 -0.00029 0.00008
S5 0.00023 -0.00018 0.00004
S6 0.00017 0.00013 -0.00039
S7 -0.00033 0.00045 0.00031
S8 0.00264 0.00298 -0.00341
S9 0.00030 -0.00037 -0.00064
S10 0.00801 -0.00205 0.01966
S11 -0.00007 -0.00009 -0.00018
S12 -0.04151 0.02338 -0.04892
S13 -0.00671 0.00578 -0.00185
S14 -0.00306 -0.00016 -0.00006
S15 -0.00213 0.00193 -0.00320
S16 0.00028 0.00078 0.00056
S17 -0.00075 -0.00021 0.00026
S18 -0.00104 -0.00323 -0.00032
S19 0.00005 -0.00019 0.00087
S20 0.00098 -0.00179 0.00011
S21 -0.00057 0.00015 -0.00016
S22 -0.00096 0.00053 0.00041
S23 0.06301 -0.03737 0.01413
S24 -0.00004 0.00015 -0.00084
Ca1 0.00092 0.00010 -0.00021
Ca2 -0.00628 0.00223 0.01465
Se1 -0.00062 -0.00045 0.00088
Se2 -0.00021 -0.00089 -0.00042
Se3 0.00036 0.00021 -0.00002
Se4 0.00053 0.00061 -0.00007
Se5 -0.00048 -0.00017 -0.00057
Se6 0.00102 0.00052 -0.00007
Se7 0.00108 -0.00154 0.00214
Se8 0.00062 -0.00038 -0.00206
Hf1 0.00025 0.00053 -0.00002
Hf2 -0.01363 0.00746 0.00756
Hf3 -0.00190 0.00039 0.00236

S23 moved by 0.00402 0.01445 0.00000; energy -116395.497276
S1 0.00026 -0.00039 -0.00031
S2 -0.00180 0.00210 0.00330
S3 -0.00681 0.00237 -0.00036
S4 0.00007 -0.00058 -0.00048
S5 0.00008 0.00003 0.00026
S6 0.00018 0.00052 -0.00034
S7 -0.00034 -0.00005 0.00010
S8 0.00212 0.00554 -0.00260
S9 0.00010 -0.00045 -0.00077
S10 -0.00209 0.00304 -0.01525
S11 -0.00021 0.00000 0.00003
S12 -0.00969 0.02639 -0.03045
S13 -0.00407 -0.00023 -0.00073
S14 0.00028 0.00048 0.00026
S15 -0.00021 0.00025 -0.00387
S16 0.00033 0.00339 0.00261
S17 -0.00163 -0.00074 -0.00010
S18 0.00177 0.00024 0.00109
S19 -0.00031 -0.00024 -0.00096
S20 0.00025 0.00435 -0.00125
S21 -0.00065 0.00019 0.00009
S22 -0.00031 0.00083 0.00020
S23 0.02023 -0.11758 0.02138
S24 0.00006 0.00018 0.00071
Ca1 0.00028 0.00037 0.00055
Ca2 -0.00057 -0.00073 -0.00542
Se1 -0.00084 -0.00040 0.00142
Se2 -0.00008 -0.00086 -0.00067
Se3 0.00050 0.00027 0.00017
Se4 0.00048 0.00083 -0.00008
Se5 -0.00027 -0.00002 -0.00134
Se6 0.00121 0.00077 -0.00001
Se7 0.00373 -0.00210 0.00522
Se8 0.00178 -0.00067 0.00066
Hf1 0.00014 0.00081 -0.00033
Hf2 -0.00403 0.07195 0.02286
Hf3 0.00003 0.00014 0.00439

S23 moved by -0.00402 -0.01445 0.00000; energy -116395.497290
S1 0.00082 -0.00010 0.00012
S2 0.00056 -0.00273 -0.00354
S3 0.00679 -0.00138 0.00101
S4 0.00012 -0.00017 0.00006
S5 -0.00014 -0.00020 -0.00018
S6 0.00021 -0.00024 -0.00006
S7 -0.00012 0.00048 0.00053
S8 -0.00210 -0.00561 0.00177
S9 0.00009 -0.00002 0.00026
S10 0.00227 -0.00357 0.01749
S11 0.00008 -0.00018 0.00022
S12 0.00988 -0.02617 0.03075
S13 0.00502 -0.00055 0.00035
S14 -0.00089 -0.00105 0.00075
S15 -0.00009 -0.00064 0.00415
S16 -0.00083 -0.00386 -0.00267
S17 -0.00125 -0.00043 0.00044
S18 -0.00094 -0.00082 -0.00007
S19 -0.00012 0.00015 0.00054
S20 -0.00056 -0.00377 0.00115
S21 -0.00043 0.00012 -0.00027
S22 -0.00070 0.00044 0.00074
S23 -0.01871 0.11338 -0.02480
S24 0.00019 -0.00015 -0.00046
Ca1 0.00099 0.00052 -0.00201
Ca2 -0.00122 0.00100 0.00550
Se1 -0.00035 -0.00036 0.00013
Se2 -0.00041 -0.00084 -0.00039
Se3 0.00029 0.00034 -0.00005
Se4 0.00093 0.00039 0.00025
Se5 -0.00077 -0.00027 0.00051
Se6 0.00065 0.00067 -0.00012
Se7 -0.00275 0.00162 -0.00617
Se8 0.00040 0.00040 -0.00152
Hf1 0.00026 0.00015 0.00022
Hf2 0.00310 -0.06689 -0.02120
Hf3 -0.00028 0.00033 -0.00345

S23 moved by 0.00014 0.00326 0.01464; energy -116395.496553
S1 0.00138 0.00038 0.00104
S2 0.00198 0.00374 0.00319
S3 -0.00299 0.00072 -0.00009
S4 0.00015 0.00038 0.00137
S5 -0.00035 -0.00086 0.00068
S6 -0.00006 0.00074 -0.00055
S7 -0.00023 0.00010 0.00051
S8 0.00252 0.00410 -0.00202
S9 0.00013 0.00090 0.00190
S10 -0.02741 -0.00886 0.03522
S11 -0.00023 -0.00009 0.00090
S12 0.04925 -0.03278 0.10980
S13 -0.00112 -0.00091 -0.00084
S14 -0.00015 -0.00008 0.00073
S15 0.00287 -0.00920 0.00689
S16 0.00015 0.00476 0.00359
S17 -0.00264 -0.00144 0.00007
S18 0.00141 -0.00015 0.00084
S19 -0.00106 -0.00041 -0.00020
S20 0.00003 0.00069 -0.00092
S21 -0.00044 0.00003 -0.00040
S22 -0.00076 -0.00008 0.00127
S23 -0.00841 0.00150 -0.20871
S24 0.00118 0.00067 0.00044
Ca1 0.00076 0.00032 -0.00065
Ca2 -0.01490 -0.00172 0.02592
Se1 -0.00068 -0.00003 0.00068
Se2 -0.00004 -0.00089 -0.00080
Se3 0.00032 0.00053 0.00020
Se4 0.00087 0.00087 0.00002
Se5 -0.00039 -0.00003 -0.00073
Se6 0.00131 0.00088 0.00033
Se7 0.00358 -0.00527 -0.00228
Se8 0.00143 0.00003 0.00184
Hf1 -0.00005 -0.00022 -0.00342
Hf2 -0.00669 0.04208 0.02114
Hf3 -0.00074 -0.00037 0.00304

S23 moved by -0.00014 -0.00326 -0.01464; energy -116395.496598
S1 -0.00030 -0.00088 -0.00123
S2 -0.00315 -0.00431 -0.00330
S3 0.00308 0.00020 0.00080
S4 0.00004 -0.00115 -0.00183
S5 0.00031 0.00071 -0.00062
S6 0.00046 -0.00047 0.00017
S7 -0.00023 0.00033 0.00012
S8 -0.00250 -0.00423 0.00129
S9 0.00005 -0.00140 -0.00245
S10 0.02717 0.00795 -0.03238
S11 0.00011 -0.00009 -0.00065
S12 -0.04666 0.02894 -0.10319
S13 0.00229 0.00011 0.00047
S14 -0.00046 -0.00048 0.00032
S15 -0.00329 0.00892 -0.00662
S16 -0.00063 -0.00529 -0.00361
S17 -0.00023 0.00028 0.00027
S18 -0.00057 -0.00044 0.00018
S19 0.00066 0.00034 -0.00026
S20 -0.00039 -0.00032 0.00082
S21 -0.00064 0.00027 0.00021
S22 -0.00024 0.00136 -0.00035
S23 0.00579 0.00223 0.20153
S24 -0.00101 -0.00068 -0.00021
Ca1 0.00053 0.00056 -0.00086
Ca2 0.01401 0.00218 -0.02763
Se1 -0.00052 -0.00073 0.00088
Se2 -0.00045 -0.00081 -0.00025
Se3 0.00047 0.00008 -0.00010
Se4 0.00054 0.00034 0.00014
Se5 -0.00065 -0.00026 -0.00010
Se6 0.00056 0.00057 -0.00046
Se7 -0.00262 0.00476 0.00135
Se8 0.00075 -0.00029 -0.00269
Hf1 0.00046 0.00122 0.00334
Hf2 0.00678 -0.04031 -0.02089
Hf3 0.00047 0.00077 -0.00220

S24 moved by 0.01500 0.00000 -0.00001; energy -116395.497258
S1 0.00132 0.00037 -0.00002
S2 -0.00072 -0.00041 0.00002
S3 -0.00012 -0.00080 0.00003
S4 -0.00194 0.00263 -0.00306
S5 -0.00057 -0.00024 -0.00008
S6 0.00202 -0.00117 0.00103
S7 0.01330 -0.00188 -0.00770
S8 -0.00086 -0.00071 -0.00099
S9 -0.00119 -0.00115 0.00131
S10 -0.00030 -0.00046 0.00085
S11 -0.00003 -0.00082 -0.00060
S12 0.00047 0.00040 -0.00040
S13 0.00029 -0.00079 0.00014
S14 0.00033 0.00118 0.00466
S15 -0.00018 0.00078 -0.00137
S16 0.00088 0.00222 -0.00085
S17 -0.00160 -0.00067 0.00001
S18 -0.01355 0.00181 -0.03010
S19 0.10285 0.01808 -0.03344
S20 0.00043 -0.00026 0.00145
S21 -0.00052 -0.00010 -0.00008
S22 -0.00068 0.00053 0.00017
S23 0.00032 0.00008 0.00036
S24 -0.10834 -0.01174 0.06866
Ca1 0.00096 0.00298 0.00153
Ca2 0.00194 0.00083 0.00315
Se1 -0.00016 0.00012 0.00008
Se2 -0.00009 -0.00085 -0.00088
Se3 0.00022 0.00055 0.00068
Se4 0.00038 0.00072 0.00083
Se5 -0.00066 -0.00022 -0.00037
Se6 0.00066 0.00084 0.00000
Se7 0.00046 -0.00011 -0.00035
Se8 0.00139 0.00001 -0.00025
Hf1 0.00003 -0.00716 -0.00274
Hf2 0.00070 0.00148 0.00067
Hf3 0.00254 -0.00607 -0.00234

S24 moved by -0.01500 0.00000 0.00001; energy -116395.497222
S1 -0.00021 -0.00083 -0.00015
S2 -0.00051 -0.00022 -0.00026
S3 0.00028 0.00178 0.00065
S4 0.00197 -0.00328 0.00265
S5 0.00056 0.00005 0.00015
S6 -0.00157 0.00140 -0.00140
S7 -0.01350 0.00271 0.00839
S8 0.00089 0.00060 0.00021
S9 0.00122 0.00069 -0.00175
S10 0.00021 -0.00010 0.00133
S11 -0.00010 0.00059 0.00083
S12 -0.00025 -0.00044 0.00002
S13 0.00074 0.00002 -0.00051
S14 -0.00093 -0.00164 -0.00359
S15 -0.00018 -0.00128 0.00171
S16 -0.00126 -0.00271 0.00078
S17 -0.00129 -0.00052 0.00032
S18 0.01447 -0.00245 0.03138
S19 -0.10976 -0.01960 0.03861
S20 -0.00075 0.00065 -0.00159
S21 -0.00055 0.00039 -0.00009
S22 -0.00034 0.00073 0.00077
S23 0.00000 0.00031 -0.00192
S24 0.11507 0.01307 -0.07454
Ca1 0.00034 -0.00214 -0.00295
Ca2 -0.00358 -0.00053 -0.00300
Se1 -0.00102 -0.00085 0.00144
Se2 -0.00041 -0.00084 -0.00020
Se3 0.00056 0.00008 -0.00057
Se4 0.00102 0.00052 -0.00063
Se5 -0.00038 -0.00007 -0.00044
Se6 0.00119 0.00059 -0.00011
Se7 0.00054 -0.00046 -0.00060
Se8 0.00080 -0.00028 -0.00061
Hf1 0.00027 0.00786 0.00263
Hf2 -0.00055 -0.00028 -0.00010
Hf3 -0.00300 0.00650 0.00317

S24 moved by 0.00402 0.01445 0.00000; energy -116395.496666
S1 0.00161 0.00023 -0.00094
S2 -0.00075 -0.00054 -0.00008
S3 -0.00053 -0.00012 0.00090
S4 -0.00248 0.00117 -0.00355
S5 0.00018 -0.00166 -0.00039
S6 -0.00034 -0.00048 -0.00063
S7 0.00210 0.13845 0.03766
S8 0.00081 -0.00149 -0.00078
S9 0.00003 0.00024 0.00174
S10 -0.00023 -0.00041 0.00103
S11 0.00022 -0.00184 -0.00006
S12 0.00041 0.00029 -0.00028
S13 0.00056 -0.00098 -0.00056
S14 -0.00201 0.00214 0.00516
S15 -0.00045 -0.00013 0.00003
S16 0.00460 0.00041 0.00190
S17 -0.00134 -0.00068 -0.00012
S18 -0.00596 0.00201 -0.02149
S19 0.05471 0.03281 -0.01603
S20 -0.00025 0.00018 0.00024
S21 -0.00049 0.00019 -0.00036
S22 -0.00061 -0.00039 -0.00006
S23 0.00006 0.00037 0.00015
S24 -0.04205 -0.18252 -0.00486
Ca1 0.00436 0.00378 -0.00209
Ca2 0.00113 -0.00076 0.00263
Se1 -0.00037 -0.00016 0.00044
Se2 -0.00001 -0.00088 -0.00045
Se3 -0.00029 0.00019 0.00026
Se4 0.00043 0.00049 0.00076
Se5 -0.00063 -0.00015 -0.00046
Se6 0.00088 0.00077 -0.00005
Se7 0.00061 -0.00008 -0.00037
Se8 0.00100 0.00056 -0.00029
Hf1 -0.01006 -0.00294 0.00035
Hf2 0.00098 0.00038 0.00017
Hf3 -0.00583 0.01155 0.00050

S24 moved by -0.00402 -0.01445 0.00000; energy -116395.496627
S1 -0.00057 -0.00072 0.00079
S2 -0.00048 -0.00008 -0.00016
S3 0.00067 0.00111 -0.00022
S4 0.00254 -0.00199 0.00307
S5 -0.00026 0.00152 0.00043
S6 0.00079 0.00077 0.00022
S7 -0.00070 -0.14610 -0.04051
S8 -0.00077 0.00139 -0.00003
S9 0.00010 -0.00071 -0.00223
S10 0.00013 -0.00015 0.00115
S11 -0.00031 0.00169 0.00034
S12 -0.00018 -0.00031 -0.00011
S13 0.00051 0.00019 0.00018
S14 0.00146 -0.00270 -0.00417
S15 0.00010 -0.00021 0.00029
S16 -0.00522 -0.00086 -0.00197
S17 -0.00155 -0.00049 0.00046
S18 0.00678 -0.00266 0.02276
S19 -0.05636 -0.03274 0.01638
S20 -0.00008 0.00021 -0.00035
S21 -0.00059 0.00012 0.00019
S22 -0.00040 0.00168 0.00101
S23 0.00025 0.00002 -0.00170
S24 0.04161 0.19060 0.00759
Ca1 -0.00316 -0.00294 0.00069
Ca2 -0.00279 0.00099 -0.00259
Se1 -0.00082 -0.00059 0.00111
Se2 -0.00049 -0.00083 -0.00061
Se3 0.00107 0.00040 -0.00015
Se4 0.00098 0.00074 -0.00057
Se5 -0.00041 -0.00014 -0.00036
Se6 0.00098 0.00067 -0.00006
Se7 0.00039 -0.00048 -0.00058
Se8 0.00118 -0.00085 -0.00057
Hf1 0.01078 0.00388 -0.00050
Hf2 -0.00083 0.00079 0.00039
Hf3 0.00560 -0.01122 0.00039

S24 moved by 0.00014 0.00326 0.01464; energy -116395.497228
S1 0.00012 -0.00068 -0.00054
S2 -0.00065 -0.00043 -0.00012
S3 -0.00014 0.00180 0.00011
S4 -0.00085 -0.00268 0.00504
S5 -0.00029 -0.00027 0.00007
S6 0.00011 -0.00045 -0.00125
S7 -0.00504 0.07430 0.04167
S8 0.00006 -0.00031 0.00007
S9 0.00075 0.00063 -0.00099
S10 -0.00030 -0.00034 0.00091
S11 -0.00045 -0.00094 0.00000
S12 0.00058 -0.00021 0.00016
S13 0.00027 -0.00004 -0.00140
S14 0.00092 -0.00605 -0.00093
S15 0.00011 -0.00260 0.00184
S16 0.00184 -0.00063 0.00146
S17 -0.00137 -0.00054 0.00027
S18 -0.00772 -0.00202 0.02514
S19 -0.04677 -0.00138 0.03701
S20 -0.00024 -0.00003 0.00079
S21 -0.00056 0.00022 -0.00003
S22 -0.00069 0.00057 0.00066
S23 0.00107 0.00058 -0.00038
S24 0.06713 -0.06537 -0.10236
Ca1 0.00161 -0.00116 -0.00243
Ca2 -0.00186 0.00166 -0.00087
Se1 -0.00071 -0.00048 0.00086
Se2 -0.00032 -0.00078 -0.00061
Se3 0.00044 0.00021 0.00036
Se4 0.00075 0.00057 -0.00030
Se5 -0.00048 -0.00007 -0.00032
Se6 0.00109 0.00044 -0.00005
Se7 0.00051 -0.00011 -0.00042
Se8 0.00110 -0.00026 -0.00059
Hf1 -0.00469 0.00340 0.00264
Hf2 0.00050 0.00002 -0.00014
Hf3 -0.00583 0.00345 -0.00534

S24 moved by -0.00014 -0.00326 -0.01464; energy -116395.497226
S1 0.00093 0.00019 0.00036
S2 -0.00059 -0.00021 -0.00013
S3 0.00026 -0.00085 0.00056
S4 0.00113 0.00197 -0.00556
S5 0.00024 0.00009 -0.00003
S6 0.00034 0.00069 0.00089
S7 0.00550 -0.07709 -0.04165
S8 -0.00001 0.00017 -0.00086
S9 -0.00052 -0.00111 0.00044
S10 0.00019 -0.00023 0.00127
S11 0.00034 0.00076 0.00026
S12 -0.00035 0.00017 -0.00054
S13 0.00081 -0.00071 0.00101
S14 -0.00148 0.00537 0.00202
S15 -0.00048 0.00220 -0.00150
S16 -0.00233 0.00023 -0.00144
S17 -0.00150 -0.00062 0.00006
S18 0.00807 0.00150 -0.02384
S19 0.04353 0.00099 -0.03596
S20 -0.00009 0.00043 -0.00091
S21 -0.00052 0.00009 -0.00014
S22 -0.00031 0.00072 0.00029
S23 -0.00074 -0.00018 -0.00118
S24 -0.06490 0.06890 0.10156
Ca1 -0.00031 0.00203 0.00093
Ca2 0.00027 -0.00140 0.00081
Se1 -0.00048 -0.00029 0.00070
Se2 -0.00017 -0.00092 -0.00044
Se3 0.00035 0.00038 -0.00027
Se4 0.00065 0.00065 0.00047
Se5 -0.00056 -0.00022 -0.00050
Se6 0.00078 0.00101 -0.00009
Se7 0.00050 -0.00045 -0.00051
Se8 0.00106 -0.00001 -0.00026
Hf1 0.00516 -0.00247 -0.00273
Hf2 -0.00031 0.00118 0.00071
Hf3 0.00553 -0.00297 0.00618

Ca1 moved by 0.01500 0.00000 -0.00001; energy -116395.497663
S1 -0.00005 -0.00011 -0.00055
S2 -0.00129 -0.00033 -0.00104
S3 0.00199 -0.00004 -0.00230
S4 -0.00058 0.00092 -0.00092
S5 0.00203 0.00439 -0.00031
S6 0.00040 -0.00105 0.00268
S7 -0.00117 -0.00118 0.00024
S8 -0.00135 -0.00029 0.00026
S9 -0.00069 -0.00058 -0.00041
S10 0.00001 -0.00024 0.00096
S11 0.00254 -0.00303 0.00717
S12 -0.00010 0.00062 -0.00042
S13 -0.00055 -0.00123 0.00080
S14 0.00046 -0.00077 0.00035
S15 0.01083 -0.01506 0.00204
S16 0.01157 -0.01235 -0.00351
S17 -0.00154 -0.00063 0.00032
S18 0.00075 0.00046 0.00180
S19 -0.00111 -0.00009 0.00015
S20 -0.00215 -0.00037 -0.00145
S21 -0.00163 -0.00024 -0.00166
S22 -0.00035 0.00103 -0.00022
S23 -0.00009 -0.00010 -0.00060
S24 0.00041 0.00383 0.00026
Ca1 -0.05596 0.02297 -0.01682
Ca2 0.00104 -0.00317 -0.00157
Se1 -0.00067 -0.00050 0.00102
Se2 0.00023 -0.00120 -0.00089
Se3 0.00201 0.00281 0.00442
Se4 0.00078 0.00070 0.00002
Se5 -0.00047 0.00008 -0.00051
Se6 0.00102 0.00076 -0.00023
Se7 0.00080 -0.00023 -0.00052
Se8 0.00094 -0.00018 -0.00030
Hf1 0.00671 -0.00292 0.00589
Hf2 -0.00043 0.00007 0.00823
Hf3 0.02567 0.00725 -0.00235

Ca1 moved by -0.01500 0.00000 0.00001; energy -116395.497641
S1 0.00113 -0.00039 0.00036
S2 0.00004 -0.00030 0.00079
S3 -0.00181 0.00094 0.00289
S4 0.00075 -0.00167 0.00049
S5 -0.00257 -0.00492 0.00039
S6 -0.00002 0.00135 -0.00311
S7 0.00103 0.00170 0.00027
S8 0.00139 0.00018 -0.00106
S9 0.00088 0.00010 -0.00009
S10 -0.00012 -0.00032 0.00122
S11 -0.00257 0.00285 -0.00678
S12 0.00033 -0.00066 0.00005
S13 0.00157 0.00050 -0.00119
S14 -0.00100 0.00022 0.00069
S15 -0.01036 0.01382 -0.00146
S16 -0.01320 0.01268 0.00366
S17 -0.00134 -0.00054 0.00002
S18 0.00006 -0.00104 -0.00084
S19 0.00068 0.00000 -0.00055
S20 0.00182 0.00079 0.00131
S21 0.00052 0.00054 0.00149
S22 -0.00066 0.00025 0.00119
S23 0.00042 0.00049 -0.00098
S24 -0.00021 -0.00380 0.00000
Ca1 0.05768 -0.02186 0.01513
Ca2 -0.00271 0.00347 0.00151
Se1 -0.00052 -0.00026 0.00053
Se2 -0.00071 -0.00050 -0.00016
Se3 -0.00119 -0.00219 -0.00428
Se4 0.00063 0.00052 0.00015
Se5 -0.00057 -0.00037 -0.00032
Se6 0.00084 0.00069 0.00010
Se7 0.00022 -0.00033 -0.00042
Se8 0.00123 -0.00010 -0.00056
Hf1 -0.00629 0.00393 -0.00612
Hf2 0.00059 0.00110 -0.00761
Hf3 -0.02599 -0.00687 0.00329

Ca1 moved by 0.00402 0.01445 0.00000; energy -116395.497792
S1 0.00064 0.00004 0.00032
S2 -0.00050 -0.00053 0.00023
S3 -0.00112 0.00048 0.00005
S4 -0.00018 -0.00036 0.00008
S5 0.00494 0.00942 0.00124
S6 0.00008 0.00081 0.00116
S7 -0.00012 0.00103 0.00022
S8 0.00048 0.00101 0.00023
S9 -0.00066 -0.00078 0.00004
S10 -0.00029 -0.00041 0.00108
S11 -0.00263 0.00236 -0.00934
S12 0.00014 -0.00024 -0.00020
S13 0.00101 0.00208 -0.00645
S14 0.00053 -0.00260 0.00168
S15 -0.00900 0.01056 -0.00117
S16 -0.00416 0.00964 0.00000
S17 -0.00152 -0.00064 0.00025
S18 0.00078 0.00101 0.00615
S19 -0.00043 0.01137 0.00074
S20 -0.00003 0.00111 -0.00074
S21 -0.00303 -0.00026 0.00047
S22 -0.00052 0.00120 0.00101
S23 0.00042 -0.00004 -0.00082
S24 0.00266 0.00372 -0.00204
Ca1 0.00703 -0.04215 0.00526
Ca2 -0.00158 0.00466 0.00035
Se1 -0.00028 -0.00010 0.00053
Se2 -0.00029 -0.00054 -0.00102
Se3 0.00435 0.00340 0.00703
Se4 0.00071 0.00078 -0.00005
Se5 -0.00063 -0.00020 -0.00043
Se6 0.00070 0.00077 -0.00049
Se7 0.00073 0.00006 -0.00008
Se8 0.00138 -0.00052 -0.00023
Hf1 0.00217 -0.00128 -0.00502
Hf2 -0.00139 -0.00003 -0.00215
Hf3 -0.00040 -0.01483 0.00212

Ca1 moved by -0.00402 -0.01445 0.00000; energy -116395.497775
S1 0.00043 -0.00054 -0.00051
S2 -0.00074 -0.00011 -0.00048
S3 0.00126 0.00041 0.00057
S4 0.00037 -0.00039 -0.00051
S5 -0.00560 -0.01004 -0.00122
S6 0.00033 -0.00052 -0.00156
S7 -0.00017 -0.00055 0.00030
S8 -0.00044 -0.00114 -0.00100
S9 0.00085 0.00030 -0.00056
S10 0.00019 -0.00015 0.00110
S11 0.00250 -0.00267 0.00968
S12 0.00009 0.00020 -0.00017
S13 0.00007 -0.00287 0.00622
S14 -0.00111 0.00202 -0.00069
S15 0.00890 -0.01106 0.00157
S16 0.00355 -0.01011 0.00003
S17 -0.00136 -0.00053 0.00009
S18 0.00005 -0.00157 -0.00508
S19 0.00014 -0.01066 -0.00095
S20 -0.00031 -0.00070 0.00062
S21 0.00193 0.00054 -0.00064
S22 -0.00049 0.00007 -0.00006
S23 -0.00009 0.00044 -0.00075
S24 -0.00243 -0.00367 0.00228
Ca1 -0.00565 0.04295 -0.00682
Ca2 -0.00012 -0.00437 -0.00041
Se1 -0.00091 -0.00066 0.00101
Se2 -0.00018 -0.00116 -0.00003
Se3 -0.00358 -0.00286 -0.00717
Se4 0.00070 0.00044 0.00022
Se5 -0.00041 -0.00009 -0.00040
Se6 0.00116 0.00068 0.00036
Se7 0.00029 -0.00062 -0.00085
Se8 0.00078 0.00025 -0.00062
Hf1 -0.00170 0.00223 0.00493
Hf2 0.00158 0.00123 0.00269
Hf3 0.00011 0.01526 -0.00120

Ca1 moved by 0.00014 0.00326 0.01464; energy -116395.497522
S1 0.00045 -0.00047 -0.00032
S2 -0.00128 -0.00085 -0.00198
S3 -0.00260 0.00482 0.01409
S4 -0.00085 0.00107 0.00058
S5 -0.00057 0.00276 0.00160
S6 0.00072 0.00046 0.00304
S7 -0.00179 -0.00003 0.00225
S8 -0.00010 0.00051 0.00097
S9 -0.00039 -0.00066 0.00106
S10 -0.00015 -0.00023 0.00064
S11 0.00784 -0.00926 0.03889
S12 0.00050 -0.00033 0.00094
S13 0.00219 -0.00819 -0.00039
S14 -0.00308 -0.00016 0.00040
S15 -0.00248 -0.00019 0.00393
S16 -0.00614 0.00420 0.00726
S17 -0.00143 -0.00046 0.00021
S18 0.00183 0.00192 0.00346
S19 -0.00150 0.00305 -0.00014
S20 -0.00125 0.00061 0.00076
S21 -0.00584 -0.00090 0.00150
S22 -0.00103 0.00134 -0.00006
S23 -0.00030 0.00161 -0.00101
S24 0.00285 -0.00139 -0.00163
Ca1 -0.01037 0.00007 -0.07492
Ca2 -0.00109 0.00058 -0.00251
Se1 -0.00017 -0.00091 0.00072
Se2 0.00105 -0.00081 -0.00030
Se3 0.00493 0.00658 0.00892
Se4 0.00042 0.00079 -0.00023
Se5 -0.00123 0.00018 -0.00061
Se6 0.00056 0.00104 -0.00130
Se7 0.00091 0.00066 0.00018
Se8 0.00117 -0.00019 0.00076
Hf1 0.00857 -0.00303 -0.00341
Hf2 0.00734 -0.00378 0.00256
Hf3 0.00229 -0.00037 -0.00590

Ca1 moved by -0.00014 -0.00326 -0.01464; energy -116395.497531
S1 0.00063 -0.00002 0.00013
S2 0.00004 0.00022 0.00175
S3 0.00272 -0.00407 -0.01234
S4 0.00104 -0.00184 -0.00103
S5 0.00049 -0.00296 -0.00151
S6 -0.00032 -0.00017 -0.00343
S7 0.00136 0.00048 -0.00165
S8 0.00013 -0.00062 -0.00173
S9 0.00059 0.00020 -0.00159
S10 0.00005 -0.00034 0.00154
S11 -0.00848 0.00972 -0.04078
S12 -0.00027 0.00029 -0.00131
S13 -0.00107 0.00737 0.00002
S14 0.00246 -0.00037 0.00067
S15 0.00198 -0.00017 -0.00361
S16 0.00571 -0.00468 -0.00734
S17 -0.00146 -0.00072 0.00013
S18 -0.00099 -0.00245 -0.00246
S19 0.00111 -0.00298 -0.00024
S20 0.00090 -0.00020 -0.00087
S21 0.00475 0.00119 -0.00169
S22 0.00003 -0.00007 0.00100
S23 0.00062 -0.00120 -0.00055
S24 -0.00264 0.00136 0.00186
Ca1 0.01227 0.00054 0.07540
Ca2 -0.00059 -0.00028 0.00245
Se1 -0.00102 0.00015 0.00084
Se2 -0.00154 -0.00089 -0.00076
Se3 -0.00421 -0.00630 -0.00959
Se4 0.00100 0.00043 0.00041
Se5 0.00020 -0.00047 -0.00022
Se6 0.00130 0.00041 0.00117
Se7 0.00011 -0.00122 -0.00112
Se8 0.00099 -0.00007 -0.00164
Hf1 -0.00820 0.00403 0.00333
Hf2 -0.00712 0.00493 -0.00200
Hf3 -0.00258 0.00078 0.00675

Ca2 moved by 0.01500 0.00000 -0.00001; energy -116395.497660
S1 0.00064 -0.00086 0.00017
S2 -0.00030 -0.00013 0.00054
S3 -0.00099 0.00058 0.00050
S4 0.00870 -0.00049 0.01476
S5 0.01579 0.00934 -0.00253
S6 -0.00144 -0.00193 -0.00238
S7 -0.00207 0.00139 0.00109
S8 0.00134 0.00045 -0.00015
S9 0.00422 -0.00315 -0.01329
S10 -0.00054 -0.00078 0.00146
S11 0.00039 -0.00050 -0.00006
S12 0.00036 0.00130 -0.00039
S13 0.00230 0.00004 -0.00158
S14 -0.00126 -0.00129 0.00132
S15 0.01572 -0.01416 -0.00137
S16 0.00092 0.00159 0.00004
S17 -0.00155 -0.00063 0.00028
S18 -0.00040 0.00207 0.00373
S19 0.00761 -0.00741 -0.00085
S20 -0.00019 0.00108 0.00022
S21 -0.00077 0.00012 -0.00009
S22 -0.00011 0.00072 0.00124
S23 0.00553 -0.00094 -0.01529
S24 0.00291 0.00127 -0.00133
Ca1 0.00251 -0.00084 -0.00074
Ca2 -0.05497 0.00552 0.01259
Se1 -0.00037 -0.00037 0.00046
Se2 -0.00013 -0.00107 -0.00041
Se3 0.00077 0.00075 -0.00039
Se4 0.00081 0.00056 -0.00003
Se5 -0.00064 -0.00009 -0.00026
Se6 0.00090 0.00081 -0.00001
Se7 0.00044 -0.00008 -0.00033
Se8 0.00094 -0.00014 -0.00024
Hf1 0.00017 0.00534 0.00190
Hf2 0.00124 -0.00053 -0.00295
Hf3 -0.00849 0.00244 0.00436

Ca2 moved by -0.01500 0.00000 0.00001; energy -116395.497688
S1 0.00044 0.00036 -0.00037
S2 -0.00094 -0.00051 -0.00079
S3 0.00110 0.00035 0.00018
S4 -0.00872 -0.00041 -0.01580
S5 -0.01533 -0.00887 0.00248
S6 0.00181 0.00218 0.00198
S7 0.00160 -0.00096 -0.00047
S8 -0.00130 -0.00057 -0.00062
S9 -0.00415 0.00270 0.01281
S10 0.00043 0.00022 0.00073
S11 -0.00051 0.00032 0.00032
S12 -0.00018 -0.00132 -0.00002
S13 -0.00122 -0.00080 0.00122
S14 0.00067 0.00075 -0.00028
S15 -0.01644 0.01442 0.00188
S16 -0.00140 -0.00194 -0.00003
S17 -0.00132 -0.00054 0.00006
S18 0.00122 -0.00266 -0.00268
S19 -0.00751 0.00705 0.00062
S20 -0.00016 -0.00067 -0.00034
S21 -0.00031 0.00018 -0.00010
S22 -0.00090 0.00055 -0.00028
S23 -0.00509 0.00133 0.01394
S24 -0.00260 -0.00126 0.00147
Ca1 -0.00124 0.00171 -0.00076
Ca2 0.05277 -0.00623 -0.01249
Se1 -0.00083 -0.00039 0.00110
Se2 -0.00036 -0.00064 -0.00063
Se3 0.00001 -0.00014 0.00049
Se4 0.00060 0.00066 0.00020
Se5 -0.00040 -0.00020 -0.00056
Se6 0.00097 0.00064 -0.00012
Se7 0.00058 -0.00047 -0.00060
Se8 0.00122 -0.00013 -0.00061
Hf1 0.00027 -0.00430 -0.00199
Hf2 -0.00103 0.00168 0.00351
Hf3 0.00826 -0.00204 -0.00344

Ca2 moved by 0.00402 0.01445 0.00000; energy -116395.497468
S1 0.00027 -0.00123 -0.00033
S2 -0.00101 -0.00024 -0.00085
S3 0.00108 0.00028 -0.00053
S4 0.00321 0.00101 0.00410
S5 0.01458 0.00988 -0.00134
S6 -0.00270 -0.00528 -0.00374
S7 -0.00189 0.00003 0.00088
S8 -0.00025 -0.00150 -0.00146
S9 -0.00113 0.00251 0.00508
S10 0.00048 -0.00027 0.00013
S11 0.00025 -0.00063 0.00064
S12 0.00132 0.00102 0.00010
S13 -0.00069 -0.00033 0.00113
S14 -0.00026 0.00006 -0.00078
S15 -0.01080 0.01209 0.00094
S16 -0.00061 0.02360 -0.00258
S17 -0.00135 -0.00047 0.00020
S18 0.00170 -0.00185 0.00139
S19 -0.00496 0.00284 -0.00227
S20 -0.00077 -0.00031 0.00043
S21 -0.00058 0.00022 -0.00041
S22 -0.00017 0.00086 0.00002
S23 -0.00039 -0.00040 -0.00660
S24 0.00150 -0.00071 0.00148
Ca1 -0.00203 0.00549 -0.00149
Ca2 -0.00972 -0.08148 -0.01297
Se1 -0.00129 -0.00102 0.00159
Se2 -0.00012 -0.00110 -0.00023
Se3 0.00073 0.00028 -0.00062
Se4 0.00070 0.00060 -0.00001
Se5 -0.00025 0.00005 -0.00059
Se6 0.00121 0.00082 -0.00013
Se7 0.00052 0.00006 -0.00063
Se8 0.00091 -0.00019 -0.00043
Hf1 0.00183 0.00848 0.01209
Hf2 0.00015 -0.00056 0.00660
Hf3 0.01050 0.02738 0.00119

Ca2 moved by -0.00402 -0.01445 0.00000; energy -116395.497468
S1 0.00082 0.00072 0.00013
S2 -0.00023 -0.00039 0.00060
S3 -0.00098 0.00067 0.00121
S4 -0.00302 -0.00183 -0.00454
S5 -0.01368 -0.00912 0.00126
S6 0.00308 0.00548 0.00339
S7 0.00145 0.00038 -0.00025
S8 0.00031 0.00139 0.00066
S9 0.00131 -0.00289 -0.00543
S10 -0.00060 -0.00030 0.00206
S11 -0.00040 0.00046 -0.00036
S12 -0.00109 -0.00103 -0.00049
S13 0.00177 -0.00044 -0.00150
S14 -0.00032 -0.00062 0.00179
S15 0.00994 -0.01201 -0.00043
S16 -0.00015 -0.02646 0.00271
S17 -0.00153 -0.00070 0.00014
S18 -0.00087 0.00125 -0.00039
S19 0.00454 -0.00284 0.00185
S20 0.00045 0.00071 -0.00057
S21 -0.00050 0.00008 0.00022
S22 -0.00085 0.00042 0.00098
S23 0.00080 0.00082 0.00488
S24 -0.00129 0.00072 -0.00124
Ca1 0.00336 -0.00464 0.00000
Ca2 0.00788 0.08249 0.01289
Se1 0.00008 0.00025 -0.00003
Se2 -0.00038 -0.00061 -0.00082
Se3 0.00005 0.00032 0.00074
Se4 0.00071 0.00062 0.00018
Se5 -0.00078 -0.00034 -0.00024
Se6 0.00066 0.00063 0.00000
Se7 0.00049 -0.00062 -0.00030
Se8 0.00125 -0.00009 -0.00041
Hf1 -0.00147 -0.00746 -0.01245
Hf2 0.00003 0.00170 -0.00604
Hf3 -0.01089 -0.02672 -0.00021

Ca2 moved by 0.00014 0.00326 0.01464; energy -116395.497248
S1 -0.00008 -0.00211 -0.00171
S2 -0.00137 -0.00119 -0.00130
S3 0.00139 -0.00057 0.00079
S4 0.01159 -0.00107 0.02244
S5 -0.00185 0.00073 0.00093
S6 -0.00102 -0.00084 0.00200
S7 -0.00171 -0.00067 0.00153
S8 -0.00061 -0.00188 0.00087
S9 -0.00888 0.00864 0.04170
S10 0.00095 0.00079 -0.00120
S11 -0.00053 0.00164 0.00111
S12 0.00214 -0.00355 0.00585
S13 0.00119 0.00036 -0.00036
S14 -0.00103 0.00071 0.00049
S15 -0.00642 0.00413 0.00299
S16 -0.00050 0.00268 0.00434
S17 -0.00070 -0.00004 0.00015
S18 0.00161 -0.00297 0.00194
S19 -0.00139 -0.00096 0.00031
S20 -0.00035 -0.00016 0.00114
S21 -0.00065 0.00029 -0.00038
S22 -0.00076 0.00165 0.00096
S23 -0.01497 -0.00153 0.02679
S24 0.00328 0.00159 -0.00077
Ca1 -0.00157 0.00245 -0.00355
Ca2 0.01270 -0.03456 -0.10539
Se1 -0.00211 -0.00169 0.00313
Se2 -0.00020 -0.00073 0.00103
Se3 0.00100 -0.00139 0.00006
Se4 0.00070 0.00061 -0.00049
Se5 -0.00006 0.00000 -0.00121
Se6 0.00169 0.00075 -0.00104
Se7 0.00112 0.00008 -0.00018
Se8 -0.00002 -0.00030 -0.00038
Hf1 0.00281 0.01341 0.00150
Hf2 -0.00311 0.00720 0.00234
Hf3 0.00772 0.00848 -0.00643

Ca2 moved by -0.00014 -0.00326 -0.01464; energy -116395.497235
S1 0.00116 0.00162 0.00151
S2 0.00014 0.00055 0.00106
S3 -0.00127 0.00150 -0.00009
S4 -0.01211 0.00004 -0.02433
S5 0.00173 -0.00093 -0.00087
S6 0.00143 0.00114 -0.00237
S7 0.00127 0.00110 -0.00092
S8 0.00065 0.00174 -0.00163
S9 0.00960 -0.00980 -0.04484
S10 -0.00108 -0.00136 0.00345
S11 0.00041 -0.00184 -0.00087
S12 -0.00202 0.00355 -0.00619
S13 -0.00009 -0.00112 -0.00003
S14 0.00041 -0.00124 0.00053
S15 0.00597 -0.00450 -0.00269
S16 0.00000 -0.00290 -0.00434
S17 -0.00217 -0.00112 0.00018
S18 -0.00075 0.00232 -0.00092
S19 0.00097 0.00091 -0.00077
S20 0.00002 0.00056 -0.00126
S21 -0.00043 0.00001 0.00020
S22 -0.00025 -0.00040 -0.00002
S23 0.01459 0.00171 -0.02662
S24 -0.00306 -0.00158 0.00102
Ca1 0.00285 -0.00157 0.00208
Ca2 -0.01319 0.03596 0.10782
Se1 0.00090 0.00092 -0.00156
Se2 -0.00029 -0.00099 -0.00208
Se3 -0.00022 0.00201 0.00006
Se4 0.00072 0.00061 0.00066
Se5 -0.00098 -0.00029 0.00038
Se6 0.00018 0.00069 0.00090
Se7 -0.00010 -0.00065 -0.00075
Se8 0.00218 0.00002 -0.00048
Hf1 -0.00247 -0.01260 -0.00168
Hf2 0.00324 -0.00595 -0.00182
Hf3 -0.00797 -0.00809 0.00728

Se1 moved by 0.01500 0.00000 -0.00001; energy -116395.497517
S1 0.00356 -0.00146 0.00119
S2 -0.00019 -0.00026 0.00002
S3 0.00053 0.00067 0.00014
S4 -0.00002 -0.00031 -0.00063
S5 0.00007 -0.00021 0.00042
S6 0.00038 0.00002 -0.00057
S7 -0.00034 0.00018 0.00040
S8 -0.00024 -0.00003 -0.00039
S9 0.00019 -0.00215 0.00293
S10 -0.00048 -0.00037 0.00130
S11 0.00065 0.00090 0.00002
S12 0.00026 0.00028 0.00036
S13 0.00041 -0.00037 -0.00008
S14 -0.00021 -0.00019 0.00058
S15 -0.00033 -0.00025 0.00051
S16 -0.00068 -0.00097 0.00058
S17 -0.01175 -0.00634 -0.00654
S18 0.00035 -0.00070 0.00055
S19 -0.00053 0.00004 -0.00019
S20 -0.00006 0.00003 0.00009
S21 -0.00284 0.00030 0.00046
S22 -0.00096 -0.00010 0.00021
S23 0.00019 -0.00006 -0.00081
S24 0.00054 0.00012 -0.00003
Ca1 0.00058 0.00079 -0.00037
Ca2 -0.00061 -0.00063 -0.00140
Se1 -0.07425 0.03728 0.03442
Se2 -0.00336 -0.00046 -0.00324
Se3 0.00231 0.00142 0.00181
Se4 0.05030 -0.04301 0.01208
Se5 0.01743 0.00477 -0.03130
Se6 0.01773 0.00737 -0.00994
Se7 0.00103 -0.00052 -0.00030
Se8 0.00003 0.00045 -0.00197
Hf1 -0.00006 0.00196 -0.00023
Hf2 -0.00014 0.00111 -0.00004
Hf3 0.00049 0.00073 -0.00002

Se1 moved by -0.01500 0.00000 0.00001; energy -116395.497535
S1 -0.00247 0.00100 -0.00137
S2 -0.00107 -0.00038 -0.00027
S3 -0.00041 0.00026 0.00053
S4 0.00020 -0.00045 0.00023
S5 -0.00012 0.00005 -0.00035
S6 0.00001 0.00027 0.00019
S7 -0.00011 0.00025 0.00022
S8 0.00028 -0.00009 -0.00039
S9 -0.00008 0.00169 -0.00355
S10 0.00037 -0.00020 0.00088
S11 -0.00077 -0.00107 0.00022
S12 -0.00003 -0.00032 -0.00074
S13 0.00067 -0.00040 -0.00028
S14 -0.00037 -0.00037 0.00045
S15 -0.00005 -0.00020 -0.00016
S16 0.00019 0.00054 -0.00056
S17 0.00882 0.00528 0.00699
S18 0.00048 0.00012 0.00046
S19 0.00010 -0.00012 -0.00025
S20 -0.00028 0.00038 -0.00021
S21 0.00176 0.00002 -0.00062
S22 -0.00007 0.00137 0.00076
S23 0.00014 0.00045 -0.00076
S24 -0.00033 -0.00011 0.00027
Ca1 0.00072 0.00010 -0.00109
Ca2 -0.00107 0.00092 0.00135
Se1 0.07290 -0.03635 -0.03255
Se2 0.00291 -0.00124 0.00212
Se3 -0.00154 -0.00081 -0.00170
Se4 -0.04828 0.04235 -0.01171
Se5 -0.01875 -0.00505 0.03014
Se6 -0.01582 -0.00588 0.00966
Se7 -0.00003 -0.00003 -0.00064
Se8 0.00209 -0.00074 0.00108
Hf1 0.00043 -0.00101 0.00012
Hf2 0.00033 0.00009 0.00061
Hf3 -0.00077 -0.00031 0.00093

Se1 moved by 0.00402 0.01445 0.00000; energy -116395.497482
S1 -0.00075 0.00095 -0.00143
S2 -0.00068 -0.00024 0.00004
S3 -0.00029 0.00113 0.00126
S4 -0.00093 -0.00072 0.00018
S5 0.00004 -0.00007 -0.00006
S6 0.00009 -0.00013 -0.00014
S7 -0.00043 0.00011 0.00042
S8 -0.00004 -0.00003 -0.00022
S9 0.00062 -0.00065 0.00087
S10 -0.00007 -0.00030 0.00086
S11 -0.00012 -0.00008 0.00022
S12 -0.00018 0.00020 -0.00030
S13 0.00044 -0.00131 -0.00041
S14 -0.00011 -0.00019 -0.00014
S15 -0.00058 -0.00015 0.00067
S16 -0.00073 -0.00099 0.00040
S17 0.00983 0.02935 0.01658
S18 0.00044 -0.00070 0.00067
S19 -0.00061 0.00002 -0.00039
S20 -0.00008 0.00005 0.00019
S21 -0.00183 0.00036 -0.00005
S22 0.00072 -0.00030 0.00051
S23 0.00023 0.00010 -0.00044
S24 0.00069 0.00012 -0.00004
Ca1 0.00051 0.00084 -0.00124
Ca2 -0.00077 -0.00070 -0.00154
Se1 0.01417 -0.08559 0.01405
Se2 -0.00242 -0.00066 -0.00066
Se3 0.00244 0.00114 0.00215
Se4 -0.03048 0.03985 -0.01333
Se5 0.00193 0.01340 -0.01123
Se6 0.01218 0.00400 -0.01003
Se7 0.00145 -0.00012 -0.00085
Se8 -0.00737 -0.00297 0.00155
Hf1 0.00194 0.00301 0.00167
Hf2 0.00045 0.00041 0.00021
Hf3 0.00027 0.00089 -0.00002

Se1 moved by -0.00402 -0.01445 0.00000; energy -116395.497486
S1 0.00183 -0.00145 0.00122
S2 -0.00056 -0.00039 -0.00029
S3 0.00041 -0.00021 -0.00059
S4 0.00116 -0.00005 -0.00062
S5 -0.00009 -0.00009 0.00013
S6 0.00031 0.00041 -0.00025
S7 -0.00003 0.00032 0.00020
S8 0.00008 -0.00010 -0.00057
S9 -0.00053 0.00012 -0.00138
S10 -0.00003 -0.00028 0.00132
S11 -0.00003 -0.00008 0.00003
S12 0.00040 -0.00025 -0.00008
S13 0.00063 0.00054 0.00004
S14 -0.00047 -0.00036 0.00117
S15 0.00020 -0.00030 -0.00032
S16 0.00023 0.00056 -0.00038
S17 -0.01261 -0.03102 -0.01648
S18 0.00039 0.00012 0.00034
S19 0.00019 -0.00010 -0.00005
S20 -0.00026 0.00037 -0.00031
S21 0.00074 -0.00006 -0.00012
S22 -0.00178 0.00161 0.00052
S23 0.00009 0.00030 -0.00113
S24 -0.00047 -0.00011 0.00028
Ca1 0.00079 0.00004 -0.00024
Ca2 -0.00091 0.00099 0.00149
Se1 -0.01734 0.08766 -0.01250
Se2 0.00196 -0.00104 -0.00036
Se3 -0.00162 -0.00054 -0.00201
Se4 0.03374 -0.04089 0.01412
Se5 -0.00292 -0.01355 0.01012
Se6 -0.01039 -0.00269 0.00972
Se7 -0.00046 -0.00043 -0.00007
Se8 0.00969 0.00267 -0.00250
Hf1 -0.00156 -0.00203 -0.00175
Hf2 -0.00026 0.00080 0.00034
Hf3 -0.00056 -0.00047 0.00095

Se1 moved by 0.00014 0.00326 0.01464; energy -116395.497016
S1 0.00072 -0.00021 -0.00030
S2 -0.00019 0.00030 -0.00013
S3 -0.00089 0.00065 0.00098
S4 0.00163 0.00081 -0.00107
S5 0.00006 -0.00025 0.00004
S6 0.00028 0.00016 -0.00077
S7 -0.00031 0.00043 0.00010
S8 0.00037 -0.00012 -0.00080
S9 0.00044 0.00128 0.00201
S10 0.00016 -0.00011 0.00089
S11 0.00018 -0.00093 0.00077
S12 0.00020 -0.00070 -0.00057
S13 0.00062 -0.00055 -0.00031
S14 -0.00028 -0.00043 0.00057
S15 0.00009 0.00002 -0.00043
S16 0.00010 0.00040 -0.00050
S17 -0.00536 0.01585 0.00465
S18 0.00045 0.00012 0.00055
S19 0.00011 -0.00010 -0.00035
S20 -0.00013 0.00053 0.00002
S21 -0.00219 -0.00065 -0.00060
S22 0.00027 0.00077 0.00041
S23 0.00008 0.00087 -0.00096
S24 -0.00046 -0.00013 0.00021
Ca1 0.00086 0.00020 -0.00086
Ca2 -0.00115 0.00091 0.00187
Se1 0.03786 -0.01845 -0.14083
Se2 0.00514 -0.00224 0.00046
Se3 0.00274 0.00392 0.00333
Se4 -0.00378 0.01552 0.00803
Se5 -0.01395 0.00063 0.12367
Se6 -0.02277 -0.01210 -0.00126
Se7 0.00039 -0.00012 -0.00003
Se8 -0.00154 -0.00445 0.00003
Hf1 0.00065 -0.00153 -0.00176
Hf2 0.00064 -0.00018 0.00123
Hf3 -0.00102 -0.00010 0.00171

Se1 moved by -0.00014 -0.00326 -0.01464; energy -116395.496960
S1 0.00039 -0.00025 0.00013
S2 -0.00107 -0.00095 -0.00013
S3 0.00103 0.00025 -0.00033
S4 -0.00136 -0.00152 0.00061
S5 -0.00011 0.00009 0.00003
S6 0.00012 0.00013 0.00037
S7 -0.00015 0.00001 0.00052
S8 -0.00032 -0.00001 0.00001
S9 -0.00024 -0.00168 -0.00244
S10 -0.00026 -0.00047 0.00129
S11 -0.00028 0.00074 -0.00051
S12 0.00003 0.00066 0.00021
S13 0.00046 -0.00021 -0.00005
S14 -0.00030 -0.00013 0.00047
S15 -0.00046 -0.00047 0.00078
S16 -0.00059 -0.00081 0.00051
S17 0.00246 -0.01716 -0.00436
S18 0.00037 -0.00070 0.00047
S19 -0.00051 0.00003 -0.00009
S20 -0.00021 -0.00012 -0.00016
S21 0.00114 0.00097 0.00044
S22 -0.00128 0.00049 0.00055
S23 0.00025 -0.00048 -0.00062
S24 0.00066 0.00014 0.00003
Ca1 0.00044 0.00067 -0.00062
Ca2 -0.00054 -0.00060 -0.00188
Se1 -0.04199 0.01550 0.15023
Se2 -0.00569 0.00052 -0.00149
Se3 -0.00190 -0.00322 -0.00315
Se4 0.00503 -0.01416 -0.00771
Se5 0.01564 0.00091 -0.13247
Se6 0.02487 0.01380 0.00102
Se7 0.00062 -0.00042 -0.00090
Se8 0.00375 0.00414 -0.00090
Hf1 -0.00025 0.00243 0.00157
Hf2 -0.00046 0.00138 -0.00066
Hf3 0.00072 0.00051 -0.00077

Se2 moved by 0.01500 0.00000 -0.00001; energy -116395.497583
S1 0.00013 -0.00068 0.00076
S2 0.00025 0.00025 0.00241
S3 0.00054 0.00024 0.00108
S4 0.00038 -0.00079 0.00079
S5 0.00023 0.00020 0.00000
S6 -0.00019 0.00005 0.00017
S7 -0.00007 0.00018 0.00014
S8 -0.00019 -0.00004 -0.00026
S9 0.00047 -0.00064 -0.00011
S10 0.00012 0.00059 0.00132
S11 0.00663 -0.00404 -0.00359
S12 0.00039 -0.00042 -0.00079
S13 0.00068 -0.00064 -0.00067
S14 -0.00001 -0.00035 0.00039
S15 -0.00022 -0.00017 0.00031
S16 0.00024 -0.00025 -0.00051
S17 -0.00120 -0.00105 -0.00080
S18 -0.00014 -0.00050 0.00051
S19 -0.00006 0.00010 0.00012
S20 -0.00003 -0.00001 0.00003
S21 0.02222 0.00846 -0.00983
S22 -0.00098 0.00272 0.00048
S23 0.00013 0.00037 -0.00061
S24 0.00027 0.00021 0.00000
Ca1 0.00112 0.00025 0.00063
Ca2 -0.00073 0.00025 -0.00001
Se1 -0.00374 -0.00176 0.00665
Se2 -0.06555 0.03325 -0.02848
Se3 -0.00916 -0.01191 0.00033
Se4 0.00065 0.00306 -0.00058
Se5 0.02302 0.00317 -0.00049
Se6 0.02412 -0.02535 0.03474
Se7 -0.00047 -0.00124 -0.00008
Se8 0.00581 -0.00524 -0.00009
Hf1 -0.00300 0.00057 -0.00179
Hf2 -0.00142 0.00134 -0.00225
Hf3 -0.00025 -0.00015 0.00007

Se2 moved by -0.01500 0.00000 0.00001; energy -116395.497586
S1 0.00095 0.00021 -0.00094
S2 -0.00151 -0.00087 -0.00265
S3 -0.00043 0.00070 -0.00040
S4 -0.00019 0.00001 -0.00120
S5 -0.00027 -0.00036 0.00007
S6 0.00058 0.00023 -0.00056
S7 -0.00039 0.00025 0.00049
S8 0.00023 -0.00008 -0.00053
S9 -0.00029 0.00017 -0.00042
S10 -0.00020 -0.00116 0.00087
S11 -0.00674 0.00386 0.00385
S12 -0.00017 0.00037 0.00040
S13 0.00039 -0.00015 0.00030
S14 -0.00056 -0.00020 0.00063
S15 -0.00017 -0.00027 0.00004
S16 -0.00073 -0.00019 0.00053
S17 -0.00167 -0.00013 0.00112
S18 0.00096 -0.00008 0.00050
S19 -0.00036 -0.00017 -0.00056
S20 -0.00031 0.00042 -0.00015
S21 -0.02321 -0.00867 0.00893
S22 -0.00005 -0.00144 0.00045
S23 0.00020 0.00002 -0.00095
S24 -0.00005 -0.00020 0.00025
Ca1 0.00018 0.00063 -0.00210
Ca2 -0.00096 0.00004 -0.00006
Se1 0.00252 0.00105 -0.00514
Se2 0.06603 -0.03561 0.03010
Se3 0.01004 0.01253 -0.00019
Se4 0.00076 -0.00190 0.00077
Se5 -0.02435 -0.00341 -0.00051
Se6 -0.02315 0.02789 -0.03669
Se7 0.00153 0.00072 -0.00086
Se8 -0.00358 0.00496 -0.00073
Hf1 0.00338 0.00043 0.00168
Hf2 0.00162 -0.00013 0.00282
Hf3 -0.00003 0.00057 0.00084

Se2 moved by 0.00402 0.01445 0.00000; energy -116395.497118
S1 0.00002 -0.00014 -0.00039
S2 -0.00231 0.00118 0.00060
S3 0.00007 0.00082 0.00011
S4 -0.00024 -0.00013 0.00073
S5 -0.00057 -0.00043 -0.00010
S6 0.00053 0.00043 -0.00056
S7 -0.00012 0.00041 0.00027
S8 0.00007 0.00006 -0.00058
S9 0.00057 -0.00021 -0.00034
S10 -0.00019 0.00054 0.00094
S11 0.00273 -0.00111 0.00068
S12 0.00062 -0.00071 -0.00012
S13 0.00031 -0.00046 0.00018
S14 -0.00030 -0.00042 0.00041
S15 -0.00019 0.00002 -0.00024
S16 -0.00023 -0.00033 -0.00003
S17 -0.00042 -0.00084 -0.00074
S18 0.00050 -0.00017 0.00041
S19 -0.00025 -0.00005 -0.00012
S20 -0.00005 0.00036 -0.00027
S21 0.01173 0.10099 0.07859
S22 0.00092 0.00010 0.00156
S23 0.00019 0.00022 -0.00078
S24 0.00014 0.00004 0.00016
Ca1 0.00044 0.00079 -0.00043
Ca2 -0.00101 -0.00001 0.00015
Se1 -0.00109 -0.00068 0.00096
Se2 0.01564 -0.13675 -0.06111
Se3 -0.01241 -0.00642 0.00834
Se4 0.00098 0.00128 0.00163
Se5 0.00099 -0.00565 0.00648
Se6 -0.01721 0.04356 -0.03722
Se7 0.00184 0.00117 0.00038
Se8 -0.00103 0.00165 -0.00173
Hf1 -0.00084 0.00050 -0.00050
Hf2 0.00046 -0.00004 0.00144
Hf3 -0.00031 0.00046 0.00122

Se2 moved by -0.00402 -0.01445 0.00000; energy -116395.497156
S1 0.00104 -0.00037 0.00025
S2 0.00112 -0.00188 -0.00098
S3 0.00003 0.00012 0.00056
S4 0.00042 -0.00059 -0.00122
S5 0.00051 0.00027 0.00018
S6 -0.00014 -0.00015 0.00018
S7 -0.00034 0.00002 0.00035
S8 -0.00002 -0.00018 -0.00021
S9 -0.00039 -0.00026 -0.00018
S10 0.00009 -0.00113 0.00123
S11 -0.00278 0.00092 -0.00047
S12 -0.00040 0.00069 -0.00026
S13 0.00076 -0.00032 -0.00054
S14 -0.00028 -0.00014 0.00062
S15 -0.00019 -0.00047 0.00060
S16 -0.00026 -0.00010 0.00004
S17 -0.00246 -0.00036 0.00110
S18 0.00032 -0.00041 0.00060
S19 -0.00016 -0.00002 -0.00032
S20 -0.00029 0.00005 0.00015
S21 -0.01309 -0.09757 -0.07418
S22 -0.00195 0.00124 -0.00060
S23 0.00013 0.00017 -0.00079
S24 0.00007 -0.00002 0.00008
Ca1 0.00087 0.00008 -0.00106
Ca2 -0.00066 0.00031 -0.00020
Se1 -0.00015 -0.00011 0.00057
Se2 -0.01530 0.13238 0.05589
Se3 0.01314 0.00682 -0.00815
Se4 0.00039 -0.00010 -0.00148
Se5 -0.00200 0.00537 -0.00723
Se6 0.01861 -0.04212 0.03677
Se7 -0.00085 -0.00171 -0.00132
Se8 0.00322 -0.00203 0.00080
Hf1 0.00122 0.00046 0.00037
Hf2 -0.00025 0.00122 -0.00083
Hf3 0.00002 -0.00006 -0.00030

Se2 moved by 0.00014 0.00326 0.01464; energy -116395.496904
S1 0.00139 -0.00053 -0.00026
S2 -0.00310 0.00110 -0.00005
S3 -0.00018 0.00067 0.00036
S4 -0.00046 0.00087 0.00020
S5 -0.00074 -0.00054 0.00024
S6 0.00094 0.00055 -0.00117
S7 0.00017 0.00051 0.00015
S8 0.00021 -0.00004 -0.00121
S9 0.00060 -0.00052 -0.00065
S10 -0.00016 -0.00049 0.00053
S11 0.00455 -0.00102 0.00127
S12 0.00047 -0.00059 -0.00007
S13 0.00025 -0.00053 -0.00032
S14 -0.00021 -0.00046 0.00032
S15 0.00018 0.00008 -0.00099
S16 -0.00050 0.00022 -0.00062
S17 -0.00031 -0.00008 -0.00042
S18 0.00027 -0.00030 0.00072
S19 -0.00011 -0.00003 0.00005
S20 0.00001 0.00051 -0.00061
S21 0.01396 0.09664 0.08300
S22 -0.00108 0.00499 0.00354
S23 0.00007 0.00008 -0.00104
S24 -0.00023 0.00018 0.00001
Ca1 0.00021 0.00013 -0.00041
Ca2 -0.00077 0.00037 0.00151
Se1 -0.00315 0.00018 0.00141
Se2 -0.02113 -0.08849 -0.14112
Se3 -0.02237 0.00139 0.02113
Se4 0.00038 0.00172 -0.00008
Se5 0.01334 0.00400 0.00152
Se6 0.01102 -0.01301 0.03254
Se7 0.00237 0.00255 0.00046
Se8 0.00483 -0.00896 -0.00579
Hf1 -0.00049 -0.00094 -0.00061
Hf2 0.00076 -0.00006 0.00371
Hf3 -0.00101 -0.00014 0.00275

Se2 moved by -0.00014 -0.00326 -0.01464; energy -116395.496963
S1 -0.00036 0.00002 0.00010
S2 0.00195 -0.00178 -0.00018
S3 0.00032 0.00026 0.00032
S4 0.00065 -0.00160 -0.00063
S5 0.00065 0.00038 -0.00015
S6 -0.00054 -0.00028 0.00077
S7 -0.00064 -0.00008 0.00047
S8 -0.00017 -0.00009 0.00045
S9 -0.00042 0.00004 0.00014
S10 0.00004 -0.00005 0.00164
S11 -0.00477 0.00088 -0.00093
S12 -0.00022 0.00055 -0.00031
S13 0.00082 -0.00026 -0.00004
S14 -0.00035 -0.00010 0.00070
S15 -0.00057 -0.00054 0.00135
S16 0.00000 -0.00065 0.00065
S17 -0.00254 -0.00110 0.00072
S18 0.00054 -0.00028 0.00028
S19 -0.00030 -0.00004 -0.00048
S20 -0.00035 -0.00010 0.00048
S21 -0.01495 -0.08926 -0.07559
S22 0.00003 -0.00370 -0.00258
S23 0.00025 0.00032 -0.00052
S24 0.00044 -0.00016 0.00023
Ca1 0.00107 0.00076 -0.00106
Ca2 -0.00090 -0.00008 -0.00156
Se1 0.00197 -0.00099 0.00017
Se2 0.02252 0.07833 0.13404
Se3 0.02317 -0.00038 -0.02084
Se4 0.00105 -0.00048 0.00033
Se5 -0.01455 -0.00410 -0.00252
Se6 -0.01091 0.01544 -0.03437
Se7 -0.00143 -0.00321 -0.00142
Se8 -0.00258 0.00862 0.00490
Hf1 0.00094 0.00190 0.00053
Hf2 -0.00060 0.00127 -0.00324
Hf3 0.00072 0.00055 -0.00183

Se3 moved by 0.01500 0.00000 -0.00001; energy -116395.497222
S1 0.00235 0.00104 -0.00104
S2 -0.00064 -0.00020 0.00020
S3 0.00002 0.00046 0.00022
S4 -0.00034 0.00054 -0.00014
S5 0.00504 0.00122 -0.00722
S6 0.00442 -0.00099 0.00048
S7 -0.00003 0.00079 0.00006
S8 -0.00002 -0.00009 -0.00040
S9 0.00126 -0.00194 -0.00036
S10 -0.00005 -0.00019 0.00103
S11 0.01143 -0.00601 -0.00364
S12 0.00013 -0.00010 -0.00013
S13 0.00061 -0.00043 -0.00002
S14 -0.00035 -0.00014 0.00048
S15 0.00023 -0.00047 0.00210
S16 0.00023 0.00014 -0.00085
S17 -0.00066 -0.00016 0.00077
S18 0.00043 -0.00028 0.00040
S19 -0.00018 -0.00002 -0.00012
S20 -0.00005 0.00049 0.00000
S21 0.09886 0.03291 -0.04029
S22 0.00014 0.00095 0.00115
S23 0.00020 0.00029 -0.00088
S24 -0.00007 -0.00065 0.00032
Ca1 0.00220 0.00414 0.00309
Ca2 -0.00045 0.00039 0.00053
Se1 0.00133 0.00116 0.00280
Se2 -0.00987 -0.01149 -0.02166
Se3 -0.11508 -0.01068 0.06541
Se4 0.00087 0.00143 -0.00078
Se5 -0.00050 0.00050 -0.00115
Se6 0.00207 -0.00280 0.00088
Se7 0.00046 -0.00037 -0.00047
Se8 -0.00030 -0.00079 -0.00020
Hf1 -0.00382 -0.00866 -0.00099
Hf2 0.00016 0.00047 0.00026
Hf3 -0.00004 -0.00044 0.00019

Se3 moved by -0.01500 0.00000 0.00001; energy -116395.497228
S1 -0.00130 -0.00158 0.00084
S2 -0.00061 -0.00045 -0.00047
S3 0.00010 0.00047 0.00045
S4 0.00051 -0.00126 -0.00030
S5 -0.00527 -0.00143 0.00763
S6 -0.00419 0.00129 -0.00089
S7 -0.00045 -0.00037 0.00058
S8 0.00005 -0.00003 -0.00038
S9 -0.00109 0.00154 -0.00014
S10 -0.00005 -0.00038 0.00115
S11 -0.01183 0.00559 0.00392
S12 0.00010 0.00006 -0.00025
S13 0.00045 -0.00036 -0.00034
S14 -0.00023 -0.00041 0.00054
S15 -0.00065 0.00000 -0.00177
S16 -0.00073 -0.00060 0.00089
S17 -0.00221 -0.00101 -0.00044
S18 0.00040 -0.00030 0.00062
S19 -0.00023 -0.00006 -0.00032
S20 -0.00030 -0.00009 -0.00013
S21 -0.09595 -0.03195 0.03641
S22 -0.00111 0.00033 -0.00020
S23 0.00013 0.00010 -0.00069
S24 0.00027 0.00066 -0.00007
Ca1 -0.00100 -0.00320 -0.00459
Ca2 -0.00121 -0.00011 -0.00060
Se1 -0.00253 -0.00197 -0.00122
Se2 0.00936 0.00968 0.02013
Se3 0.11241 0.01091 -0.06146
Se4 0.00055 -0.00021 0.00095
Se5 -0.00052 -0.00077 0.00029
Se6 -0.00019 0.00418 -0.00101
Se7 0.00057 -0.00018 -0.00047
Se8 0.00247 0.00052 -0.00066
Hf1 0.00442 0.00976 0.00089
Hf2 0.00005 0.00072 0.00035
Hf3 -0.00020 0.00088 0.00075

Se3 moved by 0.00402 0.01445 0.00000; energy -116395.496741
S1 0.00099 0.00022 -0.00098
S2 -0.00058 -0.00001 0.00046
S3 0.00008 0.00053 0.00024
S4 -0.00232 -0.00067 -0.00087
S5 0.00106 0.00105 -0.00128
S6 0.00212 -0.00084 -0.00062
S7 -0.00097 -0.00026 -0.00008
S8 0.00007 0.00008 -0.00040
S9 -0.00433 -0.00027 0.00187
S10 -0.00002 -0.00012 0.00120
S11 -0.00136 0.13641 0.00412
S12 0.00000 -0.00014 -0.00039
S13 0.00042 -0.00045 -0.00002
S14 -0.00014 -0.00018 0.00038
S15 -0.00049 -0.00013 0.00029
S16 0.00168 -0.00057 -0.00186
S17 0.00001 0.00016 0.00042
S18 0.00046 -0.00044 0.00051
S19 -0.00026 -0.00015 -0.00057
S20 -0.00019 0.00020 -0.00013
S21 0.05876 0.03111 -0.02347
S22 -0.00006 0.00206 0.00142
S23 0.00027 0.00016 -0.00058
S24 0.00029 -0.00033 0.00012
Ca1 0.00350 0.00387 0.00614
Ca2 -0.00031 0.00009 -0.00152
Se1 0.00097 0.00059 0.00466
Se2 -0.01460 -0.00704 -0.00450
Se3 -0.03963 -0.17574 0.02202
Se4 0.00076 0.00050 -0.00188
Se5 0.00101 0.00027 -0.00092
Se6 0.00265 -0.00029 -0.00145
Se7 0.00041 -0.00045 -0.00046
Se8 -0.00038 0.00038 0.00072
Hf1 -0.00942 0.01080 -0.00322
Hf2 -0.00016 0.00051 0.00008
Hf3 -0.00032 -0.00089 0.00056

Se3 moved by -0.00402 -0.01445 0.00000; energy -116395.496768
S1 0.00007 -0.00074 0.00081
S2 -0.00067 -0.00064 -0.00072
S3 0.00004 0.00041 0.00043
S4 0.00256 -0.00006 0.00043
S5 -0.00115 -0.00120 0.00135
S6 -0.00166 0.00114 0.00024
S7 0.00045 0.00068 0.00068
S8 -0.00003 -0.00020 -0.00039
S9 0.00449 -0.00017 -0.00240
S10 -0.00009 -0.00046 0.00098
S11 -0.00073 -0.12767 -0.00337
S12 0.00022 0.00010 0.00001
S13 0.00065 -0.00034 -0.00035
S14 -0.00044 -0.00037 0.00064
S15 0.00009 -0.00031 0.00004
S16 -0.00212 0.00014 0.00181
S17 -0.00289 -0.00134 -0.00011
S18 0.00036 -0.00014 0.00051
S19 -0.00015 0.00007 0.00013
S20 -0.00014 0.00021 0.00000
S21 -0.05939 -0.03122 0.02284
S22 -0.00094 -0.00072 -0.00047
S23 0.00006 0.00023 -0.00100
S24 -0.00008 0.00036 0.00012
Ca1 -0.00219 -0.00302 -0.00749
Ca2 -0.00137 0.00023 0.00148
Se1 -0.00222 -0.00134 -0.00320
Se2 0.01410 0.00532 0.00323
Se3 0.04203 0.16792 -0.02163
Se4 0.00067 0.00071 0.00210
Se5 -0.00209 -0.00060 0.00011
Se6 -0.00074 0.00173 0.00132
Se7 0.00062 -0.00009 -0.00047
Se8 0.00255 -0.00069 -0.00155
Hf1 0.00978 -0.00982 0.00299
Hf2 0.00035 0.00068 0.00050
Hf3 -0.00001 0.00123 0.00038

Se3 moved by 0.00014 0.00326 0.01464; energy -116395.497458
S1 -0.00034 -0.00136 0.00038
S2 -0.00037 -0.00001 0.00055
S3 0.00009 0.00024 0.00062
S4 -0.00025 -0.00103 -0.00149
S5 -0.00235 -0.00040 0.00041
S6 -0.00272 0.00052 0.00120
S7 -0.00051 -0.00007 -0.00017
S8 0.00008 -0.00012 -0.00035
S9 -0.00126 -0.00002 -0.00025
S10 -0.00001 -0.00020 0.00122
S11 -0.00570 0.02976 0.00927
S12 0.00004 -0.00012 -0.00035
S13 0.00069 -0.00016 -0.00036
S14 -0.00043 -0.00017 0.00060
S15 0.00234 -0.00050 0.00367
S16 -0.00086 -0.00023 0.00017
S17 -0.00200 -0.00106 -0.00027
S18 0.00053 -0.00032 0.00009
S19 -0.00039 0.00006 -0.00032
S20 0.00000 0.00033 0.00037
S21 -0.04551 -0.01234 0.02808
S22 0.00022 0.00015 0.00042
S23 0.00025 0.00027 -0.00060
S24 0.00077 -0.00001 0.00042
Ca1 0.00551 0.00730 0.00886
Ca2 -0.00117 -0.00046 -0.00027
Se1 0.00134 0.00135 0.00440
Se2 -0.00256 0.00660 0.01877
Se3 0.05746 -0.03333 -0.07788
Se4 0.00040 0.00059 0.00109
Se5 0.00005 0.00014 -0.00182
Se6 -0.00180 0.00090 0.00137
Se7 0.00040 -0.00054 -0.00039
Se8 0.00215 -0.00130 0.00034
Hf1 -0.00256 0.00358 0.00334
Hf2 0.00024 0.00079 -0.00163
Hf3 -0.00177 0.00120 0.00051

Se3 moved by -0.00014 -0.00326 -0.01464; energy -116395.497451
S1 0.00139 0.00085 -0.00057
S2 -0.00087 -0.00064 -0.00080
S3 0.00003 0.00069 0.00008
S4 0.00042 0.00034 0.00102
S5 0.00221 0.00026 -0.00040
S6 0.00310 -0.00030 -0.00154
S7 0.00004 0.00053 0.00081
S8 -0.00005 0.00000 -0.00043
S9 0.00143 -0.00043 -0.00027
S10 -0.00009 -0.00037 0.00096
S11 0.00543 -0.03011 -0.00923
S12 0.00019 0.00008 -0.00003
S13 0.00038 -0.00062 0.00000
S14 -0.00014 -0.00037 0.00043
S15 -0.00268 0.00003 -0.00325
S16 0.00035 -0.00021 -0.00015
S17 -0.00088 -0.00010 0.00058
S18 0.00030 -0.00027 0.00092
S19 -0.00001 -0.00012 -0.00012
S20 -0.00034 0.00008 -0.00049
S21 0.04699 0.01289 -0.02957
S22 -0.00122 0.00113 0.00051
S23 0.00008 0.00012 -0.00096
S24 -0.00056 0.00001 -0.00017
Ca1 -0.00410 -0.00590 -0.00958
Ca2 -0.00051 0.00073 0.00020
Se1 -0.00262 -0.00218 -0.00289
Se2 0.00240 -0.00824 -0.01988
Se3 -0.05934 0.03324 0.07885
Se4 0.00101 0.00061 -0.00090
Se5 -0.00110 -0.00044 0.00099
Se6 0.00363 0.00055 -0.00148
Se7 0.00062 -0.00002 -0.00055
Se8 0.00001 0.00113 -0.00125
Hf1 0.00306 -0.00259 -0.00340
Hf2 -0.00005 0.00041 0.00217
Hf3 0.00149 -0.00074 0.00040

Se4 moved by 0.01500 0.00000 -0.00001; energy -116395.497414
S1 -0.00305 -0.00124 -0.00178
S2 -0.00095 -0.00050 -0.00052
S3 0.00013 0.00036 0.00023
S4 -0.00002 -0.00085 -0.00166
S5 0.00006 0.00017 -0.00068
S6 0.00002 -0.00012 0.00018
S7 -0.00008 0.00035 0.00026
S8 0.00014 -0.00001 -0.00044
S9 0.00317 -0.00154 -0.00284
S10 0.00042 -0.00063 0.00125
S11 -0.00013 0.00090 -0.00090
S12 0.00016 0.00005 -0.00145
S13 0.00041 -0.00037 -0.00020
S14 -0.00036 -0.00010 0.00053
S15 -0.00005 -0.00031 -0.00008
S16 -0.00018 -0.00008 -0.00041
S17 0.01975 0.01949 0.04462
S18 0.00035 -0.00031 0.00063
S19 0.00015 0.00008 -0.00029
S20 -0.00005 0.00029 -0.00020
S21 -0.00023 0.00082 0.00080
S22 -0.00033 0.00205 0.00157
S23 0.00034 -0.00008 -0.00055
S24 -0.00022 -0.00020 0.00022
Ca1 0.00073 0.00043 -0.00104
Ca2 -0.00074 0.00011 -0.00003
Se1 0.04836 -0.04641 0.00595
Se2 -0.00030 -0.00052 -0.00093
Se3 0.00055 0.00031 -0.00028
Se4 -0.08915 0.01407 -0.05241
Se5 -0.00641 -0.00407 0.00702
Se6 -0.00005 0.00099 0.00081
Se7 0.00179 0.00020 -0.00325
Se8 0.02453 0.01503 0.00130
Hf1 0.00182 0.00114 0.00282
Hf2 0.00007 0.00036 0.00080
Hf3 -0.00067 0.00015 0.00095

Se4 moved by -0.01500 0.00000 0.00001; energy -116395.497389
S1 0.00405 0.00081 0.00149
S2 -0.00029 -0.00013 0.00028
S3 -0.00001 0.00058 0.00045
S4 0.00019 0.00008 0.00121
S5 -0.00010 -0.00032 0.00073
S6 0.00038 0.00039 -0.00057
S7 -0.00037 0.00008 0.00037
S8 -0.00009 -0.00012 -0.00034
S9 -0.00308 0.00108 0.00244
S10 -0.00052 0.00006 0.00093
S11 0.00000 -0.00106 0.00115
S12 0.00008 -0.00009 0.00107
S13 0.00066 -0.00042 -0.00016
S14 -0.00021 -0.00045 0.00050
S15 -0.00033 -0.00014 0.00043
S16 -0.00032 -0.00035 0.00042
S17 -0.02280 -0.02158 -0.04546
S18 0.00048 -0.00027 0.00039
S19 -0.00057 -0.00016 -0.00015
S20 -0.00028 0.00012 0.00007
S21 -0.00084 -0.00050 -0.00098
S22 -0.00062 -0.00078 -0.00062
S23 -0.00001 0.00047 -0.00102
S24 0.00043 0.00020 0.00002
Ca1 0.00058 0.00045 -0.00044
Ca2 -0.00094 0.00018 -0.00003
Se1 -0.05021 0.04767 -0.00500
Se2 -0.00019 -0.00117 -0.00010
Se3 0.00023 0.00029 0.00035
Se4 0.09135 -0.01395 0.05453
Se5 0.00540 0.00371 -0.00775
Se6 0.00195 0.00051 -0.00096
Se7 -0.00076 -0.00076 0.00226
Se8 -0.02233 -0.01541 -0.00243
Hf1 -0.00139 -0.00010 -0.00283
Hf2 0.00012 0.00083 -0.00023
Hf3 0.00036 0.00027 -0.00002

Se4 moved by 0.00402 0.01445 0.00000; energy -116395.497267
S1 -0.00176 0.00168 -0.00037
S2 -0.00056 -0.00030 -0.00056
S3 -0.00015 0.00053 0.00050
S4 -0.00103 -0.00074 0.00046
S5 0.00004 -0.00020 0.00001
S6 0.00031 0.00006 -0.00020
S7 -0.00026 0.00032 0.00050
S8 0.00010 -0.00007 -0.00043
S9 0.00009 -0.00004 -0.00128
S10 0.00059 -0.00048 0.00154
S11 0.00187 0.00292 -0.00257
S12 -0.00017 0.00013 -0.00125
S13 0.00051 -0.00050 -0.00030
S14 -0.00037 -0.00010 0.00120
S15 -0.00016 -0.00020 0.00007
S16 -0.00018 -0.00023 -0.00012
S17 0.00780 0.03547 0.05462
S18 0.00044 -0.00025 0.00050
S19 -0.00006 -0.00005 -0.00024
S20 -0.00017 0.00022 -0.00002
S21 -0.00044 0.00077 -0.00016
S22 -0.00085 -0.00007 -0.00135
S23 0.00020 0.00035 -0.00051
S24 0.00011 -0.00020 0.00015
Ca1 0.00075 0.00058 -0.00068
Ca2 -0.00086 0.00013 -0.00003
Se1 -0.02937 0.03997 0.00569
Se2 0.00217 -0.00072 0.00042
Se3 0.00121 -0.00003 0.00002
Se4 -0.00813 -0.11062 -0.03406
Se5 0.00790 0.01326 -0.02577
Se6 -0.00494 -0.00073 0.00076
Se7 0.00048 -0.00056 -0.00007
Se8 0.02495 0.01810 0.00301
Hf1 -0.00011 0.00072 -0.00033
Hf2 0.00043 0.00047 0.00028
Hf3 -0.00043 0.00045 0.00058

Se4 moved by -0.00402 -0.01445 0.00000; energy -116395.497238
S1 0.00290 -0.00218 0.00021
S2 -0.00067 -0.00033 0.00032
S3 0.00028 0.00040 0.00018
S4 0.00122 -0.00003 -0.00090
S5 -0.00009 0.00004 0.00007
S6 0.00009 0.00022 -0.00019
S7 -0.00020 0.00011 0.00013
S8 -0.00006 -0.00005 -0.00034
S9 0.00011 -0.00042 0.00075
S10 -0.00069 -0.00008 0.00063
S11 -0.00207 -0.00317 0.00292
S12 0.00040 -0.00017 0.00088
S13 0.00056 -0.00028 -0.00007
S14 -0.00020 -0.00045 -0.00017
S15 -0.00023 -0.00025 0.00029
S16 -0.00032 -0.00021 0.00014
S17 -0.01246 -0.03889 -0.05767
S18 0.00039 -0.00033 0.00052
S19 -0.00035 -0.00002 -0.00020
S20 -0.00018 0.00019 -0.00011
S21 -0.00060 -0.00045 -0.00002
S22 -0.00016 0.00131 0.00235
S23 0.00012 0.00005 -0.00106
S24 0.00010 0.00021 0.00010
Ca1 0.00055 0.00030 -0.00080
Ca2 -0.00082 0.00015 -0.00004
Se1 0.02642 -0.03842 -0.00428
Se2 -0.00258 -0.00095 -0.00147
Se3 -0.00045 0.00062 0.00008
Se4 0.01338 0.11194 0.03831
Se5 -0.00900 -0.01344 0.02460
Se6 0.00674 0.00210 -0.00088
Se7 0.00050 -0.00002 -0.00083
Se8 -0.02300 -0.01847 -0.00428
Hf1 0.00047 0.00026 0.00022
Hf2 -0.00024 0.00074 0.00026
Hf3 0.00015 -0.00004 0.00033

Se4 moved by 0.00014 0.00326 0.01464; energy -116395.497060
S1 0.00047 -0.00093 0.00087
S2 -0.00085 -0.00047 -0.00005
S3 0.00021 0.00035 0.00020
S4 -0.00296 -0.00053 0.00254
S5 -0.00020 -0.00009 0.00015
S6 0.00019 0.00026 -0.00003
S7 -0.00064 0.00013 0.00024
S8 -0.00009 -0.00009 -0.00031
S9 -0.00251 0.00053 -0.00053
S10 0.00008 -0.00049 0.00198
S11 -0.00019 -0.00200 -0.00096
S12 -0.00034 0.00026 -0.00078
S13 0.00080 -0.00014 -0.00002
S14 -0.00097 -0.00004 0.00123
S15 -0.00031 -0.00028 0.00042
S16 -0.00042 -0.00047 0.00024
S17 0.01710 0.04078 0.11503
S18 0.00046 -0.00095 0.00053
S19 -0.00063 0.00006 0.00026
S20 -0.00019 0.00016 -0.00002
S21 0.00000 -0.00027 -0.00109
S22 -0.00172 0.00185 -0.00030
S23 0.00032 0.00003 -0.00074
S24 0.00085 0.00045 -0.00038
Ca1 0.00061 0.00035 -0.00100
Ca2 -0.00096 0.00008 -0.00060
Se1 0.00227 -0.00630 0.01330
Se2 -0.00037 0.00092 -0.00089
Se3 -0.00028 -0.00158 0.00146
Se4 -0.04755 -0.04479 -0.12760
Se5 0.00432 -0.01243 0.00646
Se6 0.00346 0.00202 0.00036
Se7 -0.00163 -0.00004 0.00321
Se8 0.03013 0.02082 -0.01293
Hf1 0.00138 0.00174 -0.00054
Hf2 -0.00009 0.00091 0.00033
Hf3 0.00022 0.00017 -0.00003

Se4 moved by -0.00014 -0.00326 -0.01464; energy -116395.497018
S1 0.00069 0.00044 -0.00103
S2 -0.00038 -0.00017 -0.00020
S3 -0.00008 0.00058 0.00047
S4 0.00304 -0.00023 -0.00291
S5 0.00014 -0.00007 -0.00007
S6 0.00021 0.00002 -0.00035
S7 0.00018 0.00030 0.00040
S8 0.00013 -0.00003 -0.00046
S9 0.00267 -0.00102 0.00000
S10 -0.00016 -0.00010 0.00020
S11 0.00011 0.00185 0.00112
S12 0.00056 -0.00029 0.00037
S13 0.00027 -0.00064 -0.00035
S14 0.00039 -0.00050 -0.00020
S15 -0.00007 -0.00017 -0.00004
S16 -0.00008 0.00003 -0.00021
S17 -0.02389 -0.04684 -0.12091
S18 0.00037 0.00036 0.00048
S19 0.00020 -0.00014 -0.00070
S20 -0.00016 0.00025 -0.00010
S21 -0.00108 0.00056 0.00091
S22 0.00072 -0.00060 0.00128
S23 0.00001 0.00035 -0.00081
S24 -0.00062 -0.00043 0.00061
Ca1 0.00070 0.00052 -0.00048
Ca2 -0.00072 0.00021 0.00051
Se1 -0.00335 0.00550 -0.01154
Se2 -0.00013 -0.00263 -0.00018
Se3 0.00105 0.00213 -0.00136
Se4 0.05273 0.05106 0.13396
Se5 -0.00538 0.01218 -0.00734
Se6 -0.00157 -0.00055 -0.00052
Se7 0.00275 -0.00051 -0.00424
Se8 -0.02805 -0.02125 0.01216
Hf1 -0.00100 -0.00071 0.00040
Hf2 0.00029 0.00030 0.00020
Hf3 -0.00049 0.00024 0.00093

Se5 moved by 0.01500 0.00000 -0.00001; energy -116395.497430
S1 0.00023 0.00026 -0.00030
S2 -0.00135 0.00025 -0.00007
S3 -0.00007 0.00105 -0.00066
S4 0.00021 -0.00066 -0.00017
S5 -0.00021 0.00005 -0.00019
S6 0.00021 0.00013 0.00015
S7 -0.00031 0.00027 0.00036
S8 0.00022 -0.00013 -0.00037
S9 -0.00007 0.00145 -0.00274
S10 0.00068 -0.00119 0.00057
S11 -0.00098 0.00037 0.00058
S12 0.00011 -0.00062 -0.00039
S13 0.00068 -0.00054 -0.00007
S14 -0.00050 -0.00035 0.00030
S15 -0.00041 -0.00019 0.00023
S16 -0.00010 0.00006 -0.00009
S17 -0.00212 -0.00118 -0.00191
S18 0.00072 0.00005 0.00027
S19 -0.00020 -0.00009 -0.00023
S20 -0.00021 0.00036 0.00007
S21 -0.00101 -0.00413 -0.00365
S22 -0.00034 -0.00125 -0.00057
S23 0.00012 0.00046 -0.00071
S24 -0.00003 -0.00007 0.00018
Ca1 0.00070 0.00031 -0.00145
Ca2 -0.00096 0.00045 0.00037
Se1 0.01748 -0.00287 -0.01386
Se2 0.02365 -0.00594 0.01478
Se3 0.00039 0.00191 0.00027
Se4 -0.00526 0.01112 0.00270
Se5 -0.08658 -0.04973 -0.00265
Se6 0.05174 0.04861 0.00580
Se7 0.00062 -0.00093 0.00023
Se8 0.00122 0.00314 0.00208
Hf1 0.00077 -0.00009 0.00027
Hf2 0.00111 -0.00022 0.00019
Hf3 -0.00018 -0.00012 0.00068

Se5 moved by -0.01500 0.00000 0.00001; energy -116395.497464
S1 0.00085 -0.00075 0.00012
S2 0.00010 -0.00087 -0.00018
S3 0.00019 -0.00014 0.00130
S4 -0.00001 -0.00009 -0.00027
S5 0.00016 -0.00021 0.00026
S6 0.00018 0.00015 -0.00053
S7 -0.00015 0.00016 0.00026
S8 -0.00019 0.00000 -0.00042
S9 0.00022 -0.00194 0.00224
S10 -0.00079 0.00063 0.00162
S11 0.00084 -0.00054 -0.00033
S12 0.00015 0.00056 0.00001
S13 0.00041 -0.00023 -0.00030
S14 -0.00009 -0.00021 0.00072
S15 0.00003 -0.00026 0.00013
S16 -0.00040 -0.00049 0.00012
S17 -0.00076 -0.00004 0.00220
S18 0.00011 -0.00064 0.00075
S19 -0.00022 0.00002 -0.00021
S20 -0.00013 0.00005 -0.00020
S21 -0.00001 0.00443 0.00344
S22 -0.00068 0.00253 0.00153
S23 0.00020 -0.00008 -0.00086
S24 0.00024 0.00008 0.00007
Ca1 0.00060 0.00057 -0.00004
Ca2 -0.00072 -0.00016 -0.00044
Se1 -0.01871 0.00216 0.01579
Se2 -0.02374 0.00417 -0.01558
Se3 0.00037 -0.00130 -0.00020
Se4 0.00656 -0.00975 -0.00270
Se5 0.08180 0.04621 0.00132
Se6 -0.04641 -0.04392 -0.00574
Se7 0.00038 0.00030 -0.00114
Se8 0.00098 -0.00344 -0.00295
Hf1 -0.00037 0.00108 -0.00038
Hf2 -0.00090 0.00142 0.00036
Hf3 -0.00010 0.00054 0.00023

Se5 moved by 0.00402 0.01445 0.00000; energy -116395.497337
S1 0.00059 -0.00001 0.00019
S2 -0.00089 -0.00084 0.00037
S3 0.00084 -0.00039 -0.00092
S4 0.00042 -0.00080 -0.00003
S5 -0.00010 -0.00005 -0.00009
S6 0.00033 0.00028 -0.00007
S7 -0.00020 0.00025 0.00028
S8 -0.00027 0.00026 -0.00045
S9 -0.00023 0.00085 -0.00227
S10 -0.00041 0.00009 0.00138
S11 0.00040 0.00052 -0.00002
S12 -0.00079 0.00135 -0.00123
S13 0.00052 0.00064 0.00022
S14 -0.00031 -0.00042 0.00074
S15 0.00010 -0.00027 0.00003
S16 -0.00013 -0.00003 0.00000
S17 -0.00279 -0.00241 -0.00136
S18 0.00038 0.00010 0.00013
S19 -0.00011 -0.00016 -0.00021
S20 0.00015 0.00024 0.00014
S21 -0.00168 -0.00145 -0.00251
S22 0.00011 -0.00188 -0.00047
S23 0.00018 0.00038 -0.00067
S24 0.00000 0.00000 0.00021
Ca1 0.00088 0.00029 -0.00058
Ca2 -0.00082 0.00041 0.00019
Se1 0.00901 0.01110 -0.00594
Se2 0.00933 -0.00865 0.00897
Se3 0.00100 0.00100 0.00033
Se4 -0.00462 0.01783 -0.01440
Se5 -0.07127 -0.08292 0.01527
Se6 0.05618 0.05775 0.00375
Se7 -0.00006 0.00089 -0.00110
Se8 0.00521 0.00585 0.00007
Hf1 -0.00022 -0.00002 -0.00012
Hf2 -0.00049 0.00040 -0.00018
Hf3 -0.00024 -0.00016 0.00039

Se5 moved by -0.00402 -0.01445 0.00000; energy -116395.497360
S1 0.00049 -0.00048 -0.00038
S2 -0.00033 0.00022 -0.00061
S3 -0.00073 0.00129 0.00160
S4 -0.00021 0.00004 -0.00040
S5 0.00005 -0.00011 0.00016
S6 0.00007 0.00000 -0.00032
S7 -0.00026 0.00019 0.00035
S8 0.00032 -0.00040 -0.00033
S9 0.00039 -0.00130 0.00173
S10 0.00030 -0.00067 0.00079
S11 -0.00051 -0.00070 0.00027
S12 0.00100 -0.00137 0.00081
S13 0.00056 -0.00140 -0.00059
S14 -0.00027 -0.00014 0.00028
S15 -0.00048 -0.00019 0.00032
S16 -0.00036 -0.00040 0.00002
S17 -0.00012 0.00111 0.00178
S18 0.00044 -0.00070 0.00088
S19 -0.00030 0.00009 -0.00022
S20 -0.00050 0.00017 -0.00029
S21 0.00058 0.00175 0.00230
S22 -0.00112 0.00317 0.00143
S23 0.00015 0.00001 -0.00089
S24 0.00021 0.00001 0.00003
Ca1 0.00042 0.00059 -0.00089
Ca2 -0.00086 -0.00011 -0.00024
Se1 -0.01013 -0.01186 0.00762
Se2 -0.00973 0.00684 -0.00996
Se3 -0.00022 -0.00039 -0.00024
Se4 0.00606 -0.01654 0.01478
Se5 0.06628 0.08076 -0.01660
Se6 -0.05063 -0.05436 -0.00375
Se7 0.00108 -0.00146 0.00018
Se8 -0.00290 -0.00604 -0.00094
Hf1 0.00060 0.00099 0.00000
Hf2 0.00069 0.00082 0.00074
Hf3 -0.00005 0.00056 0.00055

Se5 moved by 0.00014 0.00326 0.01464; energy -116395.496854
S1 0.00067 0.00005 -0.00048
S2 -0.00080 -0.00103 -0.00007
S3 -0.00062 -0.00064 0.00245
S4 -0.00067 -0.00067 -0.00038
S5 0.00001 0.00002 -0.00009
S6 0.00003 -0.00001 0.00031
S7 -0.00023 0.00015 0.00039
S8 -0.00029 -0.00010 -0.00029
S9 -0.00060 -0.00264 0.00094
S10 -0.00033 -0.00020 0.00164
S11 -0.00098 0.00006 0.00047
S12 -0.00023 -0.00009 0.00078
S13 0.00069 -0.00036 -0.00035
S14 -0.00006 0.00002 -0.00017
S15 -0.00038 -0.00061 0.00049
S16 -0.00038 -0.00028 0.00008
S17 0.00246 0.00570 0.00164
S18 0.00060 -0.00034 0.00038
S19 -0.00029 -0.00003 -0.00025
S20 0.00001 0.00034 0.00027
S21 0.00448 0.00038 0.00159
S22 -0.00003 -0.00135 0.00002
S23 0.00033 -0.00075 -0.00086
S24 0.00012 -0.00006 0.00024
Ca1 0.00060 0.00043 -0.00087
Ca2 -0.00068 -0.00003 -0.00075
Se1 -0.03050 -0.00120 0.13299
Se2 0.00073 0.00463 0.00131
Se3 -0.00018 0.00004 -0.00122
Se4 0.00707 -0.02375 0.00973
Se5 -0.01277 0.00173 -0.16832
Se6 0.02912 0.01521 0.01822
Se7 0.00081 0.00031 -0.00097
Se8 0.00176 0.00279 -0.00010
Hf1 0.00063 0.00061 0.00138
Hf2 -0.00026 0.00156 -0.00055
Hf3 0.00014 0.00013 0.00040

Se5 moved by -0.00014 -0.00326 -0.01464; energy -116395.496904
S1 0.00044 -0.00055 0.00030
S2 -0.00043 0.00040 -0.00018
S3 0.00075 0.00158 -0.00184
S4 0.00088 -0.00009 -0.00004
S5 -0.00007 -0.00018 0.00017
S6 0.00037 0.00030 -0.00069
S7 -0.00023 0.00028 0.00024
S8 0.00033 -0.00003 -0.00049
S9 0.00074 0.00218 -0.00145
S10 0.00023 -0.00037 0.00052
S11 0.00086 -0.00024 -0.00022
S12 0.00046 0.00006 -0.00114
S13 0.00039 -0.00041 -0.00002
S14 -0.00053 -0.00059 0.00123
S15 0.00001 0.00017 -0.00013
S16 -0.00011 -0.00015 -0.00005
S17 -0.00535 -0.00679 -0.00134
S18 0.00023 -0.00023 0.00063
S19 -0.00013 -0.00004 -0.00019
S20 -0.00037 0.00007 -0.00040
S21 -0.00552 -0.00007 -0.00176
S22 -0.00097 0.00262 0.00094
S23 0.00000 0.00115 -0.00071
S24 0.00009 0.00006 0.00000
Ca1 0.00070 0.00045 -0.00062
Ca2 -0.00100 0.00032 0.00069
Se1 0.02691 -0.00152 -0.12329
Se2 -0.00118 -0.00627 -0.00237
Se3 0.00094 0.00055 0.00132
Se4 -0.00555 0.02461 -0.00933
Se5 0.01370 0.00020 0.15935
Se6 -0.02695 -0.01386 -0.01852
Se7 0.00019 -0.00084 0.00004
Se8 0.00039 -0.00301 -0.00075
Hf1 -0.00025 0.00035 -0.00152
Hf2 0.00046 -0.00039 0.00113
Hf3 -0.00042 0.00029 0.00049

Se6 moved by 0.01500 0.00000 -0.00001; energy -116395.497336
S1 0.00018 0.00146 -0.00018
S2 0.00056 -0.00215 -0.00096
S3 0.00023 0.00044 -0.00023
S4 -0.00038 -0.00026 -0.00162
S5 0.00023 0.00017 -0.00024
S6 0.00007 -0.00011 0.00031
S7 -0.00022 0.00016 0.00013
S8 0.00023 -0.00018 -0.00056
S9 0.00005 -0.00011 -0.00092
S10 0.00017 -0.00011 0.00102
S11 -0.00273 0.00067 0.00041
S12 0.00111 -0.00159 -0.00040
S13 0.00025 0.00005 0.00043
S14 -0.00041 -0.00021 0.00092
S15 -0.00001 -0.00014 -0.00012
S16 -0.00031 0.00014 -0.00051
S17 -0.00226 0.00144 0.00296
S18 0.00073 -0.00035 0.00100
S19 -0.00020 -0.00017 -0.00071
S20 -0.00018 0.00044 0.00013
S21 0.00323 0.01065 0.02275
S22 0.00293 -0.01083 -0.00543
S23 0.00008 0.00051 -0.00047
S24 -0.00016 0.00003 0.00028
Ca1 0.00074 0.00018 -0.00107
Ca2 -0.00088 0.00044 0.00067
Se1 0.01605 0.00666 -0.02517
Se2 0.02399 -0.02660 0.01692
Se3 0.00151 0.00176 -0.00307
Se4 -0.00027 -0.00517 0.00392
Se5 0.04678 0.04018 0.01822
Se6 -0.09945 -0.02467 -0.03228
Se7 -0.00005 0.00042 -0.00034
Se8 0.00651 0.00746 -0.00075
Hf1 0.00197 -0.00094 0.00298
Hf2 0.00050 0.00042 0.00109
Hf3 -0.00060 -0.00008 0.00086

Se6 moved by -0.01500 0.00000 0.00001; energy -116395.497293
S1 0.00090 -0.00196 -0.00003
S2 -0.00180 0.00145 0.00069
S3 -0.00013 0.00048 0.00090
S4 0.00057 -0.00049 0.00119
S5 -0.00028 -0.00033 0.00031
S6 0.00032 0.00039 -0.00070
S7 -0.00024 0.00027 0.00050
S8 -0.00018 0.00005 -0.00022
S9 0.00011 -0.00038 0.00042
S10 -0.00025 -0.00049 0.00116
S11 0.00260 -0.00084 -0.00014
S12 -0.00091 0.00157 -0.00001
S13 0.00083 -0.00082 -0.00079
S14 -0.00017 -0.00034 0.00011
S15 -0.00037 -0.00031 0.00048
S16 -0.00019 -0.00058 0.00055
S17 -0.00063 -0.00266 -0.00269
S18 0.00011 -0.00023 0.00001
S19 -0.00022 0.00010 0.00028
S20 -0.00016 -0.00002 -0.00026
S21 -0.00432 -0.01025 -0.02286
S22 -0.00405 0.01229 0.00650
S23 0.00025 -0.00012 -0.00109
S24 0.00037 -0.00002 -0.00003
Ca1 0.00056 0.00070 -0.00042
Ca2 -0.00081 -0.00015 -0.00075
Se1 -0.01748 -0.00746 0.02711
Se2 -0.02326 0.02372 -0.01624
Se3 -0.00074 -0.00114 0.00316
Se4 0.00172 0.00640 -0.00383
Se5 -0.05140 -0.04336 -0.01965
Se6 0.10419 0.02998 0.03049
Se7 0.00110 -0.00094 -0.00059
Se8 -0.00454 -0.00768 0.00002
Hf1 -0.00157 0.00195 -0.00310
Hf2 -0.00029 0.00077 -0.00051
Hf3 0.00033 0.00049 0.00004

Se6 moved by 0.00402 0.01445 0.00000; energy -116395.497265
S1 0.00083 -0.00230 0.00012
S2 -0.00156 0.00141 0.00042
S3 0.00015 0.00100 0.00074
S4 0.00015 0.00017 -0.00020
S5 0.00016 -0.00004 0.00013
S6 0.00001 0.00016 -0.00027
S7 -0.00020 0.00020 0.00042
S8 0.00009 -0.00029 -0.00037
S9 -0.00039 0.00002 -0.00089
S10 0.00031 -0.00025 0.00141
S11 -0.00011 -0.00072 -0.00013
S12 0.00007 -0.00029 -0.00112
S13 0.00076 0.00034 0.00055
S14 -0.00038 -0.00023 0.00021
S15 -0.00020 -0.00040 0.00025
S16 -0.00012 -0.00004 -0.00001
S17 0.00237 0.00966 0.00195
S18 0.00004 -0.00083 0.00031
S19 -0.00003 0.00018 -0.00035
S20 -0.00020 0.00024 0.00017
S21 0.00869 -0.01009 0.00040
S22 -0.00228 0.01049 0.00442
S23 0.00034 0.00028 -0.00055
S24 0.00016 0.00003 -0.00013
Ca1 0.00071 0.00040 -0.00052
Ca2 -0.00077 0.00030 0.00017
Se1 0.01019 0.00313 -0.01945
Se2 -0.01939 0.04237 -0.02079
Se3 -0.00265 0.00061 -0.00056
Se4 0.00068 -0.00243 0.00272
Se5 0.05518 0.05365 0.00889
Se6 -0.05084 -0.09892 0.02471
Se7 -0.00040 -0.00030 0.00004
Se8 -0.00050 -0.00917 -0.00142
Hf1 -0.00079 0.00024 -0.00175
Hf2 0.00007 0.00120 0.00003
Hf3 -0.00017 0.00022 0.00042

Se6 moved by -0.00402 -0.01445 0.00000; energy -116395.497222
S1 0.00025 0.00179 -0.00032
S2 0.00037 -0.00208 -0.00069
S3 -0.00004 -0.00008 -0.00010
S4 0.00006 -0.00093 -0.00022
S5 -0.00021 -0.00012 -0.00006
S6 0.00039 0.00011 -0.00013
S7 -0.00026 0.00023 0.00020
S8 -0.00005 0.00016 -0.00041
S9 0.00056 -0.00049 0.00037
S10 -0.00040 -0.00030 0.00076
S11 -0.00002 0.00053 0.00038
S12 0.00015 0.00023 0.00073
S13 0.00031 -0.00113 -0.00091
S14 -0.00020 -0.00031 0.00082
S15 -0.00018 -0.00005 0.00011
S16 -0.00038 -0.00040 0.00003
S17 -0.00519 -0.01060 -0.00154
S18 0.00078 0.00023 0.00069
S19 -0.00038 -0.00025 -0.00008
S20 -0.00015 0.00017 -0.00029
S21 -0.00982 0.01042 -0.00056
S22 0.00117 -0.00906 -0.00341
S23 -0.00001 0.00012 -0.00101
S24 0.00006 -0.00002 0.00036
Ca1 0.00059 0.00048 -0.00095
Ca2 -0.00091 -0.00001 -0.00023
Se1 -0.01154 -0.00381 0.02097
Se2 0.01920 -0.04406 0.02010
Se3 0.00347 -0.00002 0.00066
Se4 0.00075 0.00362 -0.00255
Se5 -0.06028 -0.05605 -0.00965
Se6 0.05643 0.10237 -0.02524
Se7 0.00143 -0.00026 -0.00098
Se8 0.00284 0.00862 0.00048
Hf1 0.00118 0.00075 0.00164
Hf2 0.00014 -0.00002 0.00055
Hf3 -0.00012 0.00020 0.00050

Se6 moved by 0.00014 0.00326 0.01464; energy -116395.497443
S1 0.00082 -0.00169 0.00013
S2 -0.00107 0.00086 -0.00020
S3 0.00003 0.00154 0.00034
S4 -0.00003 0.00013 0.00029
S5 -0.00017 0.00010 0.00058
S6 0.00004 0.00018 0.00011
S7 -0.00029 0.00004 0.00056
S8 -0.00018 0.00002 -0.00003
S9 0.00017 -0.00057 0.00070
S10 0.00049 0.00016 0.00085
S11 -0.00001 -0.00063 -0.00130
S12 -0.00010 -0.00006 -0.00055
S13 0.00089 0.00077 0.00175
S14 -0.00044 -0.00060 0.00017
S15 -0.00035 -0.00034 0.00098
S16 -0.00025 -0.00029 0.00049
S17 -0.00096 0.00135 0.00008
S18 0.00043 -0.00089 0.00107
S19 -0.00026 0.00010 0.00009
S20 -0.00010 0.00002 0.00055
S21 0.00446 0.01153 0.02329
S22 -0.00525 0.01108 0.00058
S23 0.00021 0.00025 -0.00036
S24 0.00018 0.00000 0.00008
Ca1 0.00049 0.00006 -0.00180
Ca2 -0.00077 0.00008 -0.00096
Se1 -0.00856 -0.00735 -0.00186
Se2 0.02995 -0.03771 0.03846
Se3 0.00056 -0.00136 0.00185
Se4 0.00162 0.00082 0.00082
Se5 0.01569 0.01245 0.01857
Se6 -0.03752 0.01382 -0.08996
Se7 0.00034 -0.00076 -0.00014
Se8 -0.00142 -0.00457 0.00856
Hf1 0.00022 0.00060 -0.00198
Hf2 0.00066 0.00062 -0.00082
Hf3 0.00047 0.00021 -0.00102

Se6 moved by -0.00014 -0.00326 -0.01464; energy -116395.497450
S1 0.00029 0.00123 -0.00031
S2 -0.00015 -0.00150 -0.00003
S3 0.00009 -0.00066 0.00032
S4 0.00021 -0.00089 -0.00074
S5 0.00013 -0.00026 -0.00051
S6 0.00036 0.00010 -0.00051
S7 -0.00017 0.00040 0.00006
S8 0.00022 -0.00015 -0.00077
S9 0.00002 0.00009 -0.00123
S10 -0.00060 -0.00073 0.00132
S11 -0.00007 0.00044 0.00154
S12 0.00034 0.00001 0.00017
S13 0.00018 -0.00162 -0.00220
S14 -0.00013 0.00005 0.00086
S15 -0.00003 -0.00010 -0.00065
S16 -0.00024 -0.00014 -0.00049
S17 -0.00194 -0.00263 0.00024
S18 0.00040 0.00033 -0.00007
S19 -0.00015 -0.00018 -0.00052
S20 -0.00024 0.00040 -0.00068
S21 -0.00538 -0.01129 -0.02315
S22 0.00408 -0.00972 0.00028
S23 0.00011 0.00014 -0.00121
S24 0.00002 0.00001 0.00016
Ca1 0.00081 0.00082 0.00036
Ca2 -0.00091 0.00021 0.00092
Se1 0.00737 0.00649 0.00342
Se2 -0.02869 0.03465 -0.03787
Se3 0.00021 0.00197 -0.00176
Se4 -0.00020 0.00042 -0.00057
Se5 -0.01665 -0.01250 -0.01931
Se6 0.03768 -0.01128 0.08746
Se7 0.00066 0.00020 -0.00080
Se8 0.00343 0.00458 -0.00897
Hf1 0.00017 0.00035 0.00187
Hf2 -0.00050 0.00057 0.00139
Hf3 -0.00077 0.00019 0.00197

Se7 moved by 0.01500 0.00000 -0.00001; energy -116395.496266
S1 -0.00011 -0.00062 0.00027
S2 0.18891 0.07612 0.00485
S3 0.00179 -0.00006 0.00360
S4 0.00007 -0.00056 -0.00042
S5 0.00006 -0.00004 -0.00023
S6 0.00044 -0.00001 -0.00010
S7 -0.00015 0.00043 0.00024
S8 0.00041 0.00090 0.00348
S9 0.00009 -0.00040 -0.00028
S10 0.02009 -0.00705 0.00075
S11 -0.00005 -0.00018 -0.00027
S12 0.01923 -0.02069 -0.01191
S13 0.00233 -0.00278 0.00473
S14 0.00188 -0.00046 0.00141
S15 -0.00046 0.00046 0.00029
S16 -0.00030 -0.00009 -0.00065
S17 0.00052 0.00006 -0.00120
S18 0.00011 0.00102 0.00024
S19 -0.00026 -0.00038 -0.00006
S20 0.00079 0.00077 -0.00441
S21 -0.00002 -0.00022 -0.00024
S22 0.00031 0.00064 -0.00008
S23 -0.00042 0.00376 0.00160
S24 0.00007 0.00013 0.00010
Ca1 0.00094 0.00058 -0.00037
Ca2 -0.00091 0.00018 0.00060
Se1 -0.00007 0.00045 0.00047
Se2 -0.00126 0.00082 0.00106
Se3 0.00033 0.00021 -0.00004
Se4 0.00197 0.00025 -0.00207
Se5 -0.00039 -0.00077 0.00003
Se6 0.00038 -0.00007 -0.00005
Se7 -0.24402 -0.05282 0.02271
Se8 0.00180 0.00050 -0.00016
Hf1 -0.00004 0.00091 0.00133
Hf2 0.00611 0.00016 -0.02693
Hf3 -0.00017 -0.00112 0.00167

Se7 moved by -0.01500 0.00000 0.00001; energy -116395.496308
S1 0.00120 0.00014 -0.00048
S2 -0.17916 -0.07042 -0.00551
S3 -0.00165 0.00100 -0.00293
S4 0.00012 -0.00020 -0.00002
S5 -0.00011 -0.00012 0.00030
S6 -0.00004 0.00029 -0.00028
S7 -0.00031 0.00000 0.00038
S8 -0.00034 -0.00102 -0.00421
S9 0.00009 -0.00008 -0.00024
S10 -0.02009 0.00625 0.00143
S11 -0.00007 -0.00001 0.00052
S12 -0.01868 0.02022 0.01130
S13 -0.00128 0.00197 -0.00512
S14 -0.00251 -0.00010 -0.00044
S15 0.00006 -0.00090 0.00009
S16 -0.00020 -0.00034 0.00066
S17 -0.00342 -0.00122 0.00157
S18 0.00072 -0.00160 0.00078
S19 -0.00015 0.00031 -0.00038
S20 -0.00114 -0.00034 0.00428
S21 -0.00104 0.00053 0.00005
S22 -0.00133 0.00063 0.00102
S23 0.00077 -0.00330 -0.00319
S24 0.00015 -0.00012 0.00014
Ca1 0.00036 0.00029 -0.00111
Ca2 -0.00077 0.00011 -0.00064
Se1 -0.00112 -0.00124 0.00109
Se2 0.00074 -0.00253 -0.00210
Se3 0.00045 0.00040 0.00014
Se4 -0.00058 0.00098 0.00229
Se5 -0.00064 0.00049 -0.00088
Se6 0.00152 0.00151 -0.00009
Se7 0.23363 0.04649 -0.02277
Se8 0.00033 -0.00078 -0.00069
Hf1 0.00045 0.00008 -0.00142
Hf2 -0.00584 0.00109 0.02721
Hf3 -0.00013 0.00152 -0.00075

Se7 moved by 0.00402 0.01445 0.00000; energy -116395.496890
S1 0.00084 0.00019 0.00026
S2 0.12712 0.05935 -0.00415
S3 -0.00173 0.00423 -0.00559
S4 0.00009 -0.00049 -0.00045
S5 -0.00002 -0.00008 -0.00034
S6 0.00041 0.00002 -0.00023
S7 -0.00017 0.00021 0.00020
S8 0.00072 -0.00102 0.00039
S9 0.00022 -0.00027 -0.00057
S10 0.00329 0.04416 -0.01227
S11 0.00015 -0.00028 -0.00032
S12 -0.02436 0.01303 0.02254
S13 0.00236 0.00047 0.00498
S14 0.00034 -0.00027 0.00052
S15 -0.00143 -0.00155 0.00094
S16 -0.00034 -0.00009 -0.00044
S17 -0.00074 -0.00055 -0.00008
S18 0.00158 0.00016 0.00100
S19 -0.00089 0.00003 0.00006
S20 0.00112 0.00108 -0.00175
S21 0.00008 -0.00030 -0.00076
S22 -0.00079 -0.00051 -0.00103
S23 0.00125 -0.00101 -0.00458
S24 0.00027 0.00019 0.00025
Ca1 0.00078 0.00081 0.00021
Ca2 -0.00067 0.00044 0.00042
Se1 -0.00069 0.00007 0.00079
Se2 -0.00146 0.00131 0.00239
Se3 0.00028 0.00012 -0.00019
Se4 0.00152 0.00011 -0.00020
Se5 -0.00110 0.00103 -0.00002
Se6 0.00144 0.00032 -0.00049
Se7 -0.11526 -0.13238 0.01490
Se8 0.00127 0.00145 -0.00076
Hf1 -0.00021 0.00068 0.00063
Hf2 0.00460 0.00955 -0.01754
Hf3 0.00011 -0.00018 0.00129

Se7 moved by -0.00402 -0.01445 0.00000; energy -116395.496901
S1 0.00024 -0.00067 -0.00044
S2 -0.12143 -0.05781 0.00378
S3 0.00178 -0.00321 0.00614
S4 0.00010 -0.00026 0.00001
S5 -0.00004 -0.00009 0.00042
S6 -0.00001 0.00026 -0.00016
S7 -0.00029 0.00021 0.00043
S8 -0.00070 0.00088 -0.00117
S9 -0.00004 -0.00020 0.00006
S10 -0.00278 -0.04824 0.01516
S11 -0.00028 0.00010 0.00058
S12 0.02477 -0.01299 -0.02342
S13 -0.00129 -0.00125 -0.00524
S14 -0.00094 -0.00030 0.00046
S15 0.00101 0.00110 -0.00059
S16 -0.00017 -0.00034 0.00046
S17 -0.00219 -0.00068 0.00043
S18 -0.00076 -0.00072 0.00003
S19 0.00049 -0.00011 -0.00051
S20 -0.00146 -0.00067 0.00164
S21 -0.00114 0.00060 0.00057
S22 -0.00023 0.00177 0.00195
S23 -0.00086 0.00148 0.00309
S24 -0.00006 -0.00018 0.00000
Ca1 0.00052 0.00007 -0.00170
Ca2 -0.00101 -0.00015 -0.00050
Se1 -0.00050 -0.00082 0.00075
Se2 0.00097 -0.00299 -0.00340
Se3 0.00050 0.00048 0.00030
Se4 -0.00008 0.00111 0.00033
Se5 0.00002 -0.00131 -0.00081
Se6 0.00043 0.00115 0.00037
Se7 0.10837 0.13274 -0.01552
Se8 0.00087 -0.00170 -0.00007
Hf1 0.00061 0.00030 -0.00075
Hf2 -0.00405 -0.00816 0.01772
Hf3 -0.00039 0.00060 -0.00039

Se7 moved by 0.00014 0.00326 0.01464; energy -116395.497566
S1 0.00086 -0.00005 -0.00078
S2 0.02410 0.00690 -0.00012
S3 0.00189 0.00187 -0.00262
S4 -0.00001 -0.00039 -0.00025
S5 -0.00010 -0.00015 0.00000
S6 0.00028 0.00013 0.00014
S7 -0.00007 0.00000 0.00022
S8 -0.00204 -0.00142 -0.00060
S9 0.00017 -0.00028 -0.00029
S10 0.00601 0.00136 0.00773
S11 -0.00011 -0.00004 0.00000
S12 -0.02082 0.01080 0.01335
S13 0.00142 -0.00260 0.00878
S14 0.00134 -0.00182 -0.00048
S15 0.00076 0.00081 0.00198
S16 -0.00072 -0.00064 0.00012
S17 -0.00276 -0.00078 0.00141
S18 0.00013 0.00178 0.00164
S19 -0.00076 -0.00064 -0.00098
S20 -0.00121 -0.00208 0.00330
S21 -0.00053 -0.00011 -0.00036
S22 0.00034 0.00079 0.00190
S23 -0.00202 0.00615 -0.00502
S24 0.00027 0.00011 0.00018
Ca1 0.00062 0.00092 -0.00001
Ca2 -0.00066 0.00000 0.00036
Se1 -0.00049 -0.00075 0.00133
Se2 -0.00008 0.00029 0.00082
Se3 0.00037 0.00027 0.00008
Se4 -0.00189 0.00165 0.00365
Se5 0.00002 -0.00069 -0.00066
Se6 0.00119 0.00116 0.00006
Se7 0.00964 -0.01855 -0.06502
Se8 0.00211 -0.00032 -0.00110
Hf1 0.00026 0.00082 0.00017
Hf2 -0.01692 -0.00493 0.03182
Hf3 -0.00060 0.00042 -0.00075

Se7 moved by -0.00014 -0.00326 -0.01464; energy -116395.497569
S1 0.00025 -0.00042 0.00058
S2 -0.02658 -0.00806 -0.00059
S3 -0.00175 -0.00098 0.00342
S4 0.00020 -0.00036 -0.00018
S5 0.00004 -0.00002 0.00008
S6 0.00012 0.00015 -0.00053
S7 -0.00039 0.00043 0.00040
S8 0.00212 0.00132 -0.00020
S9 0.00002 -0.00019 -0.00021
S10 -0.00619 -0.00173 -0.00577
S11 -0.00001 -0.00014 0.00027
S12 0.02114 -0.01093 -0.01365
S13 -0.00042 0.00183 -0.00940
S14 -0.00195 0.00121 0.00155
S15 -0.00114 -0.00128 -0.00166
S16 0.00023 0.00021 -0.00008
S17 -0.00016 -0.00038 -0.00111
S18 0.00069 -0.00233 -0.00063
S19 0.00034 0.00056 0.00052
S20 0.00083 0.00250 -0.00340
S21 -0.00055 0.00043 0.00019
S22 -0.00131 0.00046 -0.00086
S23 0.00245 -0.00587 0.00341
S24 -0.00005 -0.00010 0.00006
Ca1 0.00068 -0.00004 -0.00152
Ca2 -0.00101 0.00028 -0.00045
Se1 -0.00072 0.00001 0.00023
Se2 -0.00040 -0.00201 -0.00187
Se3 0.00042 0.00034 0.00002
Se4 0.00325 -0.00042 -0.00345
Se5 -0.00106 0.00040 -0.00015
Se6 0.00066 0.00030 -0.00019
Se7 -0.00851 0.01771 0.06654
Se8 0.00006 0.00001 0.00025
Hf1 0.00015 0.00015 -0.00032
Hf2 0.01823 0.00698 -0.03299
Hf3 0.00032 0.00001 0.00166

Se8 moved by 0.01500 0.00000 -0.00001; energy -116395.497180
S1 0.01225 0.00117 -0.00500
S2 -0.00114 -0.00012 -0.00003
S3 -0.00001 0.00060 0.00016
S4 0.00015 0.00108 0.00311
S5 -0.00001 -0.00041 0.00032
S6 -0.00008 0.00046 -0.00070
S7 -0.00054 0.00020 0.00068
S8 -0.00005 0.00000 -0.00006
S9 -0.00005 0.00017 -0.00069
S10 0.00422 -0.00065 0.00348
S11 0.00178 -0.00119 0.00291
S12 -0.00066 -0.00062 -0.00008
S13 0.00071 -0.00030 0.00010
S14 -0.00043 -0.00034 0.00009
S15 -0.00050 -0.00017 0.00064
S16 -0.00017 -0.00061 0.00093
S17 0.05434 0.05297 -0.05244
S18 0.00039 -0.00030 0.00035
S19 -0.00033 -0.00006 -0.00030
S20 -0.00019 0.00010 0.00026
S21 -0.00044 0.00055 -0.00275
S22 0.01918 -0.02905 -0.00450
S23 0.00063 0.00078 -0.00055
S24 0.00040 -0.00017 0.00018
Ca1 0.00050 0.00079 -0.00073
Ca2 -0.00098 0.00000 -0.00114
Se1 -0.00163 -0.00900 -0.00002
Se2 0.00449 -0.00443 0.00401
Se3 -0.00100 -0.00086 0.00141
Se4 0.02434 0.01910 0.02569
Se5 -0.00038 0.00411 -0.00063
Se6 0.00664 -0.00276 -0.00196
Se7 0.00125 -0.00028 0.00058
Se8 -0.12130 -0.03589 0.03750
Hf1 -0.00210 0.00406 -0.00959
Hf2 0.00029 0.00028 -0.00064
Hf3 0.00039 0.00082 -0.00057

Se8 moved by -0.01500 0.00000 0.00001; energy -116395.497161
S1 -0.01164 -0.00169 0.00501
S2 -0.00010 -0.00053 -0.00022
S3 0.00013 0.00034 0.00052
S4 0.00004 -0.00184 -0.00353
S5 -0.00004 0.00024 -0.00023
S6 0.00047 -0.00017 0.00029
S7 0.00008 0.00023 -0.00005
S8 0.00009 -0.00012 -0.00072
S9 0.00024 -0.00062 0.00018
S10 -0.00450 0.00010 -0.00140
S11 -0.00192 0.00102 -0.00272
S12 0.00087 0.00057 -0.00031
S13 0.00036 -0.00048 -0.00047
S14 -0.00014 -0.00021 0.00094
S15 0.00011 -0.00029 -0.00027
S16 -0.00032 0.00018 -0.00088
S17 -0.05377 -0.05024 0.05083
S18 0.00044 -0.00029 0.00067
S19 -0.00009 -0.00001 -0.00014
S20 -0.00015 0.00031 -0.00038
S21 -0.00060 -0.00024 0.00256
S22 -0.02118 0.03193 0.00646
S23 -0.00028 -0.00039 -0.00098
S24 -0.00018 0.00018 0.00007
Ca1 0.00080 0.00009 -0.00076
Ca2 -0.00070 0.00028 0.00105
Se1 0.00044 0.00813 0.00156
Se2 -0.00491 0.00260 -0.00507
Se3 0.00177 0.00142 -0.00131
Se4 -0.02255 -0.01761 -0.02530
Se5 -0.00062 -0.00424 -0.00018
Se6 -0.00441 0.00379 0.00167
Se7 -0.00022 -0.00029 -0.00150
Se8 0.12075 0.03037 -0.03744
Hf1 0.00248 -0.00307 0.00937
Hf2 -0.00010 0.00094 0.00121
Hf3 -0.00066 -0.00039 0.00147

Se8 moved by 0.00402 0.01445 0.00000; energy -116395.496846
S1 0.01343 -0.00889 -0.00968
S2 -0.00046 -0.00139 0.00064
S3 0.00048 0.00006 0.00078
S4 -0.00060 -0.00092 0.00041
S5 -0.00020 0.00018 -0.00005
S6 0.00018 -0.00021 0.00067
S7 -0.00030 -0.00027 -0.00043
S8 -0.00007 -0.00032 -0.00047
S9 -0.00017 -0.00151 -0.00063
S10 0.00214 -0.00146 0.00205
S11 -0.00204 0.00095 0.00022
S12 -0.00082 -0.00010 -0.00256
S13 0.00054 -0.00038 -0.00074
S14 0.00005 -0.00053 0.00036
S15 -0.00013 -0.00046 0.00031
S16 -0.00051 -0.00034 -0.00067
S17 0.05632 0.07878 -0.04659
S18 -0.00001 -0.00053 0.00050
S19 -0.00018 -0.00022 -0.00030
S20 -0.00018 0.00021 -0.00022
S21 0.00043 0.00138 0.00167
S22 -0.03640 0.07286 0.01823
S23 0.00053 -0.00025 -0.00042
S24 0.00033 0.00062 -0.00014
Ca1 0.00057 0.00016 -0.00073
Ca2 -0.00088 0.00006 -0.00049
Se1 -0.00031 -0.00567 -0.00304
Se2 -0.00388 0.00139 -0.00862
Se3 -0.00060 0.00071 -0.00092
Se4 0.02192 0.01978 0.02445
Se5 0.00265 0.00593 0.00117
Se6 0.00957 -0.01101 -0.00262
Se7 0.00131 0.00112 -0.00066
Se8 -0.06521 -0.15363 0.02019
Hf1 0.00312 0.00218 0.00753
Hf2 -0.00058 0.00188 0.00000
Hf3 -0.00006 -0.00017 0.00079

Se8 moved by -0.00402 -0.01445 0.00000; energy -116395.496875
S1 -0.01236 0.00821 0.00942
S2 -0.00077 0.00078 -0.00088
S3 -0.00037 0.00088 -0.00010
S4 0.00080 0.00019 -0.00080
S5 0.00015 -0.00035 0.00014
S6 0.00021 0.00051 -0.00108
S7 -0.00016 0.00070 0.00105
S8 0.00010 0.00020 -0.00030
S9 0.00035 0.00103 0.00010
S10 -0.00225 0.00092 0.00014
S11 0.00191 -0.00116 -0.00003
S12 0.00105 0.00002 0.00220
S13 0.00053 -0.00040 0.00038
S14 -0.00062 -0.00003 0.00068
S15 -0.00026 0.00000 0.00007
S16 0.00002 -0.00010 0.00072
S17 -0.05408 -0.07573 0.04477
S18 0.00084 -0.00005 0.00051
S19 -0.00024 0.00014 -0.00015
S20 -0.00016 0.00020 0.00010
S21 -0.00150 -0.00106 -0.00186
S22 0.03388 -0.06983 -0.01645
S23 -0.00019 0.00065 -0.00112
S24 -0.00011 -0.00062 0.00038
Ca1 0.00072 0.00072 -0.00078
Ca2 -0.00080 0.00023 0.00040
Se1 -0.00090 0.00488 0.00455
Se2 0.00345 -0.00315 0.00764
Se3 0.00141 -0.00012 0.00106
Se4 -0.02001 -0.01844 -0.02411
Se5 -0.00376 -0.00643 -0.00211
Se6 -0.00798 0.01260 0.00266
Se7 -0.00031 -0.00169 -0.00025
Se8 0.06353 0.14760 -0.01979
Hf1 -0.00272 -0.00119 -0.00777
Hf2 0.00078 -0.00068 0.00054
Hf3 -0.00020 0.00060 0.00009

Se8 moved by 0.00014 0.00326 0.01464; energy -116395.497503
S1 -0.00031 -0.00767 -0.00241
S2 -0.00055 -0.00050 0.00007
S3 0.00031 0.00017 0.00048
S4 0.00068 -0.00052 -0.00055
S5 -0.00024 0.00035 -0.00080
S6 0.00037 -0.00077 0.00079
S7 -0.00029 0.00020 0.00007
S8 0.00008 -0.00030 -0.00067
S9 -0.00042 -0.00057 0.00050
S10 0.00111 0.00002 0.00136
S11 0.00118 0.00220 0.01108
S12 -0.00034 -0.00246 0.00345
S13 0.00038 -0.00035 -0.00054
S14 -0.00004 -0.00013 0.00056
S15 -0.00002 -0.00051 -0.00012
S16 -0.00037 -0.00042 -0.00063
S17 -0.02700 -0.01474 0.03145
S18 0.00032 -0.00068 0.00052
S19 -0.00036 0.00000 0.00001
S20 -0.00018 0.00030 -0.00027
S21 0.00015 0.00101 0.00085
S22 -0.01291 0.03302 0.02453
S23 0.00178 0.00073 0.00134
S24 0.00032 0.00024 -0.00013
Ca1 0.00077 0.00052 0.00044
Ca2 -0.00067 0.00007 -0.00002
Se1 -0.00195 0.00135 -0.00008
Se2 -0.00102 -0.00151 -0.00760
Se3 0.00045 0.00155 0.00031
Se4 0.00603 0.00723 -0.00903
Se5 0.00264 0.00086 0.00031
Se6 0.00231 -0.00271 0.00818
Se7 0.00090 -0.00037 -0.00114
Se8 0.02991 -0.02290 -0.07350
Hf1 -0.00231 0.00556 0.00902
Hf2 -0.00040 0.00145 0.00096
Hf3 -0.00033 0.00031 0.00123

Se8 moved by -0.00014 -0.00326 -0.01464; energy -116395.497521
S1 0.00130 0.00715 0.00225
S2 -0.00070 -0.00013 -0.00033
S3 -0.00019 0.00077 0.00020
S4 -0.00049 -0.00020 0.00018
S5 0.00019 -0.00052 0.00088
S6 0.00003 0.00105 -0.00119
S7 -0.00018 0.00024 0.00056
S8 -0.00004 0.00018 -0.00010
S9 0.00060 0.00008 -0.00105
S10 -0.00118 -0.00061 0.00089
S11 -0.00114 -0.00232 -0.01020
S12 0.00055 0.00249 -0.00402
S13 0.00070 -0.00043 0.00018
S14 -0.00054 -0.00042 0.00048
S15 -0.00036 0.00007 0.00049
S16 -0.00012 -0.00002 0.00066
S17 0.02389 0.01320 -0.03077
S18 0.00050 0.00009 0.00049
S19 -0.00007 -0.00007 -0.00045
S20 -0.00016 0.00011 0.00015
S21 -0.00120 -0.00066 -0.00102
S22 0.01085 -0.03056 -0.02332
S23 -0.00151 -0.00034 -0.00300
S24 -0.00010 -0.00025 0.00037
Ca1 0.00053 0.00037 -0.00189
Ca2 -0.00102 0.00021 -0.00005
Se1 0.00079 -0.00207 0.00168
Se2 0.00049 -0.00016 0.00661
Se3 0.00031 -0.00093 -0.00020
Se4 -0.00466 -0.00593 0.00915
Se5 -0.00370 -0.00116 -0.00114
Se6 -0.00035 0.00401 -0.00874
Se7 0.00009 -0.00016 0.00023
Se8 -0.02637 0.02155 0.07191
Hf1 0.00260 -0.00449 -0.00913
Hf2 0.00060 -0.00026 -0.00042
Hf3 0.00005 0.00012 -0.00034

Hf1 moved by 0.01500 0.00000 -0.00001; energy -116395.496525
S1 0.03919 0.01680 0.03975
S2 -0.00046 0.00017 -0.00005
S3 0.00018 0.00093 -0.00042
S4 0.01731 -0.02196 -0.00167
S5 0.00000 -0.00824 0.00360
S6 0.01597 0.01986 -0.00198
S7 0.00385 0.00538 0.00437
S8 0.00013 0.00092 -0.00060
S9 0.03291 0.03171 -0.00272
S10 0.00023 -0.00001 0.00126
S11 0.08692 -0.01216 -0.01805
S12 0.00006 -0.00006 -0.00017
S13 0.00004 -0.00078 0.00001
S14 0.00028 0.00027 0.00127
S15 0.00078 -0.00101 -0.00052
S16 0.01475 0.00703 0.00402
S17 -0.00068 -0.00263 -0.00209
S18 -0.00128 0.00021 -0.00028
S19 -0.00070 0.00161 0.00270
S20 0.00073 -0.00037 0.00042
S21 0.00212 0.00296 0.00092
S22 0.00269 -0.00107 -0.00472
S23 0.00011 0.00015 -0.00103
S24 -0.00001 -0.01078 -0.00252
Ca1 0.00716 0.00062 0.00785
Ca2 -0.00090 0.00188 0.00226
Se1 -0.00084 0.00152 0.00083
Se2 -0.00344 -0.00104 -0.00118
Se3 -0.00370 -0.00851 -0.00086
Se4 0.00233 -0.00014 0.00146
Se5 0.00005 -0.00073 0.00016
Se6 0.00270 -0.00079 0.00028
Se7 0.00026 -0.00064 -0.00033
Se8 -0.00122 0.00350 -0.00375
Hf1 -0.20799 -0.02544 -0.01919
Hf2 -0.00012 0.00047 -0.00004
Hf3 -0.00942 0.00038 -0.00899

Hf1 moved by -0.01500 0.00000 0.00001; energy -116395.496538
S1 -0.03910 -0.01815 -0.04157
S2 -0.00079 -0.00080 -0.00019
S3 -0.00007 0.00001 0.00109
S4 -0.01710 0.02163 0.00126
S5 -0.00010 0.00806 -0.00347
S6 -0.01545 -0.01986 0.00157
S7 -0.00571 -0.00496 -0.00310
S8 -0.00008 -0.00103 -0.00019
S9 -0.03182 -0.03089 0.00217
S10 -0.00032 -0.00055 0.00093
S11 -0.08190 0.01022 0.01756
S12 0.00016 0.00003 -0.00021
S13 0.00104 0.00000 -0.00037
S14 -0.00086 -0.00081 -0.00024
S15 -0.00117 0.00059 0.00085
S16 -0.01524 -0.00749 -0.00397
S17 -0.00222 0.00145 0.00244
S18 0.00210 -0.00079 0.00126
S19 0.00017 -0.00167 -0.00307
S20 -0.00109 0.00077 -0.00053
S21 -0.00311 -0.00265 -0.00114
S22 -0.00370 0.00252 0.00580
S23 0.00022 0.00025 -0.00054
S24 0.00022 0.01078 0.00276
Ca1 -0.00584 0.00023 -0.00912
Ca2 -0.00080 -0.00157 -0.00238
Se1 -0.00036 -0.00224 0.00074
Se2 0.00294 -0.00068 0.00015
Se3 0.00454 0.00911 0.00090
Se4 -0.00088 0.00135 -0.00128
Se5 -0.00109 0.00044 -0.00099
Se6 -0.00083 0.00224 -0.00041
Se7 0.00076 0.00008 -0.00060
Se8 0.00335 -0.00383 0.00288
Hf1 0.20453 0.02747 0.02052
Hf2 0.00032 0.00072 0.00061
Hf3 0.00927 0.00006 0.00989

Hf1 moved by 0.00402 0.01445 0.00000; energy -116395.496154
S1 0.02428 0.02288 0.03141
S2 -0.00081 -0.00011 -0.00051
S3 -0.00006 0.00039 0.00041
S4 -0.01708 0.08740 -0.00012
S5 -0.00416 -0.00181 -0.00066
S6 0.01228 0.04063 0.00503
S7 0.01124 0.01149 -0.00387
S8 -0.00086 0.00040 0.00044
S9 0.03610 0.04909 -0.00658
S10 0.00014 -0.00018 0.00101
S11 0.01840 0.00248 -0.00015
S12 0.00009 -0.00011 -0.00017
S13 0.00136 -0.00057 0.00014
S14 -0.00025 -0.00002 0.00120
S15 -0.00195 -0.00192 0.00097
S16 0.01041 0.01764 0.00232
S17 -0.00191 -0.00215 -0.00146
S18 -0.00053 0.00049 -0.00045
S19 0.00111 0.00108 0.00135
S20 0.00028 0.00032 0.00028
S21 -0.00024 0.00029 0.00100
S22 -0.00149 0.00538 -0.01881
S23 0.00012 0.00052 -0.00166
S24 -0.00713 -0.00433 0.00267
Ca1 -0.00089 -0.00031 -0.00177
Ca2 0.00382 0.00736 0.01204
Se1 0.00077 0.00227 -0.00166
Se2 -0.00101 -0.00090 -0.00210
Se3 -0.00950 0.01070 0.00007
Se4 0.00174 0.00046 0.00168
Se5 -0.00094 -0.00065 -0.00005
Se6 0.00000 0.00044 0.00014
Se7 0.00084 -0.00030 -0.00012
Se8 0.00390 0.00161 0.00344
Hf1 -0.08031 -0.24533 -0.00595
Hf2 -0.00061 0.00081 0.00079
Hf3 0.00285 -0.00545 -0.02027

Hf1 moved by -0.00402 -0.01445 0.00000; energy -116395.496161
S1 -0.02411 -0.02347 -0.03254
S2 -0.00043 -0.00053 0.00025
S3 0.00018 0.00054 0.00027
S4 0.01599 -0.08270 -0.00027
S5 0.00418 0.00141 0.00089
S6 -0.01279 -0.04373 -0.00502
S7 -0.01194 -0.01102 0.00467
S8 0.00092 -0.00055 -0.00124
S9 -0.03357 -0.04633 0.00579
S10 -0.00023 -0.00038 0.00116
S11 -0.01860 -0.00269 0.00052
S12 0.00014 0.00007 -0.00019
S13 -0.00031 -0.00020 -0.00051
S14 -0.00032 -0.00054 -0.00016
S15 0.00162 0.00144 -0.00069
S16 -0.01100 -0.01813 -0.00238
S17 -0.00099 0.00096 0.00178
S18 0.00134 -0.00105 0.00145
S19 -0.00157 -0.00115 -0.00175
S20 -0.00063 0.00008 -0.00039
S21 -0.00082 -0.00005 -0.00120
S22 0.00064 -0.00430 0.01972
S23 0.00021 -0.00013 0.00005
S24 0.00739 0.00425 -0.00248
Ca1 0.00222 0.00125 0.00021
Ca2 -0.00545 -0.00692 -0.01182
Se1 -0.00196 -0.00298 0.00320
Se2 0.00057 -0.00081 0.00106
Se3 0.01045 -0.01012 -0.00003
Se4 -0.00031 0.00074 -0.00144
Se5 -0.00011 0.00036 -0.00080
Se6 0.00183 0.00100 -0.00026
Se7 0.00018 -0.00027 -0.00081
Se8 -0.00174 -0.00181 -0.00431
Hf1 0.08136 0.24132 0.00599
Hf2 0.00082 0.00038 -0.00019
Hf3 -0.00317 0.00607 0.02147

Hf1 moved by 0.00014 0.00326 0.01464; energy -116395.496627
S1 0.04100 0.02249 0.06458
S2 -0.00160 -0.00033 -0.00223
S3 -0.00088 0.00132 -0.00036
S4 -0.00673 0.02295 0.00809
S5 -0.00116 -0.00526 0.00992
S6 0.00452 0.01460 0.00382
S7 0.00473 0.00522 0.00185
S8 0.00120 0.00154 -0.00206
S9 0.00250 0.00446 0.01461
S10 0.00012 0.00048 0.00097
S11 -0.01051 0.00355 0.00417
S12 0.00090 -0.00090 0.00270
S13 0.00075 -0.00070 -0.00025
S14 0.00023 -0.00102 0.00047
S15 0.00272 0.00328 -0.00123
S16 0.01159 0.00961 0.03702
S17 -0.00123 -0.00270 -0.00114
S18 -0.00029 0.00082 0.00166
S19 0.00020 0.00089 0.00007
S20 0.00209 0.00194 -0.00216
S21 0.00170 0.00151 0.00008
S22 -0.00279 -0.01545 0.02637
S23 0.00012 -0.00001 -0.00430
S24 -0.00416 0.00072 0.00329
Ca1 0.00588 -0.00645 -0.00336
Ca2 0.00216 0.01371 0.00147
Se1 -0.00046 0.00190 -0.00181
Se2 -0.00193 -0.00083 -0.00138
Se3 -0.00253 0.00025 0.00414
Se4 0.00363 -0.00043 0.00011
Se5 -0.00033 -0.00038 0.00110
Se6 0.00358 -0.00178 -0.00142
Se7 0.00193 0.00006 -0.00024
Se8 -0.00737 0.01033 0.00740
Hf1 -0.02570 -0.05323 -0.18557
Hf2 -0.00107 -0.00196 0.00446
Hf3 -0.02283 -0.03019 0.00914

Hf1 moved by -0.00014 -0.00326 -0.01464; energy -116395.496606
S1 -0.04274 -0.02421 -0.06872
S2 0.00036 -0.00031 0.00199
S3 0.00099 -0.00038 0.00103
S4 0.00682 -0.02404 -0.00883
S5 0.00127 0.00504 -0.00975
S6 -0.00433 -0.01383 -0.00433
S7 -0.00527 -0.00479 -0.00118
S8 -0.00113 -0.00166 0.00127
S9 -0.00231 -0.00503 -0.01521
S10 -0.00022 -0.00105 0.00121
S11 0.01004 -0.00374 -0.00380
S12 -0.00067 0.00084 -0.00307
S13 0.00033 -0.00008 -0.00012
S14 -0.00081 0.00047 0.00058
S15 -0.00307 -0.00370 0.00159
S16 -0.01131 -0.00995 -0.03353
S17 -0.00166 0.00154 0.00148
S18 0.00111 -0.00140 -0.00063
S19 -0.00073 -0.00095 -0.00049
S20 -0.00242 -0.00152 0.00206
S21 -0.00273 -0.00122 -0.00032
S22 0.00167 0.01729 -0.02841
S23 0.00021 0.00038 0.00270
S24 0.00434 -0.00075 -0.00305
Ca1 -0.00448 0.00726 0.00183
Ca2 -0.00374 -0.01314 -0.00151
Se1 -0.00076 -0.00266 0.00341
Se2 0.00149 -0.00089 0.00039
Se3 0.00338 0.00044 -0.00402
Se4 -0.00219 0.00165 0.00007
Se5 -0.00072 0.00009 -0.00196
Se6 -0.00177 0.00328 0.00129
Se7 -0.00092 -0.00062 -0.00069
Se8 0.00961 -0.01072 -0.00842
Hf1 0.02885 0.05502 0.18920
Hf2 0.00125 0.00316 -0.00392
Hf3 0.02222 0.03019 -0.00814

Hf2 moved by 0.01500 0.00000 -0.00001; energy -116395.496277
S1 0.00075 -0.00023 -0.00002
S2 0.02953 0.00092 0.04013
S3 0.06787 -0.03623 0.00615
S4 0.00000 -0.00039 0.00010
S5 0.00016 0.00069 0.00210
S6 -0.00027 0.00170 0.00034
S7 0.00002 -0.00105 0.00042
S8 0.01948 0.02378 -0.00746
S9 0.00011 -0.00038 0.00015
S10 -0.00082 0.00610 0.00404
S11 -0.00030 0.00020 -0.00054
S12 0.00422 -0.00589 0.00188
S13 0.02677 0.00513 0.00640
S14 0.00234 0.00359 -0.00138
S15 0.01739 0.00361 -0.00471
S16 -0.00237 -0.00138 0.00199
S17 -0.00128 -0.00034 0.00008
S18 -0.00230 0.00011 0.00014
S19 0.00005 -0.00031 0.00005
S20 0.06001 0.01278 0.00602
S21 -0.00009 0.00009 -0.00001
S22 -0.00069 0.00127 0.00038
S23 0.01389 -0.00734 -0.00622
S24 0.00074 0.00077 0.00037
Ca1 0.00015 -0.00098 0.00694
Ca2 0.00028 -0.00012 -0.00325
Se1 -0.00083 0.00004 0.00125
Se2 -0.00174 -0.00007 0.00000
Se3 0.00045 0.00003 0.00026
Se4 0.00068 0.00097 -0.00019
Se5 0.00048 -0.00103 -0.00059
Se6 0.00133 0.00057 0.00054
Se7 0.00637 0.00238 -0.01891
Se8 0.00127 -0.00089 -0.00077
Hf1 -0.00001 -0.00018 -0.00111
Hf2 -0.23968 -0.00948 -0.01056
Hf3 -0.00396 0.00157 -0.02399

Hf2 moved by -0.01500 0.00000 0.00001; energy -116395.496258
S1 0.00034 -0.00026 -0.00016
S2 -0.03106 -0.00142 -0.03956
S3 -0.07149 0.03957 -0.00583
S4 0.00019 -0.00038 -0.00054
S5 -0.00016 -0.00086 -0.00198
S6 0.00062 -0.00141 -0.00069
S7 -0.00047 0.00146 0.00021
S8 -0.01942 -0.02348 0.00646
S9 0.00008 -0.00008 -0.00067
S10 0.00081 -0.00671 -0.00188
S11 0.00018 -0.00038 0.00081
S12 -0.00411 0.00586 -0.00225
S13 -0.02850 -0.00680 -0.00764
S14 -0.00310 -0.00420 0.00234
S15 -0.01800 -0.00411 0.00524
S16 0.00188 0.00093 -0.00196
S17 -0.00158 -0.00082 0.00024
S18 0.00317 -0.00064 0.00093
S19 -0.00050 0.00022 -0.00054
S20 -0.05603 -0.01074 -0.00653
S21 -0.00101 0.00022 -0.00016
S22 -0.00032 0.00000 0.00057
S23 -0.01374 0.00775 0.00452
S24 -0.00051 -0.00076 -0.00011
Ca1 0.00117 0.00183 -0.00851
Ca2 -0.00199 0.00039 0.00316
Se1 -0.00036 -0.00083 0.00031
Se2 0.00129 -0.00166 -0.00107
Se3 0.00034 0.00059 -0.00016
Se4 0.00073 0.00026 0.00036
Se5 -0.00153 0.00075 -0.00024
Se6 0.00054 0.00086 -0.00070
Se7 -0.00558 -0.00329 0.01851
Se8 0.00088 0.00063 -0.00008
Hf1 0.00043 0.00117 0.00097
Hf2 0.24316 0.00733 0.01199
Hf3 0.00365 -0.00098 0.02464

Hf2 moved by 0.00402 0.01445 0.00000; energy -116395.496446
S1 0.00111 -0.00002 0.00081
S2 0.01606 0.00382 0.01702
S3 -0.01471 0.02801 -0.00146
S4 -0.00018 -0.00020 0.00007
S5 -0.00037 0.00148 0.00199
S6 -0.00066 0.00090 0.00177
S7 -0.00059 -0.00024 0.00125
S8 0.02082 0.05810 0.00082
S9 0.00015 -0.00051 -0.00031
S10 -0.00217 0.00833 -0.00023
S11 -0.00031 0.00018 0.00084
S12 0.00240 0.00225 -0.01728
S13 0.01663 0.00047 0.00019
S14 0.00431 0.00168 0.00122
S15 0.00602 0.01437 0.00376
S16 -0.00355 -0.00317 0.00287
S17 -0.00148 -0.00077 0.00040
S18 -0.00153 0.00310 0.00116
S19 -0.00035 -0.00038 -0.00002
S20 0.03107 0.01540 0.00002
S21 -0.00050 0.00009 -0.00056
S22 -0.00072 0.00013 0.00075
S23 -0.00238 0.06756 0.02205
S24 0.00112 -0.00022 -0.00030
Ca1 0.00001 -0.00044 -0.00282
Ca2 -0.00159 -0.00075 0.00575
Se1 -0.00017 -0.00059 0.00020
Se2 0.00006 -0.00147 -0.00086
Se3 0.00029 0.00018 0.00031
Se4 0.00047 0.00063 0.00033
Se5 -0.00104 -0.00038 0.00049
Se6 0.00088 0.00134 -0.00002
Se7 0.00139 0.00934 -0.01285
Se8 0.00082 0.00103 0.00001
Hf1 0.00003 0.00057 -0.00291
Hf2 -0.07364 -0.20609 0.00319
Hf3 0.00231 -0.00370 -0.02766

Hf2 moved by -0.00402 -0.01445 0.00000; energy -116395.496432
S1 -0.00003 -0.00047 -0.00101
S2 -0.01777 -0.00477 -0.01792
S3 0.01423 -0.02676 0.00202
S4 0.00037 -0.00055 -0.00051
S5 0.00035 -0.00164 -0.00187
S6 0.00101 -0.00061 -0.00210
S7 0.00013 0.00066 -0.00062
S8 -0.01899 -0.05372 -0.00232
S9 0.00004 0.00004 -0.00020
S10 0.00209 -0.00900 0.00254
S11 0.00018 -0.00036 -0.00058
S12 -0.00214 -0.00245 0.01724
S13 -0.01614 -0.00137 -0.00076
S14 -0.00507 -0.00227 -0.00020
S15 -0.00652 -0.01488 -0.00289
S16 0.00303 0.00277 -0.00287
S17 -0.00138 -0.00039 -0.00007
S18 0.00236 -0.00367 -0.00011
S19 -0.00005 0.00031 -0.00043
S20 -0.03011 -0.01480 -0.00039
S21 -0.00059 0.00022 0.00038
S22 -0.00028 0.00115 0.00016
S23 0.00367 -0.07099 -0.02481
S24 -0.00090 0.00024 0.00054
Ca1 0.00127 0.00129 0.00140
Ca2 -0.00008 0.00106 -0.00592
Se1 -0.00102 -0.00017 0.00136
Se2 -0.00054 -0.00025 -0.00019
Se3 0.00050 0.00043 -0.00021
Se4 0.00093 0.00059 -0.00016
Se5 0.00000 0.00008 -0.00134
Se6 0.00100 0.00010 -0.00011
Se7 -0.00089 -0.01013 0.01289
Se8 0.00135 -0.00130 -0.00088
Hf1 0.00039 0.00042 0.00281
Hf2 0.07205 0.20711 -0.00125
Hf3 -0.00243 0.00410 0.02840

Hf2 moved by 0.00014 0.00326 0.01464; energy -116395.496301
S1 -0.00008 -0.00024 -0.00186
S2 0.04160 0.00581 0.09271
S3 -0.00424 0.00459 0.00988
S4 0.00045 -0.00192 -0.00186
S5 0.00169 0.00055 -0.00171
S6 0.00280 0.00066 -0.00020
S7 0.00027 0.00196 -0.00063
S8 0.00098 0.00908 0.00968
S9 0.00016 -0.00037 -0.00142
S10 0.00460 -0.00298 -0.00060
S11 0.00035 -0.00030 -0.00156
S12 -0.00227 -0.00474 -0.00564
S13 0.02947 0.00063 0.01073
S14 -0.00484 0.00272 0.00166
S15 0.00450 0.00862 0.04587
S16 0.00068 0.00180 0.00047
S17 -0.00161 -0.00009 -0.00025
S18 0.00104 -0.00074 -0.00075
S19 0.00059 0.00027 0.00027
S20 -0.00250 -0.00274 0.01831
S21 -0.00039 0.00000 0.00049
S22 0.00005 0.00010 0.00036
S23 -0.00832 0.04033 0.02069
S24 0.00067 -0.00029 -0.00036
Ca1 0.00819 -0.00425 0.00164
Ca2 -0.00418 0.00717 0.00192
Se1 -0.00080 -0.00043 0.00157
Se2 -0.00257 0.00078 0.00245
Se3 0.00032 0.00009 -0.00175
Se4 0.00115 0.00047 0.00025
Se5 -0.00078 -0.00061 -0.00094
Se6 0.00169 0.00038 -0.00110
Se7 -0.02639 -0.00910 0.03350
Se8 0.00011 0.00015 0.00039
Hf1 -0.00014 0.00111 0.00341
Hf2 -0.01577 -0.03918 -0.23513
Hf3 -0.02651 -0.01925 -0.00049

Hf2 moved by -0.00014 -0.00326 -0.01464; energy -116395.496311
S1 0.00117 -0.00024 0.00168
S2 -0.04048 -0.00663 -0.08658
S3 0.00455 -0.00392 -0.00906
S4 -0.00027 0.00120 0.00145
S5 -0.00174 -0.00073 0.00183
S6 -0.00244 -0.00037 -0.00023
S7 -0.00074 -0.00159 0.00128
S8 -0.00093 -0.00940 -0.01041
S9 0.00003 -0.00009 0.00091
S10 -0.00451 0.00236 0.00268
S11 -0.00048 0.00012 0.00182
S12 0.00240 0.00458 0.00538
S13 -0.02906 -0.00133 -0.01117
S14 0.00430 -0.00332 -0.00066
S15 -0.00509 -0.00933 -0.04963
S16 -0.00118 -0.00224 -0.00046
S17 -0.00124 -0.00107 0.00058
S18 -0.00024 0.00014 0.00179
S19 -0.00101 -0.00034 -0.00071
S20 0.00199 0.00315 -0.01842
S21 -0.00068 0.00032 -0.00065
S22 -0.00106 0.00117 0.00060
S23 0.00876 -0.04028 -0.02178
S24 -0.00048 0.00032 0.00061
Ca1 -0.00704 0.00521 -0.00308
Ca2 0.00258 -0.00701 -0.00203
Se1 -0.00038 -0.00033 -0.00001
Se2 0.00209 -0.00253 -0.00353
Se3 0.00047 0.00052 0.00187
Se4 0.00025 0.00076 -0.00007
Se5 -0.00027 0.00030 0.00010
Se6 0.00020 0.00105 0.00096
Se7 0.02651 0.00784 -0.03260
Se8 0.00205 -0.00041 -0.00124
Hf1 0.00054 -0.00016 -0.00353
Hf2 0.01486 0.04235 0.23072
Hf3 0.02657 0.01995 0.00160

Hf3 moved by 0.01500 0.00000 -0.00001; energy -116395.496449
S1 0.00388 -0.00024 0.00239
S2 0.00237 -0.00092 0.00427
S3 -0.00277 0.00193 0.00212
S4 0.00062 -0.00458 0.00242
S5 0.05450 -0.04713 -0.01694
S6 0.00547 -0.00245 -0.00857
S7 0.02295 -0.01794 0.02138
S8 0.01270 -0.00934 -0.01274
S9 0.00125 -0.00102 0.00106
S10 -0.00035 -0.00071 0.00150
S11 -0.00290 0.00063 0.00177
S12 0.00046 -0.00181 0.00016
S13 0.00479 -0.00092 -0.00424
S14 -0.00333 -0.00081 0.00230
S15 0.04183 0.02888 0.00755
S16 0.04541 0.04559 0.00350
S17 -0.00128 -0.00047 0.00017
S18 0.00076 -0.00033 0.00114
S19 0.00219 0.00139 -0.00037
S20 0.01826 -0.00848 0.02234
S21 -0.00050 0.00015 0.00088
S22 -0.00050 -0.00011 0.00230
S23 0.00184 -0.00012 -0.00140
S24 0.00280 -0.00661 -0.00424
Ca1 0.02644 -0.00699 0.00311
Ca2 -0.00917 0.01358 0.00509
Se1 0.00003 -0.00012 -0.00017
Se2 -0.00035 -0.00099 -0.00138
Se3 0.00046 0.00013 -0.00156
Se4 0.00019 0.00045 0.00049
Se5 -0.00056 -0.00023 -0.00011
Se6 0.00047 0.00083 0.00055
Se7 0.00048 -0.00002 -0.00098
Se8 0.00161 -0.00021 -0.00061
Hf1 -0.00914 0.00617 -0.02435
Hf2 -0.00362 0.00414 -0.02747
Hf3 -0.21729 0.00867 0.01864

Hf3 moved by -0.01500 0.00000 0.00001; energy -116395.496460
S1 -0.00279 -0.00026 -0.00257
S2 -0.00367 0.00030 -0.00456
S3 0.00289 -0.00102 -0.00146
S4 -0.00044 0.00383 -0.00283
S5 -0.05281 0.04468 0.01597
S6 -0.00520 0.00286 0.00821
S7 -0.02346 0.01895 -0.02133
S8 -0.01263 0.00928 0.01214
S9 -0.00107 0.00055 -0.00157
S10 0.00025 0.00014 0.00065
S11 0.00283 -0.00078 -0.00151
S12 -0.00022 0.00178 -0.00050
S13 -0.00368 0.00017 0.00387
S14 0.00271 0.00024 -0.00126
S15 -0.04445 -0.03168 -0.00717
S16 -0.04357 -0.04332 -0.00390
S17 -0.00160 -0.00070 0.00016
S18 0.00008 -0.00026 -0.00011
S19 -0.00266 -0.00147 -0.00006
S20 -0.01884 0.00878 -0.02235
S21 -0.00056 0.00015 -0.00106
S22 -0.00050 0.00139 -0.00134
S23 -0.00156 0.00051 -0.00027
S24 -0.00273 0.00679 0.00446
Ca1 -0.02522 0.00792 -0.00469
Ca2 0.00758 -0.01328 -0.00517
Se1 -0.00123 -0.00064 0.00173
Se2 -0.00014 -0.00071 0.00033
Se3 0.00030 0.00049 0.00171
Se4 0.00122 0.00077 -0.00032
Se5 -0.00048 -0.00005 -0.00072
Se6 0.00140 0.00062 -0.00068
Se7 0.00053 -0.00055 0.00008
Se8 0.00056 -0.00006 -0.00025
Hf1 0.00955 -0.00533 0.02419
Hf2 0.00399 -0.00295 0.02841
Hf3 0.21561 -0.00714 -0.01621

Hf3 moved by 0.00402 0.01445 0.00000; energy -116395.496478
S1 0.00263 0.00157 0.00268
S2 0.00214 0.00012 0.00308
S3 -0.00334 0.00155 0.00231
S4 -0.00067 -0.00429 0.00300
S5 -0.02821 0.04131 0.00990
S6 -0.00347 0.01541 0.01633
S7 -0.00787 0.01348 -0.01299
S8 -0.00354 0.01657 0.01175
S9 -0.00021 -0.00266 0.00141
S10 -0.00041 -0.00033 0.00159
S11 -0.00196 0.00355 0.00224
S12 0.00072 -0.00170 0.00030
S13 0.00709 -0.00132 -0.00549
S14 -0.00416 -0.00077 0.00316
S15 0.03494 0.03425 0.00871
S16 0.05655 0.06473 0.00224
S17 -0.00158 -0.00066 0.00027
S18 0.00062 0.00090 0.00072
S19 0.00097 0.00022 0.00073
S20 -0.00410 0.00880 -0.00890
S21 -0.00079 0.00002 0.00085
S22 -0.00092 0.00083 0.00257
S23 0.00042 0.00006 -0.00151
S24 -0.00522 0.01135 -0.00071
Ca1 0.01440 -0.01852 0.00345
Ca2 -0.00089 0.03005 0.00358
Se1 0.00007 0.00023 0.00010
Se2 -0.00063 -0.00053 -0.00117
Se3 -0.00023 -0.00063 0.00080
Se4 0.00051 0.00083 0.00010
Se5 -0.00086 -0.00044 -0.00035
Se6 0.00053 0.00083 0.00010
Se7 -0.00078 -0.00025 -0.00038
Se8 0.00181 -0.00071 -0.00027
Hf1 -0.00220 -0.00379 -0.03524
Hf2 0.00035 -0.00266 -0.02551
Hf3 -0.05175 -0.20741 0.01055

Hf3 moved by -0.00402 -0.01445 0.00000; energy -116395.496480
S1 -0.00153 -0.00204 -0.00285
S2 -0.00341 -0.00076 -0.00338
S3 0.00346 -0.00060 -0.00168
S4 0.00084 0.00353 -0.00339
S5 0.02927 -0.04189 -0.01027
S6 0.00394 -0.01499 -0.01673
S7 0.00720 -0.01318 0.01328
S8 0.00362 -0.01686 -0.01270
S9 0.00042 0.00220 -0.00191
S10 0.00031 -0.00024 0.00059
S11 0.00182 -0.00371 -0.00196
S12 -0.00050 0.00165 -0.00067
S13 -0.00594 0.00055 0.00503
S14 0.00350 0.00017 -0.00204
S15 -0.03855 -0.03716 -0.00827
S16 -0.05248 -0.06122 -0.00295
S17 -0.00129 -0.00050 0.00007
S18 0.00022 -0.00145 0.00031
S19 -0.00148 -0.00032 -0.00119
S20 0.00362 -0.00841 0.00870
S21 -0.00027 0.00030 -0.00104
S22 -0.00009 0.00044 -0.00161
S23 -0.00008 0.00030 -0.00010
S24 0.00540 -0.01120 0.00099
Ca1 -0.01305 0.01935 -0.00492
Ca2 -0.00073 -0.03004 -0.00369
Se1 -0.00126 -0.00099 0.00146
Se2 0.00013 -0.00117 0.00012
Se3 0.00100 0.00123 -0.00065
Se4 0.00090 0.00039 0.00007
Se5 -0.00019 0.00015 -0.00048
Se6 0.00133 0.00061 -0.00022
Se7 0.00178 -0.00031 -0.00054
Se8 0.00036 0.00043 -0.00059
Hf1 0.00255 0.00471 0.03479
Hf2 -0.00002 0.00393 0.02631
Hf3 0.04920 0.20711 -0.00791

Hf3 moved by 0.00014 0.00326 0.01464; energy -116395.496111
S1 -0.00062 0.00034 -0.00081
S2 0.00005 0.00065 -0.00171
S3 -0.00014 0.00248 0.00368
S4 0.00101 0.00071 0.00006
S5 -0.02995 0.03218 0.02325
S6 -0.00784 0.02124 0.05401
S7 0.01603 -0.01235 0.04045
S8 -0.01193 0.02786 0.04609
S9 0.00002 -0.00027 0.00090
S10 -0.00039 0.00042 0.00154
S11 0.00121 0.00144 -0.00035
S12 0.00155 -0.00078 0.00112
S13 0.00689 -0.00167 -0.00206
S14 0.00154 0.00100 0.00380
S15 0.01117 0.01171 0.01031
S16 0.00484 0.00386 0.00627
S17 -0.00129 -0.00060 -0.00016
S18 -0.00226 -0.00028 -0.00087
S19 -0.00085 -0.00038 -0.00082
S20 0.02932 -0.02054 0.08794
S21 -0.00077 -0.00023 0.00030
S22 0.00000 0.00123 -0.00017
S23 -0.00176 0.00473 0.00074
S24 -0.00397 0.00377 -0.00573
Ca1 -0.00035 -0.00099 -0.00686
Ca2 0.00336 0.00588 -0.00627
Se1 -0.00095 -0.00062 0.00201
Se2 -0.00070 0.00009 0.00147
Se3 -0.00003 0.00027 0.00032
Se4 0.00116 0.00066 -0.00041
Se5 -0.00038 -0.00035 -0.00043
Se6 0.00127 0.00059 -0.00153
Se7 0.00140 0.00024 -0.00176
Se8 0.00022 0.00037 0.00027
Hf1 -0.00898 -0.01915 0.00611
Hf2 -0.02358 -0.02230 -0.00004
Hf3 0.01568 -0.04120 -0.26068

Hf3 moved by -0.00014 -0.00326 -0.01464; energy -116395.496108
S1 0.00170 -0.00085 0.00059
S2 -0.00128 -0.00130 0.00145
S3 0.00025 -0.00152 -0.00295
S4 -0.00083 -0.00148 -0.00053
S5 0.03089 -0.03328 -0.02337
S6 0.00946 -0.02266 -0.05866
S7 -0.01712 0.01343 -0.04072
S8 0.01077 -0.02660 -0.04327
S9 0.00017 -0.00019 -0.00142
S10 0.00026 -0.00099 0.00064
S11 -0.00132 -0.00166 0.00056
S12 -0.00132 0.00073 -0.00150
S13 -0.00579 0.00093 0.00163
S14 -0.00209 -0.00153 -0.00274
S15 -0.01082 -0.01165 -0.00972
S16 -0.00599 -0.00503 -0.00631
S17 -0.00158 -0.00056 0.00049
S18 0.00305 -0.00033 0.00190
S19 0.00056 0.00031 0.00032
S20 -0.02851 0.01948 -0.08354
S21 -0.00030 0.00056 -0.00047
S22 -0.00103 0.00001 0.00112
S23 0.00207 -0.00425 -0.00227
S24 0.00410 -0.00361 0.00603
Ca1 0.00160 0.00190 0.00533
Ca2 -0.00505 -0.00562 0.00623
Se1 -0.00025 -0.00014 -0.00044
Se2 0.00021 -0.00181 -0.00252
Se3 0.00080 0.00033 -0.00021
Se4 0.00025 0.00056 0.00059
Se5 -0.00067 0.00006 -0.00041
Se6 0.00061 0.00086 0.00139
Se7 -0.00038 -0.00079 0.00082
Se8 0.00194 -0.00064 -0.00113
Hf1 0.00954 0.02053 -0.00629
Hf2 0.02340 0.02313 0.00072
Hf3 -0.01733 0.04371 0.25863
```

The force constants are Φ(iα, jβ) = −ΔF(jβ)/Δu(iα), with the forces at rest taken off. In the first cell the force on S1 changes by -0.18883 eV/Å along its shift, so its spring that way is 0.18883/0.015 = 12.589 eV/Å² from this one sense. The two senses are averaged, and symmetry supplies the other atoms.

An exact Φ is symmetric, and each row sums to zero over the atoms, since moving the whole crystal costs nothing. The raw one is asymmetric by 0.00045 eV/Å² in root mean square and 0.0082 at most, and its sums miss zero by up to 0.0003. Both faults were taken out. That repair, weighted by the masses and applied to a mode's eigenvector, measures the mode's noise, which is taken as no less than the root-mean-square asymmetry divided by the mode's mean mass, weighted by the squared displacements. For the lowest mode its size is 1.54e-05 eV/Å²/amu, which is worth 521.47 × √1.54e-05 = 2.0 cm⁻¹. A mode whose frequency is under its own noise can't be told from zero.

Each site's own block of Φ gives the springs that hold it when all other atoms stand still, and the frequencies at which it would rattle alone:

| Site | Atoms | Principal springs (eV/Å²) | Lone frequencies (cm⁻¹) |
| --- | --- | --- | --- |
| S1 | 1 | 1.83 7.36 18.34 | 125 250 394 |
| S2 | 1 | 1.68 8.00 18.00 | 119 261 391 |
| S3 | 1 | 3.35 6.67 17.23 | 169 238 382 |
| S4 | 1 | 3.50 7.08 16.69 | 172 245 376 |
| S5 | 1 | 5.19 7.25 14.82 | 210 248 355 |
| S6 | 1 | 4.67 7.60 14.35 | 199 254 349 |
| S7 | 1 | 4.98 7.15 14.09 | 205 246 346 |
| S8 | 1 | 4.80 5.18 17.68 | 202 210 387 |
| S9 | 1 | 4.58 6.23 16.52 | 197 230 374 |
| S10 | 1 | 3.07 6.58 17.08 | 161 236 381 |
| S11 | 1 | 5.24 7.89 12.90 | 211 259 331 |
| S12 | 1 | 2.94 13.64 17.13 | 158 340 381 |
| S13 | 1 | 5.08 10.22 16.31 | 208 294 372 |
| S14 | 1 | 2.64 8.72 16.00 | 150 272 368 |
| S15 | 1 | 6.64 7.77 9.53 | 237 257 284 |
| S16 | 1 | 5.19 5.99 13.58 | 210 225 339 |
| S17 | 1 | 1.86 10.98 12.41 | 126 305 324 |
| S18 | 1 | 2.66 7.75 16.28 | 150 256 372 |
| S19 | 1 | 4.37 8.30 12.63 | 192 265 327 |
| S20 | 1 | 4.99 8.26 18.16 | 206 265 392 |
| S21 | 1 | 1.78 11.08 13.47 | 123 307 338 |
| S22 | 1 | 4.41 9.15 17.60 | 193 279 386 |
| S23 | 1 | 3.05 8.97 15.25 | 161 276 360 |
| S24 | 1 | 1.93 11.59 13.23 | 128 314 335 |
| Ca1 | 1 | 2.06 3.91 6.47 | 118 163 209 |
| Ca2 | 1 | 3.39 5.13 7.89 | 152 187 231 |
| Se1 | 1 | 2.63 8.02 10.96 | 95 166 194 |
| Se2 | 1 | 1.99 8.07 12.88 | 83 167 211 |
| Se3 | 1 | 2.17 10.41 12.16 | 86 189 205 |
| Se4 | 1 | 2.96 8.33 11.25 | 101 169 197 |
| Se5 | 1 | 1.87 8.29 11.67 | 80 169 200 |
| Se6 | 1 | 2.43 8.45 8.92 | 92 171 175 |
| Se7 | 1 | 4.44 7.02 17.36 | 124 156 245 |
| Se8 | 1 | 3.67 7.42 11.93 | 112 160 203 |
| Hf1 | 1 | 11.61 13.93 17.33 | 133 146 163 |
| Hf2 | 1 | 13.84 15.57 16.81 | 145 154 160 |
| Hf3 | 1 | 13.65 14.91 18.18 | 144 151 166 |

### The modes

Dividing Φ by the square roots of the two masses gives the dynamical matrix, whose eigenvalues are the squared frequencies. Three are the crystal's rigid translations, which leaves 108 optical modes. The matrix was first split by the point group's representations, so that each mode has a label however close two frequencies lie. By symmetry the optical modes are 108A, allowed in both Raman and infrared spectra.

For the highest mode the eigenvalue is 1.0334 eV/Å²/amu, and 521.47 × √1.0334 = 530.1 cm⁻¹. These are transverse frequencies, without the field of a long polar wave. The number of atoms that take part is the inverse of the sum of the squares of their shares of the kinetic energy.

| Mode | cm⁻¹ | THz | Symmetry | Allowed in | Atoms taking part | Kinetic energy and motion |
| --- | --- | --- | --- | --- | --- | --- |
| 1 | 23.4 | 0.70 | A | Raman and infrared | 10.7 | Se 69%, S 19% |
| 2 | 28.7 | 0.86 | A | Raman and infrared | 15.8 | Se 56%, S 27% |
| 3 | 34.6 | 1.04 | A | Raman and infrared | 7.8 | Se 67%, S 21% |
| 4 | 38.9 | 1.17 | A | Raman and infrared | 18.4 | S 38%, Se 37%, Hf 23% |
| 5 | 42.7 | 1.28 | A | Raman and infrared | 10.9 | Se 41%, S 41% |
| 6 | 45.5 | 1.36 | A | Raman and infrared | 8.1 | Se 65%, S 24% |
| 7 | 46.6 | 1.40 | A | Raman and infrared | 18.9 | Se 41%, S 37%, Hf 21% |
| 8 | 49.4 | 1.48 | A | Raman and infrared | 15.9 | S 49%, Se 35% |
| 9 | 53.1 | 1.59 | A | Raman and infrared | 13.5 | Se 46%, S 46% |
| 10 | 54.6 | 1.64 | A | Raman and infrared | 13.5 | S 46%, Se 45% |
| 11 | 57.2 | 1.71 | A | Raman and infrared | 14.7 | S 71%, Se 18% |
| 12 | 58.7 | 1.76 | A | Raman and infrared | 16.7 | Se 50%, S 35% |
| 13 | 61.9 | 1.86 | A | Raman and infrared | 16.8 | S 58%, Se 27% |
| 14 | 66.0 | 1.98 | A | Raman and infrared | 5.4 | Se 50%, S 41% |
| 15 | 69.4 | 2.08 | A | Raman and infrared | 15.3 | Se 60%, S 28% |
| 16 | 70.8 | 2.12 | A | Raman and infrared | 19.8 | Se 44%, S 42% |
| 17 | 73.6 | 2.21 | A | Raman and infrared | 14.9 | Se 41%, S 31%, Hf 27% |
| 18 | 74.5 | 2.23 | A | Raman and infrared | 15.1 | S 46%, Se 41% |
| 19 | 77.0 | 2.31 | A | Raman and infrared | 11.6 | S 66%, Se 23% |
| 20 | 78.6 | 2.36 | A | Raman and infrared | 20.4 | S 51%, Se 29%, Hf 17% |
| 21 | 82.1 | 2.46 | A | Raman and infrared | 18.8 | S 55%, Se 24%, Hf 19% |
| 22 | 83.7 | 2.51 | A | Raman and infrared | 15.5 | S 42%, Hf 31%, Se 26% |
| 23 | 84.4 | 2.53 | A | Raman and infrared | 8.5 | Se 60%, S 26% |
| 24 | 88.3 | 2.65 | A | Raman and infrared | 18.4 | S 46%, Se 24%, Hf 17% |
| 25 | 92.2 | 2.76 | A | Raman and infrared | 18.0 | S 59%, Hf 16%, Se 15% |
| 26 | 94.1 | 2.82 | A | Raman and infrared | 20.0 | S 63% |
| 27 | 95.8 | 2.87 | A | Raman and infrared | 18.6 | S 44%, Se 33%, Hf 15% |
| 28 | 101.4 | 3.04 | A | Raman and infrared | 18.7 | S 44%, Hf 24%, Se 18% |
| 29 | 104.3 | 3.13 | A | Raman and infrared | 23.6 | S 47%, Se 30% |
| 30 | 105.6 | 3.17 | A | Raman and infrared | 14.4 | S 57%, Hf 18% |
| 31 | 107.9 | 3.23 | A | Raman and infrared | 14.8 | Se 43%, S 27%, Hf 21% |
| 32 | 110.1 | 3.30 | A | Raman and infrared | 19.9 | S 49%, Se 21%, Ca 16% |
| 33 | 114.5 | 3.43 | A | Raman and infrared | 17.6 | S 66%, Se 21% |
| 34 | 116.1 | 3.48 | A | Raman and infrared | 15.4 | S 47%, Ca 20%, Se 17% |
| 35 | 119.0 | 3.57 | A | Raman and infrared | 18.4 | S 74% |
| 36 | 120.4 | 3.61 | A | Raman and infrared | 15.3 | S 47%, Hf 27% |
| 37 | 122.7 | 3.68 | A | Raman and infrared | 14.0 | Se 56%, S 33% |
| 38 | 126.0 | 3.78 | A | Raman and infrared | 10.7 | S 49%, Se 36% |
| 39 | 131.2 | 3.93 | A | Raman and infrared | 9.0 | S 61%, Ca 25% |
| 40 | 135.9 | 4.07 | A | Raman and infrared | 12.2 | S 54%, Se 39% |
| 41 | 137.1 | 4.11 | A | Raman and infrared | 11.8 | Se 45%, S 41% |
| 42 | 141.4 | 4.24 | A | Raman and infrared | 8.1 | S 68%, Se 25% |
| 43 | 146.6 | 4.40 | A | Raman and infrared | 8.5 | Se 67%, S 31% |
| 44 | 147.6 | 4.43 | A | Raman and infrared | 17.1 | S 53%, Se 34% |
| 45 | 150.7 | 4.52 | A | Raman and infrared | 15.3 | S 64% |
| 46 | 152.2 | 4.56 | A | Raman and infrared | 11.4 | S 43%, Se 25%, Hf 20% |
| 47 | 156.8 | 4.70 | A | Raman and infrared | 15.0 | S 67% |
| 48 | 158.6 | 4.75 | A | Raman and infrared | 9.5 | S 85% |
| 49 | 163.5 | 4.90 | A | Raman and infrared | 9.2 | S 66%, Ca 19% |
| 50 | 176.3 | 5.29 | A | Raman and infrared | 15.8 | S 81% |
| 51 | 177.3 | 5.32 | A | Raman and infrared | 14.5 | S 74%, Se 21% |
| 52 | 187.1 | 5.61 | A | Raman and infrared | 6.7 | S 94% |
| 53 | 189.1 | 5.67 | A | Raman and infrared | 6.5 | S 84% |
| 54 | 197.4 | 5.92 | A | Raman and infrared | 7.0 | S 83% |
| 55 | 200.9 | 6.02 | A | Raman and infrared | 6.3 | Ca 49%, S 38% |
| 56 | 202.9 | 6.08 | A | Raman and infrared | 7.3 | S 80% |
| 57 | 208.0 | 6.24 | A | Raman and infrared | 3.3 | S 85% |
| 58 | 210.0 | 6.30 | A | Raman and infrared | 5.5 | Se 89% |
| 59 | 214.6 | 6.43 | A | Raman and infrared | 9.5 | S 86% |
| 60 | 215.0 | 6.45 | A | Raman and infrared | 8.1 | S 79%, Se 18% |
| 61 | 222.0 | 6.66 | A | Raman and infrared | 9.8 | S 88% |
| 62 | 224.1 | 6.72 | A | Raman and infrared | 13.7 | S 63%, Se 27% |
| 63 | 224.7 | 6.74 | A | Raman and infrared | 8.3 | Se 67%, S 28% |
| 64 | 227.6 | 6.82 | A | Raman and infrared | 9.0 | S 95% |
| 65 | 231.0 | 6.93 | A | Raman and infrared | 10.4 | S 85% |
| 66 | 232.5 | 6.97 | A | Raman and infrared | 8.2 | S 83% |
| 67 | 235.2 | 7.05 | A | Raman and infrared | 4.0 | Se 93% |
| 68 | 236.4 | 7.09 | A | Raman and infrared | 10.0 | S 77%, Hf 17% |
| 69 | 242.1 | 7.26 | A | Raman and infrared | 7.1 | S 92% |
| 70 | 243.6 | 7.30 | A | Raman and infrared | 7.3 | S 88% |
| 71 | 252.2 | 7.56 | A | Raman and infrared | 6.3 | S 76%, Ca 20% |
| 72 | 257.0 | 7.70 | A | Raman and infrared | 10.1 | S 91% |
| 73 | 258.5 | 7.75 | A | Raman and infrared | 12.3 | S 85% |
| 74 | 262.8 | 7.88 | A | Raman and infrared | 8.1 | S 88% |
| 75 | 265.1 | 7.95 | A | Raman and infrared | 13.5 | S 84% |
| 76 | 269.1 | 8.07 | A | Raman and infrared | 14.7 | S 80% |
| 77 | 270.0 | 8.09 | A | Raman and infrared | 9.1 | Se 46%, S 45% |
| 78 | 271.7 | 8.15 | A | Raman and infrared | 9.0 | Se 46%, S 41% |
| 79 | 276.4 | 8.29 | A | Raman and infrared | 12.8 | S 80% |
| 80 | 278.1 | 8.34 | A | Raman and infrared | 9.1 | S 79% |
| 81 | 280.7 | 8.41 | A | Raman and infrared | 7.3 | S 84% |
| 82 | 282.9 | 8.48 | A | Raman and infrared | 7.6 | S 84% |
| 83 | 285.5 | 8.56 | A | Raman and infrared | 7.5 | S 84% |
| 84 | 285.7 | 8.57 | A | Raman and infrared | 6.7 | S 89% |
| 85 | 289.4 | 8.68 | A | Raman and infrared | 5.6 | S 89% |
| 86 | 295.5 | 8.86 | A | Raman and infrared | 9.4 | S 83% |
| 87 | 303.2 | 9.09 | A | Raman and infrared | 4.4 | S 90% |
| 88 | 311.8 | 9.35 | A | Raman and infrared | 2.4 | S 81%, Se 18% |
| 89 | 314.0 | 9.41 | A | Raman and infrared | 3.9 | S 84% |
| 90 | 330.5 | 9.91 | A | Raman and infrared | 2.4 | S 100%; stretches S–S |
| 91 | 340.9 | 10.22 | A | Raman and infrared | 2.9 | S 77%, Se 22% |
| 92 | 357.6 | 10.72 | A | Raman and infrared | 1.6 | S 95% |
| 93 | 358.7 | 10.75 | A | Raman and infrared | 2.0 | S 70%, Se 30% |
| 94 | 364.8 | 10.94 | A | Raman and infrared | 1.8 | S 78%, Se 21% |
| 95 | 373.2 | 11.19 | A | Raman and infrared | 3.4 | S 73%, Se 27% |
| 96 | 384.6 | 11.53 | A | Raman and infrared | 2.6 | S 100%; stretches S–S |
| 97 | 392.3 | 11.76 | A | Raman and infrared | 2.3 | S 79%, Se 20% |
| 98 | 430.6 | 12.91 | A | Raman and infrared | 2.6 | S 100%; stretches S–S |
| 99 | 444.2 | 13.32 | A | Raman and infrared | 1.7 | S 77%, Se 22% |
| 100 | 458.3 | 13.74 | A | Raman and infrared | 2.4 | S 100%; stretches S–S |
| 101 | 459.2 | 13.77 | A | Raman and infrared | 2.3 | S 99%; stretches S–S |
| 102 | 465.7 | 13.96 | A | Raman and infrared | 2.2 | S 99%; stretches S–S |
| 103 | 500.7 | 15.01 | A | Raman and infrared | 3.7 | S 100%; stretches S–S |
| 104 | 506.3 | 15.18 | A | Raman and infrared | 2.0 | S 100%; stretches S–S |
| 105 | 514.0 | 15.41 | A | Raman and infrared | 5.5 | S 100%; stretches S–S |
| 106 | 517.0 | 15.50 | A | Raman and infrared | 2.8 | S 100%; stretches S–S |
| 107 | 519.7 | 15.58 | A | Raman and infrared | 5.7 | S 100%; stretches S–S |
| 108 | 530.1 | 15.89 | A | Raman and infrared | 2.0 | S 100%; stretches S–S |

The eigenvectors of the lowest and highest modes follow, weighted by mass and of unit length, with one partner of any degenerate set:

| Atom | 23 cm⁻¹ (A) | 29 cm⁻¹ (A) | 35 cm⁻¹ (A) | 520 cm⁻¹ (A) | 530 cm⁻¹ (A) |
| --- | --- | --- | --- | --- | --- |
| S1 | -0.013 0.032 0.056 | -0.010 -0.098 -0.046 | -0.110 0.004 0.079 | 0.014 0.011 -0.005 | 0.540 0.426 -0.183 |
| S2 | 0.080 0.001 -0.006 | 0.058 0.021 -0.002 | 0.008 -0.052 0.071 | 0.022 0.007 0.002 | -0.005 0.001 -0.004 |
| S3 | 0.060 0.064 -0.006 | -0.003 0.084 0.026 | 0.059 -0.015 0.000 | 0.000 0.339 0.125 | -0.001 0.000 -0.001 |
| S4 | 0.095 0.035 0.001 | -0.063 -0.014 -0.113 | -0.092 -0.008 0.045 | -0.009 0.002 0.001 | -0.004 -0.002 -0.002 |
| S5 | 0.049 0.042 0.010 | -0.061 0.058 0.046 | 0.039 0.013 0.052 | 0.007 -0.006 0.016 | -0.006 0.002 -0.004 |
| S6 | 0.038 0.039 0.015 | -0.056 0.014 0.020 | 0.007 0.008 0.069 | -0.005 0.005 -0.008 | 0.011 -0.003 0.010 |
| S7 | 0.054 0.055 0.027 | -0.076 0.050 -0.024 | 0.009 -0.005 0.106 | 0.002 0.003 0.005 | 0.000 0.014 0.013 |
| S8 | 0.060 0.061 0.009 | -0.042 0.103 -0.002 | 0.064 -0.012 0.095 | -0.318 0.390 0.014 | 0.000 0.000 0.000 |
| S9 | 0.089 -0.005 0.015 | -0.058 0.000 -0.087 | -0.090 0.045 -0.064 | 0.010 -0.001 -0.001 | 0.007 0.004 0.012 |
| S10 | -0.037 0.066 -0.028 | 0.047 0.020 -0.072 | 0.042 -0.076 -0.045 | -0.198 -0.035 0.104 | 0.047 0.008 -0.024 |
| S11 | 0.038 -0.025 -0.007 | -0.057 -0.013 0.007 | -0.024 0.013 -0.010 | 0.000 -0.001 0.002 | 0.002 0.000 0.001 |
| S12 | -0.002 0.044 0.035 | 0.047 0.034 -0.069 | 0.062 -0.037 -0.014 | 0.219 -0.007 -0.059 | -0.052 0.000 0.018 |
| S13 | 0.067 0.064 -0.005 | -0.001 0.083 0.025 | 0.073 -0.026 0.023 | -0.060 -0.336 -0.116 | 0.000 0.001 0.001 |
| S14 | 0.071 0.078 0.007 | -0.009 0.093 0.019 | 0.082 0.014 0.067 | 0.081 -0.203 -0.057 | 0.000 0.000 0.000 |
| S15 | 0.068 0.044 0.009 | -0.046 0.079 0.012 | 0.056 0.016 0.047 | 0.010 0.003 -0.003 | 0.000 0.000 -0.001 |
| S16 | 0.072 0.039 0.006 | -0.064 0.076 -0.047 | 0.044 0.015 0.018 | 0.002 -0.001 0.009 | 0.000 0.001 -0.005 |
| S17 | -0.048 -0.146 -0.046 | 0.034 -0.138 -0.002 | -0.161 -0.011 -0.044 | 0.000 0.001 -0.001 | 0.015 0.003 -0.014 |
| S18 | 0.074 0.074 0.023 | -0.024 0.099 -0.011 | 0.034 -0.005 0.070 | -0.092 0.230 0.012 | -0.001 0.001 -0.001 |
| S19 | 0.066 0.057 0.029 | -0.057 0.090 -0.008 | 0.015 0.006 0.083 | 0.038 -0.002 0.050 | 0.004 0.002 0.000 |
| S20 | 0.064 0.065 0.013 | -0.013 0.130 -0.006 | 0.058 -0.021 0.079 | 0.363 -0.348 0.058 | 0.000 0.001 0.000 |
| S21 | -0.071 -0.061 -0.101 | -0.030 -0.023 0.116 | -0.050 -0.034 -0.005 | 0.000 0.000 0.001 | 0.000 -0.006 0.000 |
| S22 | 0.007 -0.018 0.012 | 0.006 -0.132 -0.072 | -0.099 -0.044 0.026 | -0.012 -0.011 0.006 | -0.491 -0.437 0.226 |
| S23 | 0.074 0.063 0.014 | 0.054 0.111 -0.041 | 0.091 0.011 0.000 | -0.019 0.018 -0.063 | 0.004 -0.002 0.006 |
| S24 | 0.061 0.058 0.022 | -0.077 0.062 -0.045 | 0.017 0.005 0.087 | -0.008 -0.002 -0.007 | -0.003 -0.014 -0.001 |
| Ca1 | 0.079 0.047 -0.002 | -0.071 0.076 0.029 | 0.059 0.005 -0.020 | 0.000 -0.001 -0.013 | 0.002 0.000 0.000 |
| Ca2 | 0.076 0.044 0.010 | -0.094 0.083 -0.118 | 0.039 0.022 -0.030 | -0.004 0.004 0.009 | 0.001 0.002 0.001 |
| Se1 | -0.203 -0.247 0.055 | 0.106 -0.206 -0.071 | -0.158 0.134 -0.451 | 0.000 -0.001 0.000 | -0.002 0.001 0.000 |
| Se2 | -0.284 -0.168 -0.079 | 0.091 -0.159 0.295 | -0.020 -0.014 -0.044 | -0.001 0.000 0.000 | 0.002 0.001 0.002 |
| Se3 | -0.003 -0.047 0.000 | -0.111 -0.025 0.108 | -0.116 0.003 -0.045 | 0.000 0.000 0.000 | -0.002 0.001 0.002 |
| Se4 | -0.080 -0.211 -0.107 | 0.061 -0.206 -0.005 | -0.280 0.139 -0.157 | 0.000 0.000 0.001 | 0.004 0.000 0.003 |
| Se5 | -0.390 -0.146 0.019 | 0.270 -0.215 -0.039 | 0.205 -0.065 -0.401 | 0.000 0.001 0.000 | -0.001 -0.001 -0.001 |
| Se6 | -0.349 -0.192 -0.052 | 0.234 -0.193 0.146 | 0.080 0.051 -0.100 | 0.000 0.000 0.000 | -0.003 0.006 0.002 |
| Se7 | 0.055 0.141 -0.013 | 0.087 0.037 0.009 | 0.034 -0.131 0.018 | -0.010 0.015 0.002 | 0.003 -0.005 -0.001 |
| Se8 | -0.136 -0.156 -0.007 | 0.077 -0.239 -0.010 | -0.172 -0.053 0.048 | 0.000 0.001 0.002 | -0.017 0.009 0.008 |
| Hf1 | 0.129 0.056 0.032 | -0.128 -0.020 -0.116 | -0.086 0.021 0.084 | -0.002 -0.002 -0.003 | -0.019 -0.006 -0.032 |
| Hf2 | 0.146 0.153 0.007 | 0.015 0.215 0.036 | 0.128 -0.031 0.127 | -0.006 -0.031 0.005 | 0.001 0.000 0.000 |
| Hf3 | 0.146 0.124 0.035 | -0.137 0.197 -0.005 | 0.139 0.036 0.213 | -0.005 -0.003 -0.039 | -0.002 -0.002 0.001 |

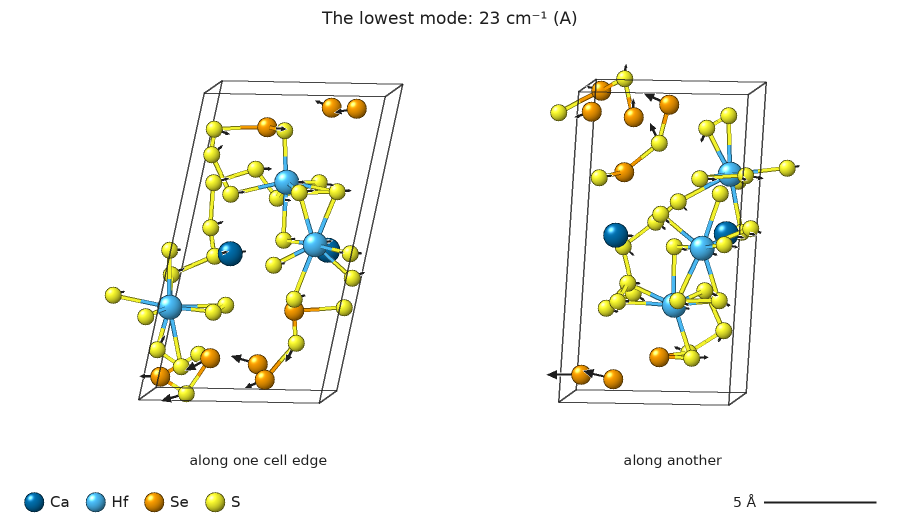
The lowest mode of polymorph S2 of Ca2Hf3Se8S24, at 23 cm⁻¹ (A). Its kinetic energy and motion: Se 69%, S 19%. The arrows give the atoms' displacements, much enlarged and seen along two edges of the cell. Those under 15% of the largest are left out.

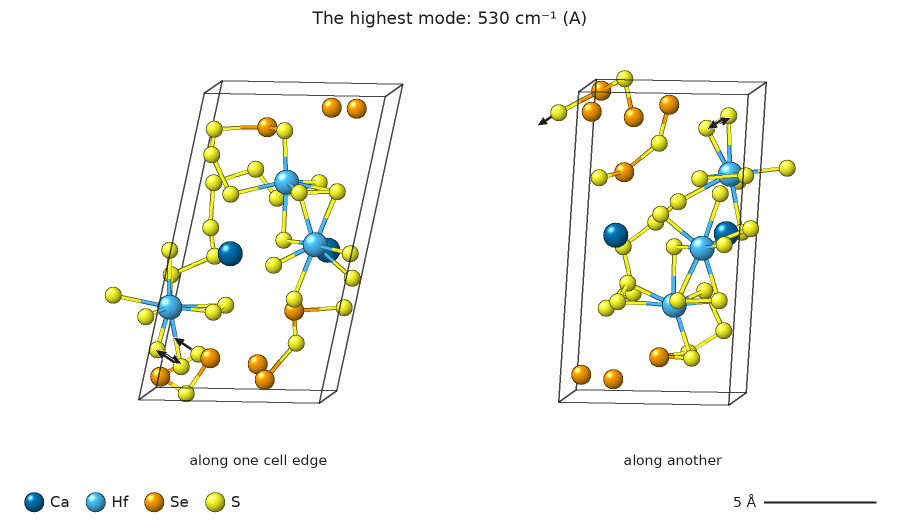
The highest mode of polymorph S2 of Ca2Hf3Se8S24, at 530 cm⁻¹ (A). Its kinetic energy and motion: S 100%; stretches S–S. The arrows give the atoms' displacements, much enlarged and seen along two edges of the cell. Those under 15% of the largest are left out.

### Convergence and error bars

To test the settings, a mode was frozen in, by 0.03 Å for the atom that moves most, in both senses. The table has its normal coordinate Q in Å √amu, and the returned forces projected on it, in eV/(Å √amu). The frequency is 521.47 times the root of (F₋ − F₊)/2Q.

| Mode | k-mesh | Cutoff (eV) | Q | F₊ | F₋ | cm⁻¹ |
| --- | --- | --- | --- | --- | --- | --- |
| 215 cm⁻¹ (A) | 4×4×2 | 500 | 0.34689 | -0.058506 | 0.059042 | 214.65 |
| 215 cm⁻¹ (A) | 6×6×3 | 500 | 0.34689 | -0.058503 | 0.059046 | 214.65 |
| 215 cm⁻¹ (A) | 4×4×2 | 650 | 0.34689 | -0.058518 | 0.059031 | 214.65 |
| 530 cm⁻¹ (A) | 4×4×2 | 500 | 0.23863 | -0.214472 | 0.284381 | 533.14 |
| 530 cm⁻¹ (A) | 6×6×3 | 500 | 0.23863 | -0.214474 | 0.284379 | 533.14 |
| 530 cm⁻¹ (A) | 4×4×2 | 650 | 0.23863 | -0.214400 | 0.284358 | 533.09 |

So the mode at 215 cm⁻¹ (A) moves by 0.00 for the finer mesh, 0.00 for the higher cutoff, 0.07 for freezing the mode in place of single atoms and 0.03 for the noise in the force constants, which add in quadrature to ±0.1 cm⁻¹.

So the mode at 530 cm⁻¹ (A) moves by 0.00 for the finer mesh, 0.05 for the higher cutoff, 3.03 for freezing the mode in place of single atoms and 0.02 for the noise in the force constants, which add in quadrature to ±3.1 cm⁻¹.

The error bars are numerical, and rounded up. They leave out the functional's own error, which is usually the larger, and all effects of temperature.

### Against the learned potential

The search for structures calculated the same modes in its learned interatomic potential, which is neither PET-MAD nor PET-OMat, and returned the frequencies in the last column.

| Place | DFT (cm⁻¹) | Potential (cm⁻¹) |
| --- | --- | --- |
| 1 | 23 | 22 |
| 2 | 29 | 28 |
| 3 | 35 | 34 |
| 4 | 39 | 39 |
| 5 | 43 | 42 |
| 6 | 45 | 43 |
| 7 | 47 | 46 |
| 8 | 49 | 49 |
| 9 | 53 | 52 |
| 10 | 55 | 54 |
| 11 | 57 | 56 |
| 12 | 59 | 59 |
| 13 | 62 | 60 |
| 14 | 66 | 65 |
| 15 | 69 | 70 |
| 16 | 71 | 70 |
| 17 | 74 | 73 |
| 18 | 75 | 74 |
| 19 | 77 | 79 |
| 20 | 79 | 80 |
| 21 | 82 | 83 |
| 22 | 84 | 85 |
| 23 | 84 | 86 |
| 24 | 88 | 90 |
| 25 | 92 | 93 |
| 26 | 94 | 95 |
| 27 | 96 | 98 |
| 28 | 101 | 103 |
| 29 | 104 | 105 |
| 30 | 106 | 107 |
| 31 | 108 | 108 |
| 32 | 110 | 111 |
| 33 | 114 | 115 |
| 34 | 116 | 117 |
| 35 | 119 | 119 |
| 36 | 120 | 121 |
| 37 | 123 | 124 |
| 38 | 126 | 127 |
| 39 | 131 | 134 |
| 40 | 136 | 137 |
| 41 | 137 | 140 |
| 42 | 141 | 148 |
| 43 | 147 | 148 |
| 44 | 148 | 150 |
| 45 | 151 | 153 |
| 46 | 152 | 156 |
| 47 | 157 | 160 |
| 48 | 159 | 164 |
| 49 | 164 | 166 |
| 50 | 176 | 181 |
| 51 | 177 | 184 |
| 52 | 187 | 193 |
| 53 | 189 | 195 |
| 54 | 197 | 203 |
| 55 | 201 | 207 |
| 56 | 203 | 210 |
| 57 | 208 | 212 |
| 58 | 210 | 217 |
| 59 | 215 | 223 |
| 60 | 215 | 227 |
| 61 | 222 | 231 |
| 62 | 224 | 233 |
| 63 | 225 | 237 |
| 64 | 228 | 240 |
| 65 | 231 | 242 |
| 66 | 232 | 245 |
| 67 | 235 | 250 |
| 68 | 236 | 251 |
| 69 | 242 | 252 |
| 70 | 244 | 253 |
| 71 | 252 | 259 |
| 72 | 257 | 261 |
| 73 | 259 | 267 |
| 74 | 263 | 269 |
| 75 | 265 | 273 |
| 76 | 269 | 278 |
| 77 | 270 | 279 |
| 78 | 272 | 280 |
| 79 | 276 | 285 |
| 80 | 278 | 287 |
| 81 | 281 | 290 |
| 82 | 283 | 292 |
| 83 | 286 | 293 |
| 84 | 286 | 294 |
| 85 | 289 | 298 |
| 86 | 295 | 304 |
| 87 | 303 | 310 |
| 88 | 312 | 320 |
| 89 | 314 | 353 |
| 90 | 330 | 363 |
| 91 | 341 | 371 |
| 92 | 358 | 371 |
| 93 | 359 | 387 |
| 94 | 365 | 388 |
| 95 | 373 | 403 |
| 96 | 385 | 406 |
| 97 | 392 | 442 |
| 98 | 431 | 449 |
| 99 | 444 | 456 |
| 100 | 458 | 480 |
| 101 | 459 | 484 |
| 102 | 466 | 490 |
| 103 | 501 | 499 |
| 104 | 506 | 507 |
| 105 | 514 | 510 |
| 106 | 517 | 516 |
| 107 | 520 | 523 |
| 108 | 530 | 531 |

Paired in order of frequency, the learned potential's 108 optical modes differ from DFT's by 12 cm⁻¹ in root mean square, and by 50 at most. Above 100 cm⁻¹ the potential is 3.0% higher at the median. Its lowest is 22 cm⁻¹ and its highest 531. Each method is on its own relaxed cell.

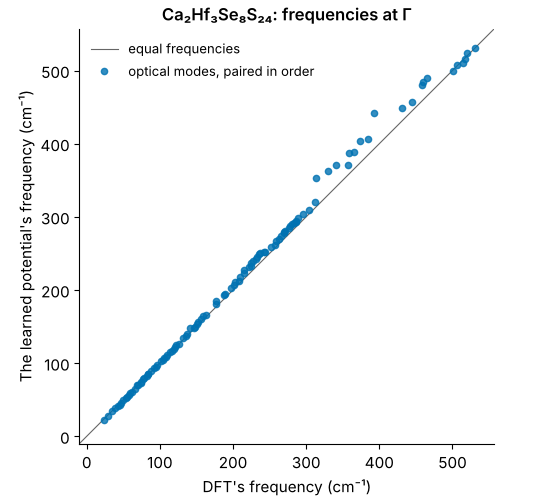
The optical frequencies at Γ of polymorph S2 of Ca2Hf3Se8S24, in the learned potential against DFT, paired in order of frequency and not by symmetry. An imaginary frequency is drawn as negative.


```
Our DFT code, r²SCAN+rVV10, a relaxation of the cell and the atoms: 37 atoms (P1 at rest), 4×4×2 k-points, 500 eV, 12 s on one NVIDIA H100 GPU
Our DFT code, r²SCAN+rVV10, the forces and stress at rest: 37 atoms (P1 at rest), 4×4×2 k-points, 500 eV, 5 s on one NVIDIA H100 GPU
Our DFT code, r²SCAN+rVV10, the forces of a displaced cell: 37 atoms (P1 at rest), 4×4×2 k-points, 500 eV, 4 s (median of 222 runs) on one NVIDIA H100 GPU
Our DFT code, r²SCAN+rVV10, the forces of a frozen mode: 37 atoms (P1 at rest), 4×4×2 k-points, 500 eV, 4 s (median of 4 runs) on one NVIDIA H100 GPU
Our DFT code, r²SCAN+rVV10, the forces of a frozen mode: 37 atoms (P1 at rest), 6×6×3 k-points, 500 eV, 7 s (median of 4 runs) on one NVIDIA H100 GPU
Our DFT code, r²SCAN+rVV10, the forces of a frozen mode: 37 atoms (P1 at rest), 4×4×2 k-points, 650 eV, 5 s (median of 4 runs) on one NVIDIA H100 GPU
```

### Limits

Only Γ was calculated, so these modes say nothing of distortions that enlarge the cell. They are harmonic, at 0 K.

## The vibrations under pressure: polymorph S2 of Ca2Hf3Se8S24

The modes are from r²SCAN+rVV10, in our DFT code.

Pressure shortens bonds and usually raises their frequencies, and a mode that falls instead may point to a coming distortion. The elastic constants and the atoms' shifts under strain, from strained cells, gave the cell and the atoms for a small pressure of each sign. Each of those cells then had its force constants calculated as the relaxed one had, by displacements of 0.015 Å in r²SCAN+rVV10, in our DFT code.

### The squeezed cell

Its vectors, as rows in Å, are:

```
 8.0845  -0.0014  -0.0077
 2.3108   8.3073  -0.0031
 0.1296   3.0365  13.6675
```

It returned this stress in GPa, positive in tension:

```
-0.2025  -0.0002  -0.0006
-0.0002  -0.2032   0.0006
-0.0006   0.0006  -0.2027
```

So its pressure is +0.2022 GPa from the relaxed cell's 0.0006, at a volume -1.20% from it. The largest force left on an atom is 4.2 meV/Å. Its displaced cells returned these forces in eV/Å, with the shifts in Å:

```
at rest
S1 0.00155 0.00053 0.00108
S2 -0.00186 -0.00066 -0.00226
S3 0.00053 -0.00050 -0.00079
S4 0.00018 -0.00103 0.00027
S5 -0.00009 0.00049 0.00010
S6 0.00061 0.00053 0.00041
S7 -0.00018 0.00073 0.00074
S8 -0.00018 -0.00092 -0.00072
S9 -0.00032 -0.00051 -0.00012
S10 0.00082 0.00022 0.00039
S11 -0.00038 -0.00076 0.00014
S12 -0.00114 0.00079 -0.00083
S13 0.00112 -0.00019 -0.00012
S14 -0.00015 -0.00082 -0.00007
S15 -0.00015 -0.00026 0.00097
S16 -0.00079 -0.00068 -0.00030
S17 -0.00295 -0.00016 0.00299
S18 -0.00007 0.00026 0.00013
S19 0.00065 0.00034 0.00045
S20 -0.00136 0.00060 -0.00054
S21 -0.00132 -0.00049 -0.00043
S22 -0.00019 -0.00001 0.00189
S23 0.00055 0.00068 0.00016
S24 0.00015 -0.00065 -0.00043
Ca1 0.00032 0.00037 -0.00096
Ca2 -0.00104 0.00025 -0.00008
Se1 0.00050 -0.00160 -0.00063
Se2 -0.00031 -0.00003 -0.00024
Se3 0.00057 0.00088 -0.00005
Se4 -0.00063 0.00065 -0.00193
Se5 -0.00119 -0.00048 0.00177
Se6 0.00145 0.00067 0.00095
Se7 0.00194 -0.00025 -0.00162
Se8 0.00239 0.00110 -0.00091
Hf1 0.00048 0.00019 -0.00014
Hf2 0.00059 0.00062 0.00034
Hf3 -0.00009 0.00009 0.00039

S1 moved by 0.01500 0.00000 -0.00001
S1 -0.18709 -0.11762 0.02197
S2 -0.00149 -0.00087 -0.00218
S3 0.00061 -0.00058 -0.00062
S4 0.00065 0.00056 -0.00087
S5 -0.00153 0.00063 0.00020
S6 0.00180 -0.00308 0.00580
S7 -0.00054 -0.00078 -0.00327
S8 -0.00042 -0.00110 -0.00036
S9 -0.00032 0.00200 0.00150
S10 0.00002 0.00026 0.00095
S11 -0.00084 -0.00090 -0.00092
S12 -0.00028 0.00091 -0.00119
S13 0.00112 -0.00024 -0.00028
S14 -0.00028 -0.00082 -0.00018
S15 -0.00069 -0.00051 0.00172
S16 -0.00192 -0.00235 0.00399
S17 0.00403 -0.00385 -0.00067
S18 0.00022 0.00014 0.00005
S19 0.00026 0.00003 0.00016
S20 -0.00162 0.00060 -0.00035
S21 0.00044 0.00456 -0.00282
S22 0.12747 0.09642 -0.05481
S23 0.00032 0.00044 0.00109
S24 0.00092 0.00022 -0.00109
Ca1 -0.00028 0.00063 -0.00110
Ca2 -0.00092 -0.00004 -0.00063
Se1 0.00363 -0.00380 0.00002
Se2 -0.00073 -0.00045 0.00083
Se3 0.00252 0.00079 -0.00102
Se4 -0.00432 -0.00083 -0.00167
Se5 -0.00153 -0.00035 0.00184
Se6 0.00106 0.00113 0.00117
Se7 0.00127 0.00025 -0.00133
Se8 0.01473 0.01144 -0.00413
Hf1 0.03967 0.01471 0.03979
Hf2 0.00081 0.00117 -0.00043
Hf3 0.00327 0.00130 -0.00115

S1 moved by -0.01500 0.00000 0.00001
S1 0.18296 0.11097 -0.01775
S2 -0.00223 -0.00045 -0.00234
S3 0.00045 -0.00043 -0.00096
S4 -0.00029 -0.00262 0.00134
S5 0.00139 0.00037 -0.00009
S6 -0.00074 0.00416 -0.00499
S7 0.00017 0.00227 0.00476
S8 0.00006 -0.00075 -0.00109
S9 -0.00038 -0.00304 -0.00173
S10 0.00165 0.00017 -0.00015
S11 0.00004 -0.00060 0.00118
S12 -0.00201 0.00067 -0.00048
S13 0.00112 -0.00015 0.00005
S14 -0.00002 -0.00082 0.00005
S15 0.00038 -0.00001 0.00022
S16 0.00034 0.00094 -0.00455
S17 -0.00981 0.00353 0.00649
S18 -0.00036 0.00040 0.00022
S19 0.00103 0.00066 0.00075
S20 -0.00110 0.00061 -0.00073
S21 -0.00283 -0.00550 0.00201
S22 -0.12174 -0.09000 0.05527
S23 0.00079 0.00092 -0.00078
S24 -0.00063 -0.00153 0.00023
Ca1 0.00094 0.00011 -0.00080
Ca2 -0.00117 0.00054 0.00050
Se1 -0.00271 0.00070 -0.00131
Se2 0.00011 0.00043 -0.00137
Se3 -0.00152 0.00100 0.00098
Se4 0.00311 0.00210 -0.00218
Se5 -0.00084 -0.00062 0.00168
Se6 0.00181 0.00022 0.00075
Se7 0.00260 -0.00075 -0.00190
Se8 -0.00962 -0.00890 0.00218
Hf1 -0.03787 -0.01356 -0.03852
Hf2 0.00038 0.00006 0.00111
Hf3 -0.00344 -0.00110 0.00194

S1 moved by 0.00402 0.01445 -0.00001
S1 -0.16269 -0.14069 0.03114
S2 -0.00151 -0.00078 -0.00260
S3 0.00063 -0.00060 -0.00062
S4 0.00156 0.00247 0.00225
S5 0.00087 0.00234 -0.00373
S6 -0.00419 0.00038 -0.00150
S7 -0.00095 -0.00093 0.00014
S8 -0.00007 -0.00121 -0.00078
S9 0.00146 0.00063 0.00285
S10 0.00009 -0.00002 0.00108
S11 -0.00029 -0.00163 -0.00018
S12 -0.00008 0.00066 -0.00114
S13 0.00087 -0.00019 -0.00042
S14 -0.00023 -0.00083 -0.00007
S15 -0.00009 -0.00027 0.00129
S16 -0.00215 -0.00215 0.00241
S17 -0.00451 -0.00153 0.00447
S18 0.00014 0.00003 0.00024
S19 0.00013 0.00022 0.00006
S20 -0.00147 0.00045 -0.00039
S21 0.00273 0.00371 -0.00139
S22 0.13080 0.11747 -0.04779
S23 0.00025 0.00052 0.00108
S24 0.00093 -0.00009 -0.00109
Ca1 0.00029 0.00068 -0.00127
Ca2 -0.00159 -0.00062 -0.00187
Se1 0.00003 -0.00060 -0.00081
Se2 -0.00082 0.00010 -0.00022
Se3 0.00239 0.00097 -0.00150
Se4 -0.00264 0.00264 -0.00305
Se5 -0.00078 -0.00035 0.00207
Se6 0.00303 -0.00174 0.00008
Se7 0.00135 0.00043 -0.00148
Se8 0.00703 -0.00518 -0.00717
Hf1 0.02803 0.02249 0.02969
Hf2 0.00067 0.00101 0.00007
Hf3 0.00082 0.00220 0.00015

S1 moved by -0.00402 -0.01445 0.00001
S1 0.15672 0.13693 -0.02626
S2 -0.00220 -0.00054 -0.00192
S3 0.00044 -0.00041 -0.00095
S4 -0.00116 -0.00446 -0.00160
S5 -0.00099 -0.00141 0.00403
S6 0.00537 0.00077 0.00218
S7 0.00061 0.00240 0.00121
S8 -0.00030 -0.00064 -0.00066
S9 -0.00211 -0.00170 -0.00310
S10 0.00156 0.00045 -0.00029
S11 -0.00050 0.00010 0.00048
S12 -0.00220 0.00092 -0.00052
S13 0.00138 -0.00020 0.00019
S14 -0.00007 -0.00081 -0.00006
S15 -0.00022 -0.00024 0.00064
S16 0.00057 0.00079 -0.00305
S17 -0.00145 0.00120 0.00152
S18 -0.00027 0.00050 0.00003
S19 0.00117 0.00046 0.00084
S20 -0.00124 0.00075 -0.00070
S21 -0.00533 -0.00466 0.00047
S22 -0.12286 -0.11262 0.04815
S23 0.00085 0.00084 -0.00076
S24 -0.00063 -0.00118 0.00025
Ca1 0.00035 0.00004 -0.00063
Ca2 -0.00049 0.00114 0.00172
Se1 0.00099 -0.00257 -0.00046
Se2 0.00020 -0.00023 -0.00036
Se3 -0.00127 0.00085 0.00149
Se4 0.00134 -0.00135 -0.00084
Se5 -0.00158 -0.00060 0.00150
Se6 -0.00003 0.00300 0.00181
Se7 0.00252 -0.00093 -0.00175
Se8 -0.00230 0.00730 0.00530
Hf1 -0.02641 -0.02205 -0.02913
Hf2 0.00052 0.00022 0.00061
Hf3 -0.00098 -0.00204 0.00062

S1 moved by 0.00014 0.00325 0.01464
S1 -0.00697 -0.00161 -0.10934
S2 -0.00192 -0.00135 -0.00070
S3 0.00073 -0.00062 -0.00050
S4 0.00131 0.00438 0.00236
S5 -0.00205 -0.00026 0.00004
S6 0.00478 -0.00488 0.00725
S7 -0.00269 0.00086 0.00792
S8 -0.00051 -0.00128 -0.00017
S9 0.00256 0.00300 0.00123
S10 -0.00024 -0.00018 0.00227
S11 0.00275 -0.00201 -0.00060
S12 -0.00055 0.00082 -0.00103
S13 0.00129 -0.00010 -0.00020
S14 -0.00028 -0.00051 -0.00001
S15 -0.00081 -0.00081 0.00215
S16 -0.00191 -0.00288 0.00588
S17 -0.00723 0.00236 0.00725
S18 0.00009 -0.00017 -0.00017
S19 0.00024 0.00045 0.00054
S20 -0.00167 0.00040 0.00010
S21 -0.00437 -0.00037 0.00050
S22 -0.03102 -0.01524 0.01648
S23 0.00029 0.00048 0.00152
S24 0.00035 -0.00144 -0.00078
Ca1 -0.00010 0.00096 -0.00138
Ca2 -0.00091 -0.00022 -0.00199
Se1 0.00144 -0.00292 -0.00052
Se2 0.00051 -0.00045 -0.00037
Se3 -0.00010 0.00016 0.00039
Se4 -0.00249 0.00133 -0.00125
Se5 -0.00125 -0.00012 0.00135
Se6 0.00178 0.00035 0.00089
Se7 0.00223 0.00014 -0.00235
Se8 -0.00219 -0.00907 -0.00262
Hf1 0.04591 0.02658 0.06834
Hf2 0.00065 0.00159 -0.00168
Hf3 0.00236 0.00263 -0.00081

S1 moved by -0.00014 -0.00325 -0.01464
S1 0.00755 0.00194 0.10722
S2 -0.00179 0.00002 -0.00381
S3 0.00033 -0.00039 -0.00107
S4 -0.00092 -0.00634 -0.00176
S5 0.00188 0.00123 0.00019
S6 -0.00356 0.00585 -0.00642
S7 0.00228 0.00056 -0.00633
S8 0.00014 -0.00057 -0.00128
S9 -0.00321 -0.00399 -0.00155
S10 0.00194 0.00061 -0.00161
S11 -0.00347 0.00044 0.00088
S12 -0.00179 0.00077 -0.00064
S13 0.00096 -0.00029 -0.00003
S14 -0.00003 -0.00113 -0.00012
S15 0.00050 0.00030 -0.00020
S16 0.00033 0.00150 -0.00639
S17 0.00142 -0.00259 -0.00126
S18 -0.00021 0.00069 0.00043
S19 0.00104 0.00023 0.00036
S20 -0.00105 0.00081 -0.00118
S21 0.00169 -0.00070 -0.00143
S22 0.03003 0.01471 -0.01211
S23 0.00082 0.00088 -0.00124
S24 -0.00004 0.00017 -0.00011
Ca1 0.00073 -0.00023 -0.00054
Ca2 -0.00119 0.00072 0.00183
Se1 -0.00042 -0.00029 -0.00074
Se2 -0.00116 0.00034 -0.00010
Se3 0.00125 0.00163 -0.00050
Se4 0.00124 -0.00005 -0.00264
Se5 -0.00114 -0.00084 0.00218
Se6 0.00109 0.00104 0.00101
Se7 0.00164 -0.00065 -0.00090
Se8 0.00697 0.01126 0.00084
Hf1 -0.04189 -0.02483 -0.06496
Hf2 0.00054 -0.00037 0.00236
Hf3 -0.00249 -0.00246 0.00162

S2 moved by 0.01500 0.00000 -0.00001
S1 0.00191 0.00078 0.00096
S2 -0.21494 -0.08792 -0.04053
S3 0.00059 -0.00086 0.00005
S4 0.00018 -0.00086 0.00046
S5 -0.00023 0.00038 0.00040
S6 0.00020 0.00030 0.00030
S7 -0.00027 0.00070 0.00079
S8 0.00043 -0.00276 -0.00261
S9 -0.00036 -0.00037 0.00002
S10 0.00035 0.01362 -0.00166
S11 -0.00033 -0.00075 0.00058
S12 -0.00389 -0.00583 -0.00303
S13 0.00040 0.00045 -0.00034
S14 -0.00022 -0.00031 0.00140
S15 -0.00238 -0.00247 0.00648
S16 -0.00062 -0.00050 -0.00022
S17 -0.00145 -0.00020 0.00329
S18 -0.00012 -0.00033 0.00010
S19 0.00095 0.00066 0.00058
S20 0.00066 0.00582 -0.01116
S21 -0.00143 -0.00039 -0.00070
S22 -0.00019 -0.00054 0.00379
S23 0.00189 -0.00088 0.00313
S24 0.00005 -0.00076 -0.00044
Ca1 -0.00035 0.00068 -0.00169
Ca2 -0.00071 -0.00025 -0.00074
Se1 0.00103 -0.00175 -0.00005
Se2 0.00066 -0.00221 -0.00252
Se3 0.00055 0.00094 0.00021
Se4 -0.00096 0.00083 -0.00222
Se5 -0.00190 -0.00057 0.00159
Se6 0.00272 -0.00072 0.00074
Se7 0.18070 0.07318 0.00409
Se8 0.00184 0.00144 -0.00084
Hf1 0.00065 -0.00007 -0.00109
Hf2 0.03161 0.00937 0.04037
Hf3 0.00297 0.00212 0.00052

S2 moved by -0.01500 0.00000 0.00001
S1 0.00118 0.00027 0.00121
S2 0.22194 0.09343 0.03663
S3 0.00052 -0.00017 -0.00160
S4 0.00018 -0.00119 0.00009
S5 0.00004 0.00060 -0.00019
S6 0.00101 0.00076 0.00051
S7 -0.00009 0.00076 0.00069
S8 -0.00079 0.00085 0.00126
S9 -0.00028 -0.00064 -0.00026
S10 0.00131 -0.01319 0.00256
S11 -0.00044 -0.00078 -0.00029
S12 0.00165 0.00742 0.00130
S13 0.00187 -0.00088 0.00010
S14 -0.00010 -0.00135 -0.00154
S15 0.00208 0.00199 -0.00453
S16 -0.00096 -0.00087 -0.00038
S17 -0.00443 -0.00016 0.00269
S18 -0.00002 0.00089 0.00017
S19 0.00035 0.00001 0.00032
S20 -0.00337 -0.00456 0.01006
S21 -0.00122 -0.00060 -0.00015
S22 -0.00020 0.00053 -0.00007
S23 -0.00081 0.00232 -0.00281
S24 0.00024 -0.00054 -0.00043
Ca1 0.00100 0.00005 -0.00023
Ca2 -0.00137 0.00075 0.00058
Se1 0.00000 -0.00143 -0.00118
Se2 -0.00123 0.00216 0.00205
Se3 0.00058 0.00083 -0.00029
Se4 -0.00030 0.00048 -0.00166
Se5 -0.00048 -0.00039 0.00193
Se6 0.00021 0.00206 0.00114
Se7 -0.18781 -0.08038 -0.00736
Se8 0.00294 0.00080 -0.00096
Hf1 0.00030 0.00045 0.00082
Hf2 -0.03034 -0.00835 -0.04039
Hf3 -0.00315 -0.00196 0.00021

S2 moved by 0.00402 0.01445 -0.00001
S1 0.00144 0.00053 0.00038
S2 -0.14454 -0.09519 -0.00861
S3 0.00179 -0.00111 -0.00054
S4 0.00021 -0.00089 0.00046
S5 -0.00021 0.00046 0.00015
S6 0.00076 0.00035 0.00013
S7 -0.00020 0.00104 0.00061
S8 0.00263 0.00042 -0.00658
S9 -0.00041 -0.00037 0.00009
S10 0.00864 0.02516 0.00660
S11 -0.00060 -0.00053 0.00048
S12 0.00245 -0.00447 -0.00749
S13 -0.00001 -0.00110 -0.00077
S14 0.00047 -0.00013 0.00085
S15 -0.00091 0.00014 0.00121
S16 -0.00041 -0.00022 -0.00041
S17 -0.00222 0.00046 0.00273
S18 -0.00056 -0.00009 -0.00001
S19 0.00116 0.00051 0.00047
S20 0.00038 0.00350 -0.00740
S21 -0.00261 -0.00012 0.00061
S22 0.00033 0.00125 0.00102
S23 0.00185 0.00240 0.00440
S24 0.00003 -0.00088 -0.00049
Ca1 0.00013 0.00024 -0.00166
Ca2 -0.00077 0.00015 -0.00112
Se1 0.00072 -0.00155 0.00018
Se2 0.00048 0.00086 0.00037
Se3 0.00069 0.00120 0.00028
Se4 -0.00089 0.00076 -0.00217
Se5 -0.00081 -0.00123 0.00115
Se6 0.00000 0.00262 0.00158
Se7 0.11764 0.05745 -0.00256
Se8 0.00244 0.00003 -0.00084
Hf1 0.00103 0.00022 -0.00041
Hf2 0.00976 0.00688 0.01609
Hf3 0.00013 0.00123 0.00123

S2 moved by -0.00402 -0.01445 0.00001
S1 0.00165 0.00052 0.00178
S2 0.14717 0.09591 0.00346
S3 -0.00073 0.00010 -0.00104
S4 0.00015 -0.00116 0.00010
S5 0.00002 0.00052 0.00005
S6 0.00044 0.00071 0.00069
S7 -0.00016 0.00041 0.00088
S8 -0.00299 -0.00225 0.00500
S9 -0.00023 -0.00064 -0.00032
S10 -0.00732 -0.02525 -0.00583
S11 -0.00018 -0.00100 -0.00019
S12 -0.00487 0.00603 0.00585
S13 0.00226 0.00074 0.00053
S14 -0.00076 -0.00151 -0.00097
S15 0.00057 -0.00071 0.00089
S16 -0.00116 -0.00114 -0.00019
S17 -0.00368 -0.00078 0.00324
S18 0.00042 0.00062 0.00029
S19 0.00015 0.00018 0.00043
S20 -0.00308 -0.00233 0.00628
S21 -0.00006 -0.00087 -0.00145
S22 -0.00073 -0.00125 0.00277
S23 -0.00073 -0.00109 -0.00408
S24 0.00026 -0.00041 -0.00037
Ca1 0.00050 0.00050 -0.00027
Ca2 -0.00130 0.00034 0.00093
Se1 0.00029 -0.00164 -0.00142
Se2 -0.00108 -0.00091 -0.00085
Se3 0.00044 0.00057 -0.00036
Se4 -0.00037 0.00055 -0.00170
Se5 -0.00157 0.00024 0.00236
Se6 0.00290 -0.00124 0.00033
Se7 -0.11990 -0.05973 -0.00065
Se8 0.00235 0.00215 -0.00099
Hf1 -0.00007 0.00016 0.00013
Hf2 -0.00835 -0.00535 -0.01488
Hf3 -0.00025 -0.00101 -0.00047

S2 moved by 0.00014 0.00325 0.01464
S1 0.00158 0.00015 0.00257
S2 -0.06040 -0.01362 -0.12020
S3 0.00508 -0.00163 0.00067
S4 0.00009 -0.00066 0.00083
S5 -0.00050 0.00036 0.00088
S6 -0.00041 0.00046 0.00093
S7 -0.00042 0.00051 0.00104
S8 -0.00142 -0.00502 0.00241
S9 -0.00043 -0.00041 0.00013
S10 -0.00358 0.00589 0.00264
S11 -0.00096 -0.00035 0.00138
S12 0.00393 0.00090 -0.00202
S13 0.00260 -0.00162 0.00014
S14 -0.00038 -0.00047 0.00079
S15 -0.00335 -0.00125 0.01173
S16 -0.00100 -0.00086 0.00115
S17 -0.00288 -0.00094 0.00311
S18 0.00020 0.00014 0.00002
S19 0.00053 0.00042 0.00059
S20 -0.00681 -0.00258 0.00282
S21 -0.00341 0.00089 0.00170
S22 -0.00047 -0.00217 0.00610
S23 0.00069 0.00463 0.00348
S24 0.00027 -0.00069 -0.00045
Ca1 -0.00057 0.00092 -0.00307
Ca2 -0.00034 -0.00064 -0.00129
Se1 0.00068 -0.00143 -0.00048
Se2 0.00233 0.00034 0.00014
Se3 0.00095 0.00149 0.00056
Se4 -0.00106 0.00031 -0.00181
Se5 -0.00102 -0.00013 0.00155
Se6 0.00027 0.00191 0.00074
Se7 0.02380 0.00346 -0.00075
Se8 0.00249 0.00164 -0.00079
Hf1 0.00065 -0.00028 -0.00214
Hf2 0.03922 0.00804 0.08646
Hf3 0.00406 0.00227 -0.00158

S2 moved by -0.00014 -0.00325 -0.01464
S1 0.00151 0.00090 -0.00040
S2 0.05854 0.01144 0.12150
S3 -0.00409 0.00063 -0.00221
S4 0.00028 -0.00140 -0.00028
S5 0.00031 0.00061 -0.00067
S6 0.00162 0.00062 -0.00011
S7 0.00006 0.00094 0.00044
S8 0.00107 0.00328 -0.00391
S9 -0.00021 -0.00060 -0.00037
S10 0.00523 -0.00524 -0.00185
S11 0.00017 -0.00116 -0.00108
S12 -0.00614 0.00055 0.00030
S13 -0.00037 0.00124 -0.00037
S14 0.00009 -0.00117 -0.00091
S15 0.00309 0.00071 -0.00992
S16 -0.00058 -0.00053 -0.00171
S17 -0.00301 0.00064 0.00285
S18 -0.00035 0.00039 0.00023
S19 0.00077 0.00026 0.00031
S20 0.00412 0.00378 -0.00370
S21 0.00072 -0.00175 -0.00241
S22 0.00009 0.00206 -0.00218
S23 0.00041 -0.00331 -0.00321
S24 0.00003 -0.00062 -0.00041
Ca1 0.00122 -0.00019 0.00113
Ca2 -0.00175 0.00115 0.00112
Se1 0.00031 -0.00175 -0.00079
Se2 -0.00292 -0.00046 -0.00063
Se3 0.00021 0.00030 -0.00065
Se4 -0.00017 0.00099 -0.00207
Se5 -0.00135 -0.00083 0.00195
Se6 0.00262 -0.00057 0.00112
Se7 -0.01900 -0.00340 -0.00227
Se8 0.00228 0.00055 -0.00102
Hf1 0.00032 0.00063 0.00184
Hf2 -0.04081 -0.00662 -0.09192
Hf3 -0.00429 -0.00208 0.00222

S3 moved by 0.01500 0.00000 -0.00001
S1 0.00163 0.00060 0.00126
S2 -0.00182 0.00065 0.00221
S3 -0.10389 0.01593 -0.00079
S4 0.00019 -0.00128 0.00020
S5 -0.00009 0.00143 -0.00060
S6 0.00107 0.00020 0.00024
S7 -0.00015 0.00114 0.00086
S8 0.00684 0.00143 0.00023
S9 -0.00028 -0.00047 -0.00032
S10 0.00148 -0.00029 0.00043
S11 -0.00021 -0.00067 0.00040
S12 -0.00202 0.00142 -0.00170
S13 0.00814 0.01664 -0.00091
S14 -0.00265 0.00410 0.00275
S15 0.00588 -0.00299 -0.00585
S16 0.00089 -0.00116 0.00100
S17 -0.00301 -0.00024 0.00329
S18 0.00276 0.00488 0.00076
S19 0.00100 0.00105 -0.00044
S20 0.00822 0.00487 -0.00069
S21 -0.00150 -0.00052 -0.00040
S22 -0.00017 -0.00030 0.00206
S23 -0.00025 -0.00620 -0.00140
S24 -0.00005 -0.00120 -0.00050
Ca1 0.00219 -0.00141 -0.00324
Ca2 -0.00208 0.00159 0.00098
Se1 0.00100 -0.00212 -0.00158
Se2 0.00019 -0.00015 -0.00050
Se3 0.00052 0.00092 -0.00002
Se4 -0.00055 0.00039 -0.00172
Se5 -0.00128 0.00044 0.00076
Se6 0.00164 0.00075 0.00096
Se7 0.00365 -0.00254 0.00071
Se8 0.00232 0.00158 -0.00076
Hf1 0.00060 0.00003 -0.00105
Hf2 0.07269 -0.03588 0.00261
Hf3 -0.00288 -0.00264 0.00078

S3 moved by -0.01500 0.00000 0.00001
S1 0.00146 0.00045 0.00089
S2 -0.00190 -0.00194 -0.00661
S3 0.10122 -0.01498 -0.00166
S4 0.00018 -0.00078 0.00035
S5 -0.00010 -0.00045 0.00079
S6 0.00014 0.00086 0.00058
S7 -0.00021 0.00031 0.00063
S8 -0.00715 -0.00318 -0.00160
S9 -0.00036 -0.00054 0.00009
S10 0.00017 0.00072 0.00034
S11 -0.00055 -0.00087 -0.00009
S12 -0.00026 0.00016 0.00004
S13 -0.00583 -0.01608 0.00133
S14 0.00260 -0.00578 -0.00313
S15 -0.00613 0.00244 0.00770
S16 -0.00248 -0.00020 -0.00161
S17 -0.00290 -0.00008 0.00268
S18 -0.00301 -0.00450 -0.00047
S19 0.00032 -0.00035 0.00140
S20 -0.01126 -0.00363 -0.00041
S21 -0.00114 -0.00046 -0.00045
S22 -0.00022 0.00029 0.00172
S23 0.00130 0.00747 0.00168
S24 0.00035 -0.00009 -0.00037
Ca1 -0.00159 0.00213 0.00139
Ca2 0.00000 -0.00108 -0.00115
Se1 0.00000 -0.00107 0.00034
Se2 -0.00082 0.00010 0.00001
Se3 0.00061 0.00085 -0.00006
Se4 -0.00071 0.00093 -0.00215
Se5 -0.00108 -0.00140 0.00279
Se6 0.00130 0.00059 0.00097
Se7 0.00025 0.00203 -0.00390
Se8 0.00247 0.00060 -0.00107
Hf1 0.00035 0.00036 0.00076
Hf2 -0.06771 0.03438 -0.00165
Hf3 0.00270 0.00277 -0.00008

S3 moved by 0.00402 0.01445 -0.00001
S1 0.00149 0.00047 0.00103
S2 -0.00218 -0.00084 -0.00210
S3 -0.01147 -0.21809 -0.05701
S4 0.00015 -0.00076 0.00015
S5 -0.00114 0.00104 -0.00089
S6 0.00052 -0.00004 0.00048
S7 -0.00019 0.00085 0.00071
S8 0.00719 -0.00453 -0.00009
S9 -0.00046 -0.00062 0.00008
S10 0.00141 0.00048 -0.00049
S11 -0.00053 -0.00062 -0.00066
S12 -0.00112 0.00017 0.00043
S13 0.01770 0.17009 0.06085
S14 0.00103 0.01086 -0.00301
S15 -0.00112 -0.00169 0.00196
S16 -0.00163 0.00000 -0.00141
S17 -0.00285 -0.00028 0.00310
S18 0.00546 0.00572 -0.00065
S19 0.00105 0.00219 -0.00290
S20 0.00228 0.00102 -0.00160
S21 -0.00126 -0.00051 -0.00018
S22 -0.00029 0.00031 0.00184
S23 -0.00140 0.00130 -0.00044
S24 -0.00117 -0.00103 0.00096
Ca1 0.00032 0.00009 0.00282
Ca2 -0.00119 0.00037 -0.00076
Se1 0.00087 -0.00112 -0.00085
Se2 -0.00043 0.00040 -0.00018
Se3 0.00054 0.00096 -0.00027
Se4 -0.00073 0.00067 -0.00200
Se5 -0.00062 -0.00124 0.00053
Se6 0.00152 0.00135 0.00210
Se7 0.00189 0.00294 -0.00049
Se8 0.00252 0.00074 -0.00108
Hf1 0.00093 -0.00005 0.00051
Hf2 -0.01773 0.02932 -0.00283
Hf3 0.00063 0.00007 0.00236

S3 moved by -0.00402 -0.01445 0.00001
S1 0.00160 0.00059 0.00112
S2 -0.00153 -0.00050 -0.00247
S3 0.01399 0.23069 0.06099
S4 0.00022 -0.00130 0.00040
S5 0.00100 -0.00010 0.00113
S6 0.00067 0.00112 0.00032
S7 -0.00017 0.00059 0.00077
S8 -0.00747 0.00270 -0.00138
S9 -0.00017 -0.00038 -0.00032
S10 0.00023 -0.00008 0.00129
S11 -0.00022 -0.00092 0.00096
S12 -0.00117 0.00142 -0.00212
S13 -0.01693 -0.18376 -0.06651
S14 -0.00130 -0.01285 0.00272
S15 0.00067 0.00122 0.00009
S16 0.00005 -0.00138 0.00080
S17 -0.00306 -0.00003 0.00287
S18 -0.00566 -0.00547 0.00087
S19 0.00028 -0.00146 0.00380
S20 -0.00496 0.00015 0.00053
S21 -0.00138 -0.00047 -0.00067
S22 -0.00010 -0.00032 0.00193
S23 0.00253 0.00010 0.00082
S24 0.00145 -0.00022 -0.00182
Ca1 0.00030 0.00073 -0.00470
Ca2 -0.00087 0.00011 0.00061
Se1 0.00015 -0.00210 -0.00042
Se2 -0.00020 -0.00045 -0.00030
Se3 0.00059 0.00081 0.00017
Se4 -0.00053 0.00063 -0.00186
Se5 -0.00174 0.00033 0.00295
Se6 0.00140 0.00000 -0.00021
Se7 0.00196 -0.00344 -0.00280
Se8 0.00226 0.00147 -0.00074
Hf1 0.00000 0.00043 -0.00077
Hf2 0.01887 -0.02799 0.00352
Hf3 -0.00074 0.00016 -0.00159

S3 moved by 0.00014 0.00325 0.01464
S1 0.00170 0.00064 0.00131
S2 -0.00112 -0.00074 -0.00101
S3 0.00362 -0.10964 -0.08265
S4 0.00027 -0.00101 0.00048
S5 -0.00071 0.00149 -0.00029
S6 0.00027 -0.00026 -0.00002
S7 0.00003 0.00068 0.00115
S8 0.00072 -0.00173 -0.00146
S9 -0.00038 -0.00068 0.00010
S10 0.00170 0.00083 0.00243
S11 0.00031 -0.00130 0.00179
S12 -0.00227 0.00003 -0.00134
S13 -0.00582 0.10887 0.05982
S14 0.01203 0.00106 -0.01316
S15 -0.00910 0.00403 0.00464
S16 0.00030 -0.00133 -0.00003
S17 -0.00289 -0.00029 0.00289
S18 -0.00154 -0.00641 0.00086
S19 0.00032 0.00045 0.00152
S20 0.00000 0.00193 -0.00272
S21 -0.00123 -0.00051 -0.00069
S22 -0.00015 -0.00022 0.00217
S23 0.00114 0.00021 -0.00008
S24 -0.00042 -0.00007 -0.00048
Ca1 -0.00232 0.00087 0.01243
Ca2 -0.00086 -0.00070 0.00034
Se1 0.00033 -0.00040 -0.00009
Se2 0.00042 -0.00039 -0.00007
Se3 0.00044 0.00084 0.00017
Se4 -0.00079 0.00090 -0.00215
Se5 -0.00218 -0.00181 0.00425
Se6 0.00088 0.00156 0.00117
Se7 0.00495 -0.00623 -0.00305
Se8 0.00221 0.00154 -0.00091
Hf1 -0.00015 0.00043 -0.00067
Hf2 -0.00165 0.00564 0.00957
Hf3 0.00195 0.00172 0.00378

S3 moved by -0.00014 -0.00325 -0.01464
S1 0.00139 0.00043 0.00083
S2 -0.00258 -0.00059 -0.00350
S3 -0.00183 0.11258 0.08251
S4 0.00009 -0.00105 0.00005
S5 0.00054 -0.00054 0.00049
S6 0.00096 0.00133 0.00084
S7 -0.00040 0.00078 0.00033
S8 -0.00111 -0.00017 0.00000
S9 -0.00027 -0.00034 -0.00034
S10 -0.00004 -0.00039 -0.00163
S11 -0.00109 -0.00022 -0.00154
S12 0.00000 0.00154 -0.00032
S13 0.00780 -0.11355 -0.06053
S14 -0.01245 -0.00263 0.01307
S15 0.00896 -0.00462 -0.00279
S16 -0.00188 -0.00002 -0.00060
S17 -0.00301 -0.00003 0.00308
S18 0.00140 0.00706 -0.00058
S19 0.00097 0.00020 -0.00058
S20 -0.00267 -0.00075 0.00163
S21 -0.00143 -0.00047 -0.00018
S22 -0.00023 0.00017 0.00158
S23 -0.00005 0.00122 0.00043
S24 0.00072 -0.00123 -0.00036
Ca1 0.00300 -0.00005 -0.01540
Ca2 -0.00121 0.00121 -0.00050
Se1 0.00066 -0.00276 -0.00112
Se2 -0.00099 0.00029 -0.00038
Se3 0.00069 0.00093 -0.00028
Se4 -0.00047 0.00042 -0.00172
Se5 -0.00025 0.00082 -0.00062
Se6 0.00199 -0.00022 0.00061
Se7 -0.00104 0.00568 -0.00019
Se8 0.00255 0.00073 -0.00090
Hf1 0.00112 -0.00005 0.00043
Hf2 0.00231 -0.00414 -0.00884
Hf3 -0.00215 -0.00157 -0.00299

S4 moved by 0.01500 0.00000 -0.00001
S1 0.00204 0.00179 0.00192
S2 -0.00186 -0.00063 -0.00236
S3 0.00054 -0.00054 -0.00069
S4 -0.23423 0.05299 0.00413
S5 -0.00010 0.00090 0.00014
S6 -0.00095 -0.00114 0.00090
S7 0.00331 0.00771 -0.00153
S8 -0.00027 -0.00095 -0.00096
S9 0.20688 -0.03981 -0.01268
S10 0.00077 0.00026 0.00036
S11 -0.00277 0.00197 0.00183
S12 -0.00110 0.00087 -0.00090
S13 0.00102 -0.00021 -0.00005
S14 -0.00016 -0.00063 -0.00016
S15 -0.00020 -0.00011 0.00021
S16 -0.00011 -0.00020 -0.00118
S17 -0.00147 0.00112 0.00352
S18 -0.00001 0.00000 0.00073
S19 0.00314 0.00258 -0.00160
S20 -0.00121 0.00063 -0.00072
S21 -0.00172 -0.00154 0.00108
S22 -0.00016 0.00262 0.00329
S23 0.00045 0.00068 0.00020
S24 -0.00177 -0.00277 -0.00095
Ca1 -0.00034 0.00026 -0.00192
Ca2 0.00766 0.00111 0.01198
Se1 0.00039 -0.00268 0.00122
Se2 -0.00004 -0.00049 -0.00071
Se3 0.00018 -0.00163 0.00012
Se4 -0.00067 -0.00055 -0.00494
Se5 -0.00106 -0.00019 0.00088
Se6 0.00097 0.00087 0.00078
Se7 0.00191 -0.00025 -0.00173
Se8 0.00242 0.00032 -0.00012
Hf1 0.01759 -0.02185 -0.00246
Hf2 0.00050 0.00035 0.00077
Hf3 0.00042 -0.00088 0.00159

S4 moved by -0.01500 0.00000 0.00001
S1 0.00110 -0.00078 0.00023
S2 -0.00186 -0.00069 -0.00216
S3 0.00053 -0.00046 -0.00089
S4 0.22050 -0.05239 -0.00272
S5 -0.00007 0.00007 0.00005
S6 0.00216 0.00222 -0.00011
S7 -0.00372 -0.00638 0.00308
S8 -0.00010 -0.00089 -0.00049
S9 -0.19321 0.03582 0.01112
S10 0.00088 0.00017 0.00041
S11 0.00188 -0.00334 -0.00154
S12 -0.00118 0.00071 -0.00077
S13 0.00122 -0.00018 -0.00018
S14 -0.00015 -0.00101 0.00003
S15 -0.00009 -0.00044 0.00173
S16 -0.00148 -0.00107 0.00046
S17 -0.00444 -0.00144 0.00243
S18 -0.00012 0.00053 -0.00047
S19 -0.00208 -0.00193 0.00257
S20 -0.00149 0.00057 -0.00037
S21 -0.00093 0.00055 -0.00193
S22 -0.00029 -0.00250 0.00061
S23 0.00065 0.00067 0.00012
S24 0.00233 0.00156 -0.00001
Ca1 0.00103 0.00049 -0.00001
Ca2 -0.00962 -0.00055 -0.01174
Se1 0.00061 -0.00053 -0.00240
Se2 -0.00058 0.00042 0.00024
Se3 0.00099 0.00326 -0.00023
Se4 -0.00061 0.00187 0.00114
Se5 -0.00131 -0.00076 0.00262
Se6 0.00193 0.00048 0.00111
Se7 0.00196 -0.00025 -0.00151
Se8 0.00238 0.00185 -0.00168
Hf1 -0.01684 0.02239 0.00215
Hf2 0.00068 0.00089 -0.00011
Hf3 -0.00068 0.00105 -0.00080

S4 moved by 0.00402 0.01445 -0.00001
S1 0.00317 0.00388 0.00585
S2 -0.00170 -0.00056 -0.00194
S3 0.00029 -0.00017 -0.00081
S4 -0.01011 -0.10974 0.00087
S5 0.00058 0.00185 -0.00074
S6 0.00464 0.00696 -0.00140
S7 0.00357 0.00463 -0.00130
S8 0.00018 -0.00054 -0.00058
S9 0.02543 -0.00524 -0.00127
S10 0.00065 0.00020 0.00059
S11 -0.00799 0.00101 -0.00029
S12 -0.00117 0.00098 -0.00125
S13 0.00118 -0.00025 -0.00029
S14 -0.00016 -0.00088 -0.00020
S15 0.00043 0.00269 0.00314
S16 -0.00344 0.00277 -0.00649
S17 -0.00238 0.00055 0.00304
S18 -0.00002 0.00002 0.00053
S19 0.00069 0.00099 0.00002
S20 -0.00106 0.00086 -0.00073
S21 -0.00327 0.00548 -0.00415
S22 -0.00194 0.00397 0.00462
S23 0.00044 0.00049 0.00095
S24 0.00249 -0.00042 -0.00317
Ca1 0.00137 0.00002 0.00031
Ca2 0.00122 0.00188 0.00227
Se1 0.00054 -0.00226 0.00111
Se2 -0.00066 0.00023 0.00075
Se3 0.00125 -0.00025 -0.00058
Se4 -0.00112 0.00010 -0.00282
Se5 -0.00143 -0.00076 0.00132
Se6 0.00145 0.00125 0.00132
Se7 0.00176 -0.00032 -0.00165
Se8 0.00381 -0.00007 -0.00070
Hf1 -0.01530 0.08286 0.00233
Hf2 0.00056 0.00074 -0.00112
Hf3 -0.00395 -0.00297 0.00243

S4 moved by -0.00402 -0.01445 0.00001
S1 -0.00016 -0.00289 -0.00381
S2 -0.00202 -0.00076 -0.00258
S3 0.00077 -0.00083 -0.00076
S4 0.01021 0.11325 -0.00019
S5 -0.00077 -0.00090 0.00093
S6 -0.00342 -0.00588 0.00224
S7 -0.00398 -0.00321 0.00276
S8 -0.00054 -0.00130 -0.00086
S9 -0.02735 0.00410 0.00112
S10 0.00101 0.00024 0.00019
S11 0.00738 -0.00255 0.00060
S12 -0.00112 0.00060 -0.00042
S13 0.00107 -0.00013 0.00006
S14 -0.00015 -0.00077 0.00007
S15 -0.00075 -0.00320 -0.00117
S16 0.00188 -0.00417 0.00599
S17 -0.00354 -0.00087 0.00293
S18 -0.00013 0.00051 -0.00026
S19 0.00062 -0.00033 0.00093
S20 -0.00166 0.00034 -0.00035
S21 0.00057 -0.00634 0.00317
S22 0.00157 -0.00408 -0.00095
S23 0.00066 0.00087 -0.00063
S24 -0.00227 -0.00077 0.00228
Ca1 -0.00075 0.00071 -0.00221
Ca2 -0.00326 -0.00138 -0.00238
Se1 0.00047 -0.00093 -0.00239
Se2 0.00005 -0.00028 -0.00123
Se3 -0.00015 0.00207 0.00047
Se4 -0.00014 0.00120 -0.00103
Se5 -0.00094 -0.00020 0.00222
Se6 0.00145 0.00009 0.00058
Se7 0.00212 -0.00018 -0.00159
Se8 0.00097 0.00229 -0.00114
Hf1 0.01785 -0.08794 -0.00271
Hf2 0.00062 0.00050 0.00180
Hf3 0.00382 0.00312 -0.00168

S4 moved by 0.00014 0.00325 0.01464
S1 0.00081 0.00347 0.00369
S2 -0.00164 -0.00051 -0.00166
S3 0.00040 -0.00054 -0.00056
S4 0.01281 -0.02931 -0.05262
S5 0.00032 0.00094 -0.00107
S6 0.00297 0.00358 -0.00041
S7 0.00006 0.00039 0.00024
S8 -0.00002 -0.00073 -0.00031
S9 -0.01918 0.00197 0.00588
S10 0.00079 0.00004 0.00086
S11 -0.00186 -0.00047 0.00193
S12 -0.00161 0.00132 -0.00192
S13 0.00136 -0.00008 -0.00015
S14 -0.00056 -0.00046 -0.00014
S15 -0.00075 0.00190 0.00383
S16 0.00135 -0.00765 0.00208
S17 -0.00374 -0.00077 0.00257
S18 0.00076 -0.00001 -0.00069
S19 0.00002 0.00068 -0.00128
S20 -0.00166 0.00027 -0.00020
S21 -0.00109 -0.00317 0.00019
S22 -0.00499 0.00395 0.00260
S23 0.00023 0.00043 0.00197
S24 -0.00206 -0.00318 0.00514
Ca1 -0.00008 0.00078 0.00005
Ca2 0.01453 0.00086 0.02377
Se1 0.00009 -0.00114 -0.00133
Se2 0.00067 0.00071 0.00035
Se3 0.00088 -0.00003 -0.00125
Se4 -0.00226 0.00176 0.00067
Se5 -0.00120 -0.00036 0.00150
Se6 0.00004 0.00117 0.00147
Se7 0.00170 -0.00044 -0.00161
Se8 0.00595 0.00052 -0.00129
Hf1 -0.00552 0.02124 0.00892
Hf2 0.00090 0.00087 -0.00173
Hf3 0.00158 0.00200 0.00046

S4 moved by -0.00014 -0.00325 -0.01464
S1 0.00226 -0.00242 -0.00154
S2 -0.00208 -0.00081 -0.00286
S3 0.00066 -0.00047 -0.00102
S4 -0.01233 0.02702 0.05112
S5 -0.00050 0.00005 0.00125
S6 -0.00172 -0.00249 0.00120
S7 -0.00044 0.00105 0.00125
S8 -0.00034 -0.00112 -0.00114
S9 0.01720 -0.00278 -0.00577
S10 0.00086 0.00039 -0.00008
S11 0.00102 -0.00107 -0.00167
S12 -0.00068 0.00027 0.00025
S13 0.00089 -0.00030 -0.00009
S14 0.00025 -0.00118 0.00001
S15 0.00042 -0.00238 -0.00185
S16 -0.00290 0.00621 -0.00264
S17 -0.00220 0.00044 0.00341
S18 -0.00091 0.00053 0.00096
S19 0.00138 0.00004 0.00220
S20 -0.00106 0.00094 -0.00089
S21 -0.00156 0.00218 -0.00103
S22 0.00481 -0.00414 0.00105
S23 0.00086 0.00093 -0.00162
S24 0.00218 0.00179 -0.00604
Ca1 0.00073 -0.00006 -0.00196
Ca2 -0.01549 -0.00014 -0.02234
Se1 0.00094 -0.00202 0.00003
Se2 -0.00130 -0.00078 -0.00086
Se3 0.00031 0.00178 0.00119
Se4 0.00099 -0.00045 -0.00452
Se5 -0.00117 -0.00059 0.00205
Se6 0.00289 0.00015 0.00039
Se7 0.00217 -0.00006 -0.00163
Se8 -0.00124 0.00166 -0.00059
Hf1 0.00657 -0.02071 -0.00897
Hf2 0.00029 0.00035 0.00240
Hf3 -0.00175 -0.00183 0.00032

S5 moved by 0.01500 0.00000 -0.00001
S1 0.00010 0.00190 -0.00123
S2 -0.00200 -0.00075 -0.00266
S3 0.00052 -0.00163 -0.00118
S4 0.00017 -0.00032 0.00054
S5 -0.13846 0.05501 -0.03871
S6 0.06058 -0.02778 0.06874
S7 0.00087 -0.00005 0.00475
S8 -0.00130 -0.00021 -0.00275
S9 -0.00078 -0.00043 0.00077
S10 0.00086 0.00028 0.00026
S11 -0.00025 0.00009 -0.00103
S12 -0.00103 0.00070 -0.00048
S13 0.00069 -0.00086 0.00263
S14 0.00020 -0.00059 -0.00002
S15 0.00821 -0.00132 0.00041
S16 -0.00538 0.00415 0.00139
S17 -0.00294 -0.00013 0.00312
S18 -0.00009 0.00016 -0.00090
S19 0.00117 -0.00144 0.00108
S20 -0.00224 0.00244 -0.00213
S21 -0.00150 0.00135 -0.00088
S22 -0.00062 -0.00030 0.00200
S23 0.00029 0.00089 -0.00023
S24 -0.00045 -0.00028 -0.00078
Ca1 0.00329 0.00584 -0.00249
Ca2 0.01497 0.01101 -0.00450
Se1 0.00060 -0.00155 -0.00055
Se2 -0.00003 -0.00068 -0.00085
Se3 0.00580 0.00062 -0.00247
Se4 -0.00054 0.00069 -0.00213
Se5 -0.00138 -0.00051 0.00183
Se6 0.00173 0.00079 0.00078
Se7 0.00202 -0.00026 -0.00169
Se8 0.00238 0.00095 -0.00107
Hf1 0.00049 -0.00423 -0.00041
Hf2 0.00077 0.00018 0.00212
Hf3 0.05327 -0.04375 -0.02124

S5 moved by -0.01500 0.00000 0.00001
S1 0.00303 -0.00085 0.00338
S2 -0.00173 -0.00059 -0.00187
S3 0.00052 0.00059 -0.00039
S4 0.00020 -0.00173 0.00002
S5 0.14098 -0.05753 0.04081
S6 -0.06029 0.03025 -0.07062
S7 -0.00123 0.00147 -0.00323
S8 0.00094 -0.00167 0.00133
S9 0.00016 -0.00056 -0.00101
S10 0.00079 0.00016 0.00052
S11 -0.00049 -0.00157 0.00125
S12 -0.00125 0.00087 -0.00118
S13 0.00158 0.00050 -0.00290
S14 -0.00051 -0.00101 -0.00014
S15 -0.00876 0.00079 0.00159
S16 0.00383 -0.00560 -0.00199
S17 -0.00296 -0.00018 0.00286
S18 -0.00005 0.00035 0.00115
S19 0.00014 0.00212 -0.00017
S20 -0.00044 -0.00132 0.00102
S21 -0.00109 -0.00231 -0.00004
S22 0.00023 0.00029 0.00176
S23 0.00081 0.00048 0.00054
S24 0.00072 -0.00099 -0.00008
Ca1 -0.00218 -0.00465 0.00063
Ca2 -0.01761 -0.01116 0.00448
Se1 0.00041 -0.00164 -0.00071
Se2 -0.00059 0.00063 0.00037
Se3 -0.00465 0.00114 0.00234
Se4 -0.00072 0.00062 -0.00173
Se5 -0.00100 -0.00045 0.00171
Se6 0.00117 0.00056 0.00111
Se7 0.00186 -0.00024 -0.00155
Se8 0.00240 0.00126 -0.00076
Hf1 0.00047 0.00458 0.00020
Hf2 0.00042 0.00104 -0.00148
Hf3 -0.05513 0.04635 0.02276

S5 moved by 0.00402 0.01445 -0.00001
S1 0.00128 0.00274 -0.00070
S2 -0.00200 -0.00068 -0.00248
S3 0.00145 -0.00047 0.00005
S4 0.00058 0.00041 0.00048
S5 0.01737 -0.11627 0.01721
S6 -0.00402 0.02850 -0.01917
S7 -0.00048 0.00357 -0.00174
S8 -0.00011 -0.00221 0.00121
S9 0.00251 0.00366 0.00208
S10 0.00096 0.00025 0.00019
S11 -0.00080 -0.00141 -0.00022
S12 -0.00104 0.00062 -0.00052
S13 -0.00206 0.00107 -0.00268
S14 -0.00023 -0.00069 -0.00028
S15 0.00347 -0.00341 0.00004
S16 -0.00201 0.01642 -0.00206
S17 -0.00297 -0.00020 0.00296
S18 -0.00001 0.00019 0.00013
S19 -0.00044 0.00264 -0.00036
S20 0.00024 -0.00035 0.00101
S21 -0.00203 -0.00018 -0.00019
S22 0.00007 0.00083 0.00147
S23 0.00058 0.00082 -0.00071
S24 -0.00020 -0.00203 -0.00035
Ca1 0.00617 0.01079 -0.00040
Ca2 0.01234 0.01051 -0.00215
Se1 0.00040 -0.00155 -0.00079
Se2 0.00003 -0.00067 -0.00079
Se3 0.00321 0.00158 -0.00122
Se4 -0.00036 0.00046 -0.00196
Se5 -0.00111 -0.00049 0.00189
Se6 0.00178 0.00068 0.00111
Se7 0.00200 -0.00026 -0.00170
Se8 0.00208 0.00141 -0.00061
Hf1 -0.00738 -0.00024 -0.00538
Hf2 0.00134 0.00185 0.00111
Hf3 -0.03058 0.04212 0.01551

S5 moved by -0.00402 -0.01445 0.00001
S1 0.00181 -0.00168 0.00282
S2 -0.00171 -0.00064 -0.00203
S3 -0.00036 -0.00051 -0.00159
S4 -0.00021 -0.00249 0.00003
S5 -0.01614 0.11699 -0.01782
S6 0.00535 -0.02786 0.02024
S7 0.00013 -0.00210 0.00327
S8 -0.00024 0.00039 -0.00264
S9 -0.00322 -0.00477 -0.00239
S10 0.00068 0.00018 0.00059
S11 0.00006 -0.00006 0.00046
S12 -0.00125 0.00097 -0.00117
S13 0.00442 -0.00142 0.00247
S14 -0.00007 -0.00092 0.00012
S15 -0.00378 0.00290 0.00192
S16 0.00041 -0.01733 0.00151
S17 -0.00294 -0.00011 0.00302
S18 -0.00012 0.00033 0.00013
S19 0.00175 -0.00196 0.00128
S20 -0.00291 0.00156 -0.00213
S21 -0.00059 -0.00079 -0.00064
S22 -0.00046 -0.00086 0.00230
S23 0.00052 0.00053 0.00107
S24 0.00050 0.00073 -0.00053
Ca1 -0.00492 -0.00960 -0.00147
Ca2 -0.01544 -0.01089 0.00215
Se1 0.00061 -0.00165 -0.00047
Se2 -0.00066 0.00060 0.00031
Se3 -0.00213 0.00019 0.00112
Se4 -0.00089 0.00084 -0.00191
Se5 -0.00126 -0.00046 0.00165
Se6 0.00113 0.00067 0.00079
Se7 0.00188 -0.00023 -0.00154
Se8 0.00270 0.00079 -0.00122
Hf1 0.00833 0.00076 0.00509
Hf2 -0.00021 -0.00063 -0.00045
Hf3 0.02923 -0.04151 -0.01437

S5 moved by 0.00014 0.00325 0.01464
S1 0.00171 -0.00300 0.00156
S2 -0.00159 -0.00070 -0.00151
S3 0.00006 -0.00130 -0.00078
S4 0.00031 -0.00158 -0.00066
S5 -0.02608 -0.00186 -0.12483
S6 0.06242 -0.03827 0.07970
S7 -0.00190 0.00356 -0.00334
S8 -0.00148 -0.00087 0.00309
S9 0.00109 0.00099 0.00009
S10 0.00080 0.00010 0.00046
S11 0.00085 -0.00008 -0.00129
S12 -0.00136 0.00094 -0.00120
S13 0.00204 -0.00069 0.00423
S14 -0.00070 -0.00127 0.00099
S15 -0.00485 -0.00130 0.00270
S16 0.00087 0.01024 -0.00192
S17 -0.00273 0.00003 0.00307
S18 0.00013 0.00020 -0.00017
S19 0.00103 -0.00113 0.00072
S20 -0.00576 0.00497 0.00379
S21 -0.00070 -0.00040 0.00198
S22 -0.00039 -0.00194 0.00234
S23 0.00056 0.00096 0.00059
S24 -0.00002 -0.00136 -0.00025
Ca1 0.00111 0.00381 0.00038
Ca2 -0.00131 0.00136 0.00060
Se1 0.00085 -0.00179 -0.00060
Se2 -0.00027 -0.00030 -0.00010
Se3 -0.00650 0.00170 0.00022
Se4 -0.00128 0.00079 -0.00184
Se5 -0.00138 -0.00055 0.00167
Se6 0.00124 0.00083 0.00149
Se7 0.00168 -0.00057 -0.00161
Se8 0.00257 0.00101 -0.00164
Hf1 0.00211 -0.00165 0.00889
Hf2 0.00291 0.00232 -0.00172
Hf3 -0.02605 0.02678 0.02491

S5 moved by -0.00014 -0.00325 -0.01464
S1 0.00140 0.00408 0.00052
S2 -0.00212 -0.00063 -0.00301
S3 0.00100 0.00026 -0.00079
S4 0.00005 -0.00045 0.00121
S5 0.03001 -0.00072 0.12843
S6 -0.06476 0.04235 -0.08240
S7 0.00158 -0.00216 0.00478
S8 0.00107 -0.00095 -0.00452
S9 -0.00178 -0.00208 -0.00035
S10 0.00085 0.00033 0.00032
S11 -0.00162 -0.00143 0.00156
S12 -0.00093 0.00064 -0.00046
S13 0.00021 0.00031 -0.00434
S14 0.00040 -0.00039 -0.00108
S15 0.00456 0.00075 -0.00074
S16 -0.00242 -0.01159 0.00130
S17 -0.00317 -0.00034 0.00291
S18 -0.00027 0.00032 0.00043
S19 0.00026 0.00182 0.00017
S20 0.00293 -0.00366 -0.00470
S21 -0.00185 -0.00055 -0.00294
S22 -0.00002 0.00189 0.00143
S23 0.00053 0.00041 -0.00027
S24 0.00031 0.00009 -0.00059
Ca1 -0.00047 -0.00307 -0.00236
Ca2 -0.00065 -0.00079 -0.00082
Se1 0.00015 -0.00140 -0.00065
Se2 -0.00035 0.00025 -0.00037
Se3 0.00764 -0.00001 -0.00021
Se4 0.00002 0.00052 -0.00203
Se5 -0.00100 -0.00040 0.00186
Se6 0.00166 0.00051 0.00040
Se7 0.00219 0.00008 -0.00163
Se8 0.00221 0.00119 -0.00021
Hf1 -0.00120 0.00192 -0.00908
Hf2 -0.00167 -0.00108 0.00239
Hf3 0.02525 -0.02603 -0.02416

S6 moved by 0.01500 0.00000 -0.00001
S1 0.00289 -0.00477 0.00651
S2 -0.00227 -0.00038 -0.00335
S3 0.00099 -0.00071 -0.00110
S4 -0.00137 0.00355 0.00167
S5 0.06076 -0.02182 0.07087
S6 -0.10589 0.02101 -0.05989
S7 0.00081 -0.00470 -0.00266
S8 0.00076 -0.00066 -0.00269
S9 -0.00066 -0.00070 -0.00004
S10 0.00090 0.00033 0.00028
S11 0.00689 0.00386 -0.00143
S12 -0.00107 0.00080 -0.00070
S13 0.00248 -0.00063 0.00339
S14 0.00110 -0.00105 -0.00030
S15 0.00716 0.00237 -0.00932
S16 0.00015 0.00048 0.00291
S17 -0.00291 -0.00019 0.00294
S18 -0.00061 0.00034 0.00073
S19 0.00077 0.00066 0.00027
S20 -0.00174 0.00058 -0.00249
S21 -0.00023 -0.00106 0.00142
S22 0.00045 -0.00011 0.00176
S23 0.00057 0.00065 -0.00010
S24 0.00195 -0.00168 -0.00033
Ca1 0.00059 0.00020 -0.00036
Ca2 -0.00266 -0.00231 -0.00072
Se1 0.00071 -0.00177 -0.00053
Se2 -0.00073 0.00047 0.00046
Se3 0.00501 0.00162 -0.00333
Se4 -0.00082 0.00083 -0.00198
Se5 -0.00117 -0.00034 0.00156
Se6 0.00132 0.00051 0.00083
Se7 0.00218 -0.00010 -0.00158
Se8 0.00213 0.00114 -0.00076
Hf1 0.01614 0.00895 0.00227
Hf2 0.00016 -0.00014 0.00320
Hf3 0.00531 -0.00523 -0.00741

S6 moved by -0.01500 0.00000 0.00001
S1 0.00036 0.00585 -0.00437
S2 -0.00145 -0.00094 -0.00116
S3 0.00006 -0.00030 -0.00048
S4 0.00173 -0.00567 -0.00112
S5 -0.06011 0.02147 -0.06772
S6 0.10592 -0.01887 0.05784
S7 -0.00114 0.00614 0.00421
S8 -0.00109 -0.00121 0.00117
S9 0.00005 -0.00034 -0.00021
S10 0.00075 0.00011 0.00050
S11 -0.00739 -0.00515 0.00159
S12 -0.00121 0.00078 -0.00096
S13 -0.00023 0.00025 -0.00364
S14 -0.00142 -0.00058 0.00019
S15 -0.00759 -0.00295 0.01143
S16 -0.00174 -0.00184 -0.00350
S17 -0.00299 -0.00012 0.00304
S18 0.00048 0.00019 -0.00048
S19 0.00053 0.00002 0.00063
S20 -0.00096 0.00059 0.00143
S21 -0.00242 0.00016 -0.00225
S22 -0.00082 0.00014 0.00197
S23 0.00053 0.00071 0.00043
S24 -0.00170 0.00047 -0.00050
Ca1 0.00007 0.00055 -0.00152
Ca2 0.00059 0.00283 0.00055
Se1 0.00030 -0.00142 -0.00073
Se2 0.00011 -0.00057 -0.00096
Se3 -0.00376 0.00011 0.00314
Se4 -0.00044 0.00048 -0.00189
Se5 -0.00120 -0.00061 0.00198
Se6 0.00160 0.00083 0.00108
Se7 0.00170 -0.00040 -0.00166
Se8 0.00263 0.00107 -0.00106
Hf1 -0.01536 -0.00862 -0.00255
Hf2 0.00103 0.00136 -0.00255
Hf3 -0.00540 0.00547 0.00811

S6 moved by 0.00402 0.01445 -0.00001
S1 -0.00157 -0.00009 -0.00293
S2 -0.00219 -0.00070 -0.00260
S3 0.00033 -0.00105 -0.00154
S4 -0.00185 0.00712 0.00213
S5 -0.01173 0.03085 -0.02874
S6 -0.00915 -0.11237 0.00280
S7 -0.00357 0.00820 0.00425
S8 -0.00077 -0.00052 0.00121
S9 0.00123 0.00480 -0.00031
S10 0.00081 0.00021 0.00039
S11 0.00513 0.00217 -0.00104
S12 -0.00119 0.00086 -0.00106
S13 0.00126 -0.00069 0.00161
S14 0.00021 -0.00084 -0.00023
S15 0.00287 -0.00006 -0.00519
S16 0.00351 0.00914 0.00711
S17 -0.00286 0.00012 0.00320
S18 -0.00015 0.00020 0.00053
S19 -0.00061 0.00182 0.00023
S20 -0.00224 0.00006 0.00021
S21 -0.00118 -0.00082 -0.00082
S22 -0.00110 -0.00160 0.00128
S23 0.00056 0.00106 0.00062
S24 -0.00060 -0.00117 -0.00090
Ca1 -0.00077 0.00129 -0.00070
Ca2 -0.00347 -0.00531 -0.00011
Se1 0.00041 -0.00187 -0.00051
Se2 -0.00053 0.00046 0.00030
Se3 0.00062 0.00039 -0.00036
Se4 -0.00093 0.00070 -0.00181
Se5 -0.00119 -0.00029 0.00152
Se6 0.00117 0.00071 0.00091
Se7 0.00186 -0.00028 -0.00160
Se8 0.00262 0.00067 -0.00167
Hf1 0.02438 0.04157 0.00567
Hf2 0.00199 0.00072 0.00151
Hf3 -0.00129 0.01456 0.01658

S6 moved by -0.00402 -0.01445 0.00001
S1 0.00474 0.00121 0.00503
S2 -0.00153 -0.00062 -0.00191
S3 0.00073 0.00004 -0.00003
S4 0.00222 -0.00910 -0.00158
S5 0.01185 -0.02945 0.02911
S6 0.00922 0.10930 -0.00187
S7 0.00316 -0.00665 -0.00276
S8 0.00043 -0.00132 -0.00269
S9 -0.00197 -0.00599 0.00000
S10 0.00083 0.00022 0.00040
S11 -0.00585 -0.00365 0.00128
S12 -0.00110 0.00073 -0.00062
S13 0.00102 0.00031 -0.00184
S14 -0.00052 -0.00079 0.00011
S15 -0.00321 -0.00041 0.00717
S16 -0.00502 -0.01035 -0.00758
S17 -0.00305 -0.00044 0.00277
S18 0.00001 0.00033 -0.00029
S19 0.00190 -0.00113 0.00069
S20 -0.00046 0.00114 -0.00130
S21 -0.00142 -0.00012 -0.00001
S22 0.00065 0.00156 0.00244
S23 0.00054 0.00029 -0.00029
S24 0.00085 -0.00010 0.00006
Ca1 0.00140 -0.00059 -0.00121
Ca2 0.00142 0.00597 -0.00014
Se1 0.00060 -0.00132 -0.00075
Se2 -0.00009 -0.00054 -0.00081
Se3 0.00049 0.00133 0.00029
Se4 -0.00033 0.00061 -0.00205
Se5 -0.00119 -0.00067 0.00202
Se6 0.00175 0.00064 0.00100
Se7 0.00201 -0.00021 -0.00164
Se8 0.00216 0.00153 -0.00017
Hf1 -0.02238 -0.03770 -0.00645
Hf2 -0.00082 0.00051 -0.00086
Hf3 0.00097 -0.01457 -0.01553

S6 moved by 0.00014 0.00325 0.01464
S1 0.00599 -0.00270 0.00739
S2 -0.00202 -0.00094 -0.00170
S3 0.00030 -0.00050 -0.00140
S4 0.00029 -0.00145 0.00023
S5 0.06382 -0.03185 0.08077
S6 -0.05476 -0.00624 -0.17019
S7 -0.00341 0.00397 0.00116
S8 -0.00405 0.00062 0.00578
S9 -0.00059 0.00104 -0.00065
S10 0.00089 0.00017 0.00032
S11 -0.00352 -0.00335 0.00049
S12 -0.00132 0.00073 -0.00105
S13 0.00273 -0.00105 0.00071
S14 -0.00092 -0.00103 -0.00037
S15 -0.00456 -0.00388 0.00514
S16 0.00455 0.00639 0.00212
S17 -0.00315 -0.00041 0.00282
S18 0.00052 0.00034 0.00074
S19 0.00032 0.00078 0.00012
S20 -0.00313 0.00133 0.00145
S21 -0.00107 -0.00071 -0.00101
S22 0.00073 0.00183 0.00104
S23 0.00075 0.00057 -0.00003
S24 0.00108 -0.00146 -0.00141
Ca1 0.00292 0.00116 0.00217
Ca2 -0.00359 -0.00386 0.00285
Se1 0.00009 -0.00148 -0.00120
Se2 0.00001 -0.00042 -0.00103
Se3 0.00101 0.00007 0.00156
Se4 -0.00032 0.00054 -0.00172
Se5 -0.00086 -0.00040 0.00222
Se6 0.00188 0.00049 0.00132
Se7 0.00201 -0.00033 -0.00126
Se8 0.00201 0.00200 -0.00037
Hf1 0.00314 0.01408 0.00401
Hf2 0.00136 0.00254 0.00004
Hf3 -0.00914 0.02339 0.05895

S6 moved by -0.00014 -0.00325 -0.01464
S1 -0.00301 0.00371 -0.00531
S2 -0.00170 -0.00039 -0.00281
S3 0.00076 -0.00053 -0.00018
S4 0.00007 -0.00067 0.00028
S5 -0.06091 0.03016 -0.07722
S6 0.05380 0.00902 0.16325
S7 0.00296 -0.00263 0.00018
S8 0.00358 -0.00243 -0.00701
S9 -0.00006 -0.00210 0.00043
S10 0.00076 0.00026 0.00046
S11 0.00269 0.00180 -0.00016
S12 -0.00097 0.00085 -0.00063
S13 -0.00043 0.00066 -0.00089
S14 0.00061 -0.00061 0.00023
S15 0.00415 0.00331 -0.00318
S16 -0.00601 -0.00752 -0.00267
S17 -0.00276 0.00009 0.00315
S18 -0.00064 0.00018 -0.00048
S19 0.00100 -0.00012 0.00078
S20 0.00038 -0.00010 -0.00248
S21 -0.00155 -0.00029 0.00012
S22 -0.00108 -0.00190 0.00275
S23 0.00035 0.00078 0.00037
S24 -0.00073 0.00019 0.00057
Ca1 -0.00228 -0.00045 -0.00405
Ca2 0.00155 0.00435 -0.00298
Se1 0.00094 -0.00171 -0.00007
Se2 -0.00064 0.00038 0.00055
Se3 0.00006 0.00168 -0.00166
Se4 -0.00095 0.00076 -0.00215
Se5 -0.00152 -0.00056 0.00131
Se6 0.00100 0.00086 0.00058
Se7 0.00187 -0.00017 -0.00197
Se8 0.00280 0.00017 -0.00150
Hf1 -0.00225 -0.01400 -0.00430
Hf2 -0.00016 -0.00126 0.00063
Hf3 0.00833 -0.02181 -0.05395

S7 moved by 0.01500 0.00000 -0.00001
S1 0.00118 -0.00018 -0.00131
S2 -0.00195 -0.00065 -0.00251
S3 0.00057 -0.00053 -0.00056
S4 0.00370 0.00195 -0.00017
S5 0.00096 -0.00009 -0.00156
S6 0.00159 -0.00322 -0.00202
S7 -0.09693 0.02501 -0.00860
S8 0.00001 -0.00093 -0.00068
S9 -0.00058 0.00137 -0.00097
S10 0.00088 0.00024 0.00031
S11 0.01199 -0.00230 0.00544
S12 -0.00112 0.00087 -0.00076
S13 0.00206 0.00041 -0.00082
S14 -0.00062 -0.00205 -0.00200
S15 -0.00202 0.00195 0.00122
S16 0.02201 -0.00087 0.00853
S17 -0.00277 -0.00010 0.00319
S18 0.00206 -0.00062 0.00524
S19 0.01485 -0.01503 -0.01719
S20 -0.00157 0.00109 0.00375
S21 -0.00101 -0.00067 -0.00060
S22 -0.00001 -0.00018 0.00101
S23 0.00066 0.00053 0.00019
S24 0.01345 -0.00241 -0.00548
Ca1 -0.00045 0.00088 -0.00282
Ca2 -0.00285 -0.00098 -0.00127
Se1 0.00039 -0.00178 -0.00069
Se2 -0.00015 0.00004 0.00016
Se3 0.00079 0.00009 -0.00015
Se4 -0.00046 0.00057 -0.00235
Se5 -0.00127 -0.00042 0.00177
Se6 0.00146 0.00070 0.00089
Se7 0.00202 -0.00022 -0.00147
Se8 0.00208 0.00111 -0.00098
Hf1 0.00707 0.01106 0.00167
Hf2 0.00082 0.00016 0.00095
Hf3 0.02317 -0.01481 0.02065

S7 moved by -0.01500 0.00000 0.00001
S1 0.00189 0.00125 0.00348
S2 -0.00177 -0.00066 -0.00202
S3 0.00051 -0.00049 -0.00101
S4 -0.00333 -0.00394 0.00069
S5 -0.00113 0.00112 0.00174
S6 -0.00036 0.00431 0.00285
S7 0.09489 -0.02297 0.00976
S8 -0.00037 -0.00092 -0.00079
S9 -0.00009 -0.00235 0.00074
S10 0.00078 0.00020 0.00047
S11 -0.01292 0.00065 -0.00529
S12 -0.00116 0.00071 -0.00090
S13 0.00017 -0.00080 0.00059
S14 0.00033 0.00047 0.00194
S15 0.00174 -0.00245 0.00067
S16 -0.02302 -0.00045 -0.00888
S17 -0.00314 -0.00021 0.00278
S18 -0.00229 0.00120 -0.00509
S19 -0.01341 0.01577 0.01841
S20 -0.00112 0.00011 -0.00479
S21 -0.00163 -0.00032 -0.00027
S22 -0.00038 0.00018 0.00273
S23 0.00044 0.00082 0.00012
S24 -0.01312 0.00101 0.00447
Ca1 0.00076 -0.00024 0.00113
Ca2 0.00076 0.00147 0.00114
Se1 0.00062 -0.00141 -0.00058
Se2 -0.00047 -0.00010 -0.00065
Se3 0.00036 0.00167 0.00006
Se4 -0.00080 0.00074 -0.00151
Se5 -0.00110 -0.00053 0.00178
Se6 0.00144 0.00064 0.00101
Se7 0.00185 -0.00029 -0.00177
Se8 0.00270 0.00110 -0.00085
Hf1 -0.00468 -0.01055 -0.00266
Hf2 0.00035 0.00106 -0.00026
Hf3 -0.02328 0.01417 -0.01925

S7 moved by 0.00402 0.01445 -0.00001
S1 -0.00002 -0.00092 0.00091
S2 -0.00191 -0.00034 -0.00261
S3 0.00095 -0.00048 -0.00078
S4 0.00805 0.00182 -0.00072
S5 -0.00055 0.00334 0.00179
S6 -0.00431 0.00835 0.00109
S7 -0.00209 -0.18781 -0.03459
S8 0.00011 -0.00048 -0.00116
S9 -0.00002 0.00089 -0.00204
S10 0.00088 0.00028 0.00022
S11 0.00406 -0.00153 0.00213
S12 -0.00116 0.00119 -0.00075
S13 0.00100 -0.00006 -0.00051
S14 0.00031 -0.00134 0.00009
S15 0.00087 0.01110 -0.00481
S16 0.00677 -0.00168 0.00337
S17 -0.00293 0.00006 0.00315
S18 -0.00018 0.00007 0.00296
S19 -0.00796 -0.00905 0.00367
S20 -0.00105 0.00155 -0.00533
S21 -0.00104 -0.00074 -0.00034
S22 -0.00039 0.00064 0.00199
S23 0.00036 0.00043 0.00010
S24 0.00105 0.14557 0.04376
Ca1 -0.00110 0.00175 -0.00205
Ca2 -0.00038 -0.00053 -0.00115
Se1 0.00044 -0.00174 -0.00041
Se2 -0.00030 0.00020 0.00012
Se3 0.00118 0.00001 -0.00023
Se4 -0.00046 0.00070 -0.00216
Se5 -0.00115 -0.00045 0.00170
Se6 0.00140 0.00068 0.00075
Se7 0.00216 -0.00029 -0.00178
Se8 0.00228 0.00062 -0.00085
Hf1 0.00718 0.01314 0.00310
Hf2 -0.00052 0.00037 0.00225
Hf3 -0.01151 0.01468 -0.01090

S7 moved by -0.00402 -0.01445 0.00001
S1 0.00311 0.00198 0.00132
S2 -0.00181 -0.00099 -0.00190
S3 0.00013 -0.00051 -0.00079
S4 -0.00742 -0.00382 0.00119
S5 0.00034 -0.00241 -0.00163
S6 0.00561 -0.00738 -0.00027
S7 0.00313 0.18153 0.03184
S8 -0.00048 -0.00135 -0.00031
S9 -0.00058 -0.00188 0.00174
S10 0.00078 0.00015 0.00056
S11 -0.00488 0.00009 -0.00186
S12 -0.00112 0.00039 -0.00091
S13 0.00123 -0.00034 0.00025
S14 -0.00060 -0.00030 -0.00021
S15 -0.00117 -0.01179 0.00684
S16 -0.00841 0.00025 -0.00405
S17 -0.00297 -0.00037 0.00282
S18 0.00001 0.00044 -0.00260
S19 0.00914 0.00974 -0.00274
S20 -0.00167 -0.00040 0.00430
S21 -0.00161 -0.00024 -0.00053
S22 0.00001 -0.00064 0.00178
S23 0.00073 0.00092 0.00022
S24 -0.00293 -0.13892 -0.04083
Ca1 0.00157 -0.00107 0.00032
Ca2 -0.00166 0.00101 0.00103
Se1 0.00057 -0.00145 -0.00084
Se2 -0.00033 -0.00026 -0.00061
Se3 -0.00006 0.00175 0.00015
Se4 -0.00080 0.00060 -0.00171
Se5 -0.00122 -0.00050 0.00184
Se6 0.00151 0.00066 0.00115
Se7 0.00170 -0.00021 -0.00147
Se8 0.00250 0.00158 -0.00098
Hf1 -0.00578 -0.01257 -0.00347
Hf2 0.00169 0.00086 -0.00160
Hf3 0.01177 -0.01456 0.01195

S7 moved by 0.00014 0.00325 0.01464
S1 -0.00266 0.00078 0.00808
S2 -0.00182 -0.00074 -0.00199
S3 0.00074 -0.00056 -0.00037
S4 -0.00053 -0.00198 -0.00009
S5 0.00372 -0.00251 -0.00273
S6 -0.00386 0.00694 0.00019
S7 -0.00481 -0.07466 -0.10656
S8 0.00133 -0.00264 0.00063
S9 -0.00112 -0.00166 -0.00046
S10 0.00071 0.00017 0.00040
S11 0.00171 0.00229 0.00075
S12 -0.00112 0.00090 -0.00103
S13 0.00066 -0.00027 -0.00064
S14 0.00012 0.00048 0.00271
S15 -0.00036 -0.00124 -0.00049
S16 0.00712 0.00117 -0.00038
S17 -0.00347 -0.00005 0.00318
S18 -0.00333 0.00267 -0.00342
S19 -0.00922 0.00766 0.01485
S20 -0.00172 0.00195 -0.00073
S21 -0.00141 -0.00052 -0.00035
S22 -0.00008 0.00205 0.00286
S23 0.00050 0.00040 0.00040
S24 -0.00815 0.07542 0.04234
Ca1 -0.00013 0.00052 0.00091
Ca2 -0.00001 0.00050 0.00087
Se1 0.00058 -0.00152 -0.00081
Se2 -0.00050 0.00002 -0.00034
Se3 0.00045 0.00040 -0.00050
Se4 -0.00065 0.00089 -0.00206
Se5 -0.00112 -0.00053 0.00184
Se6 0.00126 0.00083 0.00113
Se7 0.00192 -0.00036 -0.00173
Se8 0.00276 0.00015 -0.00097
Hf1 0.00490 -0.00289 0.00326
Hf2 0.00042 0.00150 -0.00043
Hf3 0.01717 -0.01560 0.04170

S7 moved by -0.00014 -0.00325 -0.01464
S1 0.00583 0.00025 -0.00616
S2 -0.00190 -0.00059 -0.00252
S3 0.00033 -0.00044 -0.00120
S4 0.00086 -0.00009 0.00063
S5 -0.00375 0.00339 0.00291
S6 0.00519 -0.00596 0.00058
S7 0.00471 0.07320 0.10709
S8 -0.00163 0.00073 -0.00201
S9 0.00049 0.00066 0.00023
S10 0.00093 0.00026 0.00038
S11 -0.00248 -0.00384 -0.00045
S12 -0.00117 0.00068 -0.00064
S13 0.00159 -0.00012 0.00040
S14 -0.00041 -0.00211 -0.00281
S15 0.00007 0.00080 0.00240
S16 -0.00870 -0.00255 -0.00028
S17 -0.00242 -0.00026 0.00279
S18 0.00313 -0.00213 0.00367
S19 0.01022 -0.00655 -0.01370
S20 -0.00100 -0.00070 -0.00051
S21 -0.00123 -0.00047 -0.00051
S22 -0.00033 -0.00210 0.00089
S23 0.00060 0.00095 -0.00007
S24 0.00753 -0.07336 -0.04251
Ca1 0.00078 0.00019 -0.00283
Ca2 -0.00202 0.00001 -0.00103
Se1 0.00043 -0.00167 -0.00045
Se2 -0.00013 -0.00008 -0.00014
Se3 0.00069 0.00137 0.00041
Se4 -0.00062 0.00042 -0.00180
Se5 -0.00125 -0.00043 0.00170
Se6 0.00165 0.00051 0.00077
Se7 0.00196 -0.00014 -0.00151
Se8 0.00203 0.00205 -0.00085
Hf1 -0.00377 0.00321 -0.00360
Hf2 0.00073 -0.00027 0.00109
Hf3 -0.01693 0.01515 -0.04037

S8 moved by 0.01500 0.00000 -0.00001
S1 0.00131 0.00071 0.00070
S2 -0.00124 0.00209 -0.00416
S3 0.00741 0.00510 -0.00116
S4 0.00010 -0.00063 0.00035
S5 -0.00124 0.00088 -0.00129
S6 0.00154 -0.00035 -0.00333
S7 0.00001 0.00098 0.00220
S8 -0.14306 0.08992 0.01204
S9 -0.00024 -0.00045 -0.00014
S10 0.00135 0.00021 0.00024
S11 -0.00008 -0.00098 -0.00027
S12 -0.00080 0.00208 -0.00034
S13 0.00217 -0.00028 0.00062
S14 0.00121 -0.00403 -0.00106
S15 0.00034 0.00609 0.00754
S16 0.00349 -0.00021 -0.00277
S17 -0.00295 -0.00011 0.00287
S18 0.00420 -0.00375 0.00076
S19 0.00058 0.00020 0.00115
S20 0.09261 -0.11115 0.00048
S21 -0.00128 -0.00042 -0.00035
S22 -0.00019 0.00006 0.00168
S23 -0.00201 0.00363 0.00212
S24 -0.00071 0.00043 -0.00063
Ca1 -0.00105 0.00123 -0.00126
Ca2 0.00028 -0.00041 -0.00058
Se1 0.00023 -0.00158 -0.00027
Se2 -0.00053 0.00008 -0.00007
Se3 0.00053 0.00095 0.00001
Se4 -0.00051 0.00071 -0.00207
Se5 -0.00098 -0.00086 0.00153
Se6 0.00167 0.00069 0.00072
Se7 0.00230 0.00038 -0.00391
Se8 0.00233 0.00102 -0.00083
Hf1 0.00060 -0.00075 0.00126
Hf2 0.02007 0.01573 -0.00215
Hf3 0.01252 -0.00720 -0.00966

S8 moved by -0.01500 0.00000 0.00001
S1 0.00178 0.00034 0.00145
S2 -0.00247 -0.00342 -0.00037
S3 -0.00657 -0.00623 -0.00039
S4 0.00026 -0.00143 0.00020
S5 0.00101 0.00012 0.00148
S6 -0.00031 0.00142 0.00412
S7 -0.00038 0.00048 -0.00072
S8 0.13974 -0.08560 -0.01351
S9 -0.00040 -0.00055 -0.00010
S10 0.00030 0.00022 0.00053
S11 -0.00068 -0.00056 0.00055
S12 -0.00147 -0.00045 -0.00133
S13 0.00004 -0.00014 -0.00084
S14 -0.00161 0.00257 0.00093
S15 -0.00061 -0.00660 -0.00559
S16 -0.00498 -0.00115 0.00206
S17 -0.00295 -0.00020 0.00310
S18 -0.00431 0.00428 -0.00053
S19 0.00069 0.00051 -0.00027
S20 -0.09214 0.10667 -0.00156
S21 -0.00136 -0.00056 -0.00051
S22 -0.00020 -0.00007 0.00209
S23 0.00313 -0.00231 -0.00179
S24 0.00100 -0.00172 -0.00022
Ca1 0.00170 -0.00048 -0.00066
Ca2 -0.00236 0.00090 0.00043
Se1 0.00076 -0.00161 -0.00099
Se2 -0.00009 -0.00014 -0.00042
Se3 0.00061 0.00082 -0.00011
Se4 -0.00075 0.00060 -0.00180
Se5 -0.00139 -0.00010 0.00201
Se6 0.00123 0.00066 0.00118
Se7 0.00158 -0.00087 0.00067
Se8 0.00245 0.00118 -0.00099
Hf1 0.00037 0.00113 -0.00152
Hf2 -0.01897 -0.01492 0.00299
Hf3 -0.01265 0.00720 0.01043

S8 moved by 0.00402 0.01445 -0.00001
S1 0.00131 0.00034 0.00068
S2 -0.00342 0.00187 -0.00721
S3 0.00463 -0.00312 -0.00075
S4 0.00013 -0.00054 0.00040
S5 0.00030 -0.00088 0.00009
S6 0.00111 0.00062 0.00087
S7 -0.00014 0.00123 -0.00063
S8 0.04566 -0.16755 -0.01357
S9 -0.00021 -0.00020 -0.00014
S10 0.00138 0.00107 -0.00021
S11 0.00004 -0.00117 -0.00030
S12 -0.00103 0.00216 0.00085
S13 0.00044 0.00110 0.00094
S14 0.00018 0.00308 -0.00058
S15 0.00001 0.00773 0.00755
S16 0.00386 0.00009 -0.00596
S17 -0.00292 -0.00011 0.00295
S18 -0.00425 -0.00252 -0.00040
S19 0.00128 0.00147 -0.00041
S20 -0.07228 0.07936 -0.00142
S21 -0.00124 -0.00051 -0.00046
S22 -0.00020 0.00017 0.00177
S23 -0.00297 0.00792 0.00346
S24 -0.00074 -0.00163 -0.00044
Ca1 -0.00026 0.00174 -0.00071
Ca2 -0.00020 -0.00151 -0.00165
Se1 0.00046 -0.00157 -0.00060
Se2 -0.00035 0.00012 -0.00020
Se3 0.00052 0.00105 -0.00013
Se4 -0.00055 0.00064 -0.00199
Se5 -0.00119 -0.00020 0.00159
Se6 0.00138 0.00048 0.00103
Se7 0.00296 -0.00131 -0.00327
Se8 0.00244 0.00079 -0.00107
Hf1 0.00145 0.00017 0.00173
Hf2 0.02792 0.05223 -0.00218
Hf3 -0.00550 0.01739 0.02037

S8 moved by -0.00402 -0.01445 0.00001
S1 0.00178 0.00071 0.00147
S2 -0.00026 -0.00324 0.00276
S3 -0.00356 0.00231 -0.00084
S4 0.00023 -0.00153 0.00015
S5 -0.00050 0.00190 0.00010
S6 0.00007 0.00045 0.00001
S7 -0.00023 0.00022 0.00211
S8 -0.04747 0.17179 0.01149
S9 -0.00043 -0.00081 -0.00010
S10 0.00028 -0.00060 0.00099
S11 -0.00080 -0.00036 0.00059
S12 -0.00124 -0.00052 -0.00251
S13 0.00180 -0.00151 -0.00122
S14 -0.00047 -0.00465 0.00045
S15 -0.00034 -0.00840 -0.00578
S16 -0.00541 -0.00148 0.00529
S17 -0.00298 -0.00020 0.00303
S18 0.00425 0.00282 0.00071
S19 0.00001 -0.00076 0.00126
S20 0.07252 -0.07983 0.00043
S21 -0.00140 -0.00048 -0.00040
S22 -0.00018 -0.00018 0.00200
S23 0.00417 -0.00660 -0.00316
S24 0.00102 0.00032 -0.00041
Ca1 0.00090 -0.00099 -0.00123
Ca2 -0.00189 0.00201 0.00150
Se1 0.00054 -0.00162 -0.00067
Se2 -0.00027 -0.00018 -0.00029
Se3 0.00061 0.00072 0.00003
Se4 -0.00071 0.00067 -0.00187
Se5 -0.00118 -0.00074 0.00195
Se6 0.00152 0.00086 0.00087
Se7 0.00089 0.00081 0.00012
Se8 0.00234 0.00141 -0.00075
Hf1 -0.00048 0.00023 -0.00201
Hf2 -0.02858 -0.05555 0.00358
Hf3 0.00545 -0.01703 -0.01966

S8 moved by 0.00014 0.00325 0.01464
S1 0.00186 0.00032 0.00159
S2 -0.00417 -0.00564 0.00109
S3 0.00200 -0.00099 -0.00158
S4 -0.00005 -0.00073 0.00067
S5 -0.00190 0.00263 0.00341
S6 -0.00119 0.00307 0.00650
S7 -0.00014 0.00038 0.00177
S8 0.02947 -0.05942 -0.07507
S9 -0.00022 -0.00055 0.00016
S10 0.00012 0.00043 0.00076
S11 -0.00078 -0.00065 0.00060
S12 -0.00039 0.00144 -0.00010
S13 -0.00088 0.00024 0.00084
S14 -0.00073 -0.00177 -0.00154
S15 0.00296 0.01314 0.00478
S16 -0.00497 -0.00273 0.00179
S17 -0.00308 -0.00020 0.00309
S18 0.00016 -0.00204 -0.00108
S19 0.00125 0.00147 0.00055
S20 -0.01563 0.01808 0.00055
S21 -0.00128 -0.00046 -0.00044
S22 -0.00021 0.00007 0.00218
S23 0.00279 -0.00084 -0.00014
S24 -0.00057 -0.00116 0.00010
Ca1 0.00087 0.00107 0.00033
Ca2 -0.00069 -0.00126 0.00106
Se1 0.00050 -0.00141 -0.00109
Se2 -0.00017 -0.00025 -0.00106
Se3 0.00055 0.00092 -0.00003
Se4 -0.00067 0.00063 -0.00185
Se5 -0.00117 -0.00047 0.00186
Se6 0.00123 0.00070 0.00136
Se7 0.00593 -0.00080 -0.00211
Se8 0.00273 0.00085 -0.00121
Hf1 0.00051 0.00113 -0.00166
Hf2 -0.00087 0.01541 0.00912
Hf3 -0.01315 0.01940 0.04478

S8 moved by -0.00014 -0.00325 -0.01464
S1 0.00123 0.00073 0.00056
S2 0.00038 0.00418 -0.00559
S3 -0.00091 0.00000 0.00002
S4 0.00042 -0.00133 -0.00012
S5 0.00179 -0.00172 -0.00326
S6 0.00243 -0.00207 -0.00578
S7 -0.00025 0.00107 -0.00029
S8 -0.03077 0.05829 0.07684
S9 -0.00042 -0.00046 -0.00040
S10 0.00151 0.00001 0.00005
S11 0.00002 -0.00088 -0.00031
S12 -0.00187 0.00017 -0.00154
S13 0.00314 -0.00067 -0.00108
S14 0.00035 0.00021 0.00140
S15 -0.00338 -0.01391 -0.00297
S16 0.00346 0.00142 -0.00247
S17 -0.00283 -0.00012 0.00288
S18 -0.00015 0.00253 0.00137
S19 0.00006 -0.00084 0.00040
S20 0.01206 -0.01586 -0.00129
S21 -0.00136 -0.00053 -0.00043
S22 -0.00017 -0.00008 0.00159
S23 -0.00175 0.00229 0.00052
S24 0.00089 -0.00011 -0.00097
Ca1 -0.00026 -0.00036 -0.00227
Ca2 -0.00140 0.00177 -0.00124
Se1 0.00051 -0.00178 -0.00018
Se2 -0.00045 0.00019 0.00058
Se3 0.00059 0.00085 -0.00006
Se4 -0.00059 0.00068 -0.00201
Se5 -0.00121 -0.00047 0.00169
Se6 0.00167 0.00064 0.00054
Se7 -0.00199 0.00026 -0.00114
Se8 0.00205 0.00135 -0.00061
Hf1 0.00048 -0.00075 0.00140
Hf2 0.00224 -0.01403 -0.00833
Hf3 0.01449 -0.02071 -0.04748

S9 moved by 0.01500 0.00000 -0.00001
S1 0.00158 0.00235 0.00361
S2 -0.00190 -0.00075 -0.00236
S3 0.00057 -0.00066 -0.00081
S4 0.19296 -0.02807 -0.01331
S5 -0.00057 0.00359 0.00088
S6 0.00027 0.00227 -0.00024
S7 -0.00043 0.00108 -0.00016
S8 -0.00011 -0.00083 -0.00064
S9 -0.23608 0.00076 0.02534
S10 0.00080 0.00019 0.00028
S11 -0.00184 -0.00118 -0.00026
S12 -0.00101 0.00072 -0.00078
S13 0.00118 -0.00011 -0.00011
S14 -0.00043 -0.00058 -0.00016
S15 -0.00032 0.00014 0.00118
S16 0.00002 -0.00088 -0.00037
S17 -0.00289 -0.00027 0.00304
S18 0.00039 -0.00024 -0.00026
S19 0.00181 0.00132 0.00051
S20 -0.00148 0.00056 -0.00067
S21 -0.00210 -0.00031 -0.00047
S22 0.00393 0.00063 0.00490
S23 0.00035 0.00074 0.00018
S24 -0.00098 -0.00033 0.00013
Ca1 -0.00046 -0.00019 -0.00133
Ca2 0.00311 -0.00224 -0.00923
Se1 0.00064 -0.00103 -0.00036
Se2 0.00006 0.00034 0.00023
Se3 0.00176 -0.00410 -0.00040
Se4 0.00279 -0.00024 -0.00451
Se5 -0.00133 -0.00076 0.00109
Se6 0.00143 0.00017 0.00113
Se7 0.00194 -0.00011 -0.00157
Se8 0.00226 0.00093 -0.00135
Hf1 0.03240 0.02696 -0.00394
Hf2 0.00061 0.00069 0.00036
Hf3 0.00107 -0.00057 0.00040

S9 moved by -0.01500 0.00000 0.00001
S1 0.00152 -0.00133 -0.00147
S2 -0.00182 -0.00058 -0.00216
S3 0.00050 -0.00034 -0.00077
S4 -0.20714 0.02843 0.01527
S5 0.00037 -0.00261 -0.00068
S6 0.00098 -0.00124 0.00107
S7 0.00007 0.00036 0.00165
S8 -0.00026 -0.00102 -0.00080
S9 0.25085 -0.00318 -0.02693
S10 0.00085 0.00024 0.00050
S11 0.00111 -0.00004 0.00055
S12 -0.00127 0.00086 -0.00089
S13 0.00106 -0.00028 -0.00012
S14 0.00013 -0.00106 0.00002
S15 0.00003 -0.00067 0.00076
S16 -0.00157 -0.00037 -0.00034
S17 -0.00302 -0.00006 0.00291
S18 -0.00051 0.00075 0.00051
S19 -0.00064 -0.00065 0.00043
S20 -0.00122 0.00064 -0.00041
S21 -0.00053 -0.00066 -0.00037
S22 -0.00437 -0.00059 -0.00114
S23 0.00076 0.00061 0.00012
S24 0.00147 -0.00090 -0.00107
Ca1 0.00113 0.00094 -0.00059
Ca2 -0.00509 0.00274 0.00900
Se1 0.00034 -0.00217 -0.00076
Se2 -0.00069 -0.00041 -0.00072
Se3 -0.00064 0.00568 0.00030
Se4 -0.00398 0.00156 0.00066
Se5 -0.00105 -0.00021 0.00237
Se6 0.00146 0.00119 0.00077
Se7 0.00193 -0.00039 -0.00167
Se8 0.00257 0.00128 -0.00046
Hf1 -0.03258 -0.02783 0.00376
Hf2 0.00057 0.00056 0.00029
Hf3 -0.00129 0.00072 0.00038

S9 moved by 0.00402 0.01445 -0.00001
S1 0.00392 0.00151 0.00503
S2 -0.00175 -0.00058 -0.00222
S3 0.00057 -0.00068 -0.00093
S4 0.01798 -0.00309 -0.00215
S5 -0.00015 0.00555 0.00090
S6 0.00035 0.00650 0.00061
S7 0.00152 0.00172 -0.00084
S8 -0.00011 -0.00060 -0.00081
S9 -0.06295 -0.08038 -0.00545
S10 0.00062 0.00011 0.00056
S11 -0.00036 0.01139 0.00056
S12 -0.00134 0.00100 -0.00110
S13 0.00111 0.00005 -0.00009
S14 -0.00014 -0.00086 -0.00009
S15 0.00001 0.00085 0.00096
S16 0.00270 0.00419 -0.00592
S17 -0.00272 0.00043 0.00369
S18 -0.00006 0.00016 -0.00008
S19 0.00152 0.00053 0.00059
S20 -0.00119 0.00066 -0.00092
S21 -0.00145 -0.00056 0.00024
S22 0.00432 0.00511 0.00986
S23 0.00062 0.00045 0.00135
S24 -0.00112 0.00017 0.00047
Ca1 -0.00024 -0.00026 -0.00135
Ca2 -0.00277 0.00295 0.00594
Se1 -0.00135 -0.00132 0.00088
Se2 -0.00058 0.00020 -0.00044
Se3 -0.00069 0.00008 0.00003
Se4 -0.00105 0.00099 -0.00197
Se5 0.00050 0.00009 -0.00104
Se6 0.00157 0.00074 0.00060
Se7 0.00178 -0.00020 -0.00165
Se8 0.00272 -0.00032 -0.00107
Hf1 0.03826 0.04530 -0.00526
Hf2 0.00044 0.00041 0.00027
Hf3 -0.00048 -0.00231 0.00084

S9 moved by -0.00402 -0.01445 0.00001
S1 -0.00096 -0.00045 -0.00297
S2 -0.00198 -0.00074 -0.00230
S3 0.00049 -0.00033 -0.00065
S4 -0.01636 0.00112 0.00255
S5 -0.00003 -0.00451 -0.00068
S6 0.00089 -0.00534 0.00028
S7 -0.00193 -0.00025 0.00236
S8 -0.00025 -0.00124 -0.00063
S9 0.06382 0.08309 0.00536
S10 0.00104 0.00032 0.00021
S11 -0.00034 -0.01324 -0.00026
S12 -0.00094 0.00058 -0.00056
S13 0.00114 -0.00044 -0.00014
S14 -0.00016 -0.00078 -0.00003
S15 -0.00033 -0.00139 0.00098
S16 -0.00430 -0.00564 0.00549
S17 -0.00317 -0.00073 0.00227
S18 -0.00008 0.00037 0.00034
S19 -0.00020 0.00014 0.00031
S20 -0.00154 0.00054 -0.00015
S21 -0.00118 -0.00044 -0.00111
S22 -0.00474 -0.00527 -0.00637
S23 0.00047 0.00092 -0.00103
S24 0.00139 -0.00145 -0.00135
Ca1 0.00088 0.00099 -0.00050
Ca2 0.00071 -0.00259 -0.00623
Se1 0.00236 -0.00184 -0.00214
Se2 -0.00004 -0.00027 -0.00005
Se3 0.00187 0.00175 -0.00015
Se4 -0.00020 0.00029 -0.00194
Se5 -0.00284 -0.00104 0.00451
Se6 0.00133 0.00059 0.00131
Se7 0.00210 -0.00030 -0.00158
Se8 0.00204 0.00254 -0.00077
Hf1 -0.04008 -0.04829 0.00530
Hf2 0.00075 0.00083 0.00041
Hf3 0.00036 0.00250 -0.00010

S9 moved by 0.00014 0.00325 0.01464
S1 0.00362 0.00322 0.00265
S2 -0.00170 -0.00047 -0.00203
S3 0.00034 -0.00027 -0.00065
S4 -0.01717 0.00185 0.00585
S5 0.00080 0.00351 0.00000
S6 0.00064 0.00162 -0.00003
S7 -0.00062 -0.00075 0.00046
S8 -0.00019 -0.00087 -0.00047
S9 0.02326 -0.03180 -0.08493
S10 0.00057 0.00009 0.00101
S11 0.00030 0.00194 -0.00050
S12 -0.00198 0.00149 -0.00188
S13 0.00112 -0.00033 -0.00032
S14 -0.00030 -0.00087 -0.00024
S15 -0.00151 0.00091 0.00137
S16 -0.00629 -0.00668 0.00277
S17 -0.00214 0.00080 0.00344
S18 0.00048 -0.00009 -0.00009
S19 -0.00121 -0.00022 0.00197
S20 -0.00150 0.00055 -0.00034
S21 -0.00185 -0.00047 -0.00013
S22 0.00940 0.00903 0.00798
S23 0.00096 -0.00003 0.00276
S24 0.00146 0.00115 -0.00144
Ca1 0.00008 0.00060 0.00021
Ca2 -0.01494 0.01035 0.04518
Se1 0.00327 -0.00127 0.00193
Se2 -0.00024 -0.00012 -0.00067
Se3 0.00012 0.00314 -0.00047
Se4 -0.00360 0.00042 -0.00198
Se5 -0.00330 -0.00174 0.00272
Se6 0.00082 0.00024 0.00197
Se7 0.00189 -0.00056 -0.00160
Se8 0.00202 0.00055 -0.00008
Hf1 0.00535 0.00380 0.01505
Hf2 0.00097 0.00038 -0.00081
Hf3 0.00105 0.00090 0.00132

S9 moved by -0.00014 -0.00325 -0.01464
S1 -0.00063 -0.00218 -0.00050
S2 -0.00202 -0.00086 -0.00248
S3 0.00072 -0.00073 -0.00092
S4 0.01870 -0.00412 -0.00553
S5 -0.00096 -0.00249 0.00020
S6 0.00057 -0.00051 0.00083
S7 0.00025 0.00220 0.00102
S8 -0.00017 -0.00097 -0.00098
S9 -0.02392 0.03037 0.08248
S10 0.00108 0.00034 -0.00021
S11 -0.00105 -0.00341 0.00081
S12 -0.00032 0.00010 0.00020
S13 0.00114 -0.00006 0.00008
S14 -0.00001 -0.00077 0.00011
S15 0.00118 -0.00141 0.00058
S16 0.00468 0.00521 -0.00330
S17 -0.00381 -0.00114 0.00251
S18 -0.00063 0.00062 0.00037
S19 0.00255 0.00089 -0.00103
S20 -0.00122 0.00065 -0.00074
S21 -0.00079 -0.00050 -0.00073
S22 -0.01001 -0.00938 -0.00445
S23 0.00015 0.00137 -0.00239
S24 -0.00120 -0.00243 0.00054
Ca1 0.00057 0.00012 -0.00211
Ca2 0.01192 -0.00906 -0.04259
Se1 -0.00227 -0.00186 -0.00342
Se2 -0.00037 0.00006 0.00019
Se3 0.00100 -0.00141 0.00038
Se4 0.00233 0.00092 -0.00181
Se5 0.00097 0.00082 0.00086
Se6 0.00211 0.00112 -0.00011
Se7 0.00198 0.00006 -0.00164
Se8 0.00278 0.00165 -0.00179
Hf1 -0.00430 -0.00333 -0.01536
Hf2 0.00022 0.00084 0.00146
Hf3 -0.00123 -0.00075 -0.00055

S10 moved by 0.01500 0.00000 -0.00001
S1 0.00072 -0.00003 0.00008
S2 -0.00220 0.00781 -0.00869
S3 0.00119 -0.00008 -0.00001
S4 0.00013 -0.00121 0.00028
S5 -0.00005 0.00062 0.00004
S6 0.00068 0.00050 0.00048
S7 -0.00013 0.00077 0.00062
S8 0.00034 -0.00049 -0.00152
S9 -0.00035 -0.00072 -0.00033
S10 -0.19990 -0.02318 0.09123
S11 -0.00048 -0.00069 0.00024
S12 0.18353 0.01844 -0.07149
S13 0.00089 -0.00045 -0.00040
S14 -0.00121 -0.00130 0.00050
S15 0.00046 0.00046 0.00091
S16 -0.00062 -0.00055 -0.00028
S17 -0.00356 -0.00055 0.00405
S18 -0.00157 0.00049 0.00031
S19 0.00217 0.00030 0.00081
S20 -0.00113 0.00037 -0.00027
S21 -0.00141 -0.00066 -0.00048
S22 0.00087 0.00045 0.00156
S23 -0.00768 0.00057 -0.02735
S24 -0.00011 -0.00076 -0.00068
Ca1 0.00038 0.00010 -0.00101
Ca2 -0.00152 0.00093 0.00073
Se1 0.00007 -0.00148 -0.00046
Se2 -0.00012 -0.00021 -0.00031
Se3 0.00057 0.00092 -0.00001
Se4 -0.00013 0.00117 -0.00196
Se5 -0.00044 -0.00110 0.00161
Se6 0.00172 0.00106 0.00148
Se7 0.02176 -0.00246 0.00475
Se8 0.00700 0.00222 -0.00006
Hf1 0.00076 0.00030 -0.00002
Hf2 -0.00027 -0.00135 0.00556
Hf3 -0.00037 -0.00022 0.00008

S10 moved by -0.01500 0.00000 0.00001
S1 0.00235 0.00105 0.00206
S2 -0.00124 -0.00898 0.00406
S3 -0.00013 -0.00094 -0.00158
S4 0.00024 -0.00086 0.00027
S5 -0.00013 0.00036 0.00015
S6 0.00053 0.00056 0.00034
S7 -0.00023 0.00069 0.00087
S8 -0.00070 -0.00134 0.00010
S9 -0.00030 -0.00029 0.00009
S10 0.19032 0.02257 -0.08249
S11 -0.00029 -0.00083 0.00005
S12 -0.17469 -0.01605 0.06187
S13 0.00138 0.00005 0.00016
S14 0.00085 -0.00031 -0.00062
S15 -0.00075 -0.00095 0.00102
S16 -0.00095 -0.00082 -0.00032
S17 -0.00235 0.00026 0.00194
S18 0.00146 0.00004 -0.00006
S19 -0.00088 0.00039 0.00008
S20 -0.00157 0.00083 -0.00082
S21 -0.00123 -0.00033 -0.00040
S22 -0.00123 -0.00042 0.00219
S23 0.00879 0.00051 0.02745
S24 0.00040 -0.00053 -0.00019
Ca1 0.00027 0.00064 -0.00090
Ca2 -0.00058 -0.00042 -0.00093
Se1 0.00093 -0.00171 -0.00081
Se2 -0.00049 0.00014 -0.00016
Se3 0.00056 0.00085 -0.00008
Se4 -0.00110 0.00013 -0.00189
Se5 -0.00195 0.00015 0.00193
Se6 0.00118 0.00030 0.00043
Se7 -0.01821 0.00227 -0.00787
Se8 -0.00202 -0.00001 -0.00167
Hf1 0.00020 0.00008 -0.00025
Hf2 0.00138 0.00255 -0.00468
Hf3 0.00019 0.00038 0.00067

S10 moved by 0.00402 0.01445 -0.00001
S1 0.00137 0.00014 0.00047
S2 0.01110 0.02354 -0.00331
S3 0.00022 0.00004 -0.00008
S4 0.00022 -0.00111 0.00011
S5 -0.00002 0.00054 -0.00004
S6 0.00073 0.00049 0.00039
S7 -0.00015 0.00079 0.00066
S8 -0.00005 0.00000 -0.00094
S9 -0.00035 -0.00066 -0.00028
S10 -0.07324 -0.10619 0.05529
S11 -0.00051 -0.00063 0.00021
S12 0.05803 0.02237 -0.03165
S13 0.00165 -0.00075 -0.00076
S14 -0.00163 -0.00084 0.00063
S15 0.00028 0.00033 0.00070
S16 -0.00063 -0.00077 -0.00061
S17 -0.00299 -0.00020 0.00291
S18 -0.00123 0.00026 0.00027
S19 0.00137 0.00036 0.00043
S20 -0.00222 0.00048 0.00054
S21 -0.00187 -0.00091 -0.00029
S22 0.00004 0.00078 0.00193
S23 0.00015 0.00360 -0.01614
S24 -0.00010 -0.00076 -0.00054
Ca1 0.00038 0.00014 -0.00089
Ca2 -0.00165 0.00058 0.00117
Se1 0.00032 -0.00156 -0.00040
Se2 0.00063 0.00056 -0.00065
Se3 0.00066 0.00105 0.00002
Se4 -0.00082 0.00069 -0.00214
Se5 -0.00190 0.00003 0.00166
Se6 0.00174 0.00076 0.00153
Se7 0.00045 0.04912 -0.00902
Se8 0.00322 0.00028 -0.00011
Hf1 0.00082 0.00025 0.00066
Hf2 0.00653 0.00709 -0.00272
Hf3 -0.00057 0.00007 0.00098

S10 moved by -0.00402 -0.01445 0.00001
S1 0.00172 0.00093 0.00168
S2 -0.01448 -0.02418 -0.00104
S3 0.00084 -0.00102 -0.00154
S4 0.00015 -0.00095 0.00044
S5 -0.00016 0.00044 0.00023
S6 0.00048 0.00058 0.00043
S7 -0.00022 0.00066 0.00083
S8 -0.00032 -0.00190 -0.00055
S9 -0.00029 -0.00035 0.00004
S10 0.07530 0.10277 -0.05351
S11 -0.00026 -0.00090 0.00008
S12 -0.06019 -0.02146 0.02928
S13 0.00061 0.00037 0.00055
S14 0.00130 -0.00081 -0.00076
S15 -0.00058 -0.00088 0.00126
S16 -0.00094 -0.00059 0.00002
S17 -0.00296 -0.00014 0.00307
S18 0.00113 0.00026 0.00000
S19 -0.00009 0.00032 0.00048
S20 -0.00051 0.00073 -0.00159
S21 -0.00077 -0.00008 -0.00058
S22 -0.00043 -0.00080 0.00185
S23 0.00099 -0.00233 0.01659
S24 0.00040 -0.00054 -0.00033
Ca1 0.00027 0.00059 -0.00102
Ca2 -0.00042 -0.00008 -0.00135
Se1 0.00068 -0.00163 -0.00085
Se2 -0.00125 -0.00062 0.00018
Se3 0.00047 0.00072 -0.00011
Se4 -0.00043 0.00061 -0.00175
Se5 -0.00044 -0.00102 0.00187
Se6 0.00117 0.00059 0.00034
Se7 0.00257 -0.04581 0.00533
Se8 0.00154 0.00194 -0.00172
Hf1 0.00013 0.00013 -0.00095
Hf2 -0.00542 -0.00568 0.00329
Hf3 0.00040 0.00011 -0.00022

S10 moved by 0.00014 0.00325 0.01464
S1 0.00210 0.00103 0.00283
S2 -0.00099 0.01113 -0.00148
S3 0.00047 -0.00132 0.00157
S4 0.00017 -0.00083 0.00066
S5 -0.00021 0.00033 0.00018
S6 0.00053 0.00055 0.00033
S7 -0.00026 0.00059 0.00077
S8 -0.00032 -0.00131 -0.00025
S9 -0.00043 -0.00033 0.00042
S10 0.07673 0.00941 -0.09279
S11 -0.00046 -0.00077 0.00034
S12 -0.06571 -0.00410 0.04502
S13 0.00147 -0.00078 -0.00124
S14 -0.00116 -0.00078 -0.00001
S15 0.00034 -0.00127 0.00087
S16 -0.00061 -0.00045 -0.00011
S17 -0.00345 -0.00052 0.00355
S18 0.00022 0.00066 0.00164
S19 0.00162 0.00048 0.00100
S20 -0.00210 0.00048 -0.00056
S21 -0.00132 -0.00040 -0.00026
S22 -0.00015 -0.00026 0.00202
S23 -0.01674 -0.01007 0.03455
S24 -0.00016 -0.00067 -0.00062
Ca1 0.00022 0.00035 -0.00137
Ca2 -0.00078 -0.00076 -0.00191
Se1 0.00068 -0.00190 -0.00069
Se2 0.00014 -0.00012 -0.00085
Se3 0.00053 0.00105 0.00007
Se4 -0.00057 0.00110 -0.00116
Se5 -0.00189 0.00011 0.00221
Se6 0.00143 0.00104 0.00071
Se7 0.00004 -0.00340 0.00627
Se8 0.00479 0.00115 -0.00066
Hf1 0.00071 0.00009 0.00001
Hf2 0.00492 0.00002 -0.00197
Hf3 0.00022 0.00049 0.00093

S10 moved by -0.00014 -0.00325 -0.01464
S1 0.00101 0.00006 -0.00062
S2 -0.00268 -0.01249 -0.00309
S3 0.00059 0.00031 -0.00315
S4 0.00020 -0.00123 -0.00011
S5 0.00003 0.00065 0.00002
S6 0.00068 0.00052 0.00049
S7 -0.00011 0.00087 0.00072
S8 -0.00005 -0.00056 -0.00121
S9 -0.00021 -0.00069 -0.00066
S10 -0.07900 -0.00901 0.09530
S11 -0.00031 -0.00075 -0.00005
S12 0.06692 0.00572 -0.04813
S13 0.00080 0.00040 0.00100
S14 0.00085 -0.00086 -0.00011
S15 -0.00067 0.00078 0.00105
S16 -0.00096 -0.00091 -0.00048
S17 -0.00246 0.00021 0.00245
S18 -0.00041 -0.00013 -0.00142
S19 -0.00031 0.00020 -0.00010
S20 -0.00062 0.00074 -0.00053
S21 -0.00132 -0.00059 -0.00061
S22 -0.00023 0.00026 0.00182
S23 0.01844 0.01183 -0.03451
S24 0.00045 -0.00063 -0.00024
Ca1 0.00043 0.00038 -0.00055
Ca2 -0.00130 0.00129 0.00172
Se1 0.00033 -0.00128 -0.00057
Se2 -0.00076 0.00005 0.00037
Se3 0.00061 0.00072 -0.00016
Se4 -0.00070 0.00021 -0.00272
Se5 -0.00049 -0.00103 0.00132
Se6 0.00148 0.00031 0.00119
Se7 0.00356 0.00239 -0.00942
Se8 0.00001 0.00105 -0.00115
Hf1 0.00026 0.00030 -0.00028
Hf2 -0.00365 0.00122 0.00259
Hf3 -0.00040 -0.00033 -0.00017

S11 moved by 0.01500 0.00000 -0.00001
S1 0.00110 0.00075 0.00417
S2 -0.00181 -0.00090 -0.00279
S3 0.00071 -0.00070 -0.00003
S4 -0.00213 -0.00822 0.00045
S5 0.00002 0.00001 0.00146
S6 0.00768 0.00421 -0.00364
S7 0.01238 0.00196 0.00260
S8 0.00012 -0.00057 -0.00121
S9 -0.00188 -0.00008 0.00049
S10 0.00074 0.00011 0.00034
S11 -0.13642 0.03241 0.01336
S12 -0.00100 0.00066 -0.00074
S13 0.00095 0.00012 -0.00003
S14 0.00006 -0.00077 -0.00018
S15 0.00139 -0.00006 0.00031
S16 0.00459 -0.00252 -0.00873
S17 -0.00316 -0.00018 0.00343
S18 0.00002 0.00016 0.00036
S19 0.00104 -0.00019 -0.00026
S20 -0.00110 0.00059 -0.00072
S21 0.00766 -0.01733 -0.01301
S22 0.00353 -0.00177 0.00787
S23 0.00056 0.00052 0.00003
S24 0.00020 -0.00036 -0.00088
Ca1 0.00278 -0.00296 0.00825
Ca2 -0.00059 0.00044 -0.00063
Se1 0.00120 -0.00183 -0.00034
Se2 0.00644 0.00093 0.00430
Se3 0.01208 -0.00324 -0.00501
Se4 -0.00071 0.00281 -0.00253
Se5 -0.00212 0.00023 0.00067
Se6 -0.00120 0.00138 0.00085
Se7 0.00195 -0.00002 -0.00172
Se8 0.00426 -0.00145 0.00093
Hf1 0.08319 -0.00354 -0.01020
Hf2 0.00038 0.00043 0.00082
Hf3 -0.00292 -0.00101 0.00193

S11 moved by -0.01500 0.00000 0.00001
S1 0.00197 0.00029 -0.00211
S2 -0.00192 -0.00043 -0.00173
S3 0.00036 -0.00030 -0.00156
S4 0.00253 0.00644 0.00011
S5 -0.00021 0.00097 -0.00128
S6 -0.00658 -0.00321 0.00450
S7 -0.01252 -0.00039 -0.00095
S8 -0.00049 -0.00128 -0.00023
S9 0.00107 -0.00087 -0.00074
S10 0.00092 0.00032 0.00044
S11 0.14115 -0.03611 -0.01390
S12 -0.00129 0.00092 -0.00093
S13 0.00129 -0.00051 -0.00021
S14 -0.00037 -0.00087 0.00005
S15 -0.00173 -0.00046 0.00162
S16 -0.00615 0.00117 0.00825
S17 -0.00274 -0.00014 0.00253
S18 -0.00015 0.00037 -0.00008
S19 0.00024 0.00087 0.00115
S20 -0.00162 0.00061 -0.00036
S21 -0.01044 0.01624 0.01205
S22 -0.00401 0.00183 -0.00419
S23 0.00055 0.00084 0.00030
S24 0.00012 -0.00093 0.00001
Ca1 -0.00226 0.00373 -0.01023
Ca2 -0.00150 0.00004 0.00045
Se1 -0.00021 -0.00134 -0.00091
Se2 -0.00700 -0.00110 -0.00481
Se3 -0.01109 0.00510 0.00489
Se4 -0.00055 -0.00150 -0.00132
Se5 -0.00025 -0.00119 0.00287
Se6 0.00413 -0.00002 0.00106
Se7 0.00193 -0.00047 -0.00152
Se8 0.00055 0.00368 -0.00267
Hf1 -0.08728 0.00566 0.01071
Hf2 0.00082 0.00080 -0.00014
Hf3 0.00276 0.00123 -0.00115

S11 moved by 0.00402 0.01445 -0.00001
S1 0.00129 -0.00023 0.00092
S2 -0.00183 -0.00050 -0.00207
S3 0.00067 -0.00043 -0.00115
S4 0.00211 -0.00196 0.00033
S5 0.00072 -0.00054 0.00131
S6 0.00679 0.00319 -0.00361
S7 0.00175 0.00061 0.00434
S8 -0.00030 -0.00117 -0.00067
S9 -0.00115 0.01228 -0.00008
S10 0.00087 0.00030 0.00034
S11 -0.00622 -0.15261 -0.00240
S12 -0.00115 0.00079 -0.00080
S13 0.00096 -0.00041 0.00004
S14 -0.00013 -0.00064 0.00004
S15 0.00055 -0.00063 0.00065
S16 -0.00336 -0.00137 0.00256
S17 -0.00280 0.00023 0.00355
S18 -0.00013 0.00039 -0.00014
S19 0.00063 0.00004 0.00059
S20 -0.00138 0.00060 -0.00036
S21 -0.00895 -0.00075 0.01004
S22 -0.00134 0.00012 -0.00049
S23 0.00056 0.00073 0.00010
S24 -0.00058 -0.00217 -0.00106
Ca1 -0.00181 0.00265 -0.00866
Ca2 -0.00132 -0.00011 0.00162
Se1 0.00169 -0.00192 -0.00140
Se2 -0.00227 0.00027 0.00009
Se3 -0.00137 0.12878 -0.00209
Se4 0.00038 0.00422 -0.00475
Se5 -0.00102 0.00022 0.00150
Se6 0.00144 0.00003 0.00055
Se7 0.00187 -0.00035 -0.00155
Se8 0.00182 0.00172 0.00162
Hf1 0.01245 0.00465 -0.00070
Hf2 0.00081 0.00075 0.00022
Hf3 -0.00023 0.00320 0.00156

S11 moved by -0.00402 -0.01445 0.00001
S1 0.00181 0.00128 0.00128
S2 -0.00190 -0.00084 -0.00248
S3 0.00039 -0.00057 -0.00044
S4 -0.00176 -0.00018 0.00017
S5 -0.00095 0.00151 -0.00113
S6 -0.00571 -0.00220 0.00450
S7 -0.00208 0.00081 -0.00286
S8 -0.00006 -0.00067 -0.00079
S9 0.00073 -0.01288 -0.00016
S10 0.00078 0.00012 0.00044
S11 0.00217 0.15985 0.00381
S12 -0.00113 0.00078 -0.00086
S13 0.00129 0.00001 -0.00028
S14 -0.00017 -0.00099 -0.00016
S15 -0.00085 0.00012 0.00129
S16 0.00188 -0.00001 -0.00332
S17 -0.00310 -0.00052 0.00242
S18 -0.00002 0.00013 0.00040
S19 0.00068 0.00063 0.00031
S20 -0.00133 0.00061 -0.00073
S21 0.00648 -0.00042 -0.01119
S22 0.00096 -0.00008 0.00431
S23 0.00054 0.00063 0.00021
S24 0.00085 0.00089 0.00019
Ca1 0.00250 -0.00189 0.00648
Ca2 -0.00077 0.00066 -0.00172
Se1 -0.00065 -0.00125 0.00011
Se2 0.00182 -0.00032 -0.00052
Se3 0.00467 -0.13585 0.00165
Se4 -0.00159 -0.00280 0.00082
Se5 -0.00140 -0.00116 0.00201
Se6 0.00142 0.00134 0.00134
Se7 0.00201 -0.00013 -0.00169
Se8 0.00301 0.00042 -0.00338
Hf1 -0.01091 -0.00441 0.00023
Hf2 0.00038 0.00047 0.00049
Hf3 -0.00001 -0.00313 -0.00077

S11 moved by 0.00014 0.00325 0.01464
S1 0.00048 0.00030 0.00013
S2 -0.00143 -0.00039 -0.00100
S3 0.00080 -0.00137 0.00097
S4 0.00236 -0.00176 0.00228
S5 -0.00104 0.00025 -0.00110
S6 0.00020 0.00020 0.00021
S7 0.00489 0.00121 0.00187
S8 -0.00063 -0.00133 -0.00015
S9 -0.00093 0.00284 -0.00090
S10 0.00093 0.00028 0.00057
S11 0.01836 -0.04412 -0.08337
S12 -0.00156 0.00081 -0.00169
S13 0.00136 0.00043 0.00000
S14 -0.00012 -0.00061 0.00007
S15 0.00076 -0.00160 0.00204
S16 -0.00878 0.00169 0.00681
S17 -0.00116 0.00102 0.00336
S18 -0.00005 0.00010 -0.00023
S19 0.00116 0.00033 0.00055
S20 -0.00126 0.00051 -0.00014
S21 -0.00425 0.00913 0.00419
S22 0.00319 -0.00107 0.00592
S23 0.00086 0.00051 0.00098
S24 -0.00075 -0.00102 -0.00065
Ca1 0.00689 -0.01089 0.04107
Ca2 -0.00131 0.00073 0.00118
Se1 0.00066 -0.00155 -0.00018
Se2 -0.00472 0.00154 0.00034
Se3 -0.00424 0.03538 0.00813
Se4 -0.00137 -0.00120 -0.00300
Se5 -0.00065 -0.00063 0.00215
Se6 0.00185 0.00016 -0.00049
Se7 0.00152 -0.00064 -0.00165
Se8 0.00485 0.00072 0.01048
Hf1 -0.01846 0.00593 0.00316
Hf2 -0.00001 0.00157 -0.00162
Hf3 0.00161 0.00252 -0.00028

S11 moved by -0.00014 -0.00325 -0.01464
S1 0.00261 0.00076 0.00197
S2 -0.00229 -0.00093 -0.00350
S3 0.00027 0.00035 -0.00252
S4 -0.00204 -0.00028 -0.00172
S5 0.00083 0.00073 0.00131
S6 0.00106 0.00089 0.00060
S7 -0.00517 0.00025 -0.00042
S8 0.00026 -0.00051 -0.00129
S9 0.00015 -0.00383 0.00068
S10 0.00072 0.00015 0.00021
S11 -0.02034 0.04335 0.08146
S12 -0.00071 0.00078 0.00004
S13 0.00089 -0.00081 -0.00023
S14 -0.00018 -0.00103 -0.00020
S15 -0.00104 0.00106 -0.00010
S16 0.00712 -0.00301 -0.00732
S17 -0.00482 -0.00139 0.00255
S18 -0.00008 0.00043 0.00049
S19 0.00015 0.00035 0.00035
S20 -0.00145 0.00069 -0.00094
S21 0.00181 -0.01032 -0.00505
S22 -0.00355 0.00102 -0.00215
S23 0.00024 0.00084 -0.00068
S24 0.00103 -0.00026 -0.00021
Ca1 -0.00575 0.01076 -0.04073
Ca2 -0.00077 -0.00020 -0.00133
Se1 0.00035 -0.00162 -0.00107
Se2 0.00414 -0.00161 -0.00078
Se3 0.00557 -0.03344 -0.00781
Se4 0.00013 0.00249 -0.00078
Se5 -0.00174 -0.00033 0.00138
Se6 0.00103 0.00122 0.00240
Se7 0.00235 0.00014 -0.00159
Se8 -0.00014 0.00146 -0.01284
Hf1 0.01998 -0.00543 -0.00354
Hf2 0.00119 -0.00033 0.00226
Hf3 -0.00181 -0.00238 0.00108

S12 moved by 0.01500 0.00000 -0.00001
S1 0.00241 0.00138 0.00150
S2 -0.00455 0.00393 0.00188
S3 -0.00035 -0.00023 -0.00200
S4 0.00023 -0.00107 -0.00020
S5 0.00002 0.00057 -0.00014
S6 0.00068 0.00046 0.00024
S7 -0.00016 0.00071 0.00078
S8 0.00015 -0.00092 0.00002
S9 -0.00019 -0.00076 -0.00092
S10 0.17423 0.01172 -0.06810
S11 -0.00024 -0.00082 -0.00029
S12 -0.23784 0.03807 0.02621
S13 0.00233 -0.00074 -0.00044
S14 0.00044 0.00061 0.00048
S15 -0.00190 -0.00112 0.00112
S16 -0.00103 -0.00120 -0.00078
S17 -0.00233 -0.00023 0.00309
S18 0.00153 -0.00050 -0.00009
S19 -0.00014 0.00034 0.00029
S20 -0.00191 0.00077 -0.00066
S21 -0.00148 -0.00058 -0.00052
S22 -0.00144 -0.00088 0.00126
S23 0.04270 -0.02144 0.05365
S24 0.00053 -0.00043 0.00003
Ca1 0.00012 0.00043 -0.00054
Ca2 -0.00087 0.00148 0.00182
Se1 0.00066 -0.00195 -0.00047
Se2 -0.00002 0.00042 -0.00002
Se3 0.00058 0.00077 -0.00010
Se4 -0.00060 0.00032 -0.00234
Se5 -0.00122 -0.00145 0.00165
Se6 0.00253 0.00030 0.00080
Se7 0.02019 -0.03060 -0.01624
Se8 0.00158 0.00025 -0.00108
Hf1 0.00042 0.00017 0.00075
Hf2 0.00476 0.00161 -0.00244
Hf3 0.00019 0.00059 0.00177

S12 moved by -0.01500 0.00000 0.00001
S1 0.00067 -0.00033 0.00063
S2 0.00097 -0.00522 -0.00647
S3 0.00141 -0.00078 0.00044
S4 0.00014 -0.00100 0.00074
S5 -0.00020 0.00041 0.00033
S6 0.00054 0.00060 0.00057
S7 -0.00020 0.00076 0.00071
S8 -0.00052 -0.00094 -0.00148
S9 -0.00045 -0.00027 0.00067
S10 -0.18398 -0.01143 0.07656
S11 -0.00053 -0.00071 0.00056
S12 0.24711 -0.03731 -0.03486
S13 -0.00003 0.00036 0.00016
S14 -0.00077 -0.00219 -0.00058
S15 0.00162 0.00073 0.00076
S16 -0.00054 -0.00015 0.00016
S17 -0.00352 -0.00004 0.00288
S18 -0.00164 0.00102 0.00036
S19 0.00145 0.00034 0.00060
S20 -0.00080 0.00043 -0.00041
S21 -0.00116 -0.00040 -0.00035
S22 0.00105 0.00089 0.00251
S23 -0.04136 0.02313 -0.05419
S24 -0.00024 -0.00086 -0.00090
Ca1 0.00054 0.00028 -0.00136
Ca2 -0.00126 -0.00095 -0.00196
Se1 0.00035 -0.00123 -0.00081
Se2 -0.00060 -0.00049 -0.00047
Se3 0.00055 0.00100 0.00001
Se4 -0.00068 0.00095 -0.00154
Se5 -0.00120 0.00052 0.00189
Se6 0.00038 0.00104 0.00110
Se7 -0.01682 0.03068 0.01339
Se8 0.00317 0.00192 -0.00081
Hf1 0.00054 0.00021 -0.00099
Hf2 -0.00358 -0.00055 0.00317
Hf3 -0.00041 -0.00046 -0.00100

S12 moved by 0.00402 0.01445 -0.00001
S1 0.00189 0.00060 0.00125
S2 -0.00910 -0.00263 -0.00002
S3 0.00091 -0.00122 -0.00169
S4 0.00027 -0.00087 0.00063
S5 -0.00014 0.00036 0.00022
S6 0.00063 0.00058 0.00029
S7 -0.00010 0.00110 0.00078
S8 0.00110 0.00005 -0.00014
S9 -0.00036 -0.00034 0.00030
S10 0.06548 0.02087 -0.02770
S11 -0.00047 -0.00074 0.00004
S12 -0.02977 -0.06716 0.06232
S13 0.00179 0.00090 -0.00067
S14 0.00186 -0.00032 0.00020
S15 -0.00125 0.00301 -0.00206
S16 -0.00085 0.00013 -0.00007
S17 -0.00227 0.00045 0.00337
S18 0.00034 0.00000 -0.00031
S19 0.00058 0.00027 0.00084
S20 -0.00114 0.00019 -0.00088
S21 -0.00114 -0.00009 -0.00023
S22 -0.00067 0.00023 0.00235
S23 -0.01152 0.02763 -0.02374
S24 0.00068 -0.00038 -0.00054
Ca1 0.00089 -0.00001 -0.00108
Ca2 0.00027 0.00128 -0.00322
Se1 0.00084 -0.00154 -0.00130
Se2 -0.00062 -0.00055 -0.00062
Se3 0.00049 0.00075 -0.00014
Se4 -0.00058 0.00071 -0.00180
Se5 -0.00181 0.00088 0.00125
Se6 0.00015 0.00075 0.00083
Se7 -0.01253 0.01014 0.00139
Se8 0.00154 0.00097 -0.00357
Hf1 0.00042 0.00012 -0.00076
Hf2 -0.00408 0.00485 -0.00582
Hf3 -0.00175 -0.00098 0.00028

S12 moved by -0.00402 -0.01445 0.00001
S1 0.00120 0.00046 0.00090
S2 0.00515 0.00185 -0.00427
S3 0.00017 0.00022 0.00011
S4 0.00010 -0.00119 -0.00008
S5 -0.00004 0.00062 -0.00002
S6 0.00058 0.00048 0.00053
S7 -0.00027 0.00036 0.00071
S8 -0.00151 -0.00196 -0.00133
S9 -0.00029 -0.00067 -0.00054
S10 -0.06367 -0.01993 0.02871
S11 -0.00030 -0.00079 0.00025
S12 0.02742 0.06798 -0.06394
S13 0.00042 -0.00127 0.00044
S14 -0.00210 -0.00134 -0.00038
S15 0.00093 -0.00350 0.00397
S16 -0.00072 -0.00151 -0.00053
S17 -0.00364 -0.00078 0.00262
S18 -0.00044 0.00052 0.00055
S19 0.00071 0.00041 0.00009
S20 -0.00158 0.00103 -0.00018
S21 -0.00151 -0.00088 -0.00062
S22 0.00028 -0.00025 0.00145
S23 0.01261 -0.02654 0.02370
S24 -0.00037 -0.00091 -0.00033
Ca1 -0.00024 0.00075 -0.00084
Ca2 -0.00236 -0.00077 0.00307
Se1 0.00015 -0.00165 0.00008
Se2 0.00001 0.00045 0.00011
Se3 0.00064 0.00102 0.00005
Se4 -0.00066 0.00062 -0.00208
Se5 -0.00053 -0.00183 0.00227
Se6 0.00278 0.00063 0.00107
Se7 0.01656 -0.01057 -0.00457
Se8 0.00322 0.00129 0.00170
Hf1 0.00053 0.00027 0.00048
Hf2 0.00519 -0.00379 0.00639
Hf3 0.00156 0.00117 0.00048

S12 moved by 0.00014 0.00325 0.01464
S1 0.00123 0.00027 0.00094
S2 -0.00539 -0.00763 -0.00173
S3 -0.00022 0.00086 -0.00180
S4 0.00014 -0.00140 -0.00063
S5 0.00024 0.00069 -0.00030
S6 0.00074 0.00029 0.00023
S7 -0.00009 0.00089 0.00054
S8 0.00057 0.00087 -0.00026
S9 -0.00028 -0.00075 -0.00098
S10 -0.06039 -0.00867 0.04851
S11 -0.00032 -0.00075 -0.00075
S12 0.03739 0.03743 -0.16485
S13 -0.00044 0.00052 0.00107
S14 0.00150 -0.00118 -0.00177
S15 -0.00049 0.00080 -0.00043
S16 -0.00133 -0.00153 -0.00235
S17 -0.00047 0.00152 0.00221
S18 -0.00152 0.00050 -0.00020
S19 0.00096 0.00030 0.00065
S20 -0.00081 0.00119 -0.00079
S21 -0.00116 -0.00040 -0.00014
S22 -0.00060 0.00088 0.00113
S23 0.04290 -0.03505 0.10436
S24 0.00005 -0.00064 -0.00010
Ca1 0.00024 0.00032 0.00011
Ca2 -0.00101 0.00077 0.00511
Se1 0.00115 -0.00184 -0.00114
Se2 -0.00104 0.00008 -0.00026
Se3 0.00062 0.00063 -0.00018
Se4 -0.00191 -0.00006 -0.00229
Se5 -0.00150 -0.00122 0.00291
Se6 0.00092 -0.00024 0.00076
Se7 -0.01375 0.03026 0.00757
Se8 0.00249 -0.00149 0.00319
Hf1 0.00048 0.00017 0.00258
Hf2 0.00132 -0.01662 -0.00240
Hf3 -0.00018 0.00022 0.00149

S12 moved by -0.00014 -0.00325 -0.01464
S1 0.00185 0.00077 0.00119
S2 0.00176 0.00619 -0.00272
S3 0.00122 -0.00185 0.00017
S4 0.00023 -0.00067 0.00115
S5 -0.00040 0.00029 0.00047
S6 0.00049 0.00077 0.00058
S7 -0.00027 0.00059 0.00094
S8 -0.00095 -0.00272 -0.00118
S9 -0.00036 -0.00027 0.00070
S10 0.05876 0.00890 -0.04623
S11 -0.00045 -0.00078 0.00099
S12 -0.03355 -0.03978 0.16915
S13 0.00275 -0.00093 -0.00131
S14 -0.00189 -0.00050 0.00165
S15 0.00018 -0.00108 0.00225
S16 -0.00023 0.00018 0.00172
S17 -0.00535 -0.00180 0.00377
S18 0.00140 0.00002 0.00045
S19 0.00036 0.00038 0.00027
S20 -0.00191 0.00002 -0.00029
S21 -0.00148 -0.00059 -0.00072
S22 0.00020 -0.00087 0.00261
S23 -0.04432 0.04071 -0.11102
S24 0.00023 -0.00066 -0.00077
Ca1 0.00044 0.00039 -0.00198
Ca2 -0.00120 -0.00019 -0.00514
Se1 -0.00015 -0.00134 -0.00010
Se2 0.00041 -0.00012 -0.00022
Se3 0.00052 0.00113 0.00008
Se4 0.00060 0.00135 -0.00163
Se5 -0.00087 0.00026 0.00061
Se6 0.00198 0.00157 0.00111
Se7 0.01730 -0.03091 -0.01102
Se8 0.00229 0.00365 -0.00495
Hf1 0.00047 0.00022 -0.00276
Hf2 0.00005 0.01776 0.00283
Hf3 -0.00011 -0.00012 -0.00067

S13 moved by 0.01500 0.00000 -0.00001
S1 0.00155 0.00026 0.00131
S2 -0.00263 -0.00164 -0.00046
S3 0.00761 0.01492 -0.01158
S4 0.00009 -0.00095 0.00050
S5 -0.00055 -0.00274 0.00181
S6 0.00193 0.00027 0.00205
S7 0.00077 0.00033 0.00034
S8 0.00086 -0.00194 -0.00259
S9 -0.00026 -0.00054 -0.00012
S10 0.00059 0.00082 0.00060
S11 -0.00056 -0.00089 0.00042
S12 0.00003 0.00118 -0.00253
S13 -0.10894 -0.03322 0.02471
S14 0.06316 0.01042 -0.04341
S15 0.00012 -0.00119 -0.00621
S16 -0.00172 -0.00191 -0.00096
S17 -0.00283 0.00005 0.00276
S18 -0.01516 0.00573 0.00132
S19 0.00262 -0.00039 0.00179
S20 0.00637 -0.00045 -0.00465
S21 -0.00131 -0.00037 -0.00055
S22 -0.00021 -0.00024 0.00211
S23 0.00769 -0.00614 -0.00020
S24 -0.00013 -0.00058 -0.00076
Ca1 -0.00080 0.00118 0.00053
Ca2 0.00074 -0.00152 0.00097
Se1 0.00036 -0.00166 -0.00051
Se2 -0.00015 -0.00032 -0.00048
Se3 0.00065 0.00074 0.00016
Se4 -0.00076 0.00066 -0.00164
Se5 -0.00103 -0.00055 0.00191
Se6 0.00114 0.00101 0.00127
Se7 0.00380 0.00112 -0.00105
Se8 0.00257 0.00104 -0.00109
Hf1 -0.00003 0.00121 -0.00014
Hf2 0.03023 0.01058 0.02870
Hf3 0.00422 0.00569 0.00565

S13 moved by -0.01500 0.00000 0.00001
S1 0.00155 0.00080 0.00085
S2 -0.00115 0.00031 -0.00395
S3 -0.00634 -0.01692 0.00974
S4 0.00028 -0.00111 0.00006
S5 0.00034 0.00374 -0.00150
S6 -0.00077 0.00077 -0.00127
S7 -0.00112 0.00109 0.00115
S8 -0.00128 0.00007 0.00111
S9 -0.00038 -0.00048 -0.00011
S10 0.00107 -0.00040 0.00018
S11 -0.00022 -0.00064 -0.00012
S12 -0.00233 0.00041 0.00094
S13 0.10983 0.03506 -0.02850
S14 -0.06507 -0.01406 0.04557
S15 -0.00053 0.00052 0.00804
S16 0.00012 0.00049 0.00036
S17 -0.00307 -0.00035 0.00320
S18 0.01495 -0.00568 -0.00092
S19 -0.00126 0.00112 -0.00075
S20 -0.00902 0.00179 0.00343
S21 -0.00132 -0.00061 -0.00031
S22 -0.00018 0.00023 0.00166
S23 -0.00664 0.00744 0.00046
S24 0.00043 -0.00066 -0.00014
Ca1 0.00146 -0.00035 -0.00242
Ca2 -0.00276 0.00194 -0.00115
Se1 0.00064 -0.00152 -0.00075
Se2 -0.00048 0.00026 -0.00001
Se3 0.00048 0.00103 -0.00025
Se4 -0.00050 0.00064 -0.00222
Se5 -0.00134 -0.00041 0.00162
Se6 0.00177 0.00033 0.00063
Se7 0.00012 -0.00167 -0.00226
Se8 0.00222 0.00115 -0.00075
Hf1 0.00095 -0.00081 -0.00015
Hf2 -0.02628 -0.00825 -0.02665
Hf3 -0.00419 -0.00528 -0.00479

S13 moved by 0.00402 0.01445 -0.00001
S1 0.00151 0.00048 0.00123
S2 -0.00141 -0.00204 -0.00297
S3 0.01916 0.18292 0.07065
S4 0.00014 -0.00106 0.00046
S5 -0.00084 0.00103 -0.00023
S6 0.00054 0.00009 0.00009
S7 0.00065 0.00060 0.00056
S8 0.00002 0.00015 -0.00105
S9 -0.00022 -0.00029 -0.00031
S10 0.00050 -0.00013 -0.00003
S11 -0.00011 -0.00110 0.00090
S12 -0.00136 0.00215 -0.00085
S13 -0.06104 -0.22911 -0.03883
S14 0.02514 0.00561 -0.02233
S15 0.00626 0.00354 -0.00499
S16 -0.00007 -0.00120 -0.00011
S17 -0.00299 0.00011 0.00260
S18 0.00014 0.03161 -0.00165
S19 0.00119 -0.00117 0.00052
S20 0.00123 -0.00139 -0.00183
S21 -0.00124 -0.00043 -0.00051
S22 -0.00016 -0.00011 0.00190
S23 -0.00354 0.00076 -0.00077
S24 -0.00031 -0.00113 -0.00013
Ca1 -0.00078 0.00325 -0.00894
Ca2 -0.00015 -0.00025 0.00096
Se1 0.00048 -0.00262 -0.00055
Se2 -0.00052 -0.00012 -0.00045
Se3 0.00055 0.00080 0.00024
Se4 -0.00062 0.00053 -0.00156
Se5 -0.00130 0.00065 0.00158
Se6 0.00180 0.00143 0.00215
Se7 0.00010 0.00166 -0.00399
Se8 0.00253 0.00107 -0.00092
Hf1 -0.00004 0.00037 -0.00043
Hf2 0.01427 0.00260 0.00898
Hf3 0.00050 0.00073 0.00062

S13 moved by -0.00402 -0.01445 0.00001
S1 0.00158 0.00059 0.00092
S2 -0.00229 0.00068 -0.00157
S3 -0.01635 -0.17070 -0.06637
S4 0.00023 -0.00100 0.00010
S5 0.00070 -0.00008 0.00050
S6 0.00067 0.00100 0.00071
S7 -0.00101 0.00085 0.00092
S8 -0.00041 -0.00195 -0.00038
S9 -0.00041 -0.00072 0.00006
S10 0.00112 0.00053 0.00080
S11 -0.00064 -0.00044 -0.00060
S12 -0.00093 -0.00053 -0.00081
S13 0.06356 0.21739 0.03090
S14 -0.02775 -0.00869 0.02414
S15 -0.00651 -0.00405 0.00692
S16 -0.00148 -0.00019 -0.00047
S17 -0.00291 -0.00043 0.00336
S18 -0.00044 -0.03171 0.00212
S19 0.00010 0.00174 0.00032
S20 -0.00385 0.00257 0.00075
S21 -0.00141 -0.00055 -0.00036
S22 -0.00023 0.00008 0.00186
S23 0.00460 0.00064 0.00113
S24 0.00062 -0.00015 -0.00079
Ca1 0.00141 -0.00246 0.00685
Ca2 -0.00190 0.00076 -0.00111
Se1 0.00052 -0.00060 -0.00069
Se2 -0.00009 0.00004 -0.00003
Se3 0.00059 0.00097 -0.00034
Se4 -0.00063 0.00077 -0.00230
Se5 -0.00106 -0.00158 0.00191
Se6 0.00109 -0.00010 -0.00031
Se7 0.00367 -0.00212 0.00065
Se8 0.00224 0.00116 -0.00089
Hf1 0.00097 0.00000 0.00016
Hf2 -0.01269 -0.00114 -0.00810
Hf3 -0.00066 -0.00059 0.00007

S13 moved by 0.00014 0.00325 0.01464
S1 0.00138 0.00027 0.00107
S2 -0.00193 -0.00152 -0.00214
S3 0.00337 0.10539 0.06128
S4 0.00024 -0.00123 0.00032
S5 0.00243 -0.00254 0.00490
S6 0.00390 0.00125 0.00082
S7 -0.00072 0.00052 0.00025
S8 0.00051 0.00027 0.00005
S9 -0.00030 -0.00043 -0.00037
S10 0.00050 -0.00047 -0.00073
S11 -0.00023 -0.00069 0.00038
S12 -0.00154 0.00059 0.00058
S13 0.01911 -0.09307 -0.15061
S14 -0.04723 -0.02212 0.06296
S15 -0.00068 0.00021 0.00650
S16 0.00082 0.00032 -0.00003
S17 -0.00266 0.00023 0.00336
S18 0.00348 0.01172 -0.00274
S19 0.00567 0.00296 -0.00030
S20 -0.00028 0.00187 -0.00144
S21 -0.00123 -0.00038 -0.00002
S22 -0.00025 0.00034 0.00217
S23 0.00077 0.00011 -0.00054
S24 0.00034 -0.00119 -0.00135
Ca1 0.00102 -0.00561 -0.00157
Ca2 -0.00226 0.00192 -0.00045
Se1 0.00060 -0.00209 -0.00072
Se2 -0.00089 0.00051 -0.00055
Se3 0.00072 0.00100 -0.00019
Se4 -0.00064 0.00048 -0.00165
Se5 -0.00111 0.00019 0.00149
Se6 0.00221 0.00147 0.00323
Se7 0.00639 0.00389 0.00616
Se8 0.00274 0.00039 -0.00116
Hf1 0.00058 0.00047 -0.00036
Hf2 0.00915 -0.00086 0.01211
Hf3 -0.00399 -0.00418 -0.00074

S13 moved by -0.00014 -0.00325 -0.01464
S1 0.00172 0.00079 0.00107
S2 -0.00178 0.00019 -0.00242
S3 -0.00183 -0.10207 -0.06221
S4 0.00012 -0.00082 0.00023
S5 -0.00266 0.00359 -0.00478
S6 -0.00280 -0.00017 -0.00004
S7 0.00037 0.00093 0.00122
S8 -0.00090 -0.00211 -0.00149
S9 -0.00034 -0.00058 0.00014
S10 0.00117 0.00091 0.00146
S11 -0.00054 -0.00084 -0.00010
S12 -0.00074 0.00099 -0.00218
S13 -0.01568 0.08894 0.14859
S14 0.04523 0.01932 -0.06235
S15 0.00025 -0.00077 -0.00458
S16 -0.00243 -0.00171 -0.00057
S17 -0.00325 -0.00054 0.00258
S18 -0.00367 -0.01091 0.00311
S19 -0.00431 -0.00225 0.00123
S20 -0.00238 -0.00068 0.00030
S21 -0.00141 -0.00060 -0.00084
S22 -0.00014 -0.00035 0.00160
S23 0.00020 0.00133 0.00087
S24 -0.00005 -0.00013 0.00047
Ca1 -0.00041 0.00641 -0.00032
Ca2 0.00021 -0.00144 0.00028
Se1 0.00040 -0.00110 -0.00053
Se2 0.00026 -0.00057 0.00007
Se3 0.00041 0.00077 0.00010
Se4 -0.00062 0.00083 -0.00221
Se5 -0.00125 -0.00116 0.00204
Se6 0.00070 -0.00014 -0.00137
Se7 -0.00236 -0.00433 -0.00906
Se8 0.00204 0.00182 -0.00066
Hf1 0.00036 -0.00010 0.00006
Hf2 -0.00779 0.00212 -0.01120
Hf3 0.00392 0.00444 0.00149

S14 moved by 0.01500 0.00000 -0.00001
S1 0.00142 0.00048 0.00096
S2 -0.00192 -0.00001 -0.00264
S3 -0.00210 0.00137 0.01141
S4 0.00018 -0.00103 -0.00014
S5 0.00026 0.00031 -0.00042
S6 0.00186 0.00056 -0.00039
S7 -0.00065 0.00133 0.00089
S8 0.00118 -0.00094 -0.00126
S9 -0.00060 -0.00042 -0.00028
S10 -0.00019 -0.00101 -0.00035
S11 -0.00016 -0.00080 0.00018
S12 -0.00052 0.00265 0.00047
S13 0.06633 0.01036 -0.05158
S14 -0.11723 0.03791 0.07090
S15 0.00589 0.00452 -0.00250
S16 0.00039 0.00045 -0.00080
S17 -0.00325 -0.00084 0.00312
S18 0.04929 -0.06151 -0.01515
S19 -0.01014 0.00643 -0.00819
S20 -0.00009 -0.00222 0.00095
S21 -0.00137 -0.00053 -0.00051
S22 -0.00019 -0.00018 0.00187
S23 0.00343 0.00054 0.00035
S24 0.00079 -0.00262 0.00126
Ca1 0.00109 0.00103 -0.00395
Ca2 -0.00198 0.00054 -0.00088
Se1 0.00059 -0.00141 -0.00067
Se2 -0.00003 -0.00013 -0.00016
Se3 0.00051 0.00106 -0.00023
Se4 -0.00072 0.00060 -0.00267
Se5 -0.00141 -0.00043 0.00204
Se6 0.00133 0.00060 0.00079
Se7 0.00425 -0.00013 0.00006
Se8 0.00223 0.00153 -0.00070
Hf1 0.00104 0.00006 0.00038
Hf2 0.00352 0.00481 -0.00516
Hf3 -0.00303 -0.00297 0.00298

S14 moved by -0.01500 0.00000 0.00001
S1 0.00167 0.00057 0.00119
S2 -0.00179 -0.00132 -0.00186
S3 0.00314 -0.00251 -0.01287
S4 0.00019 -0.00102 0.00069
S5 -0.00044 0.00067 0.00063
S6 -0.00065 0.00050 0.00121
S7 0.00029 0.00012 0.00061
S8 -0.00164 -0.00083 -0.00015
S9 -0.00004 -0.00060 0.00005
S10 0.00187 0.00147 0.00113
S11 -0.00060 -0.00073 0.00011
S12 -0.00174 -0.00112 -0.00215
S13 -0.06191 -0.00885 0.04877
S14 0.11510 -0.04058 -0.06792
S15 -0.00613 -0.00505 0.00437
S16 -0.00195 -0.00182 0.00020
S17 -0.00265 0.00055 0.00282
S18 -0.04982 0.06110 0.01480
S19 0.01134 -0.00565 0.00922
S20 -0.00250 0.00337 -0.00210
S21 -0.00128 -0.00045 -0.00036
S22 -0.00020 0.00016 0.00189
S23 -0.00257 0.00083 -0.00001
S24 -0.00048 0.00132 -0.00212
Ca1 -0.00043 -0.00030 0.00200
Ca2 -0.00006 -0.00003 0.00072
Se1 0.00041 -0.00178 -0.00059
Se2 -0.00059 0.00006 -0.00032
Se3 0.00062 0.00071 0.00014
Se4 -0.00053 0.00070 -0.00119
Se5 -0.00096 -0.00054 0.00149
Se6 0.00157 0.00075 0.00110
Se7 -0.00033 -0.00035 -0.00325
Se8 0.00257 0.00067 -0.00113
Hf1 -0.00009 0.00033 -0.00066
Hf2 -0.00225 -0.00352 0.00572
Hf3 0.00286 0.00314 -0.00220

S14 moved by 0.00402 0.01445 -0.00001
S1 0.00151 0.00051 0.00135
S2 -0.00136 0.00007 -0.00213
S3 0.00480 0.01077 0.00181
S4 0.00036 -0.00113 0.00053
S5 0.00023 0.00050 -0.00049
S6 0.00071 0.00058 -0.00003
S7 -0.00152 0.00071 0.00209
S8 -0.00305 0.00386 -0.00288
S9 -0.00017 -0.00058 -0.00019
S10 0.00006 -0.00001 0.00022
S11 -0.00028 -0.00061 0.00032
S12 0.00035 0.00142 -0.00087
S13 0.03112 0.00713 -0.03596
S14 0.00332 -0.17071 -0.01493
S15 -0.00014 0.00148 0.00126
S16 0.00060 0.00018 -0.00047
S17 -0.00352 -0.00047 0.00262
S18 -0.05161 0.13044 0.01459
S19 0.01238 0.01282 0.03818
S20 -0.00308 -0.00091 0.00031
S21 -0.00134 -0.00047 -0.00042
S22 -0.00015 -0.00008 0.00206
S23 0.00124 0.00141 0.00020
S24 0.00172 0.00087 -0.00601
Ca1 0.00004 -0.00171 -0.00108
Ca2 -0.00232 0.00095 0.00053
Se1 0.00062 -0.00149 -0.00080
Se2 -0.00029 -0.00018 -0.00036
Se3 0.00069 0.00100 -0.00002
Se4 -0.00046 0.00079 -0.00191
Se5 -0.00132 -0.00059 0.00219
Se6 0.00149 0.00070 0.00052
Se7 0.00241 -0.00016 -0.00271
Se8 0.00226 0.00098 -0.00064
Hf1 0.00115 0.00027 -0.00075
Hf2 0.00498 0.00274 0.00148
Hf3 -0.00140 -0.00110 0.00237

S14 moved by -0.00402 -0.01445 0.00001
S1 0.00158 0.00055 0.00080
S2 -0.00233 -0.00139 -0.00236
S3 -0.00332 -0.01132 -0.00357
S4 0.00000 -0.00092 0.00001
S5 -0.00037 0.00048 0.00069
S6 0.00049 0.00049 0.00083
S7 0.00115 0.00076 -0.00065
S8 0.00256 -0.00561 0.00142
S9 -0.00048 -0.00043 -0.00004
S10 0.00157 0.00043 0.00058
S11 -0.00049 -0.00092 -0.00005
S12 -0.00268 0.00013 -0.00081
S13 -0.02682 -0.00575 0.03381
S14 -0.00999 0.17623 0.02055
S15 -0.00001 -0.00198 0.00064
S16 -0.00218 -0.00153 -0.00015
S17 -0.00238 0.00014 0.00332
S18 0.05539 -0.13911 -0.01755
S19 -0.01102 -0.01228 -0.03762
S20 0.00049 0.00204 -0.00139
S21 -0.00131 -0.00052 -0.00045
S22 -0.00024 0.00007 0.00170
S23 -0.00013 -0.00009 0.00012
S24 -0.00136 -0.00223 0.00518
Ca1 0.00060 0.00234 -0.00070
Ca2 0.00021 -0.00042 -0.00071
Se1 0.00038 -0.00169 -0.00046
Se2 -0.00032 0.00012 -0.00012
Se3 0.00044 0.00077 -0.00008
Se4 -0.00079 0.00052 -0.00197
Se5 -0.00105 -0.00037 0.00135
Se6 0.00141 0.00065 0.00136
Se7 0.00147 -0.00033 -0.00054
Se8 0.00252 0.00123 -0.00118
Hf1 -0.00019 0.00009 0.00050
Hf2 -0.00398 -0.00135 -0.00090
Hf3 0.00120 0.00122 -0.00154

S14 moved by 0.00014 0.00325 0.01464
S1 0.00143 0.00055 0.00119
S2 -0.00028 -0.00001 -0.00149
S3 0.00446 -0.00177 -0.01307
S4 0.00014 -0.00116 0.00031
S5 0.00002 0.00028 0.00107
S6 0.00033 0.00043 0.00008
S7 -0.00235 0.00137 0.00365
S8 -0.00188 -0.00011 -0.00261
S9 -0.00036 -0.00053 -0.00030
S10 0.00126 0.00077 0.00030
S11 -0.00048 -0.00060 0.00029
S12 -0.00031 0.00100 -0.00265
S13 -0.03850 -0.01025 0.06002
S14 0.07364 -0.07729 -0.10787
S15 -0.00708 -0.00311 0.00070
S16 -0.00083 -0.00145 -0.00074
S17 -0.00314 -0.00067 0.00584
S18 -0.03162 0.06740 0.03229
S19 -0.00627 0.01815 0.02566
S20 0.00021 -0.00169 -0.00048
S21 -0.00125 -0.00037 -0.00036
S22 -0.00030 0.00000 0.00207
S23 0.00126 0.00046 0.00056
S24 0.00448 0.00344 -0.00423
Ca1 0.00010 0.00104 -0.00116
Ca2 -0.00047 -0.00112 0.00040
Se1 0.00061 -0.00234 -0.00044
Se2 -0.00043 -0.00015 -0.00045
Se3 0.00056 0.00077 0.00007
Se4 -0.00055 0.00145 -0.00121
Se5 -0.00144 -0.00020 0.00098
Se6 0.00189 0.00023 0.00059
Se7 0.00287 -0.00047 -0.00300
Se8 0.00190 0.00099 -0.00079
Hf1 0.00131 0.00070 -0.00045
Hf2 -0.00033 0.00214 0.00173
Hf3 0.00141 0.00211 0.00350

S14 moved by -0.00014 -0.00325 -0.01464
S1 0.00166 0.00051 0.00095
S2 -0.00339 -0.00131 -0.00302
S3 -0.00335 0.00087 0.01159
S4 0.00024 -0.00090 0.00025
S5 -0.00020 0.00070 -0.00089
S6 0.00089 0.00063 0.00074
S7 0.00204 0.00007 -0.00220
S8 0.00147 -0.00175 0.00111
S9 -0.00028 -0.00048 0.00006
S10 0.00040 -0.00036 0.00047
S11 -0.00029 -0.00093 -0.00001
S12 -0.00196 0.00060 0.00100
S13 0.04174 0.01070 -0.06063
S14 -0.07650 0.07841 0.10830
S15 0.00683 0.00256 0.00121
S16 -0.00073 0.00008 0.00013
S17 -0.00278 0.00032 0.00021
S18 0.03240 -0.07004 -0.03203
S19 0.00807 -0.01797 -0.02502
S20 -0.00290 0.00291 -0.00050
S21 -0.00140 -0.00061 -0.00050
S22 -0.00008 -0.00001 0.00170
S23 -0.00012 0.00090 -0.00021
S24 -0.00429 -0.00477 0.00327
Ca1 0.00056 -0.00033 -0.00070
Ca2 -0.00162 0.00164 -0.00055
Se1 0.00041 -0.00087 -0.00082
Se2 -0.00019 0.00009 -0.00004
Se3 0.00057 0.00100 -0.00017
Se4 -0.00070 -0.00012 -0.00264
Se5 -0.00094 -0.00075 0.00251
Se6 0.00102 0.00112 0.00130
Se7 0.00101 0.00000 -0.00028
Se8 0.00285 0.00122 -0.00102
Hf1 -0.00038 -0.00032 0.00019
Hf2 0.00153 -0.00088 -0.00102
Hf3 -0.00161 -0.00191 -0.00272

S15 moved by 0.01500 0.00000 -0.00001
S1 0.00101 0.00074 0.00036
S2 -0.00413 -0.00079 -0.00558
S3 0.00652 -0.00306 -0.00944
S4 0.00013 -0.00039 -0.00046
S5 0.00851 0.00190 -0.00516
S6 0.00800 0.00163 -0.00439
S7 -0.00208 0.00228 0.00019
S8 0.00025 -0.00092 0.00249
S9 -0.00049 -0.00028 -0.00154
S10 0.00142 0.00049 0.00083
S11 0.00118 -0.00047 0.00097
S12 -0.00290 0.00018 -0.00101
S13 0.00152 0.00629 -0.00210
S14 0.00572 -0.00259 -0.00672
S15 -0.13715 -0.01738 0.00470
S16 0.01354 0.00995 -0.00429
S17 -0.00290 -0.00019 0.00303
S18 -0.00014 -0.00050 0.00176
S19 -0.00012 0.00001 -0.00001
S20 0.00361 0.00520 0.01148
S21 -0.00058 -0.00023 -0.00105
S22 -0.00012 -0.00009 0.00155
S23 0.00243 -0.00004 0.00340
S24 0.00020 -0.00089 -0.00006
Ca1 0.01132 -0.01243 -0.00042
Ca2 0.01596 -0.01620 -0.00349
Se1 0.00036 -0.00198 -0.00025
Se2 -0.00033 -0.00001 0.00015
Se3 0.00103 0.00044 0.00269
Se4 -0.00049 0.00064 -0.00206
Se5 -0.00140 -0.00009 0.00148
Se6 0.00164 0.00060 0.00080
Se7 0.00165 -0.00147 -0.00039
Se8 0.00208 0.00126 -0.00076
Hf1 0.00144 -0.00193 0.00331
Hf2 0.01836 0.00225 0.00483
Hf3 0.04498 0.02805 0.00514

S15 moved by -0.01500 0.00000 0.00001
S1 0.00208 0.00031 0.00179
S2 0.00035 -0.00051 0.00093
S3 -0.00549 0.00216 0.00802
S4 0.00024 -0.00164 0.00103
S5 -0.00845 -0.00092 0.00527
S6 -0.00676 -0.00059 0.00517
S7 0.00169 -0.00089 0.00130
S8 -0.00070 -0.00101 -0.00397
S9 -0.00015 -0.00073 0.00131
S10 0.00022 -0.00006 -0.00007
S11 -0.00195 -0.00106 -0.00071
S12 0.00061 0.00146 -0.00064
S13 0.00086 -0.00680 0.00177
S14 -0.00629 0.00088 0.00687
S15 0.13463 0.01373 -0.00229
S16 -0.01497 -0.01126 0.00365
S17 -0.00301 -0.00011 0.00294
S18 0.00000 0.00106 -0.00154
S19 0.00143 0.00067 0.00093
S20 -0.00622 -0.00397 -0.01237
S21 -0.00206 -0.00076 0.00018
S22 -0.00026 0.00008 0.00220
S23 -0.00137 0.00140 -0.00317
S24 0.00009 -0.00042 -0.00081
Ca1 -0.01150 0.01411 -0.00176
Ca2 -0.01768 0.01596 0.00315
Se1 0.00064 -0.00121 -0.00100
Se2 -0.00029 -0.00004 -0.00063
Se3 0.00009 0.00133 -0.00280
Se4 -0.00077 0.00067 -0.00181
Se5 -0.00097 -0.00086 0.00205
Se6 0.00127 0.00074 0.00110
Se7 0.00221 0.00096 -0.00287
Se8 0.00270 0.00094 -0.00107
Hf1 -0.00047 0.00229 -0.00355
Hf2 -0.01710 -0.00095 -0.00412
Hf3 -0.04264 -0.02498 -0.00449

S15 moved by 0.00402 0.01445 -0.00001
S1 0.00116 0.00064 0.00032
S2 -0.00464 0.00033 -0.00438
S3 -0.00043 -0.00193 0.00128
S4 0.00034 0.00203 0.00153
S5 0.00115 -0.00202 -0.00167
S6 0.00516 0.00028 -0.00434
S7 0.00145 0.01209 -0.00289
S8 0.00611 0.00552 0.01213
S9 0.00002 0.00057 0.00041
S10 0.00167 0.00071 -0.00060
S11 0.00024 -0.00111 -0.00085
S12 -0.00247 0.00409 -0.00066
S13 0.00039 0.00557 -0.00104
S14 0.00602 -0.00086 -0.00479
S15 -0.05363 -0.11534 -0.00300
S16 0.00873 0.01484 -0.00426
S17 -0.00274 -0.00004 0.00292
S18 -0.00088 -0.00119 0.00089
S19 0.00021 0.00040 0.00045
S20 -0.00154 0.00242 0.00505
S21 -0.00115 -0.00044 -0.00054
S22 -0.00019 0.00011 0.00111
S23 -0.00104 0.00158 -0.00814
S24 0.00113 -0.00086 -0.00263
Ca1 -0.01163 0.01243 -0.00430
Ca2 -0.01088 0.01237 0.00004
Se1 0.00044 -0.00162 -0.00029
Se2 -0.00027 0.00022 0.00013
Se3 0.00047 0.00091 0.00041
Se4 -0.00067 0.00069 -0.00204
Se5 -0.00120 -0.00042 0.00130
Se6 0.00158 0.00046 0.00084
Se7 0.00249 -0.00211 0.00007
Se8 0.00238 0.00088 -0.00110
Hf1 -0.00003 -0.00179 0.00456
Hf2 0.00917 0.01447 0.00749
Hf3 0.04308 0.03611 0.00657

S15 moved by -0.00402 -0.01445 0.00001
S1 0.00193 0.00042 0.00182
S2 0.00086 -0.00164 -0.00029
S3 0.00157 0.00092 -0.00294
S4 0.00004 -0.00410 -0.00100
S5 -0.00136 0.00297 0.00185
S6 -0.00392 0.00077 0.00512
S7 -0.00178 -0.01046 0.00428
S8 -0.00640 -0.00722 -0.01335
S9 -0.00067 -0.00158 -0.00066
S10 -0.00001 -0.00027 0.00137
S11 -0.00099 -0.00042 0.00114
S12 0.00026 -0.00258 -0.00087
S13 0.00186 -0.00598 0.00081
S14 -0.00642 -0.00083 0.00473
S15 0.04926 0.11300 0.00530
S16 -0.01021 -0.01607 0.00362
S17 -0.00317 -0.00027 0.00305
S18 0.00076 0.00172 -0.00062
S19 0.00107 0.00027 0.00045
S20 -0.00122 -0.00128 -0.00610
S21 -0.00148 -0.00054 -0.00034
S22 -0.00019 -0.00013 0.00265
S23 0.00208 -0.00017 0.00843
S24 -0.00084 -0.00046 0.00174
Ca1 0.01187 -0.01161 0.00226
Ca2 0.00941 -0.01240 -0.00036
Se1 0.00057 -0.00158 -0.00096
Se2 -0.00035 -0.00028 -0.00061
Se3 0.00067 0.00087 -0.00048
Se4 -0.00058 0.00062 -0.00183
Se5 -0.00117 -0.00053 0.00224
Se6 0.00132 0.00089 0.00106
Se7 0.00135 0.00161 -0.00332
Se8 0.00240 0.00133 -0.00072
Hf1 0.00098 0.00218 -0.00480
Hf2 -0.00784 -0.01337 -0.00679
Hf3 -0.03967 -0.03379 -0.00589

S15 moved by 0.00014 0.00325 0.01464
S1 0.00222 0.00067 0.00209
S2 0.00306 -0.00177 0.00863
S3 -0.00670 0.00215 0.00335
S4 -0.00051 0.00198 0.00289
S5 -0.00084 -0.00093 0.00188
S6 -0.00880 -0.00299 0.00456
S7 0.00053 -0.00283 -0.00012
S8 0.00768 0.00557 0.00473
S9 -0.00003 -0.00034 0.00049
S10 0.00093 0.00004 0.00011
S11 -0.00096 -0.00101 0.00099
S12 -0.00117 -0.00155 -0.00143
S13 -0.00603 -0.00335 0.00628
S14 -0.00245 0.00051 -0.00128
S15 -0.00145 -0.03024 -0.11426
S16 0.00061 0.00103 -0.00040
S17 -0.00298 -0.00031 0.00321
S18 0.00099 0.00069 -0.00005
S19 -0.00002 0.00045 0.00083
S20 0.00367 0.00713 0.00246
S21 -0.00057 -0.00040 -0.00158
S22 -0.00044 -0.00009 0.00245
S23 0.00341 -0.00418 0.00604
S24 -0.00110 -0.00039 0.00069
Ca1 -0.00088 0.00150 0.00238
Ca2 -0.00598 0.00523 0.00268
Se1 0.00084 -0.00117 -0.00128
Se2 -0.00016 -0.00048 -0.00127
Se3 0.00247 0.00051 0.00358
Se4 -0.00091 0.00064 -0.00169
Se5 -0.00112 -0.00066 0.00201
Se6 0.00117 0.00078 0.00171
Se7 0.00219 0.00012 0.00040
Se8 0.00284 0.00105 -0.00129
Hf1 -0.00034 0.00087 -0.00095
Hf2 -0.00322 0.00870 0.05139
Hf3 0.01407 0.01305 0.00976

S15 moved by -0.00014 -0.00325 -0.01464
S1 0.00088 0.00039 0.00007
S2 -0.00670 0.00043 -0.01292
S3 0.00759 -0.00306 -0.00481
S4 0.00089 -0.00412 -0.00239
S5 0.00061 0.00192 -0.00166
S6 0.01015 0.00412 -0.00384
S7 -0.00093 0.00422 0.00167
S8 -0.00792 -0.00724 -0.00609
S9 -0.00061 -0.00067 -0.00072
S10 0.00072 0.00039 0.00066
S11 0.00020 -0.00052 -0.00069
S12 -0.00109 0.00309 -0.00020
S13 0.00822 0.00292 -0.00654
S14 0.00207 -0.00216 0.00116
S15 0.00120 0.02990 0.11131
S16 -0.00229 -0.00256 -0.00016
S17 -0.00292 0.00000 0.00276
S18 -0.00111 -0.00016 0.00031
S19 0.00131 0.00023 0.00008
S20 -0.00630 -0.00586 -0.00354
S21 -0.00207 -0.00058 0.00073
S22 0.00005 0.00008 0.00133
S23 -0.00229 0.00548 -0.00572
S24 0.00139 -0.00089 -0.00154
Ca1 0.00164 -0.00089 -0.00421
Ca2 0.00394 -0.00480 -0.00273
Se1 0.00017 -0.00202 0.00001
Se2 -0.00045 0.00040 0.00077
Se3 -0.00140 0.00127 -0.00375
Se4 -0.00035 0.00067 -0.00217
Se5 -0.00125 -0.00030 0.00152
Se6 0.00173 0.00057 0.00019
Se7 0.00168 -0.00062 -0.00358
Se8 0.00195 0.00115 -0.00054
Hf1 0.00131 -0.00051 0.00061
Hf2 0.00436 -0.00729 -0.04622
Hf3 -0.01435 -0.01297 -0.00920

S16 moved by 0.01500 0.00000 -0.00001
S1 0.00044 -0.00056 0.00022
S2 -0.00169 -0.00032 -0.00255
S3 0.00223 -0.00185 0.00062
S4 0.00088 -0.00400 0.00312
S5 -0.00466 0.00055 0.00182
S6 0.00156 0.00470 0.00487
S7 0.02211 0.00231 0.00818
S8 0.00402 0.00271 -0.00586
S9 0.00046 0.00291 -0.00652
S10 0.00099 0.00033 0.00054
S11 0.00496 -0.00501 -0.00714
S12 -0.00139 0.00079 -0.00140
S13 0.00020 0.00080 0.00134
S14 0.00102 0.00031 -0.00037
S15 0.01410 0.00559 0.00102
S16 -0.12709 -0.05910 -0.00228
S17 -0.00289 0.00008 0.00322
S18 0.00030 -0.00014 0.00005
S19 0.00847 0.00226 0.00268
S20 -0.00076 0.00138 -0.00334
S21 -0.00185 -0.00123 -0.00079
S22 -0.00048 -0.00072 0.00460
S23 0.00000 0.00139 0.00034
S24 0.00140 0.00419 0.00058
Ca1 0.01436 -0.00829 -0.00572
Ca2 -0.00003 -0.00007 -0.00020
Se1 0.00005 -0.00199 -0.00018
Se2 0.00017 -0.00014 -0.00049
Se3 0.00104 0.00270 -0.00110
Se4 -0.00055 0.00070 -0.00212
Se5 -0.00103 -0.00040 0.00162
Se6 0.00140 0.00082 0.00091
Se7 0.00188 -0.00032 -0.00209
Se8 0.00247 0.00080 -0.00098
Hf1 0.01536 0.00709 0.00968
Hf2 -0.00150 -0.00221 0.00191
Hf3 0.04406 0.04393 -0.00419

S16 moved by -0.01500 0.00000 0.00001
S1 0.00271 0.00164 0.00201
S2 -0.00203 -0.00100 -0.00196
S3 -0.00114 0.00082 -0.00217
S4 -0.00049 0.00189 -0.00253
S5 0.00456 0.00050 -0.00162
S6 -0.00033 -0.00361 -0.00408
S7 -0.02292 -0.00092 -0.00689
S8 -0.00443 -0.00457 0.00447
S9 -0.00112 -0.00392 0.00625
S10 0.00067 0.00010 0.00024
S11 -0.00578 0.00343 0.00738
S12 -0.00090 0.00079 -0.00027
S13 0.00205 -0.00118 -0.00157
S14 -0.00132 -0.00193 0.00025
S15 -0.01441 -0.00614 0.00093
S16 0.12639 0.06189 0.00164
S17 -0.00301 -0.00039 0.00275
S18 -0.00041 0.00068 0.00024
S19 -0.00700 -0.00152 -0.00167
S20 -0.00195 -0.00022 0.00230
S21 -0.00080 0.00024 -0.00007
S22 0.00011 0.00072 -0.00079
S23 0.00110 -0.00007 -0.00005
S24 -0.00106 -0.00543 -0.00153
Ca1 -0.01257 0.00810 0.00366
Ca2 -0.00205 0.00047 0.00010
Se1 0.00096 -0.00120 -0.00109
Se2 -0.00079 0.00008 -0.00001
Se3 0.00009 -0.00093 0.00098
Se4 -0.00071 0.00060 -0.00174
Se5 -0.00135 -0.00055 0.00192
Se6 0.00150 0.00052 0.00099
Se7 0.00199 -0.00018 -0.00115
Se8 0.00232 0.00139 -0.00085
Hf1 -0.01440 -0.00680 -0.01029
Hf2 0.00268 0.00347 -0.00125
Hf3 -0.04615 -0.04680 0.00544

S16 moved by 0.00402 0.01445 -0.00001
S1 -0.00033 -0.00078 -0.00106
S2 -0.00163 -0.00016 -0.00259
S3 0.00051 -0.00003 -0.00125
S4 0.00078 0.00151 -0.00659
S5 0.00339 0.01589 0.00776
S6 0.00197 0.01100 0.00629
S7 0.00572 0.00028 0.00481
S8 0.00141 0.00073 -0.00430
S9 -0.00036 0.00542 -0.00890
S10 0.00100 0.00012 0.00069
S11 -0.00078 -0.00204 0.00063
S12 -0.00172 0.00176 -0.00204
S13 -0.00027 -0.00012 0.00132
S14 0.00124 0.00003 -0.00103
S15 0.01378 0.01386 -0.00014
S16 -0.09086 -0.17296 0.00258
S17 -0.00276 0.00007 0.00311
S18 0.00063 -0.00041 0.00090
S19 0.00497 0.00089 0.00043
S20 0.00173 0.00287 -0.00507
S21 -0.00127 -0.00029 -0.00101
S22 -0.00089 -0.00085 0.00425
S23 -0.00061 0.00494 0.00447
S24 0.00289 0.00066 -0.00065
Ca1 -0.00871 0.01176 -0.00055
Ca2 0.00135 0.02795 -0.00300
Se1 -0.00037 -0.00230 0.00024
Se2 -0.00023 -0.00017 0.00015
Se3 0.00104 0.00090 -0.00023
Se4 -0.00047 0.00062 -0.00223
Se5 -0.00087 -0.00034 0.00164
Se6 0.00180 0.00080 0.00083
Se7 0.00203 -0.00017 -0.00219
Se8 0.00204 0.00100 -0.00113
Hf1 0.01146 0.01789 0.00851
Hf2 -0.00109 -0.00283 0.00334
Hf3 0.05347 0.06251 -0.00799

S16 moved by -0.00402 -0.01445 0.00001
S1 0.00345 0.00186 0.00327
S2 -0.00208 -0.00116 -0.00192
S3 0.00053 -0.00095 -0.00035
S4 -0.00042 -0.00361 0.00707
S5 -0.00355 -0.01526 -0.00771
S6 -0.00078 -0.01009 -0.00562
S7 -0.00593 0.00122 -0.00331
S8 -0.00176 -0.00254 0.00287
S9 -0.00027 -0.00637 0.00848
S10 0.00065 0.00031 0.00010
S11 -0.00011 0.00060 -0.00023
S12 -0.00057 -0.00016 0.00037
S13 0.00254 -0.00029 -0.00157
S14 -0.00157 -0.00167 0.00092
S15 -0.01430 -0.01451 0.00209
S16 0.09375 0.17339 -0.00373
S17 -0.00314 -0.00037 0.00286
S18 -0.00074 0.00094 -0.00058
S19 -0.00366 -0.00023 0.00049
S20 -0.00446 -0.00170 0.00404
S21 -0.00136 -0.00068 0.00015
S22 0.00053 0.00084 -0.00038
S23 0.00170 -0.00355 -0.00409
S24 -0.00256 -0.00191 -0.00026
Ca1 0.00963 -0.01109 -0.00129
Ca2 -0.00315 -0.02490 0.00268
Se1 0.00136 -0.00090 -0.00148
Se2 -0.00041 0.00011 -0.00063
Se3 0.00008 0.00082 0.00017
Se4 -0.00079 0.00069 -0.00163
Se5 -0.00150 -0.00061 0.00189
Se6 0.00111 0.00055 0.00106
Se7 0.00183 -0.00033 -0.00104
Se8 0.00275 0.00119 -0.00070
Hf1 -0.01058 -0.01738 -0.00894
Hf2 0.00229 0.00406 -0.00271
Hf3 -0.05848 -0.06632 0.00969

S16 moved by 0.00014 0.00325 0.01464
S1 0.00530 0.00187 0.00631
S2 -0.00174 -0.00070 -0.00086
S3 0.00172 -0.00181 -0.00036
S4 -0.00052 -0.00636 0.00232
S5 0.00257 0.00177 0.00065
S6 0.00396 0.00919 0.00239
S7 0.00848 0.00195 0.00086
S8 -0.00242 -0.00581 0.00202
S9 -0.00037 -0.00509 0.00256
S10 0.00088 -0.00014 0.00070
S11 -0.00890 0.00438 0.00650
S12 -0.00172 0.00137 -0.00319
S13 0.00020 0.00014 0.00033
S14 -0.00038 -0.00072 -0.00069
S15 -0.00152 -0.00024 0.00127
S16 -0.01679 -0.03305 -0.08341
S17 -0.00284 0.00008 0.00305
S18 0.00033 -0.00013 0.00007
S19 0.00305 0.00021 -0.00147
S20 -0.00649 -0.00075 0.00143
S21 -0.00095 -0.00001 0.00028
S22 0.00013 0.00017 0.00750
S23 -0.00029 0.00467 0.00426
S24 -0.00007 0.00156 0.00047
Ca1 -0.00603 0.00436 0.00636
Ca2 -0.00056 0.00336 0.00401
Se1 0.00090 -0.00149 -0.00103
Se2 -0.00081 0.00003 -0.00081
Se3 -0.00021 -0.00078 0.00051
Se4 -0.00101 0.00065 -0.00175
Se5 -0.00122 -0.00043 0.00179
Se6 0.00101 0.00082 0.00139
Se7 0.00133 -0.00051 -0.00155
Se8 0.00318 0.00013 -0.00142
Hf1 0.00582 0.00517 0.03419
Hf2 0.00221 0.00233 0.00090
Hf3 0.01376 0.01381 0.00440

S16 moved by -0.00014 -0.00325 -0.01464
S1 -0.00231 -0.00087 -0.00429
S2 -0.00198 -0.00062 -0.00367
S3 -0.00064 0.00079 -0.00121
S4 0.00088 0.00439 -0.00177
S5 -0.00276 -0.00070 -0.00041
S6 -0.00282 -0.00828 -0.00165
S7 -0.00885 -0.00047 0.00068
S8 0.00201 0.00392 -0.00344
S9 -0.00025 0.00414 -0.00282
S10 0.00077 0.00057 0.00007
S11 0.00837 -0.00602 -0.00637
S12 -0.00057 0.00021 0.00151
S13 0.00203 -0.00052 -0.00056
S14 0.00008 -0.00093 0.00056
S15 0.00136 -0.00018 0.00064
S16 0.01580 0.03129 0.08665
S17 -0.00307 -0.00040 0.00292
S18 -0.00047 0.00066 0.00020
S19 -0.00186 0.00044 0.00234
S20 0.00373 0.00193 -0.00251
S21 -0.00168 -0.00098 -0.00117
S22 -0.00052 -0.00020 -0.00382
S23 0.00136 -0.00320 -0.00388
S24 0.00040 -0.00286 -0.00136
Ca1 0.00665 -0.00356 -0.00823
Ca2 -0.00155 -0.00302 -0.00421
Se1 0.00010 -0.00170 -0.00024
Se2 0.00020 -0.00010 0.00032
Se3 0.00135 0.00258 -0.00061
Se4 -0.00024 0.00065 -0.00211
Se5 -0.00115 -0.00052 0.00175
Se6 0.00190 0.00052 0.00051
Se7 0.00255 0.00001 -0.00169
Se8 0.00159 0.00209 -0.00040
Hf1 -0.00573 -0.00478 -0.03812
Hf2 -0.00104 -0.00112 -0.00016
Hf3 -0.01363 -0.01318 -0.00347

S17 moved by 0.01500 0.00000 -0.00001
S1 0.00838 -0.00297 -0.00252
S2 -0.00037 -0.00031 -0.00229
S3 0.00048 -0.00038 -0.00075
S4 0.00167 -0.00084 -0.00057
S5 -0.00008 0.00047 0.00033
S6 0.00064 0.00063 0.00018
S7 0.00000 0.00070 0.00022
S8 -0.00018 -0.00089 -0.00086
S9 -0.00024 -0.00029 0.00068
S10 0.00024 0.00036 -0.00013
S11 -0.00058 -0.00053 0.00192
S12 -0.00056 0.00133 0.00152
S13 0.00124 -0.00027 0.00020
S14 -0.00045 -0.00133 -0.00013
S15 -0.00010 -0.00006 0.00090
S16 -0.00072 -0.00051 -0.00022
S17 -0.08886 -0.06675 0.02537
S18 0.00000 0.00045 0.00000
S19 0.00059 0.00022 0.00028
S20 -0.00146 0.00059 -0.00048
S21 -0.00161 -0.00148 -0.00021
S22 0.01080 0.00540 0.00155
S23 -0.00015 0.00066 -0.00106
S24 -0.00003 -0.00052 -0.00038
Ca1 0.00021 0.00032 -0.00092
Ca2 -0.00115 0.00037 0.00063
Se1 -0.00947 0.01218 -0.00821
Se2 -0.00005 0.00090 0.00066
Se3 0.00133 0.00216 -0.00091
Se4 0.01985 0.00525 0.01717
Se5 -0.00190 -0.00157 0.00598
Se6 0.00065 0.00490 0.00053
Se7 0.00426 0.00012 -0.00323
Se8 0.05564 0.04171 -0.03603
Hf1 0.00113 -0.00053 0.00012
Hf2 0.00074 0.00057 0.00012
Hf3 0.00009 -0.00008 0.00055

S17 moved by -0.01500 0.00000 0.00001
S1 -0.00546 0.00406 0.00492
S2 -0.00336 -0.00099 -0.00224
S3 0.00059 -0.00063 -0.00082
S4 -0.00129 -0.00121 0.00112
S5 -0.00010 0.00050 -0.00013
S6 0.00057 0.00045 0.00062
S7 -0.00037 0.00076 0.00128
S8 -0.00019 -0.00096 -0.00058
S9 -0.00038 -0.00073 -0.00092
S10 0.00145 0.00005 0.00094
S11 -0.00016 -0.00096 -0.00174
S12 -0.00175 0.00024 -0.00322
S13 0.00100 -0.00012 -0.00044
S14 0.00015 -0.00032 0.00001
S15 -0.00021 -0.00047 0.00106
S16 -0.00084 -0.00086 -0.00037
S17 0.08584 0.06961 -0.02179
S18 -0.00014 0.00008 0.00026
S19 0.00071 0.00046 0.00062
S20 -0.00126 0.00061 -0.00059
S21 -0.00101 0.00052 -0.00067
S22 -0.01150 -0.00568 0.00242
S23 0.00126 0.00070 0.00140
S24 0.00032 -0.00079 -0.00048
Ca1 0.00044 0.00041 -0.00099
Ca2 -0.00093 0.00013 -0.00080
Se1 0.01058 -0.01561 0.00676
Se2 -0.00059 -0.00099 -0.00117
Se3 -0.00022 -0.00045 0.00081
Se4 -0.02061 -0.00314 -0.01994
Se5 -0.00049 0.00059 -0.00253
Se6 0.00230 -0.00362 0.00135
Se7 -0.00030 -0.00057 -0.00007
Se8 -0.05396 -0.04297 0.03567
Hf1 -0.00027 0.00091 -0.00050
Hf2 0.00043 0.00069 0.00052
Hf3 -0.00025 0.00027 0.00021

S17 moved by 0.00402 0.01445 -0.00001
S1 -0.00019 -0.00076 0.00264
S2 -0.00146 0.00006 -0.00320
S3 0.00044 -0.00058 -0.00088
S4 0.00181 -0.00061 -0.00065
S5 -0.00006 0.00043 0.00036
S6 0.00058 0.00085 0.00003
S7 -0.00008 0.00092 0.00066
S8 -0.00014 -0.00088 -0.00081
S9 -0.00039 0.00015 0.00092
S10 0.00027 0.00033 -0.00013
S11 -0.00045 -0.00030 0.00171
S12 -0.00107 0.00157 0.00131
S13 0.00135 0.00001 0.00029
S14 -0.00091 -0.00107 -0.00052
S15 -0.00018 -0.00008 0.00077
S16 -0.00054 -0.00048 -0.00009
S17 -0.09030 -0.14518 -0.02165
S18 0.00010 -0.00001 0.00011
S19 0.00054 0.00059 0.00088
S20 -0.00138 0.00066 -0.00059
S21 -0.00163 -0.00017 -0.00122
S22 0.00830 -0.00858 0.00309
S23 0.00000 0.00060 -0.00103
S24 0.00001 -0.00069 -0.00035
Ca1 0.00025 0.00030 -0.00080
Ca2 -0.00112 0.00041 0.00063
Se1 -0.00818 0.03437 0.00649
Se2 -0.00065 -0.00003 0.00048
Se3 0.00120 0.00188 -0.00092
Se4 0.02550 0.03504 0.04192
Se5 -0.00191 -0.00217 0.00948
Se6 0.00318 0.01131 0.00069
Se7 0.00332 -0.00023 -0.00225
Se8 0.06409 0.07309 -0.03683
Hf1 -0.00127 -0.00104 -0.00190
Hf2 0.00091 0.00034 0.00088
Hf3 0.00007 -0.00009 0.00046

S17 moved by -0.00402 -0.01445 0.00001
S1 0.00321 0.00188 -0.00048
S2 -0.00221 -0.00138 -0.00135
S3 0.00062 -0.00043 -0.00069
S4 -0.00145 -0.00144 0.00119
S5 -0.00012 0.00054 -0.00016
S6 0.00063 0.00022 0.00078
S7 -0.00028 0.00054 0.00082
S8 -0.00023 -0.00097 -0.00064
S9 -0.00022 -0.00118 -0.00116
S10 0.00137 0.00009 0.00091
S11 -0.00030 -0.00118 -0.00148
S12 -0.00121 -0.00001 -0.00295
S13 0.00090 -0.00039 -0.00054
S14 0.00059 -0.00056 0.00043
S15 -0.00013 -0.00044 0.00117
S16 -0.00103 -0.00089 -0.00052
S17 0.08803 0.14622 0.02174
S18 -0.00023 0.00053 0.00016
S19 0.00075 0.00009 0.00003
S20 -0.00133 0.00055 -0.00049
S21 -0.00101 -0.00083 0.00040
S22 -0.00881 0.00866 0.00051
S23 0.00111 0.00076 0.00135
S24 0.00028 -0.00061 -0.00051
Ca1 0.00041 0.00043 -0.00110
Ca2 -0.00096 0.00009 -0.00079
Se1 0.00910 -0.03705 -0.00734
Se2 0.00003 -0.00006 -0.00104
Se3 -0.00007 -0.00012 0.00079
Se4 -0.02494 -0.03162 -0.04217
Se5 -0.00046 0.00119 -0.00601
Se6 -0.00028 -0.01044 0.00117
Se7 0.00058 -0.00024 -0.00097
Se8 -0.06461 -0.07454 0.03723
Hf1 0.00223 0.00140 0.00160
Hf2 0.00029 0.00090 -0.00021
Hf3 -0.00024 0.00026 0.00031

S17 moved by 0.00014 0.00325 0.01464
S1 -0.00273 0.00290 0.00538
S2 -0.00156 -0.00085 -0.00227
S3 0.00081 -0.00049 -0.00092
S4 0.00101 -0.00104 -0.00030
S5 0.00004 0.00041 0.00024
S6 0.00055 0.00083 0.00012
S7 0.00003 0.00089 0.00092
S8 -0.00029 -0.00093 -0.00062
S9 -0.00026 0.00032 0.00038
S10 0.00177 -0.00013 0.00092
S11 0.00005 -0.00022 0.00071
S12 -0.00106 0.00129 -0.00134
S13 0.00096 -0.00046 0.00041
S14 -0.00016 -0.00123 0.00270
S15 -0.00012 -0.00031 0.00117
S16 -0.00050 -0.00058 -0.00021
S17 0.00263 -0.06069 -0.16226
S18 -0.00028 0.00043 0.00009
S19 0.00085 0.00053 0.00063
S20 -0.00134 0.00056 -0.00060
S21 -0.00171 -0.00100 0.00100
S22 -0.00360 -0.00744 0.00283
S23 0.00038 0.00040 -0.00010
S24 -0.00004 -0.00092 -0.00024
Ca1 0.00046 0.00040 -0.00089
Ca2 -0.00095 0.00029 0.00005
Se1 -0.00768 0.02464 0.00161
Se2 -0.00138 -0.00084 -0.00051
Se3 0.00128 0.00117 -0.00072
Se4 0.04846 0.05591 0.11789
Se5 -0.00333 -0.00196 0.00519
Se6 0.00481 0.00405 0.00060
Se7 0.00059 -0.00018 -0.00033
Se8 -0.03601 -0.01559 0.02995
Hf1 -0.00219 -0.00111 -0.00162
Hf2 0.00058 0.00081 0.00005
Hf3 -0.00005 0.00015 0.00008

S17 moved by -0.00014 -0.00325 -0.01464
S1 0.00573 -0.00180 -0.00318
S2 -0.00216 -0.00046 -0.00226
S3 0.00025 -0.00052 -0.00066
S4 -0.00064 -0.00102 0.00083
S5 -0.00022 0.00057 -0.00005
S6 0.00066 0.00023 0.00070
S7 -0.00039 0.00057 0.00057
S8 -0.00008 -0.00092 -0.00082
S9 -0.00035 -0.00136 -0.00063
S10 -0.00010 0.00056 -0.00015
S11 -0.00082 -0.00130 -0.00042
S12 -0.00123 0.00029 -0.00034
S13 0.00130 0.00009 -0.00067
S14 -0.00015 -0.00038 -0.00291
S15 -0.00019 -0.00022 0.00078
S16 -0.00106 -0.00079 -0.00040
S17 -0.01180 0.05483 0.16188
S18 0.00015 0.00008 0.00016
S19 0.00046 0.00016 0.00028
S20 -0.00138 0.00065 -0.00048
S21 -0.00093 0.00001 -0.00186
S22 0.00324 0.00726 0.00093
S23 0.00072 0.00095 0.00042
S24 0.00032 -0.00038 -0.00062
Ca1 0.00020 0.00033 -0.00102
Ca2 -0.00113 0.00022 -0.00020
Se1 0.00855 -0.02725 -0.00269
Se2 0.00076 0.00076 0.00001
Se3 -0.00015 0.00059 0.00061
Se4 -0.04610 -0.04940 -0.11524
Se5 0.00100 0.00088 -0.00166
Se6 -0.00189 -0.00269 0.00134
Se7 0.00325 -0.00034 -0.00287
Se8 0.04058 0.01786 -0.03206
Hf1 0.00313 0.00149 0.00134
Hf2 0.00061 0.00043 0.00063
Hf3 -0.00012 0.00002 0.00070

S18 moved by 0.01500 0.00000 -0.00001
S1 0.00183 0.00066 0.00120
S2 -0.00191 -0.00117 -0.00186
S3 0.00340 0.00442 -0.00339
S4 0.00024 -0.00099 0.00111
S5 -0.00012 0.00055 0.00029
S6 0.00007 0.00061 0.00100
S7 0.00200 0.00004 -0.00244
S8 0.00399 -0.00659 0.00064
S9 0.00012 -0.00062 0.00047
S10 -0.00074 -0.00059 0.00088
S11 -0.00030 -0.00084 0.00017
S12 0.00045 0.00075 -0.00236
S13 -0.01384 0.00420 0.00267
S14 0.04967 -0.06953 -0.01773
S15 -0.00022 -0.00109 0.00223
S16 -0.00042 -0.00006 -0.00003
S17 -0.00288 0.00000 0.00273
S18 -0.07398 0.07244 -0.00985
S19 0.04546 -0.00410 0.03426
S20 0.00026 0.00051 -0.00134
S21 -0.00119 -0.00039 -0.00014
S22 -0.00007 0.00016 0.00189
S23 0.00213 0.00176 0.00096
S24 -0.01388 -0.00340 -0.00777
Ca1 0.00065 0.00065 0.00039
Ca2 -0.00184 0.00183 0.00079
Se1 0.00042 -0.00156 -0.00059
Se2 -0.00090 0.00024 -0.00043
Se3 0.00059 0.00094 0.00007
Se4 -0.00069 0.00070 -0.00188
Se5 -0.00085 -0.00060 0.00199
Se6 0.00176 0.00016 0.00106
Se7 0.00161 0.00112 -0.00219
Se8 0.00236 0.00063 -0.00090
Hf1 -0.00121 -0.00029 -0.00074
Hf2 -0.00223 -0.00070 0.00127
Hf3 0.00029 0.00016 -0.00242

S18 moved by -0.01500 0.00000 0.00001
S1 0.00126 0.00039 0.00096
S2 -0.00181 -0.00017 -0.00265
S3 -0.00237 -0.00550 0.00188
S4 0.00013 -0.00107 -0.00058
S5 -0.00008 0.00043 -0.00010
S6 0.00116 0.00047 -0.00017
S7 -0.00233 0.00146 0.00391
S8 -0.00452 0.00460 -0.00209
S9 -0.00077 -0.00039 -0.00071
S10 0.00229 0.00101 -0.00014
S11 -0.00047 -0.00069 0.00011
S12 -0.00272 0.00083 0.00065
S13 0.01626 -0.00477 -0.00296
S14 -0.04943 0.06907 0.01808
S15 -0.00008 0.00057 -0.00030
S16 -0.00113 -0.00129 -0.00057
S17 -0.00302 -0.00030 0.00324
S18 0.07301 -0.07276 0.01012
S19 -0.04392 0.00489 -0.03368
S20 -0.00287 0.00067 0.00026
S21 -0.00145 -0.00059 -0.00072
S22 -0.00031 -0.00017 0.00189
S23 -0.00098 -0.00035 -0.00059
S24 0.01418 0.00193 0.00688
Ca1 0.00000 0.00012 -0.00231
Ca2 -0.00019 -0.00132 -0.00094
Se1 0.00058 -0.00164 -0.00067
Se2 0.00027 -0.00029 -0.00005
Se3 0.00054 0.00083 -0.00017
Se4 -0.00057 0.00061 -0.00198
Se5 -0.00151 -0.00035 0.00156
Se6 0.00112 0.00117 0.00083
Se7 0.00224 -0.00158 -0.00107
Se8 0.00243 0.00156 -0.00092
Hf1 0.00216 0.00066 0.00046
Hf2 0.00337 0.00195 -0.00061
Hf3 -0.00044 -0.00001 0.00318

S18 moved by 0.00402 0.01445 -0.00001
S1 0.00150 0.00036 0.00072
S2 -0.00246 -0.00099 -0.00223
S3 0.00592 0.00530 -0.00922
S4 -0.00006 -0.00119 0.00026
S5 -0.00019 0.00046 0.00010
S6 0.00052 0.00046 0.00066
S7 -0.00047 0.00060 0.00223
S8 -0.00292 -0.00396 -0.00220
S9 -0.00068 -0.00051 -0.00031
S10 0.00065 -0.00006 0.00093
S11 -0.00046 -0.00063 -0.00005
S12 -0.00146 0.00071 -0.00097
S13 0.00239 0.03160 0.00504
S14 -0.04787 0.13647 0.03174
S15 -0.00093 -0.00175 0.00204
S16 -0.00110 -0.00110 -0.00049
S17 -0.00275 -0.00044 0.00315
S18 0.05218 -0.19052 -0.01579
S19 -0.00795 0.01181 -0.01122
S20 -0.00316 0.00601 0.00124
S21 -0.00131 -0.00043 -0.00027
S22 -0.00027 0.00035 0.00184
S23 0.00390 0.00072 0.00057
S24 -0.00143 0.00050 -0.00462
Ca1 0.00114 0.00157 0.00135
Ca2 0.00105 -0.00154 -0.00203
Se1 0.00006 -0.00189 -0.00012
Se2 -0.00069 0.00023 -0.00035
Se3 0.00058 0.00075 0.00000
Se4 -0.00068 0.00071 -0.00266
Se5 -0.00073 -0.00017 0.00168
Se6 0.00147 0.00000 0.00041
Se7 0.00313 0.00020 0.00026
Se8 0.00238 0.00073 -0.00125
Hf1 0.00051 0.00070 0.00066
Hf2 0.00022 0.00356 -0.00052
Hf3 -0.00002 0.00135 -0.00058

S18 moved by -0.00402 -0.01445 0.00001
S1 0.00160 0.00069 0.00141
S2 -0.00126 -0.00034 -0.00229
S3 -0.00465 -0.00604 0.00751
S4 0.00042 -0.00087 0.00027
S5 0.00001 0.00051 0.00009
S6 0.00068 0.00059 0.00016
S7 0.00012 0.00086 -0.00081
S8 0.00253 0.00223 0.00080
S9 0.00003 -0.00050 0.00007
S10 0.00103 0.00049 -0.00015
S11 -0.00030 -0.00091 0.00032
S12 -0.00084 0.00085 -0.00068
S13 -0.00054 -0.03109 -0.00530
S14 0.04368 -0.12880 -0.02835
S15 0.00060 0.00119 -0.00004
S16 -0.00051 -0.00030 -0.00011
S17 -0.00315 0.00012 0.00280
S18 -0.04832 0.18095 0.01255
S19 0.00929 -0.01148 0.01207
S20 0.00055 -0.00493 -0.00234
S21 -0.00134 -0.00056 -0.00060
S22 -0.00011 -0.00036 0.00192
S23 -0.00279 0.00063 -0.00022
S24 0.00166 -0.00190 0.00397
Ca1 -0.00049 -0.00077 -0.00322
Ca2 -0.00309 0.00200 0.00182
Se1 0.00095 -0.00130 -0.00113
Se2 0.00009 -0.00029 -0.00012
Se3 0.00056 0.00102 -0.00010
Se4 -0.00058 0.00061 -0.00122
Se5 -0.00165 -0.00079 0.00184
Se6 0.00143 0.00137 0.00147
Se7 0.00075 -0.00068 -0.00348
Se8 0.00239 0.00148 -0.00057
Hf1 0.00043 -0.00031 -0.00089
Hf2 0.00097 -0.00228 0.00120
Hf3 -0.00013 -0.00111 0.00133

S18 moved by 0.00014 0.00325 0.01464
S1 0.00144 0.00061 0.00066
S2 -0.00204 -0.00086 -0.00235
S3 0.00218 -0.00037 -0.00164
S4 0.00072 -0.00085 -0.00064
S5 -0.00110 0.00074 -0.00026
S6 0.00121 0.00076 0.00098
S7 0.00462 0.00222 -0.00270
S8 -0.00042 -0.00208 -0.00221
S9 -0.00080 -0.00060 -0.00041
S10 0.00106 0.00028 0.00200
S11 -0.00019 -0.00107 -0.00019
S12 -0.00151 0.00040 -0.00102
S13 0.00321 0.00438 -0.00149
S14 -0.02790 0.05440 0.03554
S15 0.00132 -0.00024 0.00087
S16 -0.00097 -0.00004 -0.00059
S17 -0.00303 -0.00022 0.00299
S18 0.00642 -0.05801 -0.10961
S19 0.03710 0.00237 0.05155
S20 -0.00236 0.00328 0.00008
S21 -0.00142 -0.00044 -0.00025
S22 -0.00013 0.00004 0.00167
S23 0.00203 0.00100 0.00044
S24 -0.02922 -0.01442 0.02627
Ca1 0.00179 0.00602 0.00128
Ca2 0.00264 -0.00022 0.00083
Se1 0.00045 -0.00149 -0.00050
Se2 -0.00035 -0.00011 0.00001
Se3 0.00046 0.00086 -0.00048
Se4 -0.00052 0.00061 -0.00207
Se5 -0.00136 -0.00076 0.00168
Se6 0.00197 0.00014 0.00161
Se7 0.00195 0.00036 -0.00011
Se8 0.00222 0.00111 -0.00097
Hf1 -0.00020 -0.00040 0.00143
Hf2 0.00027 0.00213 -0.00139
Hf3 0.00048 0.00046 -0.00105

S18 moved by -0.00014 -0.00325 -0.01464
S1 0.00165 0.00045 0.00148
S2 -0.00170 -0.00048 -0.00218
S3 -0.00110 -0.00054 0.00000
S4 -0.00034 -0.00124 0.00120
S5 0.00094 0.00021 0.00046
S6 0.00000 0.00029 -0.00017
S7 -0.00510 -0.00061 0.00411
S8 -0.00001 0.00022 0.00074
S9 0.00016 -0.00040 0.00014
S10 0.00062 0.00015 -0.00120
S11 -0.00057 -0.00047 0.00047
S12 -0.00078 0.00117 -0.00062
S13 -0.00117 -0.00484 0.00136
S14 0.02694 -0.05300 -0.03538
S15 -0.00156 -0.00029 0.00106
S16 -0.00062 -0.00135 0.00000
S17 -0.00286 -0.00010 0.00296
S18 -0.00392 0.05624 0.11839
S19 -0.03779 -0.00266 -0.05865
S20 -0.00032 -0.00208 -0.00111
S21 -0.00123 -0.00054 -0.00062
S22 -0.00025 -0.00006 0.00209
S23 -0.00096 0.00037 -0.00011
S24 0.02989 0.01324 -0.02790
Ca1 -0.00113 -0.00527 -0.00321
Ca2 -0.00475 0.00070 -0.00105
Se1 0.00056 -0.00169 -0.00075
Se2 -0.00026 0.00004 -0.00048
Se3 0.00068 0.00090 0.00038
Se4 -0.00074 0.00069 -0.00181
Se5 -0.00102 -0.00022 0.00184
Se6 0.00095 0.00120 0.00030
Se7 0.00190 -0.00084 -0.00309
Se8 0.00256 0.00111 -0.00085
Hf1 0.00115 0.00082 -0.00168
Hf2 0.00089 -0.00085 0.00199
Hf3 -0.00071 -0.00027 0.00187

S19 moved by 0.01500 0.00000 -0.00001
S1 0.00117 0.00011 0.00077
S2 -0.00156 -0.00022 -0.00248
S3 0.00088 -0.00018 -0.00120
S4 0.00282 -0.00171 -0.00028
S5 0.00044 -0.00080 0.00078
S6 0.00074 -0.00081 0.00037
S7 0.01420 -0.01206 -0.00658
S8 -0.00025 -0.00023 -0.00027
S9 0.00088 0.00004 -0.00218
S10 0.00236 0.00056 0.00129
S11 0.00001 -0.00091 0.00068
S12 -0.00194 0.00094 -0.00055
S13 0.00305 -0.00017 0.00498
S14 -0.01083 0.01430 -0.01072
S15 -0.00092 -0.00049 0.00034
S16 0.00685 0.00164 0.00158
S17 -0.00301 -0.00025 0.00321
S18 0.04466 -0.02106 0.04320
S19 -0.18111 -0.00319 0.02873
S20 -0.00119 -0.00012 -0.00146
S21 -0.00134 -0.00047 -0.00070
S22 -0.00029 -0.00003 0.00216
S23 0.00024 0.00065 -0.00074
S24 0.10966 0.02806 -0.05633
Ca1 -0.00063 0.00054 -0.00217
Ca2 0.00699 -0.00706 0.00037
Se1 0.00018 -0.00194 -0.00022
Se2 -0.00015 -0.00013 -0.00013
Se3 0.00060 0.00080 -0.00025
Se4 -0.00025 0.00071 -0.00239
Se5 -0.00118 -0.00038 0.00166
Se6 0.00146 0.00088 0.00083
Se7 0.00187 -0.00098 -0.00204
Se8 0.00226 0.00116 -0.00108
Hf1 0.00012 0.00171 -0.00003
Hf2 0.00087 0.00040 0.00123
Hf3 0.00235 0.00067 -0.00038

S19 moved by -0.01500 0.00000 0.00001
S1 0.00194 0.00097 0.00139
S2 -0.00216 -0.00110 -0.00204
S3 0.00021 -0.00080 -0.00039
S4 -0.00240 -0.00034 0.00085
S5 -0.00060 0.00176 -0.00058
S6 0.00050 0.00186 0.00048
S7 -0.01409 0.01356 0.00795
S8 -0.00014 -0.00158 -0.00119
S9 -0.00157 -0.00106 0.00194
S10 -0.00069 -0.00011 -0.00052
S11 -0.00078 -0.00063 -0.00041
S12 -0.00036 0.00063 -0.00112
S13 -0.00084 -0.00022 -0.00519
S14 0.01065 -0.01588 0.01052
S15 0.00063 -0.00002 0.00159
S16 -0.00862 -0.00302 -0.00227
S17 -0.00290 -0.00007 0.00276
S18 -0.04474 0.02165 -0.04199
S19 0.17533 0.00185 -0.02275
S20 -0.00150 0.00129 0.00037
S21 -0.00130 -0.00051 -0.00016
S22 -0.00010 0.00001 0.00160
S23 0.00085 0.00070 0.00106
S24 -0.10223 -0.02781 0.04974
Ca1 0.00128 0.00032 0.00034
Ca2 -0.00950 0.00794 -0.00057
Se1 0.00083 -0.00124 -0.00105
Se2 -0.00047 0.00007 -0.00037
Se3 0.00053 0.00097 0.00016
Se4 -0.00101 0.00060 -0.00146
Se5 -0.00119 -0.00058 0.00188
Se6 0.00145 0.00047 0.00106
Se7 0.00199 0.00046 -0.00121
Se8 0.00253 0.00104 -0.00074
Hf1 0.00081 -0.00143 -0.00032
Hf2 0.00030 0.00085 -0.00055
Hf3 -0.00261 -0.00061 0.00114

S19 moved by 0.00402 0.01445 -0.00001
S1 0.00114 0.00038 0.00111
S2 -0.00147 -0.00047 -0.00226
S3 0.00128 0.00120 -0.00114
S4 0.00303 -0.00115 0.00039
S5 -0.00169 0.00295 -0.00181
S6 0.00095 0.00156 0.00054
S7 -0.01125 -0.00807 0.00700
S8 -0.00035 0.00041 0.00028
S9 0.00093 -0.00042 -0.00120
S10 0.00119 0.00034 0.00075
S11 -0.00079 -0.00096 0.00031
S12 -0.00135 0.00076 -0.00078
S13 0.00096 -0.00138 0.00408
S14 0.00279 0.01399 0.01248
S15 -0.00068 -0.00018 0.00090
S16 0.00310 -0.00003 0.00008
S17 -0.00308 0.00010 0.00316
S18 0.00755 0.00731 0.01136
S19 -0.04962 -0.06790 -0.00807
S20 -0.00149 0.00004 -0.00174
S21 -0.00130 -0.00055 -0.00054
S22 -0.00008 0.00022 0.00200
S23 0.00062 0.00045 -0.00042
S24 0.04682 0.03400 -0.02208
Ca1 0.00009 0.01184 -0.00064
Ca2 -0.00614 0.00311 -0.00202
Se1 0.00050 -0.00166 -0.00059
Se2 -0.00013 -0.00011 -0.00019
Se3 0.00059 0.00075 0.00001
Se4 -0.00040 0.00062 -0.00194
Se5 -0.00124 -0.00057 0.00177
Se6 0.00132 0.00100 0.00100
Se7 0.00158 -0.00028 -0.00234
Se8 0.00233 0.00094 -0.00089
Hf1 0.00188 0.00129 0.00065
Hf2 0.00043 0.00027 0.00096
Hf3 0.00201 0.00019 -0.00020

S19 moved by -0.00402 -0.01445 0.00001
S1 0.00196 0.00068 0.00104
S2 -0.00225 -0.00086 -0.00226
S3 -0.00025 -0.00223 -0.00041
S4 -0.00272 -0.00090 0.00014
S5 0.00147 -0.00191 0.00195
S6 0.00027 -0.00049 0.00030
S7 0.01083 0.00933 -0.00576
S8 -0.00002 -0.00226 -0.00174
S9 -0.00162 -0.00058 0.00099
S10 0.00046 0.00010 0.00001
S11 0.00002 -0.00057 -0.00003
S12 -0.00093 0.00081 -0.00089
S13 0.00136 0.00111 -0.00437
S14 -0.00313 -0.01596 -0.01250
S15 0.00037 -0.00037 0.00107
S16 -0.00470 -0.00139 -0.00067
S17 -0.00282 -0.00042 0.00280
S18 -0.00774 -0.00694 -0.01078
S19 0.05076 0.07092 0.00934
S20 -0.00122 0.00117 0.00067
S21 -0.00134 -0.00043 -0.00032
S22 -0.00030 -0.00023 0.00176
S23 0.00049 0.00092 0.00074
S24 -0.04586 -0.03591 0.02106
Ca1 0.00044 -0.01205 -0.00156
Ca2 0.00405 -0.00278 0.00185
Se1 0.00051 -0.00153 -0.00067
Se2 -0.00049 0.00005 -0.00029
Se3 0.00054 0.00103 -0.00010
Se4 -0.00086 0.00069 -0.00193
Se5 -0.00113 -0.00038 0.00177
Se6 0.00159 0.00034 0.00090
Se7 0.00229 -0.00022 -0.00088
Se8 0.00245 0.00126 -0.00093
Hf1 -0.00096 -0.00095 -0.00096
Hf2 0.00076 0.00096 -0.00030
Hf3 -0.00225 -0.00001 0.00093

S19 moved by 0.00014 0.00325 0.01464
S1 0.00118 0.00021 0.00126
S2 -0.00166 -0.00066 -0.00211
S3 -0.00020 -0.00328 0.00091
S4 -0.00130 -0.00092 -0.00141
S5 0.00014 0.00009 0.00014
S6 0.00051 0.00063 0.00015
S7 -0.02052 0.00759 0.01512
S8 0.00047 -0.00171 -0.00023
S9 -0.00008 -0.00038 0.00118
S10 0.00119 0.00011 0.00099
S11 -0.00117 -0.00048 0.00018
S12 -0.00129 0.00120 -0.00073
S13 0.00212 -0.00071 -0.00017
S14 -0.00725 0.04292 0.02007
S15 -0.00067 -0.00010 0.00134
S16 0.00189 -0.00124 -0.00209
S17 -0.00315 0.00038 0.00308
S18 0.03358 -0.01777 0.06388
S19 0.02057 -0.03174 -0.13499
S20 -0.00087 0.00000 -0.00047
S21 -0.00138 -0.00060 -0.00059
S22 -0.00025 0.00012 0.00203
S23 -0.00058 0.00014 0.00023
S24 -0.02802 -0.00058 0.03445
Ca1 0.00075 0.00403 -0.00089
Ca2 -0.00313 -0.00071 0.00048
Se1 0.00055 -0.00178 -0.00075
Se2 0.00006 -0.00003 0.00002
Se3 0.00067 0.00048 -0.00004
Se4 -0.00067 0.00065 -0.00137
Se5 -0.00119 -0.00049 0.00176
Se6 0.00090 0.00072 0.00131
Se7 0.00201 0.00003 -0.00258
Se8 0.00232 0.00100 -0.00065
Hf1 0.00357 0.00106 0.00015
Hf2 0.00082 0.00068 0.00090
Hf3 0.00010 0.00112 -0.00056

S19 moved by -0.00014 -0.00325 -0.01464
S1 0.00191 0.00086 0.00089
S2 -0.00206 -0.00067 -0.00241
S3 0.00129 0.00227 -0.00248
S4 0.00173 -0.00114 0.00197
S5 -0.00031 0.00086 0.00006
S6 0.00072 0.00040 0.00067
S7 0.02062 -0.00596 -0.01378
S8 -0.00086 -0.00016 -0.00123
S9 -0.00061 -0.00062 -0.00148
S10 0.00047 0.00033 -0.00023
S11 0.00043 -0.00107 0.00009
S12 -0.00098 0.00038 -0.00092
S13 -0.00007 0.00034 -0.00011
S14 0.00726 -0.04381 -0.01937
S15 0.00040 -0.00042 0.00061
S16 -0.00333 -0.00007 0.00151
S17 -0.00276 -0.00070 0.00288
S18 -0.03180 0.01885 -0.05567
S19 -0.02488 0.03088 0.12913
S20 -0.00183 0.00121 -0.00061
S21 -0.00126 -0.00038 -0.00027
S22 -0.00013 -0.00013 0.00174
S23 0.00164 0.00122 0.00012
S24 0.03117 -0.00048 -0.03709
Ca1 -0.00010 -0.00341 -0.00104
Ca2 0.00113 0.00117 -0.00061
Se1 0.00046 -0.00140 -0.00050
Se2 -0.00069 -0.00004 -0.00051
Se3 0.00046 0.00130 -0.00006
Se4 -0.00059 0.00066 -0.00249
Se5 -0.00117 -0.00047 0.00178
Se6 0.00200 0.00063 0.00058
Se7 0.00185 -0.00053 -0.00066
Se8 0.00247 0.00120 -0.00117
Hf1 -0.00263 -0.00074 -0.00038
Hf2 0.00036 0.00057 -0.00023
Hf3 -0.00028 -0.00093 0.00128

S20 moved by 0.01500 0.00000 -0.00001
S1 0.00128 0.00048 0.00077
S2 0.00019 0.00058 -0.00815
S3 0.01041 0.00054 0.00025
S4 0.00032 -0.00075 -0.00010
S5 -0.00100 0.00236 -0.00478
S6 0.00020 -0.00028 -0.00121
S7 -0.00039 0.00108 0.00029
S8 0.09064 -0.09929 0.00647
S9 -0.00045 -0.00029 -0.00031
S10 0.00104 -0.00072 -0.00016
S11 -0.00012 -0.00086 0.00026
S12 -0.00169 0.00117 -0.00033
S13 0.00880 0.00028 0.00075
S14 0.00101 -0.00302 0.00199
S15 0.00471 -0.00179 0.00632
S16 -0.00021 0.00237 -0.00623
S17 -0.00305 -0.00016 0.00300
S18 0.00155 -0.00216 -0.00040
S19 0.00079 0.00016 0.00098
S20 -0.19333 0.08998 -0.02297
S21 -0.00124 -0.00053 -0.00065
S22 -0.00028 0.00000 0.00169
S23 -0.00054 0.00150 0.00021
S24 0.00076 -0.00091 -0.00044
Ca1 -0.00166 0.00106 -0.00219
Ca2 -0.00104 -0.00037 -0.00012
Se1 0.00062 -0.00154 -0.00060
Se2 -0.00016 0.00006 -0.00008
Se3 0.00069 0.00082 0.00015
Se4 -0.00051 0.00063 -0.00195
Se5 -0.00120 -0.00009 0.00195
Se6 0.00145 0.00064 0.00103
Se7 0.00289 0.00083 -0.00288
Se8 0.00238 0.00110 -0.00092
Hf1 0.00139 0.00043 0.00211
Hf2 0.05704 0.01575 -0.00608
Hf3 0.01873 -0.00910 0.03231

S20 moved by -0.01500 0.00000 0.00001
S1 0.00181 0.00058 0.00138
S2 -0.00386 -0.00190 0.00365
S3 -0.00907 -0.00156 -0.00184
S4 0.00005 -0.00130 0.00065
S5 0.00080 -0.00140 0.00495
S6 0.00098 0.00135 0.00202
S7 0.00007 0.00030 0.00120
S8 -0.09413 0.10246 -0.00819
S9 -0.00019 -0.00073 0.00007
S10 0.00061 0.00117 0.00094
S11 -0.00065 -0.00067 0.00003
S12 -0.00058 0.00040 -0.00130
S13 -0.00661 -0.00072 -0.00104
S14 -0.00140 0.00135 -0.00214
S15 -0.00510 0.00129 -0.00448
S16 -0.00139 -0.00373 0.00560
S17 -0.00286 -0.00016 0.00297
S18 -0.00158 0.00258 0.00068
S19 0.00048 0.00053 -0.00008
S20 0.19751 -0.09234 0.02154
S21 -0.00140 -0.00045 -0.00022
S22 -0.00010 -0.00001 0.00208
S23 0.00171 -0.00004 0.00011
S24 -0.00046 -0.00039 -0.00041
Ca1 0.00231 -0.00033 0.00029
Ca2 -0.00102 0.00086 -0.00006
Se1 0.00039 -0.00165 -0.00066
Se2 -0.00046 -0.00012 -0.00040
Se3 0.00044 0.00095 -0.00024
Se4 -0.00075 0.00068 -0.00192
Se5 -0.00118 -0.00087 0.00159
Se6 0.00146 0.00070 0.00087
Se7 0.00096 -0.00138 -0.00029
Se8 0.00241 0.00110 -0.00090
Hf1 -0.00043 -0.00005 -0.00241
Hf2 -0.06023 -0.01590 0.00740
Hf3 -0.01854 0.00936 -0.03144

S20 moved by 0.00402 0.01445 -0.00001
S1 0.00147 0.00036 0.00082
S2 0.00367 0.00120 -0.00734
S3 0.00722 -0.00089 0.00092
S4 0.00025 -0.00070 -0.00021
S5 0.00150 -0.00046 0.00335
S6 0.00050 -0.00022 0.00079
S7 0.00025 0.00164 0.00175
S8 -0.08206 0.08170 -0.00532
S9 -0.00040 -0.00038 -0.00023
S10 0.00065 -0.00010 0.00013
S11 -0.00032 -0.00079 0.00008
S12 -0.00113 0.00042 -0.00004
S13 0.00210 -0.00174 0.00177
S14 -0.00256 -0.00205 -0.00160
S15 0.00556 -0.00007 0.00862
S16 0.00013 0.00225 -0.00376
S17 -0.00299 -0.00010 0.00293
S18 0.00030 0.00504 0.00140
S19 0.00003 -0.00008 0.00009
S20 0.03656 -0.11693 0.01956
S21 -0.00131 -0.00052 -0.00053
S22 -0.00015 0.00002 0.00156
S23 0.00213 0.00430 -0.00015
S24 -0.00011 -0.00061 -0.00066
Ca1 -0.00077 0.00162 -0.00111
Ca2 -0.00021 -0.00068 -0.00030
Se1 0.00037 -0.00170 -0.00027
Se2 -0.00048 0.00023 0.00007
Se3 0.00089 0.00078 0.00015
Se4 -0.00051 0.00064 -0.00198
Se5 -0.00103 -0.00037 0.00199
Se6 0.00168 0.00064 0.00079
Se7 0.00270 0.00077 -0.00440
Se8 0.00229 0.00113 -0.00083
Hf1 0.00019 0.00055 0.00214
Hf2 0.02707 0.01668 -0.00712
Hf3 -0.00350 0.00840 -0.01307

S20 moved by -0.00402 -0.01445 0.00001
S1 0.00162 0.00069 0.00132
S2 -0.00742 -0.00251 0.00287
S3 -0.00619 -0.00005 -0.00253
S4 0.00012 -0.00135 0.00076
S5 -0.00165 0.00145 -0.00318
S6 0.00072 0.00129 0.00001
S7 -0.00057 -0.00025 -0.00024
S8 0.07822 -0.08179 0.00359
S9 -0.00025 -0.00063 -0.00001
S10 0.00099 0.00054 0.00065
S11 -0.00044 -0.00074 0.00020
S12 -0.00115 0.00114 -0.00166
S13 0.00012 0.00136 -0.00200
S14 0.00218 0.00057 0.00146
S15 -0.00591 -0.00049 -0.00673
S16 -0.00172 -0.00352 0.00300
S17 -0.00291 -0.00022 0.00304
S18 -0.00039 -0.00467 -0.00116
S19 0.00130 0.00078 0.00082
S20 -0.03436 0.11657 -0.02091
S21 -0.00134 -0.00047 -0.00034
S22 -0.00024 -0.00003 0.00221
S23 -0.00104 -0.00307 0.00048
S24 0.00042 -0.00069 -0.00020
Ca1 0.00141 -0.00089 -0.00080
Ca2 -0.00187 0.00118 0.00011
Se1 0.00064 -0.00149 -0.00099
Se2 -0.00014 -0.00028 -0.00055
Se3 0.00024 0.00099 -0.00024
Se4 -0.00075 0.00067 -0.00189
Se5 -0.00135 -0.00058 0.00155
Se6 0.00123 0.00071 0.00111
Se7 0.00114 -0.00128 0.00120
Se8 0.00249 0.00107 -0.00099
Hf1 0.00079 -0.00016 -0.00238
Hf2 -0.02726 -0.01561 0.00810
Hf3 0.00333 -0.00827 0.01429

S20 moved by 0.00014 0.00325 0.01464
S1 0.00172 0.00059 0.00165
S2 -0.01115 -0.00441 0.00114
S3 0.00140 -0.00171 -0.00238
S4 0.00002 -0.00111 0.00056
S5 -0.00121 0.00217 0.00485
S6 -0.00131 0.00167 0.00225
S7 0.00404 -0.00506 0.00216
S8 -0.02163 0.02099 -0.00110
S9 -0.00046 -0.00084 0.00015
S10 0.00104 0.00122 0.00011
S11 -0.00056 -0.00053 0.00048
S12 -0.00121 0.00037 -0.00084
S13 -0.00301 -0.00078 -0.00051
S14 0.00076 -0.00060 -0.00066
S15 0.01242 0.00223 0.00473
S16 -0.00334 -0.00401 0.00206
S17 -0.00290 -0.00021 0.00292
S18 -0.00082 0.00350 0.00065
S19 -0.00041 -0.00072 0.00062
S20 -0.00480 -0.00413 -0.12143
S21 -0.00104 -0.00038 -0.00046
S22 -0.00009 0.00009 0.00217
S23 0.00083 0.00032 -0.00052
S24 0.00155 -0.00077 0.00035
Ca1 -0.00117 0.00031 -0.00006
Ca2 -0.00059 0.00047 0.00094
Se1 0.00062 -0.00141 -0.00049
Se2 -0.00027 -0.00023 -0.00068
Se3 0.00069 0.00078 0.00043
Se4 -0.00075 0.00075 -0.00192
Se5 -0.00096 -0.00022 0.00219
Se6 0.00173 0.00085 0.00151
Se7 -0.00231 -0.00074 0.00147
Se8 0.00268 0.00085 -0.00104
Hf1 0.00084 0.00047 -0.00192
Hf2 0.00973 0.00191 0.01779
Hf3 0.01987 -0.01170 0.08282

S20 moved by -0.00014 -0.00325 -0.01464
S1 0.00136 0.00045 0.00050
S2 0.00727 0.00299 -0.00568
S3 -0.00034 0.00067 0.00083
S4 0.00035 -0.00095 -0.00002
S5 0.00106 -0.00124 -0.00474
S6 0.00253 -0.00066 -0.00148
S7 -0.00450 0.00664 -0.00072
S8 0.02187 -0.02369 -0.00071
S9 -0.00018 -0.00017 -0.00039
S10 0.00060 -0.00075 0.00066
S11 -0.00021 -0.00100 -0.00019
S12 -0.00104 0.00121 -0.00080
S13 0.00522 0.00038 0.00030
S14 -0.00102 -0.00113 0.00044
S15 -0.01295 -0.00285 -0.00289
S16 0.00181 0.00270 -0.00273
S17 -0.00300 -0.00010 0.00305
S18 0.00074 -0.00299 -0.00029
S19 0.00167 0.00140 0.00026
S20 0.00301 0.00464 0.12544
S21 -0.00160 -0.00061 -0.00040
S22 -0.00029 -0.00011 0.00160
S23 0.00026 0.00110 0.00083
S24 -0.00125 -0.00054 -0.00123
Ca1 0.00184 0.00045 -0.00187
Ca2 -0.00152 -0.00002 -0.00113
Se1 0.00039 -0.00179 -0.00076
Se2 -0.00035 0.00017 0.00020
Se3 0.00044 0.00099 -0.00054
Se4 -0.00051 0.00056 -0.00195
Se5 -0.00141 -0.00070 0.00137
Se6 0.00120 0.00049 0.00040
Se7 0.00599 0.00013 -0.00463
Se8 0.00210 0.00135 -0.00078
Hf1 0.00013 -0.00006 0.00167
Hf2 -0.00837 -0.00060 -0.01693
Hf3 -0.02131 0.01363 -0.08670

S21 moved by 0.01500 0.00000 -0.00001
S1 0.00311 0.00427 -0.00292
S2 -0.00197 -0.00195 -0.00409
S3 0.00035 -0.00039 -0.00071
S4 -0.00021 -0.00290 0.00093
S5 -0.00033 -0.00019 0.00086
S6 0.00172 0.00035 0.00072
S7 0.00012 0.00093 0.00060
S8 -0.00014 -0.00085 -0.00070
S9 -0.00113 -0.00042 -0.00067
S10 0.00074 -0.00033 0.00051
S11 0.00849 -0.01124 -0.00070
S12 -0.00130 0.00103 -0.00073
S13 0.00113 -0.00011 -0.00005
S14 -0.00020 -0.00083 0.00001
S15 0.00058 -0.00029 0.00174
S16 -0.00130 -0.00049 0.00003
S17 -0.00325 -0.00040 0.00264
S18 0.00006 0.00024 0.00004
S19 0.00064 0.00037 0.00039
S20 -0.00128 0.00059 -0.00025
S21 -0.13644 -0.03876 0.04105
S22 0.00361 0.00329 0.00079
S23 0.00057 0.00056 0.00029
S24 0.00016 -0.00059 -0.00046
Ca1 -0.00076 -0.00198 -0.00587
Ca2 -0.00127 0.00028 -0.00019
Se1 -0.00181 -0.00230 -0.00219
Se2 0.02224 0.00623 0.01219
Se3 0.09573 0.03516 -0.05377
Se4 -0.00030 0.00068 -0.00137
Se5 -0.00174 -0.00150 0.00708
Se6 0.00512 0.00910 0.00393
Se7 0.00246 0.00027 -0.00174
Se8 0.00240 0.00212 -0.00043
Hf1 0.00318 -0.00026 0.00231
Hf2 0.00108 0.00051 0.00052
Hf3 -0.00006 -0.00021 0.00019

S21 moved by -0.01500 0.00000 0.00001
S1 -0.00016 -0.00319 0.00498
S2 -0.00176 0.00063 -0.00043
S3 0.00071 -0.00062 -0.00086
S4 0.00058 0.00086 -0.00040
S5 0.00007 0.00119 -0.00063
S6 -0.00046 0.00071 0.00016
S7 -0.00050 0.00052 0.00089
S8 -0.00023 -0.00099 -0.00074
S9 0.00045 -0.00057 0.00043
S10 0.00091 0.00076 0.00027
S11 -0.00964 0.00983 0.00101
S12 -0.00098 0.00055 -0.00095
S13 0.00112 -0.00028 -0.00019
S14 -0.00011 -0.00081 -0.00014
S15 -0.00090 -0.00023 0.00020
S16 -0.00026 -0.00088 -0.00065
S17 -0.00265 0.00007 0.00333
S18 -0.00020 0.00028 0.00023
S19 0.00067 0.00032 0.00052
S20 -0.00144 0.00061 -0.00083
S21 0.13875 0.03798 -0.04706
S22 -0.00384 -0.00319 0.00294
S23 0.00053 0.00080 0.00004
S24 0.00013 -0.00070 -0.00040
Ca1 0.00139 0.00268 0.00398
Ca2 -0.00081 0.00023 0.00004
Se1 0.00281 -0.00088 0.00096
Se2 -0.02279 -0.00572 -0.01215
Se3 -0.09924 -0.03443 0.05828
Se4 -0.00095 0.00063 -0.00247
Se5 -0.00067 0.00055 -0.00359
Se6 -0.00218 -0.00783 -0.00209
Se7 0.00143 -0.00076 -0.00150
Se8 0.00237 0.00008 -0.00140
Hf1 -0.00215 0.00070 -0.00253
Hf2 0.00010 0.00072 0.00016
Hf3 -0.00011 0.00036 0.00059

S21 moved by 0.00402 0.01445 -0.00001
S1 0.00688 0.00433 -0.00044
S2 -0.00179 -0.00067 -0.00153
S3 0.00046 -0.00048 -0.00078
S4 -0.00090 0.00461 -0.00350
S5 0.00162 0.00013 0.00039
S6 0.00029 0.00029 0.00033
S7 -0.00027 0.00059 0.00072
S8 -0.00010 -0.00094 -0.00067
S9 -0.00037 -0.00061 -0.00024
S10 0.00064 -0.00030 0.00060
S11 -0.01409 0.00082 0.00871
S12 -0.00127 0.00127 -0.00080
S13 0.00125 -0.00014 0.00001
S14 -0.00021 -0.00078 0.00007
S15 0.00030 -0.00029 0.00128
S16 -0.00163 -0.00024 0.00018
S17 -0.00401 0.00038 0.00226
S18 0.00006 0.00030 0.00014
S19 0.00066 0.00028 0.00035
S20 -0.00137 0.00058 -0.00035
S21 -0.07502 -0.13111 -0.05624
S22 0.00237 0.00230 -0.00022
S23 0.00055 0.00069 0.00007
S24 -0.00010 -0.00051 -0.00039
Ca1 -0.00038 -0.00062 -0.00332
Ca2 -0.00112 0.00036 0.00001
Se1 0.00001 -0.00163 -0.00186
Se2 0.01342 0.09667 0.07090
Se3 0.05797 0.03294 -0.03265
Se4 0.00005 0.00109 -0.00241
Se5 -0.00539 -0.00122 0.00363
Se6 0.01261 -0.00986 0.01574
Se7 0.00165 -0.00049 -0.00182
Se8 0.00275 0.00250 -0.00018
Hf1 0.00393 -0.00062 0.00196
Hf2 0.00064 0.00055 0.00016
Hf3 -0.00007 -0.00018 -0.00010

S21 moved by -0.00402 -0.01445 0.00001
S1 -0.00369 -0.00334 0.00270
S2 -0.00194 -0.00067 -0.00301
S3 0.00061 -0.00052 -0.00079
S4 0.00133 -0.00677 0.00415
S5 -0.00180 0.00087 -0.00021
S6 0.00088 0.00075 0.00051
S7 -0.00010 0.00088 0.00076
S8 -0.00027 -0.00091 -0.00077
S9 -0.00028 -0.00043 -0.00002
S10 0.00101 0.00073 0.00018
S11 0.01338 -0.00219 -0.00841
S12 -0.00101 0.00031 -0.00087
S13 0.00100 -0.00025 -0.00024
S14 -0.00010 -0.00086 -0.00020
S15 -0.00061 -0.00023 0.00068
S16 0.00007 -0.00112 -0.00079
S17 -0.00192 -0.00069 0.00369
S18 -0.00020 0.00023 0.00011
S19 0.00064 0.00040 0.00056
S20 -0.00134 0.00062 -0.00073
S21 0.07280 0.13282 0.05980
S22 -0.00268 -0.00217 0.00388
S23 0.00055 0.00066 0.00026
S24 0.00039 -0.00078 -0.00048
Ca1 0.00102 0.00134 0.00140
Ca2 -0.00096 0.00016 -0.00016
Se1 0.00099 -0.00158 0.00058
Se2 -0.01416 -0.09977 -0.07632
Se3 -0.05753 -0.03099 0.03300
Se4 -0.00131 0.00024 -0.00146
Se5 0.00303 0.00025 0.00000
Se6 -0.00951 0.01137 -0.01390
Se7 0.00224 0.00000 -0.00142
Se8 0.00203 -0.00030 -0.00164
Hf1 -0.00298 0.00092 -0.00221
Hf2 0.00055 0.00068 0.00052
Hf3 -0.00010 0.00033 0.00085

S21 moved by 0.00014 0.00325 0.01464
S1 0.00028 0.00093 0.00198
S2 -0.00210 0.00051 -0.00021
S3 0.00055 -0.00026 -0.00109
S4 0.00141 -0.00375 0.00086
S5 -0.00016 0.00079 0.00254
S6 0.00231 -0.00043 0.00003
S7 -0.00039 0.00083 0.00080
S8 -0.00009 -0.00098 -0.00070
S9 -0.00035 0.00017 0.00004
S10 0.00075 0.00028 0.00057
S11 -0.01644 0.01434 0.00374
S12 -0.00125 0.00110 -0.00060
S13 0.00103 -0.00023 0.00032
S14 -0.00024 -0.00078 0.00002
S15 -0.00070 -0.00021 -0.00017
S16 -0.00130 -0.00108 0.00063
S17 -0.00295 -0.00090 0.00444
S18 0.00023 0.00036 0.00030
S19 0.00040 0.00029 0.00029
S20 -0.00157 0.00056 -0.00053
S21 0.03330 -0.09550 -0.14316
S22 0.00005 -0.00229 0.00094
S23 0.00061 0.00087 -0.00021
S24 0.00010 -0.00091 -0.00029
Ca1 -0.00136 0.00126 0.00013
Ca2 -0.00103 -0.00005 -0.00029
Se1 0.00105 -0.00168 -0.00115
Se2 -0.00812 0.09839 0.07421
Se3 -0.03004 -0.00677 0.02813
Se4 0.00037 0.00036 -0.00300
Se5 -0.00542 -0.00202 0.00377
Se6 0.02583 -0.00793 0.02828
Se7 0.00165 -0.00101 -0.00178
Se8 -0.00012 0.00393 -0.00037
Hf1 0.00214 0.00092 0.00019
Hf2 0.00064 0.00012 0.00088
Hf3 0.00091 0.00074 0.00044

S21 moved by -0.00014 -0.00325 -0.01464
S1 0.00279 0.00017 0.00017
S2 -0.00161 -0.00186 -0.00434
S3 0.00052 -0.00075 -0.00047
S4 -0.00106 0.00173 -0.00037
S5 -0.00014 0.00021 -0.00230
S6 -0.00103 0.00147 0.00086
S7 0.00000 0.00063 0.00069
S8 -0.00028 -0.00086 -0.00073
S9 -0.00031 -0.00116 -0.00026
S10 0.00090 0.00014 0.00021
S11 0.01512 -0.01573 -0.00338
S12 -0.00104 0.00047 -0.00109
S13 0.00122 -0.00016 -0.00056
S14 -0.00007 -0.00086 -0.00015
S15 0.00037 -0.00033 0.00211
S16 -0.00027 -0.00028 -0.00123
S17 -0.00295 0.00059 0.00149
S18 -0.00038 0.00017 -0.00005
S19 0.00091 0.00040 0.00062
S20 -0.00114 0.00064 -0.00055
S21 -0.03314 0.10158 0.14881
S22 -0.00051 0.00224 0.00281
S23 0.00049 0.00048 0.00055
S24 0.00019 -0.00039 -0.00058
Ca1 0.00196 -0.00055 -0.00208
Ca2 -0.00104 0.00057 0.00012
Se1 -0.00001 -0.00152 -0.00005
Se2 0.00752 -0.10563 -0.08219
Se3 0.02922 0.00864 -0.02689
Se4 -0.00162 0.00096 -0.00081
Se5 0.00305 0.00117 -0.00037
Se6 -0.02330 0.00898 -0.02682
Se7 0.00224 0.00053 -0.00147
Se8 0.00494 -0.00174 -0.00143
Hf1 -0.00102 -0.00049 -0.00040
Hf2 0.00055 0.00113 -0.00024
Hf3 -0.00106 -0.00059 0.00032

S22 moved by 0.01500 0.00000 -0.00001
S1 0.12323 0.09439 -0.05125
S2 -0.00187 -0.00012 -0.00266
S3 0.00056 -0.00061 -0.00072
S4 0.00022 -0.00285 -0.00429
S5 -0.00051 0.00088 -0.00017
S6 0.00123 -0.00053 0.00155
S7 0.00001 0.00047 0.00091
S8 -0.00018 -0.00093 -0.00075
S9 0.00381 0.00302 0.00896
S10 0.00187 0.00016 0.00044
S11 0.00340 -0.00303 0.00410
S12 -0.00237 0.00064 -0.00119
S13 0.00111 -0.00016 -0.00019
S14 -0.00015 -0.00078 -0.00019
S15 -0.00008 -0.00028 0.00072
S16 -0.00109 -0.00133 0.00013
S17 0.00830 0.00550 -0.00200
S18 0.00005 0.00015 0.00022
S19 0.00055 0.00048 0.00037
S20 -0.00144 0.00068 -0.00046
S21 0.00244 0.00113 -0.00053
S22 -0.17389 -0.05458 0.05966
S23 0.00102 0.00076 -0.00016
S24 -0.00003 -0.00071 -0.00060
Ca1 0.00050 0.00029 -0.00147
Ca2 -0.00066 0.00051 -0.00039
Se1 0.00009 -0.00011 -0.00018
Se2 -0.00081 0.00157 -0.00131
Se3 0.00118 0.00127 0.00069
Se4 -0.00048 0.00030 -0.00311
Se5 -0.00094 0.00019 0.00214
Se6 0.00518 -0.00236 -0.00335
Se7 0.00284 -0.00083 -0.00050
Se8 0.02289 -0.04156 -0.00439
Hf1 0.00379 -0.00169 -0.00212
Hf2 0.00039 0.00040 0.00101
Hf3 -0.00014 -0.00036 0.00106

S22 moved by -0.01500 0.00000 0.00001
S1 -0.12599 -0.09957 0.05681
S2 -0.00187 -0.00123 -0.00184
S3 0.00050 -0.00040 -0.00085
S4 0.00010 0.00083 0.00494
S5 0.00035 0.00009 0.00037
S6 -0.00004 0.00163 -0.00078
S7 -0.00037 0.00100 0.00054
S8 -0.00018 -0.00091 -0.00071
S9 -0.00450 -0.00406 -0.00925
S10 -0.00024 0.00026 0.00035
S11 -0.00414 0.00144 -0.00372
S12 0.00012 0.00093 -0.00045
S13 0.00114 -0.00024 -0.00005
S14 -0.00016 -0.00087 0.00006
S15 -0.00022 -0.00023 0.00122
S16 -0.00049 -0.00002 -0.00082
S17 -0.01399 -0.00605 0.00778
S18 -0.00019 0.00038 0.00005
S19 0.00074 0.00020 0.00054
S20 -0.00127 0.00053 -0.00063
S21 -0.00501 -0.00204 -0.00033
S22 0.17801 0.06228 -0.05815
S23 0.00007 0.00060 0.00047
S24 0.00033 -0.00058 -0.00027
Ca1 0.00016 0.00043 -0.00044
Ca2 -0.00144 0.00001 0.00024
Se1 0.00096 -0.00304 -0.00109
Se2 0.00015 -0.00164 0.00073
Se3 -0.00005 0.00050 -0.00075
Se4 -0.00082 0.00106 -0.00069
Se5 -0.00140 -0.00112 0.00142
Se6 -0.00213 0.00352 0.00517
Se7 0.00103 0.00036 -0.00278
Se8 -0.01715 0.04252 0.00162
Hf1 -0.00275 0.00209 0.00187
Hf2 0.00079 0.00082 -0.00031
Hf3 -0.00005 0.00052 -0.00027

S22 moved by 0.00402 0.01445 -0.00001
S1 0.12077 0.11398 -0.04722
S2 -0.00239 0.00088 -0.00478
S3 0.00025 -0.00014 -0.00104
S4 0.00267 0.00180 0.00226
S5 -0.00046 0.00150 -0.00203
S6 0.00062 -0.00124 0.00284
S7 -0.00030 0.00135 0.00267
S8 -0.00012 -0.00077 -0.00069
S9 0.00143 0.00551 0.01036
S10 0.00152 0.00088 0.00000
S11 -0.00110 -0.00076 0.00005
S12 -0.00232 0.00123 -0.00016
S13 0.00090 -0.00021 0.00022
S14 -0.00032 -0.00083 -0.00008
S15 -0.00022 -0.00012 0.00079
S16 -0.00154 -0.00150 0.00014
S17 0.00536 -0.00863 -0.00332
S18 0.00012 0.00054 0.00013
S19 0.00060 0.00061 0.00050
S20 -0.00138 0.00065 -0.00042
S21 0.00282 0.00132 -0.00303
S22 -0.10041 -0.19806 0.04000
S23 0.00078 0.00088 -0.00071
S24 -0.00001 -0.00166 -0.00032
Ca1 0.00073 0.00081 -0.00050
Ca2 -0.00085 0.00053 0.00083
Se1 -0.00034 -0.00188 -0.00021
Se2 0.00159 -0.00075 0.00397
Se3 0.00105 0.00235 -0.00061
Se4 0.00089 -0.00071 -0.00084
Se5 -0.00302 -0.00239 0.00038
Se6 -0.00890 0.01294 0.00748
Se7 0.00221 -0.00153 -0.00095
Se8 -0.02065 0.06814 0.01157
Hf1 -0.00036 0.00510 -0.01846
Hf2 0.00119 -0.00015 0.00011
Hf3 -0.00080 0.00034 0.00108

S22 moved by -0.00402 -0.01445 0.00001
S1 -0.12562 -0.11814 0.05310
S2 -0.00136 -0.00221 0.00022
S3 0.00081 -0.00087 -0.00053
S4 -0.00230 -0.00390 -0.00172
S5 0.00034 -0.00056 0.00230
S6 0.00051 0.00243 -0.00215
S7 -0.00005 0.00012 -0.00122
S8 -0.00025 -0.00108 -0.00076
S9 -0.00199 -0.00644 -0.01044
S10 0.00011 -0.00045 0.00080
S11 0.00035 -0.00074 0.00023
S12 0.00006 0.00035 -0.00150
S13 0.00135 -0.00018 -0.00045
S14 0.00001 -0.00081 -0.00004
S15 -0.00009 -0.00040 0.00115
S16 0.00000 0.00015 -0.00079
S17 -0.01128 0.00848 0.00943
S18 -0.00026 -0.00002 0.00013
S19 0.00069 0.00008 0.00041
S20 -0.00133 0.00056 -0.00066
S21 -0.00541 -0.00226 0.00216
S22 0.10655 0.20450 -0.03902
S23 0.00032 0.00047 0.00103
S24 0.00030 0.00037 -0.00054
Ca1 -0.00009 -0.00008 -0.00141
Ca2 -0.00122 -0.00001 -0.00096
Se1 0.00133 -0.00127 -0.00108
Se2 -0.00223 0.00065 -0.00448
Se3 0.00005 -0.00058 0.00052
Se4 -0.00213 0.00190 -0.00309
Se5 0.00065 0.00144 0.00314
Se6 0.01182 -0.01163 -0.00561
Se7 0.00171 0.00105 -0.00228
Se8 0.02681 -0.06748 -0.01424
Hf1 0.00120 -0.00467 0.01810
Hf2 -0.00001 0.00138 0.00058
Hf3 0.00062 -0.00018 -0.00033

S22 moved by 0.00014 0.00325 0.01464
S1 -0.03039 -0.01169 0.01458
S2 -0.00010 -0.00172 0.00159
S3 0.00063 -0.00050 -0.00054
S4 0.00205 0.00223 0.00121
S5 -0.00004 0.00026 0.00016
S6 0.00047 -0.00041 0.00018
S7 -0.00107 0.00122 0.00209
S8 -0.00037 -0.00095 -0.00041
S9 0.00281 0.00809 0.00626
S10 0.00063 0.00048 0.00034
S11 0.00517 -0.00475 0.00479
S12 -0.00196 0.00151 -0.00150
S13 0.00129 -0.00024 0.00026
S14 -0.00020 -0.00064 0.00008
S15 -0.00049 -0.00092 0.00165
S16 0.00172 0.00079 0.00513
S17 -0.00204 -0.00099 0.00245
S18 -0.00004 0.00030 -0.00007
S19 0.00092 0.00044 0.00060
S20 -0.00155 0.00033 -0.00017
S21 -0.00162 -0.00194 -0.00156
S22 0.04200 -0.01762 -0.09219
S23 0.00063 0.00046 0.00081
S24 -0.00018 -0.00136 -0.00012
Ca1 -0.00028 0.00121 -0.00154
Ca2 -0.00027 -0.00040 0.00084
Se1 0.00010 -0.00159 -0.00071
Se2 0.00016 0.00077 0.00367
Se3 0.00131 0.00199 -0.00046
Se4 0.00072 -0.00181 -0.00196
Se5 -0.00270 -0.00167 0.00121
Se6 -0.00705 0.00943 0.00157
Se7 0.00149 -0.00198 0.00042
Se8 -0.00860 0.03667 0.02164
Hf1 -0.00532 -0.01750 0.03001
Hf2 0.00065 0.00070 0.00016
Hf3 0.00153 0.00179 -0.00050

S22 moved by -0.00014 -0.00325 -0.01464
S1 0.03426 0.01323 -0.01292
S2 -0.00365 0.00046 -0.00619
S3 0.00043 -0.00050 -0.00105
S4 -0.00167 -0.00416 -0.00059
S5 -0.00014 0.00073 0.00001
S6 0.00072 0.00143 0.00064
S7 0.00069 0.00024 -0.00060
S8 0.00001 -0.00090 -0.00105
S9 -0.00344 -0.00904 -0.00657
S10 0.00103 -0.00007 0.00037
S11 -0.00590 0.00317 -0.00453
S12 -0.00033 0.00004 -0.00009
S13 0.00095 -0.00014 -0.00049
S14 -0.00011 -0.00100 -0.00021
S15 0.00018 0.00040 0.00027
S16 -0.00324 -0.00213 -0.00558
S17 -0.00380 0.00060 0.00355
S18 -0.00011 0.00023 0.00033
S19 0.00038 0.00024 0.00031
S20 -0.00117 0.00087 -0.00091
S21 -0.00098 0.00098 0.00066
S22 -0.04416 0.01899 0.09365
S23 0.00046 0.00093 -0.00054
S24 0.00047 0.00005 -0.00075
Ca1 0.00093 -0.00047 -0.00036
Ca2 -0.00181 0.00090 -0.00090
Se1 0.00093 -0.00155 -0.00063
Se2 -0.00075 -0.00088 -0.00415
Se3 -0.00020 -0.00020 0.00037
Se4 -0.00197 0.00312 -0.00191
Se5 0.00032 0.00068 0.00237
Se6 0.00995 -0.00809 0.00035
Se7 0.00234 0.00151 -0.00375
Se8 0.01464 -0.03554 -0.02374
Hf1 0.00592 0.01695 -0.02723
Hf2 0.00054 0.00051 0.00051
Hf3 -0.00170 -0.00160 0.00131

S23 moved by 0.01500 0.00000 -0.00001
S1 0.00131 0.00027 0.00086
S2 -0.00051 0.00029 -0.00236
S3 -0.00021 -0.00232 0.00022
S4 0.00008 -0.00112 -0.00003
S5 -0.00035 0.00059 0.00009
S6 0.00063 0.00053 0.00061
S7 -0.00007 0.00052 0.00074
S8 -0.00275 -0.00394 0.00230
S9 -0.00052 -0.00037 0.00028
S10 -0.00742 0.00211 -0.01800
S11 -0.00038 -0.00076 0.00045
S12 0.04066 -0.02354 0.04888
S13 0.00823 -0.00635 0.00148
S14 0.00294 -0.00092 0.00065
S15 0.00175 -0.00224 0.00428
S16 -0.00134 -0.00173 -0.00092
S17 -0.00365 -0.00054 0.00291
S18 0.00144 0.00330 0.00098
S19 0.00034 0.00049 -0.00072
S20 -0.00249 0.00258 -0.00066
S21 -0.00130 -0.00050 -0.00037
S22 0.00028 0.00010 0.00194
S23 -0.06259 0.03853 -0.01536
S24 0.00034 -0.00079 0.00061
Ca1 0.00008 0.00070 -0.00150
Ca2 0.00441 -0.00175 -0.01532
Se1 0.00052 -0.00153 -0.00073
Se2 -0.00033 0.00002 -0.00034
Se3 0.00060 0.00098 0.00002
Se4 -0.00045 0.00066 -0.00177
Se5 -0.00123 -0.00046 0.00194
Se6 0.00136 0.00089 0.00095
Se7 0.00135 0.00101 -0.00414
Se8 0.00288 0.00137 0.00077
Hf1 0.00043 0.00016 -0.00015
Hf2 0.01437 -0.00609 -0.00703
Hf3 0.00161 -0.00014 -0.00157

S23 moved by -0.01500 0.00000 0.00001
S1 0.00178 0.00078 0.00129
S2 -0.00321 -0.00163 -0.00219
S3 0.00133 0.00132 -0.00182
S4 0.00028 -0.00094 0.00057
S5 0.00017 0.00038 0.00010
S6 0.00058 0.00053 0.00020
S7 -0.00029 0.00097 0.00075
S8 0.00238 0.00204 -0.00373
S9 -0.00012 -0.00063 -0.00049
S10 0.00902 -0.00161 0.01877
S11 -0.00039 -0.00077 -0.00017
S12 -0.04339 0.02481 -0.05015
S13 -0.00612 0.00608 -0.00172
S14 -0.00306 -0.00068 -0.00077
S15 -0.00205 0.00205 -0.00247
S16 -0.00024 0.00037 0.00031
S17 -0.00225 0.00023 0.00307
S18 -0.00166 -0.00279 -0.00071
S19 0.00095 0.00019 0.00162
S20 -0.00024 -0.00134 -0.00039
S21 -0.00134 -0.00048 -0.00049
S22 -0.00067 -0.00011 0.00183
S23 0.06439 -0.03709 0.01570
S24 -0.00003 -0.00051 -0.00150
Ca1 0.00061 0.00003 -0.00043
Ca2 -0.00675 0.00225 0.01504
Se1 0.00048 -0.00166 -0.00053
Se2 -0.00029 -0.00008 -0.00014
Se3 0.00053 0.00078 -0.00012
Se4 -0.00081 0.00065 -0.00210
Se5 -0.00115 -0.00050 0.00161
Se6 0.00154 0.00046 0.00094
Se7 0.00247 -0.00149 0.00099
Se8 0.00189 0.00084 -0.00261
Hf1 0.00052 0.00023 -0.00010
Hf2 -0.01301 0.00706 0.00756
Hf3 -0.00189 0.00025 0.00230

S23 moved by 0.00402 0.01445 -0.00001
S1 0.00125 0.00037 0.00084
S2 -0.00303 0.00177 0.00117
S3 -0.00634 0.00148 -0.00150
S4 0.00016 -0.00125 0.00000
S5 0.00004 0.00060 0.00035
S6 0.00058 0.00092 0.00027
S7 -0.00030 0.00046 0.00052
S8 0.00198 0.00476 -0.00294
S9 -0.00031 -0.00072 -0.00065
S10 -0.00122 0.00368 -0.01598
S11 -0.00053 -0.00067 0.00004
S12 -0.01140 0.02750 -0.03170
S13 -0.00356 0.00002 -0.00065
S14 0.00049 -0.00007 -0.00027
S15 -0.00030 0.00027 -0.00316
S16 -0.00023 0.00306 0.00246
S17 -0.00316 -0.00034 0.00271
S18 0.00136 0.00084 0.00072
S19 0.00053 0.00015 -0.00033
S20 -0.00091 0.00468 -0.00173
S21 -0.00143 -0.00045 -0.00024
S22 0.00001 0.00020 0.00162
S23 0.02056 -0.11810 0.02283
S24 0.00010 -0.00049 0.00021
Ca1 -0.00004 0.00031 0.00033
Ca2 -0.00059 -0.00061 -0.00577
Se1 0.00024 -0.00161 0.00005
Se2 -0.00015 -0.00005 -0.00040
Se3 0.00068 0.00085 0.00007
Se4 -0.00084 0.00090 -0.00210
Se5 -0.00093 -0.00032 0.00079
Se6 0.00175 0.00074 0.00100
Se7 0.00515 -0.00212 0.00406
Se8 0.00314 0.00054 0.00025
Hf1 0.00042 0.00053 -0.00042
Hf2 -0.00326 0.07213 0.02323
Hf3 0.00009 0.00002 0.00432

S23 moved by -0.00402 -0.01445 0.00001
S1 0.00184 0.00069 0.00131
S2 -0.00068 -0.00309 -0.00568
S3 0.00725 -0.00242 -0.00009
S4 0.00021 -0.00081 0.00056
S5 -0.00022 0.00037 -0.00015
S6 0.00062 0.00013 0.00054
S7 -0.00007 0.00099 0.00097
S8 -0.00236 -0.00656 0.00146
S9 -0.00033 -0.00029 0.00042
S10 0.00315 -0.00323 0.01682
S11 -0.00023 -0.00086 0.00024
S12 0.00910 -0.02566 0.03074
S13 0.00569 -0.00040 0.00040
S14 -0.00083 -0.00158 0.00013
S15 0.00007 -0.00073 0.00503
S16 -0.00134 -0.00447 -0.00316
S17 -0.00275 0.00002 0.00326
S18 -0.00150 -0.00032 -0.00044
S19 0.00075 0.00053 0.00126
S20 -0.00178 -0.00332 0.00067
S21 -0.00121 -0.00054 -0.00063
S22 -0.00040 -0.00022 0.00214
S23 -0.01829 0.11488 -0.02439
S24 0.00023 -0.00078 -0.00107
Ca1 0.00066 0.00043 -0.00222
Ca2 -0.00160 0.00110 0.00576
Se1 0.00076 -0.00158 -0.00132
Se2 -0.00047 -0.00001 -0.00009
Se3 0.00046 0.00092 -0.00015
Se4 -0.00041 0.00041 -0.00176
Se5 -0.00144 -0.00063 0.00275
Se6 0.00115 0.00061 0.00090
Se7 -0.00131 0.00170 -0.00732
Se8 0.00165 0.00167 -0.00208
Hf1 0.00054 -0.00017 0.00015
Hf2 0.00335 -0.06700 -0.02142
Hf3 -0.00023 0.00021 -0.00351

S23 moved by 0.00014 0.00325 0.01464
S1 0.00240 0.00118 0.00225
S2 0.00075 0.00336 0.00113
S3 -0.00248 -0.00020 -0.00118
S4 0.00023 -0.00029 0.00184
S5 -0.00042 -0.00028 0.00076
S6 0.00034 0.00115 0.00005
S7 -0.00018 0.00061 0.00094
S8 0.00234 0.00332 -0.00232
S9 -0.00028 0.00063 0.00203
S10 -0.02602 -0.00841 0.03478
S11 -0.00055 -0.00076 0.00094
S12 0.04838 -0.03261 0.10885
S13 -0.00056 -0.00071 -0.00083
S14 0.00000 -0.00065 0.00025
S15 0.00291 -0.00924 0.00774
S16 -0.00043 0.00445 0.00345
S17 -0.00416 -0.00105 0.00288
S18 0.00094 0.00042 0.00045
S19 -0.00023 -0.00005 0.00046
S20 -0.00116 0.00105 -0.00140
S21 -0.00122 -0.00061 -0.00074
S22 -0.00047 -0.00076 0.00266
S23 -0.00871 0.00239 -0.20895
S24 0.00132 0.00005 -0.00002
Ca1 0.00045 0.00025 -0.00086
Ca2 -0.01552 -0.00184 0.02641
Se1 0.00042 -0.00124 -0.00071
Se2 -0.00008 -0.00008 -0.00051
Se3 0.00048 0.00111 0.00010
Se4 -0.00045 0.00093 -0.00200
Se5 -0.00107 -0.00033 0.00142
Se6 0.00185 0.00084 0.00134
Se7 0.00495 -0.00517 -0.00337
Se8 0.00275 0.00129 0.00148
Hf1 0.00024 -0.00049 -0.00349
Hf2 -0.00602 0.04227 0.02122
Hf3 -0.00069 -0.00052 0.00295

S23 moved by -0.00014 -0.00325 -0.01464
S1 0.00068 -0.00013 -0.00010
S2 -0.00440 -0.00462 -0.00551
S3 0.00351 -0.00082 -0.00037
S4 0.00015 -0.00178 -0.00131
S5 0.00025 0.00127 -0.00057
S6 0.00087 -0.00009 0.00077
S7 -0.00018 0.00085 0.00055
S8 -0.00272 -0.00517 0.00093
S9 -0.00037 -0.00166 -0.00231
S10 0.02755 0.00850 -0.03334
S11 -0.00022 -0.00077 -0.00066
S12 -0.04826 0.03037 -0.10359
S13 0.00291 0.00030 0.00058
S14 -0.00034 -0.00099 -0.00036
S15 -0.00325 0.00889 -0.00589
S16 -0.00113 -0.00592 -0.00411
S17 -0.00174 0.00074 0.00310
S18 -0.00106 0.00009 -0.00018
S19 0.00155 0.00074 0.00042
S20 -0.00157 0.00012 0.00033
S21 -0.00142 -0.00037 -0.00012
S22 0.00009 0.00075 0.00108
S23 0.00681 0.00232 0.20375
S24 -0.00107 -0.00136 -0.00086
Ca1 0.00020 0.00048 -0.00107
Ca2 0.01424 0.00254 -0.02821
Se1 0.00059 -0.00196 -0.00054
Se2 -0.00053 0.00002 0.00003
Se3 0.00065 0.00065 -0.00019
Se4 -0.00081 0.00037 -0.00188
Se5 -0.00130 -0.00062 0.00211
Se6 0.00106 0.00051 0.00055
Se7 -0.00114 0.00472 0.00013
Se8 0.00204 0.00093 -0.00330
Hf1 0.00072 0.00089 0.00325
Hf2 0.00711 -0.04045 -0.02087
Hf3 0.00053 0.00068 -0.00224

S24 moved by 0.01500 0.00000 -0.00001
S1 0.00233 0.00113 0.00114
S2 -0.00195 -0.00075 -0.00211
S3 0.00035 -0.00179 -0.00108
S4 -0.00195 0.00207 -0.00254
S5 -0.00066 0.00027 -0.00003
S6 0.00245 -0.00075 0.00161
S7 0.01323 -0.00073 -0.00705
S8 -0.00104 -0.00159 -0.00131
S9 -0.00162 -0.00147 0.00150
S10 0.00058 0.00003 0.00013
S11 -0.00035 -0.00154 -0.00061
S12 -0.00076 0.00123 -0.00103
S13 0.00082 -0.00060 0.00017
S14 0.00047 0.00065 0.00413
S15 -0.00009 0.00072 -0.00054
S16 0.00051 0.00177 -0.00115
S17 -0.00314 -0.00025 0.00282
S18 -0.01408 0.00253 -0.03041
S19 0.10337 0.01827 -0.03229
S20 -0.00074 0.00015 0.00097
S21 -0.00130 -0.00076 -0.00041
S22 -0.00038 -0.00012 0.00157
S23 0.00074 0.00056 0.00141
S24 -0.10794 -0.01285 0.06705
Ca1 0.00070 0.00296 0.00136
Ca2 0.00181 0.00098 0.00321
Se1 0.00098 -0.00106 -0.00138
Se2 -0.00014 -0.00003 -0.00061
Se3 0.00038 0.00115 0.00061
Se4 -0.00099 0.00078 -0.00111
Se5 -0.00133 -0.00055 0.00181
Se6 0.00116 0.00080 0.00101
Se7 0.00188 -0.00007 -0.00151
Se8 0.00273 0.00125 -0.00073
Hf1 0.00028 -0.00765 -0.00284
Hf2 0.00118 0.00148 0.00072
Hf3 0.00250 -0.00622 -0.00247

S24 moved by -0.01500 0.00000 0.00001
S1 0.00078 -0.00005 0.00103
S2 -0.00176 -0.00057 -0.00240
S3 0.00075 0.00083 -0.00049
S4 0.00215 -0.00402 0.00312
S5 0.00052 0.00068 0.00021
S6 -0.00120 0.00176 -0.00078
S7 -0.01333 0.00260 0.00861
S8 0.00067 -0.00024 -0.00013
S9 0.00082 0.00046 -0.00167
S10 0.00109 0.00041 0.00066
S11 -0.00043 -0.00004 0.00087
S12 -0.00153 0.00036 -0.00064
S13 0.00138 0.00022 -0.00042
S14 -0.00081 -0.00220 -0.00422
S15 -0.00020 -0.00130 0.00247
S16 -0.00195 -0.00320 0.00045
S17 -0.00278 -0.00008 0.00315
S18 0.01403 -0.00206 0.03095
S19 -0.10855 -0.01905 0.03880
S20 -0.00196 0.00104 -0.00207
S21 -0.00134 -0.00024 -0.00044
S22 -0.00002 0.00010 0.00218
S23 0.00036 0.00080 -0.00108
S24 0.11473 0.01290 -0.07406
Ca1 -0.00006 -0.00226 -0.00320
Ca2 -0.00385 -0.00046 -0.00315
Se1 0.00005 -0.00210 0.00007
Se2 -0.00049 -0.00003 0.00010
Se3 0.00075 0.00064 -0.00070
Se4 -0.00028 0.00055 -0.00272
Se5 -0.00104 -0.00040 0.00174
Se6 0.00173 0.00053 0.00090
Se7 0.00198 -0.00044 -0.00175
Se8 0.00208 0.00096 -0.00110
Hf1 0.00058 0.00775 0.00257
Hf2 -0.00003 -0.00025 -0.00004
Hf3 -0.00285 0.00641 0.00316

S24 moved by 0.00402 0.01445 -0.00001
S1 0.00258 0.00100 0.00024
S2 -0.00199 -0.00089 -0.00220
S3 -0.00004 -0.00108 -0.00023
S4 -0.00251 0.00051 -0.00311
S5 0.00008 -0.00103 -0.00034
S6 0.00008 -0.00005 -0.00003
S7 0.00267 0.13895 0.03865
S8 0.00063 -0.00236 -0.00114
S9 -0.00040 -0.00003 0.00192
S10 0.00065 0.00009 0.00032
S11 -0.00008 -0.00256 -0.00007
S12 -0.00083 0.00112 -0.00093
S13 0.00109 -0.00081 -0.00046
S14 -0.00187 0.00164 0.00464
S15 -0.00035 -0.00007 0.00083
S16 0.00412 -0.00003 0.00157
S17 -0.00288 -0.00026 0.00269
S18 -0.00642 0.00276 -0.02202
S19 0.05530 0.03288 -0.01506
S20 -0.00144 0.00058 -0.00026
S21 -0.00126 -0.00044 -0.00071
S22 -0.00031 -0.00102 0.00133
S23 0.00046 0.00083 0.00116
S24 -0.04239 -0.18328 -0.00639
Ca1 0.00411 0.00381 -0.00226
Ca2 0.00098 -0.00068 0.00270
Se1 0.00074 -0.00135 -0.00100
Se2 -0.00007 -0.00005 -0.00017
Se3 -0.00015 0.00078 0.00015
Se4 -0.00095 0.00053 -0.00120
Se5 -0.00130 -0.00048 0.00172
Se6 0.00139 0.00073 0.00096
Se7 0.00203 -0.00005 -0.00153
Se8 0.00233 0.00180 -0.00077
Hf1 -0.00964 -0.00331 0.00027
Hf2 0.00144 0.00038 0.00021
Hf3 -0.00583 0.01146 0.00049

S24 moved by -0.00402 -0.01445 0.00001
S1 0.00048 0.00006 0.00195
S2 -0.00172 -0.00043 -0.00231
S3 0.00113 0.00013 -0.00134
S4 0.00276 -0.00263 0.00361
S5 -0.00029 0.00203 0.00050
S6 0.00118 0.00112 0.00082
S7 -0.00122 -0.14558 -0.04069
S8 -0.00099 0.00053 -0.00033
S9 -0.00030 -0.00098 -0.00213
S10 0.00101 0.00035 0.00046
S11 -0.00065 0.00106 0.00037
S12 -0.00145 0.00048 -0.00075
S13 0.00116 0.00041 0.00021
S14 0.00159 -0.00329 -0.00480
S15 0.00007 -0.00034 0.00107
S16 -0.00581 -0.00135 -0.00227
S17 -0.00304 -0.00006 0.00328
S18 0.00628 -0.00230 0.02254
S19 -0.05526 -0.03206 0.01676
S20 -0.00127 0.00060 -0.00081
S21 -0.00138 -0.00053 -0.00015
S22 -0.00008 0.00103 0.00244
S23 0.00063 0.00052 -0.00082
S24 0.04210 0.19010 0.00804
Ca1 -0.00356 -0.00312 0.00043
Ca2 -0.00304 0.00113 -0.00276
Se1 0.00026 -0.00183 -0.00027
Se2 -0.00056 -0.00001 -0.00033
Se3 0.00127 0.00098 -0.00023
Se4 -0.00032 0.00079 -0.00264
Se5 -0.00107 -0.00047 0.00182
Se6 0.00151 0.00061 0.00094
Se7 0.00183 -0.00046 -0.00172
Se8 0.00247 0.00039 -0.00107
Hf1 0.01091 0.00365 -0.00058
Hf2 -0.00031 0.00083 0.00046
Hf3 0.00571 -0.01136 0.00026

S24 moved by 0.00014 0.00325 0.01464
S1 0.00109 0.00011 0.00067
S2 -0.00189 -0.00077 -0.00226
S3 0.00035 0.00086 -0.00103
S4 -0.00071 -0.00344 0.00580
S5 -0.00036 0.00033 0.00013
S6 0.00050 -0.00007 -0.00062
S7 -0.00478 0.07537 0.04241
S8 -0.00015 -0.00118 -0.00026
S9 0.00034 0.00041 -0.00093
S10 0.00056 0.00016 0.00020
S11 -0.00075 -0.00164 0.00003
S12 -0.00064 0.00061 -0.00046
S13 0.00083 0.00012 -0.00122
S14 0.00108 -0.00653 -0.00159
S15 0.00016 -0.00258 0.00264
S16 0.00130 -0.00113 0.00117
S17 -0.00287 -0.00011 0.00310
S18 -0.00814 -0.00162 0.02451
S19 -0.04540 -0.00094 0.03734
S20 -0.00141 0.00038 0.00029
S21 -0.00134 -0.00041 -0.00036
S22 -0.00037 -0.00006 0.00205
S23 0.00155 0.00109 0.00065
S24 0.06604 -0.06664 -0.10303
Ca1 0.00128 -0.00122 -0.00268
Ca2 -0.00202 0.00177 -0.00099
Se1 0.00037 -0.00171 -0.00053
Se2 -0.00040 0.00004 -0.00032
Se3 0.00061 0.00076 0.00027
Se4 -0.00057 0.00061 -0.00236
Se5 -0.00115 -0.00040 0.00186
Se6 0.00162 0.00036 0.00097
Se7 0.00194 -0.00008 -0.00158
Se8 0.00240 0.00097 -0.00108
Hf1 -0.00437 0.00320 0.00260
Hf2 0.00099 0.00003 -0.00005
Hf3 -0.00570 0.00333 -0.00537

S24 moved by -0.00014 -0.00325 -0.01464
S1 0.00198 0.00095 0.00149
S2 -0.00183 -0.00056 -0.00226
S3 0.00071 -0.00186 -0.00055
S4 0.00118 0.00143 -0.00534
S5 0.00018 0.00063 0.00004
S6 0.00076 0.00109 0.00145
S7 0.00533 -0.07719 -0.04156
S8 -0.00021 -0.00068 -0.00119
S9 -0.00093 -0.00143 0.00065
S10 0.00109 0.00028 0.00057
S11 0.00000 0.00012 0.00026
S12 -0.00165 0.00097 -0.00121
S13 0.00142 -0.00048 0.00096
S14 -0.00137 0.00476 0.00152
S15 -0.00046 0.00210 -0.00071
S16 -0.00286 -0.00020 -0.00179
S17 -0.00303 -0.00020 0.00287
S18 0.00753 0.00220 -0.02396
S19 0.04391 0.00130 -0.03495
S20 -0.00129 0.00081 -0.00136
S21 -0.00131 -0.00057 -0.00050
S22 -0.00001 0.00006 0.00171
S23 -0.00044 0.00028 -0.00032
S24 -0.06377 0.06894 0.10118
Ca1 -0.00063 0.00194 0.00077
Ca2 0.00003 -0.00129 0.00083
Se1 0.00063 -0.00149 -0.00073
Se2 -0.00023 -0.00010 -0.00016
Se3 0.00052 0.00099 -0.00037
Se4 -0.00070 0.00069 -0.00151
Se5 -0.00123 -0.00056 0.00168
Se6 0.00129 0.00099 0.00092
Se7 0.00193 -0.00042 -0.00166
Se8 0.00238 0.00123 -0.00074
Hf1 0.00538 -0.00288 -0.00285
Hf2 0.00019 0.00121 0.00073
Hf3 0.00551 -0.00308 0.00608

Ca1 moved by 0.01500 0.00000 -0.00001
S1 0.00094 0.00066 0.00063
S2 -0.00254 -0.00067 -0.00317
S3 0.00245 -0.00104 -0.00348
S4 -0.00051 0.00026 -0.00042
S5 0.00240 0.00529 -0.00022
S6 0.00086 -0.00065 0.00330
S7 -0.00061 -0.00043 0.00048
S8 -0.00156 -0.00114 -0.00010
S9 -0.00111 -0.00087 -0.00028
S10 0.00088 0.00026 0.00027
S11 0.00218 -0.00369 0.00727
S12 -0.00136 0.00143 -0.00107
S13 -0.00003 -0.00098 0.00079
S14 0.00063 -0.00131 -0.00019
S15 0.01169 -0.01604 0.00310
S16 0.01209 -0.01356 -0.00392
S17 -0.00307 -0.00021 0.00313
S18 0.00025 0.00102 0.00143
S19 -0.00031 0.00041 0.00090
S20 -0.00334 0.00003 -0.00195
S21 -0.00240 -0.00092 -0.00202
S22 -0.00002 0.00038 0.00119
S23 0.00029 0.00038 0.00035
S24 0.00051 0.00324 -0.00031
Ca1 -0.05938 0.02386 -0.01714
Ca2 0.00086 -0.00309 -0.00161
Se1 0.00043 -0.00172 -0.00038
Se2 0.00016 -0.00036 -0.00061
Se3 0.00214 0.00341 0.00427
Se4 -0.00056 0.00073 -0.00200
Se5 -0.00113 -0.00024 0.00167
Se6 0.00154 0.00071 0.00078
Se7 0.00223 -0.00020 -0.00168
Se8 0.00225 0.00107 -0.00078
Hf1 0.00699 -0.00322 0.00583
Hf2 0.00006 0.00007 0.00828
Hf3 0.02610 0.00713 -0.00236

Ca1 moved by -0.01500 0.00000 0.00001
S1 0.00215 0.00038 0.00153
S2 -0.00119 -0.00066 -0.00136
S3 -0.00133 0.00000 0.00181
S4 0.00086 -0.00231 0.00098
S5 -0.00308 -0.00469 0.00042
S6 0.00033 0.00174 -0.00254
S7 0.00059 0.00200 0.00087
S8 0.00119 -0.00070 -0.00137
S9 0.00047 -0.00015 0.00005
S10 0.00077 0.00017 0.00051
S11 -0.00285 0.00217 -0.00684
S12 -0.00093 0.00015 -0.00058
S13 0.00223 0.00065 -0.00106
S14 -0.00090 -0.00031 0.00007
S15 -0.01113 0.01470 -0.00093
S16 -0.01484 0.01299 0.00344
S17 -0.00284 -0.00011 0.00284
S18 -0.00040 -0.00049 -0.00121
S19 0.00159 0.00026 0.00005
S20 0.00063 0.00118 0.00085
S21 -0.00027 -0.00007 0.00116
S22 -0.00036 -0.00038 0.00259
S23 0.00081 0.00097 -0.00004
S24 -0.00024 -0.00452 -0.00054
Ca1 0.06047 -0.02290 0.01503
Ca2 -0.00293 0.00361 0.00145
Se1 0.00058 -0.00148 -0.00088
Se2 -0.00078 0.00030 0.00012
Se3 -0.00097 -0.00163 -0.00432
Se4 -0.00070 0.00058 -0.00187
Se5 -0.00124 -0.00071 0.00187
Se6 0.00136 0.00064 0.00111
Se7 0.00165 -0.00030 -0.00157
Se8 0.00253 0.00113 -0.00105
Hf1 -0.00602 0.00363 -0.00622
Hf2 0.00108 0.00114 -0.00755
Hf3 -0.02631 -0.00699 0.00316

Ca1 moved by 0.00402 0.01445 -0.00001
S1 0.00163 0.00081 0.00148
S2 -0.00174 -0.00088 -0.00191
S3 -0.00066 -0.00051 -0.00109
S4 -0.00011 -0.00099 0.00057
S5 0.00538 0.01038 0.00138
S6 0.00052 0.00120 0.00176
S7 0.00029 0.00169 0.00051
S8 0.00027 0.00015 -0.00011
S9 -0.00108 -0.00107 0.00018
S10 0.00058 0.00007 0.00038
S11 -0.00294 0.00155 -0.00927
S12 -0.00113 0.00056 -0.00084
S13 0.00155 0.00224 -0.00634
S14 0.00069 -0.00317 0.00104
S15 -0.00973 0.01117 -0.00063
S16 -0.00512 0.00936 -0.00033
S17 -0.00303 -0.00023 0.00307
S18 0.00028 0.00157 0.00584
S19 0.00057 0.01270 0.00171
S20 -0.00122 0.00152 -0.00123
S21 -0.00386 -0.00097 0.00014
S22 -0.00021 0.00056 0.00242
S23 0.00080 0.00045 0.00013
S24 0.00277 0.00318 -0.00260
Ca1 0.00681 -0.04440 0.00499
Ca2 -0.00180 0.00479 0.00030
Se1 0.00083 -0.00131 -0.00089
Se2 -0.00035 0.00030 -0.00075
Se3 0.00452 0.00407 0.00695
Se4 -0.00062 0.00083 -0.00206
Se5 -0.00131 -0.00054 0.00175
Se6 0.00123 0.00072 0.00052
Se7 0.00216 0.00009 -0.00122
Se8 0.00269 0.00073 -0.00071
Hf1 0.00249 -0.00161 -0.00509
Hf2 -0.00087 0.00002 -0.00215
Hf3 -0.00028 -0.01504 0.00208

Ca1 moved by -0.00402 -0.01445 0.00001
S1 0.00145 0.00024 0.00067
S2 -0.00198 -0.00045 -0.00261
S3 0.00174 -0.00054 -0.00055
S4 0.00048 -0.00106 -0.00002
S5 -0.00620 -0.00988 -0.00124
S6 0.00071 -0.00013 -0.00096
S7 -0.00047 -0.00019 0.00087
S8 -0.00064 -0.00200 -0.00134
S9 0.00044 0.00006 -0.00043
S10 0.00107 0.00036 0.00040
S11 0.00218 -0.00321 0.00965
S12 -0.00116 0.00101 -0.00082
S13 0.00071 -0.00263 0.00623
S14 -0.00100 0.00150 -0.00121
S15 0.00972 -0.01175 0.00262
S16 0.00344 -0.01077 -0.00027
S17 -0.00288 -0.00009 0.00290
S18 -0.00042 -0.00103 -0.00551
S19 0.00086 -0.01118 -0.00056
S20 -0.00149 -0.00031 0.00015
S21 0.00120 -0.00003 -0.00099
S22 -0.00018 -0.00057 0.00134
S23 0.00030 0.00091 0.00019
S24 -0.00246 -0.00443 0.00173
Ca1 -0.00610 0.04503 -0.00699
Ca2 -0.00030 -0.00427 -0.00045
Se1 0.00018 -0.00188 -0.00038
Se2 -0.00026 -0.00036 0.00027
Se3 -0.00341 -0.00237 -0.00728
Se4 -0.00063 0.00048 -0.00180
Se5 -0.00107 -0.00041 0.00178
Se6 0.00167 0.00062 0.00137
Se7 0.00172 -0.00059 -0.00201
Se8 0.00210 0.00148 -0.00111
Hf1 -0.00147 0.00196 0.00484
Hf2 0.00204 0.00123 0.00280
Hf3 0.00011 0.01523 -0.00129

Ca1 moved by 0.00014 0.00325 0.01464
S1 0.00145 0.00030 0.00083
S2 -0.00251 -0.00121 -0.00411
S3 -0.00208 0.00387 0.01277
S4 -0.00077 0.00044 0.00105
S5 -0.00046 0.00346 0.00158
S6 0.00114 0.00085 0.00365
S7 -0.00197 0.00034 0.00274
S8 -0.00030 -0.00032 0.00062
S9 -0.00081 -0.00094 0.00119
S10 0.00072 0.00026 -0.00003
S11 0.00771 -0.00995 0.03964
S12 -0.00072 0.00047 0.00027
S13 0.00274 -0.00802 -0.00035
S14 -0.00293 -0.00069 -0.00012
S15 -0.00234 -0.00035 0.00455
S16 -0.00697 0.00388 0.00680
S17 -0.00294 -0.00003 0.00303
S18 0.00132 0.00249 0.00314
S19 -0.00054 0.00390 0.00063
S20 -0.00244 0.00101 0.00026
S21 -0.00664 -0.00164 0.00115
S22 -0.00071 0.00070 0.00132
S23 0.00010 0.00209 -0.00006
S24 0.00293 -0.00199 -0.00224
Ca1 -0.01063 -0.00060 -0.07557
Ca2 -0.00129 0.00071 -0.00251
Se1 0.00092 -0.00213 -0.00071
Se2 0.00101 0.00005 -0.00001
Se3 0.00506 0.00725 0.00877
Se4 -0.00092 0.00082 -0.00227
Se5 -0.00194 -0.00015 0.00163
Se6 0.00112 0.00099 -0.00027
Se7 0.00234 0.00070 -0.00099
Se8 0.00246 0.00108 0.00033
Hf1 0.00882 -0.00335 -0.00335
Hf2 0.00773 -0.00382 0.00265
Hf3 0.00235 -0.00051 -0.00598

Ca1 moved by -0.00014 -0.00325 -0.01464
S1 0.00164 0.00075 0.00132
S2 -0.00120 -0.00011 -0.00040
S3 0.00314 -0.00506 -0.01328
S4 0.00115 -0.00251 -0.00051
S5 0.00026 -0.00252 -0.00138
S6 0.00007 0.00023 -0.00284
S7 0.00164 0.00113 -0.00127
S8 -0.00007 -0.00151 -0.00204
S9 0.00018 -0.00006 -0.00144
S10 0.00093 0.00017 0.00082
S11 -0.00900 0.00905 -0.04154
S12 -0.00156 0.00111 -0.00193
S13 -0.00044 0.00759 0.00011
S14 0.00258 -0.00093 0.00004
S15 0.00190 -0.00007 -0.00265
S16 0.00547 -0.00530 -0.00752
S17 -0.00298 -0.00029 0.00294
S18 -0.00145 -0.00191 -0.00289
S19 0.00187 -0.00307 0.00034
S20 -0.00028 0.00018 -0.00133
S21 0.00400 0.00064 -0.00203
S22 0.00033 -0.00072 0.00244
S23 0.00100 -0.00072 0.00039
S24 -0.00265 0.00066 0.00136
Ca1 0.01189 0.00105 0.07569
Ca2 -0.00079 -0.00019 0.00236
Se1 0.00009 -0.00106 -0.00055
Se2 -0.00162 -0.00011 -0.00048
Se3 -0.00399 -0.00582 -0.00962
Se4 -0.00034 0.00050 -0.00159
Se5 -0.00043 -0.00081 0.00191
Se6 0.00179 0.00035 0.00216
Se7 0.00154 -0.00121 -0.00225
Se8 0.00231 0.00113 -0.00218
Hf1 -0.00790 0.00375 0.00311
Hf2 -0.00652 0.00499 -0.00199
Hf3 -0.00253 0.00067 0.00670

Ca2 moved by 0.01500 0.00000 -0.00001
S1 0.00167 -0.00008 0.00135
S2 -0.00153 -0.00048 -0.00158
S3 -0.00052 -0.00038 -0.00062
S4 0.00872 -0.00118 0.01526
S5 0.01647 0.01070 -0.00265
S6 -0.00103 -0.00157 -0.00175
S7 -0.00199 0.00189 0.00153
S8 0.00114 -0.00041 -0.00048
S9 0.00372 -0.00345 -0.01327
S10 0.00035 -0.00029 0.00079
S11 0.00007 -0.00118 -0.00004
S12 -0.00098 0.00211 -0.00105
S13 0.00287 0.00024 -0.00149
S14 -0.00112 -0.00186 0.00077
S15 0.01649 -0.01510 -0.00082
S16 0.00023 0.00141 -0.00027
S17 -0.00307 -0.00021 0.00309
S18 -0.00090 0.00264 0.00341
S19 0.00917 -0.00739 -0.00001
S20 -0.00138 0.00147 -0.00026
S21 -0.00155 -0.00051 -0.00042
S22 0.00019 0.00008 0.00265
S23 0.00618 -0.00035 -0.01481
S24 0.00302 0.00065 -0.00185
Ca1 0.00220 -0.00095 -0.00095
Ca2 -0.05726 0.00576 0.01322
Se1 0.00074 -0.00158 -0.00095
Se2 -0.00020 -0.00026 -0.00013
Se3 0.00096 0.00134 -0.00050
Se4 -0.00052 0.00061 -0.00205
Se5 -0.00131 -0.00042 0.00192
Se6 0.00143 0.00076 0.00099
Se7 0.00187 -0.00005 -0.00149
Se8 0.00224 0.00111 -0.00071
Hf1 0.00044 0.00504 0.00183
Hf2 0.00169 -0.00051 -0.00293
Hf3 -0.00852 0.00240 0.00427

Ca2 moved by -0.01500 0.00000 0.00001
S1 0.00142 0.00112 0.00079
S2 -0.00219 -0.00085 -0.00294
S3 0.00157 -0.00063 -0.00094
S4 -0.00856 -0.00103 -0.01531
S5 -0.01611 -0.00906 0.00272
S6 0.00222 0.00260 0.00256
S7 0.00161 -0.00044 -0.00005
S8 -0.00150 -0.00143 -0.00096
S9 -0.00448 0.00247 0.01307
S10 0.00129 0.00072 0.00001
S11 -0.00083 -0.00035 0.00033
S12 -0.00136 -0.00051 -0.00064
S13 -0.00062 -0.00060 0.00126
S14 0.00080 0.00023 -0.00089
S15 -0.01715 0.01533 0.00292
S16 -0.00178 -0.00270 -0.00035
S17 -0.00284 -0.00011 0.00288
S18 0.00075 -0.00212 -0.00311
S19 -0.00732 0.00778 0.00115
S20 -0.00135 -0.00027 -0.00082
S21 -0.00109 -0.00047 -0.00045
S22 -0.00058 -0.00009 0.00113
S23 -0.00497 0.00170 0.01537
S24 -0.00263 -0.00195 0.00088
Ca1 -0.00159 0.00167 -0.00098
Ca2 0.05463 -0.00631 -0.01324
Se1 0.00026 -0.00161 -0.00030
Se2 -0.00042 0.00020 -0.00035
Se3 0.00017 0.00043 0.00040
Se4 -0.00074 0.00070 -0.00182
Se5 -0.00106 -0.00053 0.00162
Se6 0.00148 0.00058 0.00090
Se7 0.00201 -0.00045 -0.00175
Se8 0.00253 0.00109 -0.00111
Hf1 0.00055 -0.00460 -0.00208
Hf2 -0.00049 0.00170 0.00360
Hf3 0.00840 -0.00224 -0.00349

Ca2 moved by 0.00402 0.01445 -0.00001
S1 0.00131 -0.00045 0.00087
S2 -0.00225 -0.00057 -0.00297
S3 0.00153 -0.00069 -0.00164
S4 0.00330 0.00033 0.00454
S5 0.01546 0.01134 -0.00146
S6 -0.00232 -0.00502 -0.00308
S7 -0.00184 0.00059 0.00130
S8 -0.00045 -0.00237 -0.00181
S9 -0.00162 0.00219 0.00526
S10 0.00135 0.00023 -0.00055
S11 -0.00008 -0.00131 0.00065
S12 0.00007 0.00186 -0.00059
S13 -0.00007 -0.00012 0.00120
S14 -0.00014 -0.00049 -0.00135
S15 -0.01138 0.01262 0.00194
S16 -0.00091 0.02510 -0.00297
S17 -0.00287 -0.00004 0.00302
S18 0.00123 -0.00130 0.00102
S19 -0.00436 0.00331 -0.00165
S20 -0.00195 0.00007 -0.00006
S21 -0.00136 -0.00040 -0.00075
S22 0.00015 0.00022 0.00142
S23 0.00016 0.00010 -0.00602
S24 0.00160 -0.00140 0.00095
Ca1 -0.00238 0.00543 -0.00168
Ca2 -0.01034 -0.08530 -0.01264
Se1 -0.00020 -0.00225 0.00019
Se2 -0.00019 -0.00029 0.00005
Se3 0.00092 0.00085 -0.00073
Se4 -0.00064 0.00065 -0.00202
Se5 -0.00091 -0.00028 0.00160
Se6 0.00174 0.00077 0.00088
Se7 0.00195 0.00009 -0.00180
Se8 0.00223 0.00105 -0.00091
Hf1 0.00206 0.00817 0.01201
Hf2 0.00062 -0.00059 0.00664
Hf3 0.01059 0.02789 0.00115

Ca2 moved by -0.00402 -0.01445 0.00001
S1 0.00179 0.00148 0.00128
S2 -0.00147 -0.00075 -0.00155
S3 -0.00048 -0.00031 0.00007
S4 -0.00292 -0.00245 -0.00399
S5 -0.01464 -0.00941 0.00149
S6 0.00352 0.00600 0.00393
S7 0.00149 0.00085 0.00018
S8 0.00010 0.00053 0.00034
S9 0.00096 -0.00310 -0.00533
S10 0.00029 0.00020 0.00134
S11 -0.00071 -0.00021 -0.00035
S12 -0.00236 -0.00025 -0.00109
S13 0.00233 -0.00026 -0.00144
S14 -0.00017 -0.00115 0.00120
S15 0.01058 -0.01261 0.00016
S16 -0.00093 -0.02900 0.00247
S17 -0.00304 -0.00027 0.00295
S18 -0.00137 0.00181 -0.00077
S19 0.00566 -0.00254 0.00258
S20 -0.00075 0.00113 -0.00104
S21 -0.00128 -0.00058 -0.00011
S22 -0.00054 -0.00023 0.00239
S23 0.00103 0.00129 0.00621
S24 -0.00131 0.00010 -0.00181
Ca1 0.00306 -0.00473 -0.00022
Ca2 0.00809 0.08658 0.01245
Se1 0.00119 -0.00095 -0.00144
Se2 -0.00044 0.00022 -0.00053
Se3 0.00021 0.00091 0.00066
Se4 -0.00062 0.00066 -0.00184
Se5 -0.00146 -0.00067 0.00194
Se6 0.00118 0.00058 0.00101
Se7 0.00193 -0.00059 -0.00145
Se8 0.00255 0.00115 -0.00090
Hf1 -0.00115 -0.00775 -0.01254
Hf2 0.00055 0.00178 -0.00597
Hf3 -0.01086 -0.02746 -0.00030

Ca2 moved by 0.00014 0.00325 0.01464
S1 0.00093 -0.00132 -0.00053
S2 -0.00261 -0.00151 -0.00346
S3 0.00185 -0.00154 -0.00035
S4 0.01170 -0.00171 0.02287
S5 -0.00195 0.00133 0.00086
S6 -0.00058 -0.00040 0.00261
S7 -0.00164 -0.00014 0.00195
S8 -0.00080 -0.00274 0.00051
S9 -0.00942 0.00855 0.04246
S10 0.00177 0.00129 -0.00186
S11 -0.00086 0.00096 0.00111
S12 0.00092 -0.00272 0.00518
S13 0.00181 0.00057 -0.00031
S14 -0.00090 0.00016 -0.00010
S15 -0.00676 0.00450 0.00373
S16 -0.00098 0.00257 0.00382
S17 -0.00223 0.00040 0.00299
S18 0.00113 -0.00243 0.00159
S19 -0.00044 -0.00069 0.00101
S20 -0.00152 0.00023 0.00064
S21 -0.00143 -0.00036 -0.00073
S22 -0.00044 0.00102 0.00239
S23 -0.01499 -0.00124 0.02827
S24 0.00344 0.00102 -0.00141
Ca1 -0.00189 0.00237 -0.00371
Ca2 0.01318 -0.03516 -0.10619
Se1 -0.00104 -0.00293 0.00174
Se2 -0.00029 0.00011 0.00132
Se3 0.00119 -0.00081 -0.00004
Se4 -0.00063 0.00064 -0.00253
Se5 -0.00072 -0.00032 0.00099
Se6 0.00223 0.00070 -0.00003
Se7 0.00254 0.00009 -0.00133
Se8 0.00129 0.00094 -0.00087
Hf1 0.00302 0.01288 0.00146
Hf2 -0.00263 0.00715 0.00251
Hf3 0.00776 0.00848 -0.00654

Ca2 moved by -0.00014 -0.00325 -0.01464
S1 0.00216 0.00238 0.00267
S2 -0.00111 0.00019 -0.00106
S3 -0.00078 0.00053 -0.00120
S4 -0.01204 -0.00062 -0.02376
S5 0.00170 -0.00041 -0.00068
S6 0.00181 0.00149 -0.00178
S7 0.00128 0.00160 -0.00048
S8 0.00044 0.00088 -0.00193
S9 0.00931 -0.01025 -0.04536
S10 -0.00014 -0.00087 0.00271
S11 0.00010 -0.00250 -0.00085
S12 -0.00331 0.00434 -0.00681
S13 0.00046 -0.00094 0.00005
S14 0.00055 -0.00178 -0.00004
S15 0.00637 -0.00494 -0.00184
S16 -0.00059 -0.00372 -0.00444
S17 -0.00368 -0.00071 0.00298
S18 -0.00123 0.00288 -0.00132
S19 0.00174 0.00140 -0.00012
S20 -0.00119 0.00096 -0.00171
S21 -0.00121 -0.00063 -0.00013
S22 0.00006 -0.00105 0.00138
S23 0.01537 0.00237 -0.02619
S24 -0.00314 -0.00232 0.00055
Ca1 0.00252 -0.00165 0.00182
Ca2 -0.01405 0.03678 0.10854
Se1 0.00203 -0.00028 -0.00299
Se2 -0.00034 -0.00018 -0.00181
Se3 -0.00006 0.00259 -0.00004
Se4 -0.00062 0.00067 -0.00134
Se5 -0.00165 -0.00063 0.00254
Se6 0.00069 0.00064 0.00192
Se7 0.00134 -0.00060 -0.00190
Se8 0.00348 0.00126 -0.00096
Hf1 -0.00212 -0.01268 -0.00180
Hf2 0.00375 -0.00587 -0.00188
Hf3 -0.00791 -0.00834 0.00726

Se1 moved by 0.01500 0.00000 -0.00001
S1 0.00472 -0.00084 0.00231
S2 -0.00136 -0.00058 -0.00210
S3 0.00104 -0.00028 -0.00101
S4 0.00007 -0.00097 -0.00016
S5 0.00000 0.00036 0.00049
S6 0.00081 0.00039 0.00001
S7 -0.00030 0.00069 0.00083
S8 -0.00045 -0.00090 -0.00073
S9 -0.00021 -0.00247 0.00310
S10 0.00040 0.00014 0.00059
S11 0.00032 0.00026 0.00006
S12 -0.00099 0.00110 -0.00024
S13 0.00098 -0.00017 -0.00001
S14 -0.00007 -0.00072 0.00002
S15 -0.00030 -0.00029 0.00132
S16 -0.00124 -0.00145 0.00028
S17 -0.01301 -0.00630 -0.00380
S18 -0.00014 -0.00018 0.00018
S19 0.00032 0.00043 0.00049
S20 -0.00124 0.00043 -0.00038
S21 -0.00363 -0.00035 0.00011
S22 -0.00064 -0.00076 0.00164
S23 0.00057 0.00040 0.00014
S24 0.00061 -0.00053 -0.00059
Ca1 0.00025 0.00072 -0.00060
Ca2 -0.00080 -0.00053 -0.00147
Se1 -0.07368 0.03636 0.03275
Se2 -0.00349 0.00028 -0.00277
Se3 0.00266 0.00214 0.00190
Se4 0.04863 -0.04242 0.01059
Se5 0.01704 0.00410 -0.02959
Se6 0.01819 0.00731 -0.00896
Se7 0.00250 -0.00051 -0.00142
Se8 0.00131 0.00167 -0.00253
Hf1 0.00021 0.00167 -0.00032
Hf2 0.00035 0.00116 0.00001
Hf3 0.00056 0.00062 -0.00011

Se1 moved by -0.01500 0.00000 0.00001
S1 -0.00163 0.00192 -0.00015
S2 -0.00238 -0.00074 -0.00243
S3 0.00003 -0.00074 -0.00057
S4 0.00029 -0.00110 0.00074
S5 -0.00018 0.00063 -0.00030
S6 0.00040 0.00069 0.00081
S7 -0.00006 0.00076 0.00065
S8 0.00008 -0.00095 -0.00071
S9 -0.00051 0.00147 -0.00344
S10 0.00126 0.00028 0.00019
S11 -0.00108 -0.00178 0.00021
S12 -0.00130 0.00047 -0.00143
S13 0.00127 -0.00021 -0.00021
S14 -0.00024 -0.00092 -0.00014
S15 -0.00001 -0.00023 0.00062
S16 -0.00032 0.00009 -0.00089
S17 0.00705 0.00609 0.00988
S18 0.00001 0.00071 0.00009
S19 0.00097 0.00026 0.00042
S20 -0.00147 0.00078 -0.00070
S21 0.00099 -0.00062 -0.00096
S22 0.00023 0.00074 0.00215
S23 0.00053 0.00095 0.00019
S24 -0.00032 -0.00077 -0.00027
Ca1 0.00040 0.00001 -0.00129
Ca2 -0.00128 0.00105 0.00133
Se1 0.07452 -0.03785 -0.03368
Se2 0.00291 -0.00034 0.00222
Se3 -0.00155 -0.00037 -0.00198
Se4 -0.04926 0.04185 -0.01425
Se5 -0.01969 -0.00504 0.03276
Se6 -0.01523 -0.00592 0.01070
Se7 0.00136 0.00002 -0.00182
Se8 0.00342 0.00051 0.00067
Hf1 0.00070 -0.00132 0.00005
Hf2 0.00083 0.00008 0.00067
Hf3 -0.00073 -0.00045 0.00088

Se1 moved by 0.00402 0.01445 -0.00001
S1 0.00023 0.00174 -0.00024
S2 -0.00187 -0.00055 -0.00207
S3 0.00017 0.00018 0.00018
S4 -0.00086 -0.00140 0.00068
S5 -0.00002 0.00049 0.00000
S6 0.00049 0.00026 0.00046
S7 -0.00039 0.00062 0.00086
S8 -0.00024 -0.00090 -0.00055
S9 0.00022 -0.00096 0.00102
S10 0.00082 0.00019 0.00014
S11 -0.00044 -0.00075 0.00021
S12 -0.00145 0.00102 -0.00096
S13 0.00102 -0.00117 -0.00036
S14 0.00005 -0.00074 -0.00078
S15 -0.00056 -0.00018 0.00147
S16 -0.00129 -0.00148 0.00009
S17 0.00782 0.02992 0.01941
S18 -0.00005 -0.00016 0.00031
S19 0.00022 0.00040 0.00028
S20 -0.00128 0.00044 -0.00029
S21 -0.00263 -0.00029 -0.00039
S22 0.00108 -0.00089 0.00198
S23 0.00062 0.00057 0.00052
S24 0.00077 -0.00052 -0.00061
Ca1 0.00019 0.00078 -0.00145
Ca2 -0.00096 -0.00061 -0.00160
Se1 0.01542 -0.08567 0.01202
Se2 -0.00244 0.00020 -0.00033
Se3 0.00272 0.00177 0.00219
Se4 -0.03138 0.03885 -0.01567
Se5 0.00105 0.01283 -0.00831
Se6 0.01253 0.00384 -0.00892
Se7 0.00290 -0.00009 -0.00197
Se8 -0.00597 -0.00174 0.00086
Hf1 0.00222 0.00277 0.00165
Hf2 0.00098 0.00043 0.00026
Hf3 0.00033 0.00078 -0.00008

Se1 moved by -0.00402 -0.01445 0.00001
S1 0.00286 -0.00070 0.00237
S2 -0.00184 -0.00076 -0.00245
S3 0.00090 -0.00121 -0.00176
S4 0.00127 -0.00068 -0.00014
S5 -0.00016 0.00049 0.00019
S6 0.00072 0.00080 0.00035
S7 0.00002 0.00084 0.00063
S8 -0.00012 -0.00096 -0.00090
S9 -0.00096 -0.00013 -0.00126
S10 0.00084 0.00022 0.00064
S11 -0.00034 -0.00076 0.00007
S12 -0.00084 0.00055 -0.00072
S13 0.00123 0.00080 0.00012
S14 -0.00036 -0.00090 0.00065
S15 0.00026 -0.00034 0.00047
S16 -0.00028 0.00012 -0.00070
S17 -0.01363 -0.03073 -0.01367
S18 -0.00009 0.00069 -0.00005
S19 0.00107 0.00029 0.00063
S20 -0.00145 0.00077 -0.00080
S21 -0.00002 -0.00070 -0.00046
S22 -0.00151 0.00091 0.00187
S23 0.00048 0.00079 -0.00019
S24 -0.00048 -0.00078 -0.00025
Ca1 0.00046 -0.00005 -0.00045
Ca2 -0.00112 0.00112 0.00147
Se1 -0.01634 0.08525 -0.01334
Se2 0.00185 -0.00025 -0.00013
Se3 -0.00156 -0.00001 -0.00225
Se4 0.03194 -0.03973 0.01245
Se5 -0.00338 -0.01365 0.01160
Se6 -0.00970 -0.00264 0.01065
Se7 0.00096 -0.00040 -0.00125
Se8 0.01091 0.00393 -0.00277
Hf1 -0.00129 -0.00239 -0.00189
Hf2 0.00020 0.00081 0.00040
Hf3 -0.00051 -0.00061 0.00088

Se1 moved by 0.00014 0.00325 0.01464
S1 0.00175 0.00053 0.00091
S2 -0.00135 0.00000 -0.00223
S3 -0.00051 -0.00033 -0.00006
S4 0.00176 0.00019 -0.00060
S5 0.00000 0.00031 0.00012
S6 0.00066 0.00058 -0.00015
S7 -0.00028 0.00094 0.00053
S8 0.00017 -0.00098 -0.00113
S9 0.00000 0.00102 0.00236
S10 0.00101 0.00039 0.00022
S11 -0.00014 -0.00166 0.00079
S12 -0.00105 0.00008 -0.00124
S13 0.00123 -0.00036 -0.00029
S14 -0.00015 -0.00097 0.00000
S15 0.00013 -0.00001 0.00036
S16 -0.00043 -0.00007 -0.00082
S17 -0.00734 0.01595 0.00725
S18 -0.00002 0.00069 0.00018
S19 0.00098 0.00028 0.00030
S20 -0.00132 0.00093 -0.00044
S21 -0.00302 -0.00125 -0.00079
S22 0.00057 0.00014 0.00180
S23 0.00047 0.00138 -0.00001
S24 -0.00045 -0.00080 -0.00032
Ca1 0.00054 0.00011 -0.00109
Ca2 -0.00135 0.00103 0.00184
Se1 0.03868 -0.01996 -0.14273
Se2 0.00496 -0.00136 0.00062
Se3 0.00319 0.00470 0.00345
Se4 -0.00428 0.01473 0.00618
Se5 -0.01514 0.00155 0.12580
Se6 -0.02211 -0.01232 -0.00010
Se7 0.00183 -0.00006 -0.00119
Se8 -0.00013 -0.00316 -0.00058
Hf1 0.00094 -0.00185 -0.00189
Hf2 0.00117 -0.00018 0.00127
Hf3 -0.00098 -0.00022 0.00167

Se1 moved by -0.00014 -0.00325 -0.01464
S1 0.00137 0.00055 0.00126
S2 -0.00239 -0.00134 -0.00231
S3 0.00159 -0.00071 -0.00154
S4 -0.00131 -0.00221 0.00113
S5 -0.00018 0.00066 0.00007
S6 0.00054 0.00049 0.00095
S7 -0.00009 0.00052 0.00095
S8 -0.00053 -0.00087 -0.00032
S9 -0.00063 -0.00195 -0.00251
S10 0.00064 0.00003 0.00055
S11 -0.00061 0.00012 -0.00050
S12 -0.00123 0.00150 -0.00041
S13 0.00102 0.00000 0.00005
S14 -0.00015 -0.00067 -0.00012
S15 -0.00043 -0.00052 0.00157
S16 -0.00113 -0.00128 0.00020
S17 0.00142 -0.01641 -0.00132
S18 -0.00012 -0.00016 0.00008
S19 0.00033 0.00041 0.00061
S20 -0.00140 0.00027 -0.00065
S21 0.00040 0.00029 -0.00005
S22 -0.00095 -0.00016 0.00198
S23 0.00064 -0.00003 0.00032
S24 0.00073 -0.00050 -0.00055
Ca1 0.00011 0.00061 -0.00081
Ca2 -0.00073 -0.00049 -0.00194
Se1 -0.04067 0.01463 0.14939
Se2 -0.00565 0.00129 -0.00108
Se3 -0.00199 -0.00284 -0.00347
Se4 0.00284 -0.01327 -0.00990
Se5 0.01554 -0.00075 -0.13029
Se6 0.02525 0.01393 0.00188
Se7 0.00204 -0.00042 -0.00206
Se8 0.00495 0.00532 -0.00127
Hf1 0.00002 0.00215 0.00155
Hf2 -0.00001 0.00142 -0.00060
Hf3 0.00078 0.00039 -0.00086

Se2 moved by 0.01500 0.00000 -0.00001
S1 0.00113 0.00013 0.00203
S2 -0.00092 -0.00011 0.00030
S3 0.00103 -0.00076 -0.00001
S4 0.00046 -0.00149 0.00140
S5 0.00020 0.00077 0.00007
S6 0.00018 0.00042 0.00077
S7 -0.00002 0.00070 0.00056
S8 -0.00040 -0.00090 -0.00058
S9 0.00005 -0.00089 0.00002
S10 0.00102 0.00114 0.00065
S11 0.00634 -0.00476 -0.00357
S12 -0.00086 0.00037 -0.00150
S13 0.00128 -0.00046 -0.00065
S14 0.00013 -0.00088 -0.00018
S15 -0.00018 -0.00022 0.00111
S16 -0.00030 -0.00073 -0.00082
S17 -0.00268 -0.00059 0.00198
S18 -0.00065 0.00002 0.00014
S19 0.00081 0.00048 0.00080
S20 -0.00121 0.00038 -0.00045
S21 0.02123 0.00723 -0.01088
S22 -0.00069 0.00211 0.00187
S23 0.00053 0.00085 0.00035
S24 0.00033 -0.00044 -0.00057
Ca1 0.00080 0.00019 0.00043
Ca2 -0.00093 0.00035 -0.00008
Se1 -0.00270 -0.00291 0.00511
Se2 -0.06590 0.03465 -0.02742
Se3 -0.00874 -0.01133 0.00006
Se4 -0.00062 0.00310 -0.00257
Se5 0.02209 0.00283 0.00173
Se6 0.02489 -0.02535 0.03586
Se7 0.00094 -0.00123 -0.00118
Se8 0.00730 -0.00417 -0.00057
Hf1 -0.00274 0.00032 -0.00191
Hf2 -0.00101 0.00142 -0.00229
Hf3 -0.00018 -0.00027 -0.00002

Se2 moved by -0.01500 0.00000 0.00001
S1 0.00196 0.00095 0.00013
S2 -0.00282 -0.00120 -0.00482
S3 0.00003 -0.00024 -0.00156
S4 -0.00009 -0.00059 -0.00082
S5 -0.00037 0.00021 0.00012
S6 0.00102 0.00064 0.00004
S7 -0.00034 0.00076 0.00093
S8 0.00004 -0.00094 -0.00086
S9 -0.00070 -0.00012 -0.00027
S10 0.00065 -0.00071 0.00014
S11 -0.00709 0.00323 0.00386
S12 -0.00144 0.00119 -0.00018
S13 0.00096 0.00007 0.00041
S14 -0.00044 -0.00076 0.00005
S15 -0.00013 -0.00031 0.00083
S16 -0.00126 -0.00065 0.00021
S17 -0.00322 0.00026 0.00398
S18 0.00051 0.00050 0.00012
S19 0.00049 0.00020 0.00011
S20 -0.00150 0.00082 -0.00064
S21 -0.02376 -0.00872 0.00930
S22 0.00028 -0.00212 0.00188
S23 0.00058 0.00050 -0.00002
S24 -0.00003 -0.00086 -0.00030
Ca1 -0.00015 0.00054 -0.00233
Ca2 -0.00116 0.00015 -0.00008
Se1 0.00369 -0.00023 -0.00642
Se2 0.06625 -0.03539 0.02961
Se3 0.00997 0.01312 -0.00011
Se4 -0.00065 -0.00186 -0.00127
Se5 -0.02475 -0.00374 0.00162
Se6 -0.02291 0.02780 -0.03579
Se7 0.00298 0.00077 -0.00206
Se8 -0.00246 0.00636 -0.00122
Hf1 0.00368 0.00008 0.00164
Hf2 0.00221 -0.00018 0.00297
Hf3 0.00000 0.00045 0.00080

Se2 moved by 0.00402 0.01445 -0.00001
S1 0.00100 0.00069 0.00091
S2 -0.00368 0.00092 -0.00155
S3 0.00054 -0.00011 -0.00102
S4 -0.00018 -0.00075 0.00120
S5 -0.00065 0.00011 -0.00007
S6 0.00099 0.00086 0.00002
S7 -0.00007 0.00093 0.00069
S8 -0.00013 -0.00080 -0.00093
S9 0.00013 -0.00048 -0.00020
S10 0.00071 0.00109 0.00023
S11 0.00243 -0.00181 0.00067
S12 -0.00063 0.00007 -0.00078
S13 0.00089 -0.00027 0.00028
S14 -0.00017 -0.00096 -0.00019
S15 -0.00014 -0.00001 0.00052
S16 -0.00076 -0.00081 -0.00036
S17 -0.00197 -0.00053 0.00198
S18 0.00003 0.00038 0.00002
S19 0.00060 0.00032 0.00057
S20 -0.00123 0.00077 -0.00076
S21 0.01039 0.09979 0.07824
S22 0.00121 -0.00054 0.00294
S23 0.00059 0.00069 0.00017
S24 0.00019 -0.00061 -0.00039
Ca1 0.00013 0.00073 -0.00060
Ca2 -0.00123 0.00009 0.00012
Se1 -0.00008 -0.00183 -0.00044
Se2 0.01608 -0.13526 -0.06096
Se3 -0.01212 -0.00604 0.00801
Se4 -0.00028 0.00144 -0.00039
Se5 0.00034 -0.00600 0.00861
Se6 -0.01666 0.04297 -0.03581
Se7 0.00341 0.00135 -0.00071
Se8 0.00024 0.00304 -0.00222
Hf1 -0.00064 0.00022 -0.00062
Hf2 0.00101 -0.00005 0.00160
Hf3 -0.00028 0.00036 0.00121

Se2 moved by -0.00402 -0.01445 0.00001
S1 0.00207 0.00035 0.00129
S2 0.00001 -0.00231 -0.00310
S3 0.00051 -0.00089 -0.00056
S4 0.00055 -0.00126 -0.00071
S5 0.00046 0.00087 0.00027
S6 0.00022 0.00020 0.00079
S7 -0.00029 0.00053 0.00079
S8 -0.00023 -0.00105 -0.00052
S9 -0.00079 -0.00054 -0.00003
S10 0.00095 -0.00069 0.00054
S11 -0.00313 0.00027 -0.00043
S12 -0.00166 0.00153 -0.00089
S13 0.00136 -0.00012 -0.00051
S14 -0.00014 -0.00068 0.00006
S15 -0.00016 -0.00052 0.00142
S16 -0.00080 -0.00056 -0.00026
S17 -0.00394 0.00018 0.00401
S18 -0.00017 0.00014 0.00024
S19 0.00070 0.00036 0.00034
S20 -0.00149 0.00043 -0.00031
S21 -0.01335 -0.09772 -0.07456
S22 -0.00162 0.00059 0.00084
S23 0.00051 0.00066 0.00015
S24 0.00010 -0.00068 -0.00047
Ca1 0.00052 -0.00001 -0.00131
Ca2 -0.00085 0.00042 -0.00026
Se1 0.00104 -0.00139 -0.00085
Se2 -0.01584 0.13259 0.05634
Se3 0.01320 0.00761 -0.00802
Se4 -0.00103 -0.00018 -0.00349
Se5 -0.00268 0.00505 -0.00499
Se6 0.01912 -0.04164 0.03741
Se7 0.00044 -0.00184 -0.00253
Se8 0.00456 -0.00094 0.00031
Hf1 0.00157 0.00015 0.00033
Hf2 0.00019 0.00127 -0.00089
Hf3 0.00010 -0.00019 -0.00043

Se2 moved by 0.00014 0.00325 0.01464
S1 0.00250 0.00035 0.00091
S2 -0.00451 0.00089 -0.00208
S3 0.00027 -0.00028 -0.00074
S4 -0.00037 0.00019 0.00079
S5 -0.00084 0.00000 0.00030
S6 0.00140 0.00098 -0.00059
S7 0.00023 0.00104 0.00057
S8 0.00001 -0.00090 -0.00159
S9 0.00022 -0.00081 -0.00050
S10 0.00071 -0.00002 -0.00018
S11 0.00430 -0.00170 0.00122
S12 -0.00081 0.00021 -0.00071
S13 0.00084 -0.00034 -0.00027
S14 -0.00009 -0.00100 -0.00026
S15 0.00023 0.00006 -0.00022
S16 -0.00104 -0.00025 -0.00095
S17 -0.00184 0.00030 0.00241
S18 -0.00021 0.00023 0.00037
S19 0.00075 0.00035 0.00073
S20 -0.00118 0.00092 -0.00109
S21 0.01217 0.09622 0.08335
S22 -0.00086 0.00433 0.00503
S23 0.00046 0.00055 -0.00008
S24 -0.00020 -0.00047 -0.00054
Ca1 -0.00011 0.00004 -0.00061
Ca2 -0.00097 0.00047 0.00148
Se1 -0.00189 -0.00103 -0.00012
Se2 -0.02034 -0.08793 -0.14143
Se3 -0.02216 0.00170 0.02101
Se4 -0.00096 0.00173 -0.00212
Se5 0.01250 0.00371 0.00373
Se6 0.01153 -0.01294 0.03326
Se7 0.00392 0.00276 -0.00063
Se8 0.00620 -0.00781 -0.00642
Hf1 -0.00020 -0.00122 -0.00068
Hf2 0.00133 -0.00006 0.00390
Hf3 -0.00098 -0.00026 0.00276

Se2 moved by -0.00014 -0.00325 -0.01464
S1 0.00054 0.00068 0.00128
S2 0.00089 -0.00226 -0.00242
S3 0.00081 -0.00073 -0.00082
S4 0.00074 -0.00223 -0.00024
S5 0.00063 0.00098 -0.00008
S6 -0.00019 0.00008 0.00138
S7 -0.00060 0.00042 0.00090
S8 -0.00038 -0.00095 0.00016
S9 -0.00087 -0.00021 0.00028
S10 0.00093 0.00048 0.00096
S11 -0.00516 0.00021 -0.00085
S12 -0.00146 0.00136 -0.00096
S13 0.00141 -0.00005 0.00004
S14 -0.00021 -0.00065 0.00013
S15 -0.00054 -0.00059 0.00216
S16 -0.00054 -0.00112 0.00035
S17 -0.00405 -0.00063 0.00353
S18 0.00006 0.00029 -0.00011
S19 0.00056 0.00034 0.00019
S20 -0.00154 0.00028 0.00001
S21 -0.01478 -0.09010 -0.07658
S22 0.00044 -0.00432 -0.00126
S23 0.00064 0.00081 0.00042
S24 0.00049 -0.00082 -0.00033
Ca1 0.00074 0.00070 -0.00129
Ca2 -0.00110 0.00003 -0.00162
Se1 0.00291 -0.00222 -0.00112
Se2 0.02166 0.07941 0.13484
Se3 0.02330 0.00047 -0.02092
Se4 -0.00029 -0.00040 -0.00166
Se5 -0.01504 -0.00448 -0.00036
Se6 -0.01037 0.01526 -0.03305
Se7 -0.00012 -0.00337 -0.00264
Se8 -0.00132 0.00996 0.00456
Hf1 0.00120 0.00158 0.00044
Hf2 -0.00019 0.00131 -0.00333
Hf3 0.00081 0.00043 -0.00198

Se3 moved by 0.01500 0.00000 -0.00001
S1 0.00355 0.00183 0.00007
S2 -0.00188 -0.00054 -0.00193
S3 0.00049 -0.00052 -0.00092
S4 -0.00023 -0.00017 0.00038
S5 0.00504 0.00178 -0.00732
S6 0.00491 -0.00061 0.00109
S7 0.00002 0.00131 0.00049
S8 -0.00023 -0.00096 -0.00073
S9 0.00088 -0.00214 -0.00020
S10 0.00083 0.00031 0.00033
S11 0.01107 -0.00722 -0.00359
S12 -0.00113 0.00071 -0.00077
S13 0.00120 -0.00024 0.00005
S14 -0.00021 -0.00068 -0.00010
S15 0.00030 -0.00051 0.00299
S16 -0.00031 -0.00032 -0.00118
S17 -0.00217 0.00028 0.00361
S18 -0.00005 0.00027 0.00002
S19 0.00068 0.00035 0.00055
S20 -0.00123 0.00089 -0.00048
S21 0.09819 0.03271 -0.04092
S22 0.00044 0.00035 0.00258
S23 0.00058 0.00078 0.00005
S24 -0.00004 -0.00133 -0.00023
Ca1 0.00183 0.00407 0.00283
Ca2 -0.00064 0.00051 0.00050
Se1 0.00261 0.00001 0.00164
Se2 -0.00969 -0.01063 -0.02136
Se3 -0.11586 -0.01017 0.06538
Se4 -0.00049 0.00149 -0.00283
Se5 -0.00107 0.00022 0.00100
Se6 0.00255 -0.00281 0.00189
Se7 0.00188 -0.00035 -0.00161
Se8 0.00099 0.00043 -0.00068
Hf1 -0.00350 -0.00904 -0.00110
Hf2 0.00065 0.00048 0.00032
Hf3 0.00004 -0.00058 0.00015

Se3 moved by -0.01500 0.00000 0.00001
S1 -0.00049 -0.00083 0.00208
S2 -0.00185 -0.00080 -0.00262
S3 0.00058 -0.00049 -0.00067
S4 0.00058 -0.00186 0.00016
S5 -0.00540 -0.00085 0.00785
S6 -0.00387 0.00170 -0.00031
S7 -0.00041 0.00014 0.00101
S8 -0.00015 -0.00089 -0.00071
S9 -0.00153 0.00119 -0.00002
S10 0.00082 0.00011 0.00045
S11 -0.01210 0.00548 0.00389
S12 -0.00116 0.00087 -0.00090
S13 0.00104 -0.00015 -0.00028
S14 -0.00009 -0.00096 -0.00003
S15 -0.00064 -0.00003 -0.00107
S16 -0.00126 -0.00106 0.00059
S17 -0.00373 -0.00060 0.00235
S18 -0.00009 0.00026 0.00025
S19 0.00062 0.00033 0.00035
S20 -0.00149 0.00030 -0.00060
S21 -0.09680 -0.03300 0.03633
S22 -0.00079 -0.00035 0.00119
S23 0.00052 0.00057 0.00027
S24 0.00033 0.00004 -0.00063
Ca1 -0.00128 -0.00328 -0.00476
Ca2 -0.00143 -0.00001 -0.00066
Se1 -0.00160 -0.00325 -0.00289
Se2 0.00905 0.01047 0.02040
Se3 0.11350 0.01151 -0.06162
Se4 -0.00076 -0.00018 -0.00103
Se5 -0.00129 -0.00115 0.00250
Se6 0.00037 0.00410 0.00000
Se7 0.00201 -0.00014 -0.00163
Se8 0.00379 0.00177 -0.00114
Hf1 0.00465 0.00954 0.00084
Hf2 0.00054 0.00075 0.00039
Hf3 -0.00018 0.00077 0.00064

Se3 moved by 0.00402 0.01445 -0.00001
S1 0.00197 0.00096 0.00007
S2 -0.00181 -0.00033 -0.00165
S3 0.00055 -0.00044 -0.00089
S4 -0.00225 -0.00129 -0.00045
S5 0.00104 0.00161 -0.00126
S6 0.00254 -0.00044 -0.00005
S7 -0.00092 0.00022 0.00034
S8 -0.00013 -0.00078 -0.00073
S9 -0.00472 -0.00046 0.00203
S10 0.00086 0.00040 0.00050
S11 -0.00230 0.13541 0.00374
S12 -0.00125 0.00066 -0.00104
S13 0.00100 -0.00026 0.00005
S14 0.00000 -0.00072 -0.00020
S15 -0.00046 -0.00018 0.00110
S16 0.00112 -0.00103 -0.00215
S17 -0.00149 0.00060 0.00327
S18 -0.00002 0.00012 0.00012
S19 0.00058 0.00023 0.00010
S20 -0.00138 0.00059 -0.00061
S21 0.05855 0.03075 -0.02396
S22 0.00035 0.00148 0.00284
S23 0.00066 0.00065 0.00037
S24 0.00034 -0.00100 -0.00046
Ca1 0.00318 0.00388 0.00598
Ca2 -0.00050 0.00018 -0.00156
Se1 0.00225 -0.00060 0.00351
Se2 -0.01460 -0.00641 -0.00444
Se3 -0.03979 -0.17522 0.02259
Se4 -0.00057 0.00057 -0.00400
Se5 0.00041 -0.00002 0.00122
Se6 0.00317 -0.00034 -0.00043
Se7 0.00183 -0.00044 -0.00161
Se8 0.00087 0.00166 0.00028
Hf1 -0.00916 0.01043 -0.00327
Hf2 0.00032 0.00053 0.00014
Hf3 -0.00022 -0.00097 0.00049

Se3 moved by -0.00402 -0.01445 0.00001
S1 0.00109 0.00007 0.00210
S2 -0.00192 -0.00100 -0.00288
S3 0.00051 -0.00056 -0.00070
S4 0.00268 -0.00074 0.00100
S5 -0.00126 -0.00062 0.00145
S6 -0.00127 0.00153 0.00087
S7 0.00049 0.00123 0.00113
S8 -0.00023 -0.00106 -0.00073
S9 0.00405 -0.00052 -0.00228
S10 0.00079 0.00003 0.00028
S11 -0.00046 -0.12805 -0.00301
S12 -0.00104 0.00092 -0.00063
S13 0.00124 -0.00014 -0.00029
S14 -0.00031 -0.00093 0.00007
S15 0.00014 -0.00033 0.00082
S16 -0.00263 -0.00033 0.00148
S17 -0.00442 -0.00093 0.00268
S18 -0.00013 0.00041 0.00016
S19 0.00073 0.00045 0.00080
S20 -0.00133 0.00061 -0.00048
S21 -0.06070 -0.03215 0.02263
S22 -0.00072 -0.00143 0.00093
S23 0.00045 0.00071 -0.00005
S24 -0.00006 -0.00029 -0.00041
Ca1 -0.00252 -0.00318 -0.00776
Ca2 -0.00159 0.00035 0.00143
Se1 -0.00130 -0.00258 -0.00487
Se2 0.01398 0.00634 0.00374
Se3 0.04253 0.16859 -0.02234
Se4 -0.00068 0.00073 0.00019
Se5 -0.00283 -0.00096 0.00234
Se6 -0.00022 0.00167 0.00233
Se7 0.00206 -0.00005 -0.00163
Se8 0.00393 0.00051 -0.00208
Hf1 0.01008 -0.01004 0.00287
Hf2 0.00086 0.00070 0.00056
Hf3 0.00000 0.00106 0.00031

Se3 moved by 0.00014 0.00325 0.01464
S1 0.00055 -0.00070 0.00163
S2 -0.00160 -0.00034 -0.00160
S3 0.00056 -0.00072 -0.00052
S4 -0.00019 -0.00168 -0.00100
S5 -0.00249 0.00015 0.00050
S6 -0.00236 0.00089 0.00181
S7 -0.00046 0.00043 0.00025
S8 -0.00012 -0.00099 -0.00068
S9 -0.00172 -0.00022 -0.00009
S10 0.00087 0.00031 0.00052
S11 -0.00607 0.02853 0.00913
S12 -0.00122 0.00069 -0.00099
S13 0.00129 0.00004 -0.00029
S14 -0.00030 -0.00072 0.00001
S15 0.00246 -0.00053 0.00463
S16 -0.00141 -0.00070 -0.00012
S17 -0.00351 -0.00064 0.00249
S18 0.00006 0.00025 -0.00030
S19 0.00044 0.00043 0.00036
S20 -0.00118 0.00073 -0.00010
S21 -0.04623 -0.01302 0.02769
S22 0.00060 -0.00047 0.00181
S23 0.00064 0.00076 0.00034
S24 0.00084 -0.00068 -0.00014
Ca1 0.00514 0.00728 0.00860
Ca2 -0.00138 -0.00037 -0.00032
Se1 0.00265 0.00023 0.00323
Se2 -0.00278 0.00720 0.01904
Se3 0.05770 -0.03205 -0.07812
Se4 -0.00097 0.00067 -0.00093
Se5 -0.00057 -0.00016 0.00035
Se6 -0.00135 0.00081 0.00233
Se7 0.00183 -0.00051 -0.00154
Se8 0.00351 -0.00008 -0.00013
Hf1 -0.00223 0.00324 0.00326
Hf2 0.00075 0.00082 -0.00159
Hf3 -0.00175 0.00112 0.00046

Se3 moved by -0.00014 -0.00325 -0.01464
S1 0.00251 0.00173 0.00052
S2 -0.00212 -0.00099 -0.00293
S3 0.00051 -0.00029 -0.00104
S4 0.00054 -0.00031 0.00152
S5 0.00223 0.00085 -0.00037
S6 0.00355 0.00011 -0.00095
S7 0.00009 0.00105 0.00124
S8 -0.00026 -0.00086 -0.00076
S9 0.00107 -0.00078 -0.00014
S10 0.00079 0.00012 0.00026
S11 0.00516 -0.03026 -0.00906
S12 -0.00107 0.00090 -0.00068
S13 0.00095 -0.00042 0.00005
S14 -0.00001 -0.00092 -0.00014
S15 -0.00272 -0.00001 -0.00263
S16 -0.00017 -0.00067 -0.00049
S17 -0.00240 0.00033 0.00345
S18 -0.00020 0.00027 0.00056
S19 0.00087 0.00026 0.00055
S20 -0.00153 0.00047 -0.00097
S21 0.04615 0.01230 -0.02984
S22 -0.00098 0.00045 0.00195
S23 0.00046 0.00060 -0.00002
S24 -0.00055 -0.00063 -0.00072
Ca1 -0.00438 -0.00603 -0.00974
Ca2 -0.00071 0.00086 0.00015
Se1 -0.00173 -0.00349 -0.00454
Se2 0.00249 -0.00720 -0.01958
Se3 -0.05923 0.03313 0.07887
Se4 -0.00029 0.00061 -0.00292
Se5 -0.00182 -0.00081 0.00320
Se6 0.00423 0.00054 -0.00042
Se7 0.00204 0.00001 -0.00171
Se8 0.00127 0.00238 -0.00175
Hf1 0.00328 -0.00284 -0.00349
Hf2 0.00044 0.00042 0.00224
Hf3 0.00157 -0.00090 0.00032

Se4 moved by 0.01500 0.00000 -0.00001
S1 -0.00221 -0.00047 -0.00062
S2 -0.00219 -0.00084 -0.00267
S3 0.00061 -0.00063 -0.00092
S4 0.00014 -0.00153 -0.00129
S5 0.00000 0.00074 -0.00063
S6 0.00041 0.00027 0.00079
S7 -0.00001 0.00086 0.00070
S8 -0.00006 -0.00087 -0.00078
S9 0.00301 -0.00188 -0.00282
S10 0.00131 -0.00013 0.00053
S11 -0.00046 0.00029 -0.00086
S12 -0.00110 0.00082 -0.00213
S13 0.00099 -0.00016 -0.00013
S14 -0.00025 -0.00062 -0.00003
S15 -0.00001 -0.00035 0.00069
S16 -0.00071 -0.00054 -0.00074
S17 0.01724 0.01991 0.04597
S18 -0.00013 0.00023 0.00025
S19 0.00103 0.00048 0.00038
S20 -0.00124 0.00069 -0.00069
S21 -0.00098 0.00013 0.00045
S22 0.00001 0.00151 0.00293
S23 0.00073 0.00040 0.00040
S24 -0.00021 -0.00088 -0.00032
Ca1 0.00040 0.00035 -0.00124
Ca2 -0.00093 0.00021 -0.00007
Se1 0.04910 -0.04704 0.00526
Se2 -0.00029 0.00036 -0.00066
Se3 0.00070 0.00090 -0.00042
Se4 -0.08922 0.01387 -0.05371
Se5 -0.00698 -0.00437 0.00909
Se6 0.00045 0.00100 0.00177
Se7 0.00321 0.00018 -0.00448
Se8 0.02553 0.01586 0.00131
Hf1 0.00218 0.00082 0.00290
Hf2 0.00057 0.00038 0.00087
Hf3 -0.00062 0.00003 0.00091

Se4 moved by -0.01500 0.00000 0.00001
S1 0.00522 0.00159 0.00267
S2 -0.00153 -0.00048 -0.00184
S3 0.00045 -0.00038 -0.00066
S4 0.00021 -0.00054 0.00183
S5 -0.00018 0.00024 0.00081
S6 0.00080 0.00079 0.00003
S7 -0.00035 0.00060 0.00079
S8 -0.00030 -0.00098 -0.00067
S9 -0.00376 0.00089 0.00271
S10 0.00033 0.00055 0.00025
S11 -0.00030 -0.00180 0.00114
S12 -0.00117 0.00075 0.00046
S13 0.00125 -0.00024 -0.00010
S14 -0.00006 -0.00102 -0.00009
S15 -0.00029 -0.00018 0.00124
S16 -0.00086 -0.00083 0.00012
S17 -0.02327 -0.02108 -0.04108
S18 -0.00001 0.00030 0.00001
S19 0.00027 0.00021 0.00052
S20 -0.00147 0.00051 -0.00040
S21 -0.00164 -0.00110 -0.00132
S22 -0.00033 -0.00152 0.00084
S23 0.00037 0.00095 -0.00008
S24 0.00050 -0.00042 -0.00056
Ca1 0.00026 0.00038 -0.00066
Ca2 -0.00115 0.00029 -0.00008
Se1 -0.04877 0.04587 -0.00715
Se2 -0.00032 -0.00040 0.00020
Se3 0.00043 0.00086 0.00030
Se4 0.08871 -0.01374 0.05171
Se5 0.00464 0.00334 -0.00546
Se6 0.00250 0.00040 0.00010
Se7 0.00068 -0.00069 0.00117
Se8 -0.02069 -0.01377 -0.00341
Hf1 -0.00119 -0.00037 -0.00305
Hf2 0.00061 0.00085 -0.00019
Hf3 0.00043 0.00015 -0.00012

Se4 moved by 0.00402 0.01445 -0.00001
S1 -0.00083 0.00264 0.00081
S2 -0.00177 -0.00065 -0.00271
S3 0.00030 -0.00045 -0.00061
S4 -0.00098 -0.00140 0.00100
S5 -0.00003 0.00036 0.00008
S6 0.00072 0.00046 0.00040
S7 -0.00022 0.00084 0.00094
S8 -0.00010 -0.00094 -0.00075
S9 -0.00028 -0.00028 -0.00123
S10 0.00146 0.00002 0.00088
S11 0.00163 0.00241 -0.00257
S12 -0.00144 0.00093 -0.00190
S13 0.00110 -0.00031 -0.00027
S14 -0.00023 -0.00061 0.00069
S15 -0.00013 -0.00025 0.00088
S16 -0.00072 -0.00069 -0.00041
S17 0.00570 0.03641 0.05768
S18 -0.00004 0.00029 0.00011
S19 0.00080 0.00033 0.00044
S20 -0.00135 0.00062 -0.00049
S21 -0.00119 0.00010 -0.00058
S22 -0.00051 -0.00082 0.00002
S23 0.00060 0.00085 0.00045
S24 0.00016 -0.00087 -0.00040
Ca1 0.00042 0.00052 -0.00091
Ca2 -0.00105 0.00024 -0.00010
Se1 -0.02783 0.03766 0.00391
Se2 0.00212 0.00024 0.00064
Se3 0.00139 0.00058 -0.00005
Se4 -0.00934 -0.11017 -0.03632
Se5 0.00731 0.01262 -0.02337
Se6 -0.00427 -0.00082 0.00179
Se7 0.00192 -0.00054 -0.00120
Se8 0.02600 0.01944 0.00285
Hf1 0.00012 0.00040 -0.00050
Hf2 0.00094 0.00049 0.00031
Hf3 -0.00036 0.00035 0.00048

Se4 moved by -0.00402 -0.01445 0.00001
S1 0.00399 -0.00159 0.00137
S2 -0.00193 -0.00067 -0.00179
S3 0.00077 -0.00056 -0.00097
S4 0.00136 -0.00068 -0.00046
S5 -0.00015 0.00062 0.00011
S6 0.00049 0.00061 0.00041
S7 -0.00015 0.00062 0.00054
S8 -0.00026 -0.00091 -0.00069
S9 -0.00035 -0.00073 0.00099
S10 0.00019 0.00041 -0.00010
S11 -0.00247 -0.00402 0.00295
S12 -0.00085 0.00065 0.00024
S13 0.00115 -0.00008 0.00003
S14 -0.00008 -0.00102 -0.00081
S15 -0.00018 -0.00028 0.00107
S16 -0.00085 -0.00068 -0.00020
S17 -0.01335 -0.03900 -0.05513
S18 -0.00009 0.00023 0.00015
S19 0.00050 0.00036 0.00047
S20 -0.00137 0.00058 -0.00059
S21 -0.00142 -0.00107 -0.00028
S22 0.00013 0.00077 0.00379
S23 0.00050 0.00051 -0.00012
S24 0.00013 -0.00043 -0.00046
Ca1 0.00023 0.00022 -0.00100
Ca2 -0.00102 0.00026 -0.00007
Se1 0.02713 -0.03861 -0.00534
Se2 -0.00267 -0.00026 -0.00112
Se3 -0.00029 0.00118 -0.00004
Se4 0.01183 0.11170 0.03660
Se5 -0.00973 -0.01348 0.02658
Se6 0.00711 0.00208 0.00012
Se7 0.00192 0.00002 -0.00200
Se8 -0.02141 -0.01734 -0.00510
Hf1 0.00079 -0.00002 0.00022
Hf2 0.00025 0.00076 0.00033
Hf3 0.00019 -0.00018 0.00030

Se4 moved by 0.00014 0.00325 0.01464
S1 0.00148 -0.00013 0.00207
S2 -0.00210 -0.00081 -0.00217
S3 0.00069 -0.00062 -0.00093
S4 -0.00310 -0.00117 0.00319
S5 -0.00028 0.00048 0.00022
S6 0.00060 0.00067 0.00057
S7 -0.00061 0.00063 0.00069
S8 -0.00030 -0.00096 -0.00064
S9 -0.00302 0.00029 -0.00045
S10 0.00092 -0.00001 0.00131
S11 -0.00048 -0.00273 -0.00099
S12 -0.00161 0.00107 -0.00141
S13 0.00141 0.00007 0.00006
S14 -0.00089 -0.00055 0.00078
S15 -0.00028 -0.00033 0.00123
S16 -0.00096 -0.00095 -0.00007
S17 0.01448 0.04238 0.11833
S18 -0.00001 -0.00047 0.00015
S19 0.00020 0.00045 0.00099
S20 -0.00138 0.00056 -0.00050
S21 -0.00078 -0.00103 -0.00147
S22 -0.00145 0.00119 0.00108
S23 0.00072 0.00051 0.00021
S24 0.00096 -0.00017 -0.00099
Ca1 0.00028 0.00028 -0.00124
Ca2 -0.00116 0.00019 -0.00067
Se1 0.00401 -0.00827 0.01204
Se2 -0.00042 0.00175 -0.00064
Se3 -0.00014 -0.00109 0.00139
Se4 -0.04823 -0.04511 -0.13163
Se5 0.00356 -0.01284 0.00912
Se6 0.00399 0.00195 0.00140
Se7 -0.00027 0.00001 0.00221
Se8 0.03175 0.02224 -0.01280
Hf1 0.00171 0.00148 -0.00069
Hf2 0.00041 0.00096 0.00036
Hf3 0.00030 0.00006 -0.00014

Se4 moved by -0.00014 -0.00325 -0.01464
S1 0.00169 0.00119 0.00011
S2 -0.00162 -0.00051 -0.00235
S3 0.00038 -0.00039 -0.00065
S4 0.00336 -0.00089 -0.00258
S5 0.00009 0.00050 -0.00002
S6 0.00061 0.00040 0.00024
S7 0.00024 0.00082 0.00080
S8 -0.00007 -0.00089 -0.00080
S9 0.00236 -0.00132 0.00019
S10 0.00075 0.00042 -0.00054
S11 -0.00023 0.00124 0.00118
S12 -0.00069 0.00051 -0.00029
S13 0.00083 -0.00046 -0.00029
S14 0.00058 -0.00108 -0.00090
S15 -0.00003 -0.00020 0.00073
S16 -0.00061 -0.00043 -0.00054
S17 -0.02425 -0.04771 -0.11871
S18 -0.00012 0.00099 0.00011
S19 0.00108 0.00023 -0.00008
S20 -0.00134 0.00064 -0.00058
S21 -0.00186 0.00003 0.00061
S22 0.00107 -0.00123 0.00272
S23 0.00039 0.00084 0.00013
S24 -0.00065 -0.00111 0.00011
Ca1 0.00037 0.00045 -0.00067
Ca2 -0.00092 0.00031 0.00049
Se1 -0.00289 0.00505 -0.01309
Se2 -0.00022 -0.00182 0.00014
Se3 0.00125 0.00280 -0.00149
Se4 0.05069 0.05158 0.13411
Se5 -0.00595 0.01194 -0.00564
Se6 -0.00106 -0.00058 0.00046
Se7 0.00425 -0.00051 -0.00555
Se8 -0.02705 -0.02018 0.01105
Hf1 -0.00078 -0.00104 0.00039
Hf2 0.00079 0.00029 0.00028
Hf3 -0.00046 0.00012 0.00090

Se5 moved by 0.01500 0.00000 -0.00001
S1 0.00120 0.00104 0.00091
S2 -0.00257 -0.00006 -0.00222
S3 0.00043 0.00009 -0.00193
S4 0.00032 -0.00132 0.00033
S5 -0.00028 0.00062 -0.00013
S6 0.00062 0.00053 0.00074
S7 -0.00027 0.00079 0.00080
S8 0.00002 -0.00098 -0.00069
S9 -0.00048 0.00126 -0.00270
S10 0.00157 -0.00075 -0.00012
S11 -0.00132 -0.00031 0.00061
S12 -0.00113 0.00012 -0.00101
S13 0.00129 -0.00035 -0.00001
S14 -0.00038 -0.00090 -0.00031
S15 -0.00037 -0.00022 0.00103
S16 -0.00063 -0.00040 -0.00040
S17 -0.00366 -0.00074 0.00087
S18 0.00026 0.00065 -0.00013
S19 0.00065 0.00029 0.00046
S20 -0.00136 0.00077 -0.00035
S21 -0.00184 -0.00471 -0.00384
S22 0.00003 -0.00197 0.00078
S23 0.00051 0.00095 0.00022
S24 0.00000 -0.00073 -0.00037
Ca1 0.00038 0.00022 -0.00169
Ca2 -0.00116 0.00057 0.00033
Se1 0.01886 -0.00439 -0.01579
Se2 0.02332 -0.00502 0.01486
Se3 0.00067 0.00254 0.00021
Se4 -0.00650 0.01122 0.00057
Se5 -0.08739 -0.04956 0.00058
Se6 0.05212 0.04807 0.00655
Se7 0.00213 -0.00095 -0.00091
Se8 0.00240 0.00458 0.00171
Hf1 0.00104 -0.00042 0.00017
Hf2 0.00166 -0.00026 0.00024
Hf3 -0.00013 -0.00026 0.00061

Se5 moved by -0.01500 0.00000 0.00001
S1 0.00189 0.00001 0.00125
S2 -0.00116 -0.00124 -0.00231
S3 0.00063 -0.00113 0.00032
S4 0.00007 -0.00074 0.00022
S5 0.00010 0.00036 0.00032
S6 0.00059 0.00054 0.00007
S7 -0.00010 0.00067 0.00069
S8 -0.00040 -0.00086 -0.00076
S9 -0.00021 -0.00229 0.00247
S10 0.00007 0.00118 0.00091
S11 0.00054 -0.00122 -0.00033
S12 -0.00112 0.00144 -0.00066
S13 0.00098 -0.00002 -0.00023
S14 0.00007 -0.00074 0.00017
S15 0.00006 -0.00031 0.00092
S16 -0.00095 -0.00097 -0.00020
S17 -0.00224 0.00038 0.00505
S18 -0.00039 -0.00013 0.00040
S19 0.00064 0.00040 0.00045
S20 -0.00135 0.00044 -0.00074
S21 -0.00075 0.00373 0.00295
S22 -0.00043 0.00197 0.00300
S23 0.00059 0.00040 0.00010
S24 0.00029 -0.00057 -0.00049
Ca1 0.00027 0.00051 -0.00021
Ca2 -0.00092 -0.00007 -0.00049
Se1 -0.01789 0.00124 0.01492
Se2 -0.02354 0.00489 -0.01510
Se3 0.00044 -0.00076 -0.00034
Se4 0.00513 -0.00976 -0.00461
Se5 0.08126 0.04539 0.00246
Se6 -0.04573 -0.04349 -0.00448
Se7 0.00173 0.00037 -0.00231
Se8 0.00242 -0.00240 -0.00355
Hf1 -0.00009 0.00081 -0.00044
Hf2 -0.00046 0.00150 0.00042
Hf3 -0.00004 0.00044 0.00016

Se5 moved by 0.00402 0.01445 -0.00001
S1 0.00158 0.00076 0.00136
S2 -0.00212 -0.00121 -0.00174
S3 0.00139 -0.00140 -0.00216
S4 0.00050 -0.00146 0.00048
S5 -0.00017 0.00052 -0.00003
S6 0.00074 0.00068 0.00054
S7 -0.00016 0.00076 0.00070
S8 -0.00049 -0.00057 -0.00079
S9 -0.00063 0.00062 -0.00222
S10 0.00042 0.00064 0.00066
S11 0.00005 -0.00014 0.00000
S12 -0.00211 0.00224 -0.00198
S13 0.00110 0.00090 0.00032
S14 -0.00016 -0.00097 0.00017
S15 0.00016 -0.00030 0.00081
S16 -0.00067 -0.00049 -0.00032
S17 -0.00420 -0.00176 0.00139
S18 -0.00010 0.00070 -0.00028
S19 0.00075 0.00021 0.00047
S20 -0.00099 0.00064 -0.00027
S21 -0.00247 -0.00209 -0.00281
S22 0.00049 -0.00262 0.00089
S23 0.00056 0.00090 0.00029
S24 0.00004 -0.00066 -0.00034
Ca1 0.00057 0.00020 -0.00079
Ca2 -0.00102 0.00053 0.00015
Se1 0.00988 0.00966 -0.00626
Se2 0.00918 -0.00781 0.00923
Se3 0.00126 0.00161 0.00027
Se4 -0.00590 0.01759 -0.01646
Se5 -0.07149 -0.08335 0.01667
Se6 0.05637 0.05757 0.00460
Se7 0.00135 0.00098 -0.00227
Se8 0.00647 0.00737 -0.00026
Hf1 0.00007 -0.00035 -0.00019
Hf2 -0.00004 0.00038 -0.00015
Hf3 -0.00020 -0.00029 0.00030

Se5 moved by -0.00402 -0.01445 0.00001
S1 0.00151 0.00030 0.00079
S2 -0.00157 -0.00010 -0.00277
S3 -0.00033 0.00034 0.00059
S4 -0.00012 -0.00060 0.00007
S5 -0.00001 0.00046 0.00022
S6 0.00047 0.00038 0.00027
S7 -0.00021 0.00070 0.00078
S8 0.00013 -0.00128 -0.00065
S9 -0.00003 -0.00161 0.00197
S10 0.00122 -0.00023 0.00011
S11 -0.00081 -0.00139 0.00027
S12 -0.00020 -0.00064 0.00028
S13 0.00116 -0.00127 -0.00056
S14 -0.00015 -0.00067 -0.00030
S15 -0.00047 -0.00023 0.00112
S16 -0.00090 -0.00087 -0.00030
S17 -0.00174 0.00131 0.00468
S18 -0.00003 -0.00019 0.00055
S19 0.00055 0.00048 0.00044
S20 -0.00174 0.00056 -0.00084
S21 -0.00020 0.00110 0.00193
S22 -0.00089 0.00262 0.00289
S23 0.00054 0.00045 0.00004
S24 0.00025 -0.00064 -0.00053
Ca1 0.00009 0.00053 -0.00109
Ca2 -0.00106 -0.00001 -0.00029
Se1 -0.00879 -0.01286 0.00510
Se2 -0.00971 0.00765 -0.00966
Se3 -0.00013 0.00016 -0.00038
Se4 0.00467 -0.01620 0.01279
Se5 0.06517 0.08053 -0.01359
Se6 -0.04979 -0.05427 -0.00258
Se7 0.00253 -0.00149 -0.00097
Se8 -0.00154 -0.00507 -0.00158
Hf1 0.00087 0.00072 -0.00009
Hf2 0.00123 0.00087 0.00082
Hf3 0.00002 0.00045 0.00050

Se5 moved by 0.00014 0.00325 0.01464
S1 0.00166 0.00082 0.00068
S2 -0.00205 -0.00138 -0.00222
S3 -0.00025 -0.00167 0.00158
S4 -0.00059 -0.00133 0.00010
S5 -0.00005 0.00059 -0.00004
S6 0.00043 0.00037 0.00092
S7 -0.00018 0.00067 0.00082
S8 -0.00050 -0.00096 -0.00062
S9 -0.00103 -0.00298 0.00107
S10 0.00054 0.00029 0.00094
S11 -0.00131 -0.00061 0.00047
S12 -0.00147 0.00067 0.00019
S13 0.00126 -0.00014 -0.00026
S14 0.00012 -0.00050 -0.00083
S15 -0.00035 -0.00067 0.00127
S16 -0.00091 -0.00074 -0.00026
S17 0.00095 0.00625 0.00461
S18 0.00012 0.00021 0.00000
S19 0.00056 0.00035 0.00044
S20 -0.00110 0.00077 -0.00011
S21 0.00368 -0.00024 0.00114
S22 0.00031 -0.00199 0.00147
S23 0.00072 -0.00032 0.00007
S24 0.00016 -0.00071 -0.00031
Ca1 0.00028 0.00035 -0.00103
Ca2 -0.00088 0.00009 -0.00077
Se1 -0.02991 -0.00149 0.13167
Se2 0.00069 0.00539 0.00164
Se3 -0.00003 0.00059 -0.00133
Se4 0.00564 -0.02354 0.00814
Se5 -0.01228 0.00016 -0.16699
Se6 0.02922 0.01531 0.01904
Se7 0.00223 0.00033 -0.00209
Se8 0.00307 0.00411 -0.00061
Hf1 0.00089 0.00031 0.00133
Hf2 0.00018 0.00163 -0.00049
Hf3 0.00018 0.00000 0.00038

Se5 moved by -0.00014 -0.00325 -0.01464
S1 0.00146 0.00023 0.00148
S2 -0.00166 0.00006 -0.00231
S3 0.00133 0.00068 -0.00323
S4 0.00099 -0.00073 0.00045
S5 -0.00014 0.00039 0.00023
S6 0.00078 0.00069 -0.00010
S7 -0.00019 0.00079 0.00067
S8 0.00014 -0.00089 -0.00082
S9 0.00034 0.00197 -0.00131
S10 0.00112 0.00012 -0.00017
S11 0.00055 -0.00092 -0.00019
S12 -0.00081 0.00092 -0.00184
S13 0.00100 -0.00024 0.00002
S14 -0.00044 -0.00115 0.00074
S15 0.00004 0.00015 0.00067
S16 -0.00065 -0.00062 -0.00034
S17 -0.00688 -0.00649 0.00133
S18 -0.00026 0.00033 0.00026
S19 0.00074 0.00033 0.00047
S20 -0.00163 0.00042 -0.00097
S21 -0.00629 -0.00073 -0.00200
S22 -0.00069 0.00197 0.00231
S23 0.00038 0.00168 0.00026
S24 0.00013 -0.00059 -0.00056
Ca1 0.00037 0.00039 -0.00089
Ca2 -0.00120 0.00042 0.00063
Se1 0.02846 -0.00358 -0.12472
Se2 -0.00128 -0.00538 -0.00213
Se3 0.00113 0.00116 0.00123
Se4 -0.00680 0.02449 -0.01176
Se5 0.01193 0.00101 0.16231
Se6 -0.02600 -0.01405 -0.01731
Se7 0.00163 -0.00081 -0.00114
Se8 0.00170 -0.00186 -0.00121
Hf1 0.00005 0.00005 -0.00164
Hf2 0.00102 -0.00042 0.00119
Hf3 -0.00035 0.00019 0.00037

Se6 moved by 0.01500 0.00000 -0.00001
S1 0.00117 0.00222 0.00104
S2 -0.00060 -0.00255 -0.00308
S3 0.00069 -0.00049 -0.00136
S4 -0.00029 -0.00090 -0.00120
S5 0.00019 0.00075 -0.00018
S6 0.00046 0.00027 0.00091
S7 -0.00017 0.00067 0.00056
S8 0.00004 -0.00106 -0.00092
S9 -0.00035 -0.00039 -0.00080
S10 0.00111 0.00042 0.00031
S11 -0.00304 -0.00001 0.00043
S12 -0.00008 -0.00086 -0.00103
S13 0.00082 0.00027 0.00056
S14 -0.00028 -0.00075 0.00037
S15 0.00003 -0.00018 0.00066
S16 -0.00084 -0.00032 -0.00084
S17 -0.00378 0.00184 0.00594
S18 0.00026 0.00019 0.00067
S19 0.00065 0.00020 -0.00008
S20 -0.00137 0.00084 -0.00032
S21 0.00235 0.01001 0.02238
S22 0.00340 -0.01169 -0.00418
S23 0.00046 0.00101 0.00049
S24 -0.00014 -0.00063 -0.00026
Ca1 0.00041 0.00011 -0.00124
Ca2 -0.00107 0.00055 0.00064
Se1 0.01708 0.00528 -0.02638
Se2 0.02420 -0.02582 0.01719
Se3 0.00164 0.00235 -0.00324
Se4 -0.00163 -0.00496 0.00187
Se5 0.04596 0.03957 0.02007
Se6 -0.09928 -0.02403 -0.03102
Se7 0.00130 0.00047 -0.00150
Se8 0.00807 0.00864 -0.00132
Hf1 0.00222 -0.00130 0.00292
Hf2 0.00099 0.00046 0.00114
Hf3 -0.00055 -0.00019 0.00080

Se6 moved by -0.01500 0.00000 0.00001
S1 0.00192 -0.00117 0.00109
S2 -0.00311 0.00116 -0.00146
S3 0.00035 -0.00052 -0.00022
S4 0.00067 -0.00116 0.00176
S5 -0.00037 0.00023 0.00037
S6 0.00074 0.00079 -0.00010
S7 -0.00019 0.00079 0.00093
S8 -0.00040 -0.00079 -0.00053
S9 -0.00032 -0.00064 0.00058
S10 0.00056 -0.00002 0.00047
S11 0.00228 -0.00151 -0.00013
S12 -0.00223 0.00246 -0.00066
S13 0.00145 -0.00065 -0.00079
S14 -0.00004 -0.00089 -0.00050
S15 -0.00034 -0.00035 0.00128
S16 -0.00073 -0.00106 0.00024
S17 -0.00213 -0.00221 -0.00003
S18 -0.00038 0.00034 -0.00041
S19 0.00064 0.00048 0.00099
S20 -0.00135 0.00037 -0.00077
S21 -0.00499 -0.01090 -0.02317
S22 -0.00390 0.01187 0.00807
S23 0.00064 0.00034 -0.00016
S24 0.00043 -0.00066 -0.00060
Ca1 0.00024 0.00062 -0.00067
Ca2 -0.00101 -0.00005 -0.00081
Se1 -0.01631 -0.00851 0.02551
Se2 -0.02357 0.02456 -0.01593
Se3 -0.00053 -0.00057 0.00314
Se4 0.00042 0.00628 -0.00581
Se5 -0.05192 -0.04340 -0.01712
Se6 0.10506 0.02923 0.03123
Se7 0.00260 -0.00093 -0.00174
Se8 -0.00349 -0.00638 -0.00037
Hf1 -0.00126 0.00172 -0.00320
Hf2 0.00021 0.00077 -0.00046
Hf3 0.00038 0.00037 -0.00002

Se6 moved by 0.00402 0.01445 -0.00001
S1 0.00188 -0.00152 0.00128
S2 -0.00284 0.00113 -0.00176
S3 0.00065 0.00015 -0.00023
S4 0.00025 -0.00046 0.00027
S5 0.00010 0.00053 0.00019
S6 0.00041 0.00054 0.00034
S7 -0.00015 0.00072 0.00085
S8 -0.00011 -0.00116 -0.00070
S9 -0.00082 -0.00026 -0.00078
S10 0.00127 0.00026 0.00073
S11 -0.00042 -0.00141 -0.00013
S12 -0.00121 0.00049 -0.00181
S13 0.00137 0.00060 0.00070
S14 -0.00026 -0.00075 -0.00040
S15 -0.00017 -0.00043 0.00103
S16 -0.00066 -0.00050 -0.00032
S17 0.00097 0.01023 0.00495
S18 -0.00048 -0.00032 -0.00013
S19 0.00085 0.00058 0.00029
S20 -0.00139 0.00064 -0.00030
S21 0.00778 -0.01056 0.00012
S22 -0.00209 0.00999 0.00605
S23 0.00073 0.00078 0.00041
S24 0.00020 -0.00061 -0.00071
Ca1 0.00038 0.00034 -0.00072
Ca2 -0.00096 0.00040 0.00013
Se1 0.01126 0.00176 -0.02094
Se2 -0.01937 0.04265 -0.02027
Se3 -0.00246 0.00119 -0.00072
Se4 -0.00061 -0.00239 0.00068
Se5 0.05401 0.05323 0.01116
Se6 -0.04972 -0.09892 0.02521
Se7 0.00097 -0.00020 -0.00110
Se8 0.00067 -0.00801 -0.00198
Hf1 -0.00053 -0.00004 -0.00187
Hf2 0.00060 0.00121 0.00010
Hf3 -0.00011 0.00010 0.00035

Se6 moved by -0.00402 -0.01445 0.00001
S1 0.00121 0.00256 0.00086
S2 -0.00083 -0.00249 -0.00278
S3 0.00041 -0.00117 -0.00139
S4 0.00014 -0.00160 0.00029
S5 -0.00028 0.00044 0.00001
S6 0.00080 0.00052 0.00047
S7 -0.00022 0.00074 0.00063
S8 -0.00026 -0.00069 -0.00075
S9 0.00016 -0.00075 0.00054
S10 0.00040 0.00018 0.00005
S11 -0.00034 -0.00012 0.00040
S12 -0.00108 0.00107 0.00014
S13 0.00088 -0.00099 -0.00094
S14 -0.00005 -0.00088 0.00027
S15 -0.00013 -0.00009 0.00091
S16 -0.00091 -0.00087 -0.00029
S17 -0.00681 -0.01031 0.00110
S18 0.00032 0.00082 0.00038
S19 0.00045 0.00011 0.00062
S20 -0.00133 0.00057 -0.00078
S21 -0.01048 0.00961 -0.00096
S22 0.00160 -0.00984 -0.00221
S23 0.00037 0.00058 -0.00008
S24 0.00010 -0.00068 -0.00017
Ca1 0.00027 0.00040 -0.00118
Ca2 -0.00112 0.00010 -0.00029
Se1 -0.01041 -0.00487 0.01965
Se2 0.01906 -0.04271 0.02016
Se3 0.00362 0.00056 0.00062
Se4 -0.00064 0.00368 -0.00455
Se5 -0.06044 -0.05631 -0.00755
Se6 0.05634 0.10228 -0.02371
Se7 0.00292 -0.00031 -0.00215
Se8 0.00430 0.00993 0.00007
Hf1 0.00147 0.00043 0.00159
Hf2 0.00060 0.00001 0.00058
Hf3 -0.00006 0.00008 0.00043

Se6 moved by 0.00014 0.00325 0.01464
S1 0.00185 -0.00093 0.00127
S2 -0.00233 0.00052 -0.00244
S3 0.00054 0.00079 -0.00062
S4 0.00006 -0.00049 0.00079
S5 -0.00022 0.00069 0.00063
S6 0.00044 0.00054 0.00073
S7 -0.00024 0.00055 0.00100
S8 -0.00039 -0.00083 -0.00033
S9 -0.00025 -0.00086 0.00089
S10 0.00142 0.00067 0.00012
S11 -0.00033 -0.00133 -0.00130
S12 -0.00135 0.00073 -0.00120
S13 0.00151 0.00109 0.00202
S14 -0.00032 -0.00119 -0.00043
S15 -0.00031 -0.00037 0.00177
S16 -0.00079 -0.00076 0.00018
S17 -0.00245 0.00187 0.00292
S18 -0.00006 -0.00042 0.00082
S19 0.00059 0.00048 0.00080
S20 -0.00128 0.00042 0.00009
S21 0.00359 0.01088 0.02306
S22 -0.00504 0.01066 0.00200
S23 0.00060 0.00073 0.00059
S24 0.00023 -0.00065 -0.00047
Ca1 0.00017 -0.00001 -0.00199
Ca2 -0.00098 0.00020 -0.00101
Se1 -0.00751 -0.00850 -0.00316
Se2 0.03002 -0.03663 0.03839
Se3 0.00074 -0.00077 0.00169
Se4 0.00025 0.00089 -0.00118
Se5 0.01463 0.01200 0.02062
Se6 -0.03657 0.01316 -0.08931
Se7 0.00180 -0.00070 -0.00130
Se8 -0.00022 -0.00344 0.00828
Hf1 0.00050 0.00032 -0.00209
Hf2 0.00120 0.00061 -0.00073
Hf3 0.00052 0.00008 -0.00110

Se6 moved by -0.00014 -0.00325 -0.01464
S1 0.00126 0.00202 0.00089
S2 -0.00136 -0.00185 -0.00206
S3 0.00052 -0.00185 -0.00098
S4 0.00031 -0.00157 -0.00026
S5 0.00005 0.00028 -0.00043
S6 0.00077 0.00053 0.00006
S7 -0.00013 0.00091 0.00048
S8 0.00004 -0.00102 -0.00113
S9 -0.00039 -0.00015 -0.00114
S10 0.00022 -0.00025 0.00065
S11 -0.00038 -0.00021 0.00157
S12 -0.00091 0.00085 -0.00047
S13 0.00073 -0.00155 -0.00236
S14 0.00002 -0.00044 0.00031
S15 0.00001 -0.00015 0.00015
S16 -0.00078 -0.00060 -0.00080
S17 -0.00348 -0.00229 0.00303
S18 -0.00008 0.00097 -0.00057
S19 0.00072 0.00020 0.00011
S20 -0.00143 0.00079 -0.00118
S21 -0.00607 -0.01192 -0.02359
S22 0.00449 -0.01059 0.00168
S23 0.00049 0.00062 -0.00026
S24 0.00006 -0.00065 -0.00039
Ca1 0.00048 0.00075 0.00013
Ca2 -0.00110 0.00031 0.00088
Se1 0.00852 0.00520 0.00191
Se2 -0.02889 0.03523 -0.03726
Se3 0.00038 0.00253 -0.00180
Se4 -0.00150 0.00044 -0.00261
Se5 -0.01692 -0.01271 -0.01699
Se6 0.03779 -0.01074 0.08887
Se7 0.00206 0.00020 -0.00194
Se8 0.00484 0.00594 -0.00965
Hf1 0.00044 0.00003 0.00183
Hf2 -0.00005 0.00062 0.00140
Hf3 -0.00071 0.00008 0.00191

Se7 moved by 0.01500 0.00000 -0.00001
S1 0.00088 0.00011 0.00147
S2 0.18794 0.07457 0.00167
S3 0.00224 -0.00101 0.00237
S4 0.00016 -0.00121 0.00008
S5 -0.00001 0.00053 -0.00017
S6 0.00084 0.00038 0.00051
S7 -0.00010 0.00095 0.00067
S8 0.00020 0.00005 0.00314
S9 -0.00032 -0.00067 -0.00013
S10 0.02085 -0.00654 -0.00013
S11 -0.00037 -0.00084 -0.00027
S12 0.01753 -0.01968 -0.01254
S13 0.00296 -0.00257 0.00485
S14 0.00211 -0.00097 0.00088
S15 -0.00044 0.00041 0.00110
S16 -0.00084 -0.00057 -0.00096
S17 -0.00068 0.00063 0.00144
S18 -0.00038 0.00158 -0.00013
S19 0.00059 -0.00001 0.00061
S20 -0.00040 0.00115 -0.00492
S21 -0.00080 -0.00094 -0.00064
S22 0.00070 0.00000 0.00143
S23 0.00000 0.00422 0.00250
S24 0.00010 -0.00053 -0.00045
Ca1 0.00062 0.00051 -0.00058
Ca2 -0.00111 0.00028 0.00054
Se1 0.00107 -0.00076 -0.00093
Se2 -0.00134 0.00180 0.00143
Se3 0.00050 0.00078 -0.00013
Se4 0.00062 0.00030 -0.00416
Se5 -0.00098 -0.00114 0.00221
Se6 0.00082 -0.00016 0.00099
Se7 -0.24262 -0.05213 0.02285
Se8 0.00319 0.00176 -0.00066
Hf1 0.00022 0.00063 0.00125
Hf2 0.00635 0.00032 -0.02682
Hf3 -0.00010 -0.00124 0.00162

Se7 moved by -0.01500 0.00000 0.00001
S1 0.00222 0.00095 0.00067
S2 -0.18057 -0.06959 -0.00668
S3 -0.00116 0.00002 -0.00396
S4 0.00021 -0.00085 0.00047
S5 -0.00017 0.00045 0.00036
S6 0.00036 0.00068 0.00030
S7 -0.00027 0.00052 0.00081
S8 -0.00053 -0.00190 -0.00453
S9 -0.00032 -0.00034 -0.00011
S10 -0.01911 0.00675 0.00092
S11 -0.00039 -0.00069 0.00054
S12 -0.01949 0.02083 0.01064
S13 -0.00072 0.00216 -0.00511
S14 -0.00248 -0.00068 -0.00106
S15 0.00012 -0.00093 0.00086
S16 -0.00073 -0.00080 0.00034
S17 -0.00525 -0.00094 0.00457
S18 0.00025 -0.00106 0.00040
S19 0.00071 0.00069 0.00029
S20 -0.00233 0.00007 0.00384
S21 -0.00183 -0.00004 -0.00023
S22 -0.00110 -0.00001 0.00233
S23 0.00112 -0.00279 -0.00220
S24 0.00019 -0.00077 -0.00042
Ca1 0.00004 0.00021 -0.00132
Ca2 -0.00097 0.00023 -0.00068
Se1 -0.00006 -0.00246 -0.00033
Se2 0.00069 -0.00186 -0.00191
Se3 0.00063 0.00098 0.00004
Se4 -0.00191 0.00101 0.00035
Se5 -0.00138 0.00019 0.00130
Se6 0.00212 0.00150 0.00089
Se7 0.23503 0.04590 -0.02516
Se8 0.00156 0.00044 -0.00117
Hf1 0.00074 -0.00024 -0.00149
Hf2 -0.00510 0.00097 0.02723
Hf3 -0.00009 0.00139 -0.00082

Se7 moved by 0.00402 0.01445 -0.00001
S1 0.00185 0.00096 0.00145
S2 0.12487 0.05772 -0.00699
S3 -0.00125 0.00320 -0.00670
S4 0.00018 -0.00115 0.00005
S5 -0.00008 0.00049 -0.00029
S6 0.00082 0.00042 0.00037
S7 -0.00013 0.00074 0.00063
S8 0.00051 -0.00190 0.00005
S9 -0.00019 -0.00054 -0.00043
S10 0.00418 0.04476 -0.01292
S11 -0.00016 -0.00096 -0.00032
S12 -0.02558 0.01397 0.02215
S13 0.00297 0.00069 0.00498
S14 0.00055 -0.00081 -0.00007
S15 -0.00142 -0.00161 0.00172
S16 -0.00087 -0.00056 -0.00075
S17 -0.00204 -0.00006 0.00267
S18 0.00114 0.00071 0.00063
S19 -0.00005 0.00041 0.00073
S20 -0.00004 0.00147 -0.00231
S21 -0.00068 -0.00099 -0.00117
S22 -0.00053 -0.00114 0.00028
S23 0.00163 -0.00059 -0.00356
S24 0.00031 -0.00047 -0.00030
Ca1 0.00045 0.00073 0.00001
Ca2 -0.00087 0.00055 0.00035
Se1 0.00040 -0.00114 -0.00059
Se2 -0.00155 0.00234 0.00285
Se3 0.00045 0.00069 -0.00029
Se4 0.00014 0.00016 -0.00222
Se5 -0.00179 0.00076 0.00214
Se6 0.00195 0.00033 0.00054
Se7 -0.11314 -0.13175 0.01434
Se8 0.00265 0.00272 -0.00131
Hf1 0.00005 0.00039 0.00055
Hf2 0.00510 0.00977 -0.01749
Hf3 0.00018 -0.00031 0.00123

Se7 moved by -0.00402 -0.01445 0.00001
S1 0.00124 0.00010 0.00071
S2 -0.12174 -0.05695 0.00231
S3 0.00225 -0.00413 0.00500
S4 0.00019 -0.00091 0.00050
S5 -0.00010 0.00049 0.00049
S6 0.00039 0.00065 0.00044
S7 -0.00024 0.00072 0.00086
S8 -0.00089 0.00003 -0.00149
S9 -0.00046 -0.00047 0.00020
S10 -0.00191 -0.04788 0.01440
S11 -0.00060 -0.00057 0.00060
S12 0.02347 -0.01231 -0.02432
S13 -0.00072 -0.00108 -0.00510
S14 -0.00088 -0.00085 -0.00010
S15 0.00108 0.00109 0.00022
S16 -0.00070 -0.00081 0.00015
S17 -0.00393 -0.00031 0.00332
S18 -0.00129 -0.00016 -0.00035
S19 0.00136 0.00027 0.00016
S20 -0.00268 -0.00027 0.00124
S21 -0.00195 0.00001 0.00030
S22 0.00013 0.00111 0.00346
S23 -0.00046 0.00202 0.00397
S24 -0.00002 -0.00083 -0.00056
Ca1 0.00020 0.00000 -0.00193
Ca2 -0.00121 -0.00004 -0.00052
Se1 0.00061 -0.00204 -0.00068
Se2 0.00092 -0.00237 -0.00329
Se3 0.00068 0.00108 0.00019
Se4 -0.00137 0.00114 -0.00169
Se5 -0.00062 -0.00170 0.00139
Se6 0.00095 0.00104 0.00136
Se7 0.10921 0.13228 -0.01722
Se8 0.00211 -0.00048 -0.00049
Hf1 0.00090 -0.00001 -0.00084
Hf2 -0.00356 -0.00835 0.01779
Hf3 -0.00034 0.00049 -0.00046

Se7 moved by 0.00014 0.00325 0.01464
S1 0.00194 0.00071 0.00040
S2 0.02143 0.00579 -0.00247
S3 0.00231 0.00087 -0.00378
S4 0.00008 -0.00104 0.00025
S5 -0.00016 0.00042 0.00005
S6 0.00068 0.00052 0.00075
S7 -0.00003 0.00052 0.00065
S8 -0.00226 -0.00228 -0.00098
S9 -0.00024 -0.00055 -0.00015
S10 0.00663 0.00209 0.00702
S11 -0.00043 -0.00071 0.00002
S12 -0.02202 0.01178 0.01290
S13 0.00201 -0.00238 0.00880
S14 0.00149 -0.00238 -0.00112
S15 0.00079 0.00077 0.00279
S16 -0.00126 -0.00112 -0.00018
S17 -0.00443 -0.00038 0.00431
S18 -0.00033 0.00235 0.00130
S19 0.00009 -0.00025 -0.00032
S20 -0.00239 -0.00171 0.00291
S21 -0.00132 -0.00074 -0.00069
S22 0.00082 0.00009 0.00359
S23 -0.00164 0.00661 -0.00398
S24 0.00030 -0.00055 -0.00037
Ca1 0.00028 0.00086 -0.00024
Ca2 -0.00086 0.00011 0.00031
Se1 0.00064 -0.00195 -0.00008
Se2 -0.00010 0.00121 0.00118
Se3 0.00055 0.00085 -0.00002
Se4 -0.00331 0.00175 0.00179
Se5 -0.00064 -0.00101 0.00155
Se6 0.00170 0.00114 0.00106
Se7 0.01255 -0.01813 -0.06728
Se8 0.00346 0.00091 -0.00166
Hf1 0.00055 0.00054 0.00009
Hf2 -0.01636 -0.00501 0.03245
Hf3 -0.00056 0.00032 -0.00082

Se7 moved by -0.00014 -0.00325 -0.01464
S1 0.00118 0.00035 0.00175
S2 -0.02642 -0.00763 -0.00248
S3 -0.00122 -0.00192 0.00232
S4 0.00029 -0.00101 0.00031
S5 -0.00002 0.00055 0.00015
S6 0.00053 0.00054 0.00007
S7 -0.00034 0.00094 0.00083
S8 0.00193 0.00046 -0.00049
S9 -0.00040 -0.00046 -0.00008
S10 -0.00505 -0.00147 -0.00644
S11 -0.00033 -0.00082 0.00028
S12 0.01983 -0.01029 -0.01448
S13 0.00017 0.00200 -0.00929
S14 -0.00183 0.00068 0.00104
S15 -0.00110 -0.00132 -0.00087
S16 -0.00030 -0.00025 -0.00040
S17 -0.00153 0.00007 0.00162
S18 0.00018 -0.00180 -0.00104
S19 0.00121 0.00093 0.00120
S20 -0.00036 0.00292 -0.00397
S21 -0.00132 -0.00022 -0.00016
S22 -0.00116 -0.00013 0.00028
S23 0.00285 -0.00537 0.00427
S24 -0.00001 -0.00075 -0.00049
Ca1 0.00037 -0.00012 -0.00171
Ca2 -0.00121 0.00040 -0.00049
Se1 0.00035 -0.00122 -0.00118
Se2 -0.00051 -0.00128 -0.00167
Se3 0.00059 0.00092 -0.00008
Se4 0.00199 -0.00042 -0.00561
Se5 -0.00173 0.00006 0.00201
Se6 0.00118 0.00021 0.00083
Se7 -0.00855 0.01735 0.06646
Se8 0.00132 0.00126 -0.00016
Hf1 0.00040 -0.00016 -0.00040
Hf2 0.01865 0.00710 -0.03353
Hf3 0.00038 -0.00013 0.00160

Se8 moved by 0.01500 0.00000 -0.00001
S1 0.01347 0.00197 -0.00396
S2 -0.00241 -0.00047 -0.00220
S3 0.00046 -0.00035 -0.00100
S4 0.00021 0.00043 0.00364
S5 -0.00010 0.00017 0.00036
S6 0.00035 0.00085 -0.00007
S7 -0.00050 0.00071 0.00113
S8 -0.00025 -0.00086 -0.00039
S9 -0.00048 -0.00010 -0.00059
S10 0.00525 -0.00016 0.00283
S11 0.00147 -0.00189 0.00288
S12 -0.00194 0.00013 -0.00059
S13 0.00130 -0.00009 0.00022
S14 -0.00032 -0.00091 -0.00053
S15 -0.00047 -0.00019 0.00142
S16 -0.00070 -0.00107 0.00062
S17 0.05357 0.05335 -0.04921
S18 -0.00010 0.00027 -0.00004
S19 0.00052 0.00032 0.00038
S20 -0.00137 0.00050 -0.00022
S21 -0.00128 -0.00012 -0.00311
S22 0.01933 -0.02943 -0.00303
S23 0.00105 0.00131 0.00040
S24 0.00047 -0.00081 -0.00039
Ca1 0.00018 0.00071 -0.00096
Ca2 -0.00118 0.00012 -0.00118
Se1 -0.00055 -0.01012 -0.00135
Se2 0.00461 -0.00370 0.00436
Se3 -0.00085 -0.00034 0.00138
Se4 0.02270 0.01896 0.02406
Se5 -0.00118 0.00376 0.00156
Se6 0.00742 -0.00303 -0.00102
Se7 0.00276 -0.00020 -0.00054
Se8 -0.12093 -0.03447 0.03608
Hf1 -0.00175 0.00379 -0.00977
Hf2 0.00082 0.00025 -0.00056
Hf3 0.00043 0.00069 -0.00064

Se8 moved by -0.01500 0.00000 0.00001
S1 -0.01086 -0.00095 0.00630
S2 -0.00131 -0.00086 -0.00234
S3 0.00061 -0.00066 -0.00058
S4 0.00017 -0.00250 -0.00307
S5 -0.00008 0.00080 -0.00015
S6 0.00085 0.00023 0.00087
S7 0.00013 0.00076 0.00036
S8 -0.00012 -0.00099 -0.00105
S9 -0.00017 -0.00089 0.00036
S10 -0.00378 0.00061 -0.00215
S11 -0.00225 0.00038 -0.00268
S12 -0.00035 0.00143 -0.00109
S13 0.00095 -0.00030 -0.00046
S14 0.00002 -0.00073 0.00040
S15 0.00015 -0.00034 0.00053
S16 -0.00085 -0.00030 -0.00119
S17 -0.05599 -0.04975 0.05327
S18 -0.00003 0.00025 0.00031
S19 0.00078 0.00037 0.00052
S20 -0.00134 0.00070 -0.00086
S21 -0.00131 -0.00086 0.00224
S22 -0.02072 0.03104 0.00780
S23 0.00007 0.00004 -0.00003
S24 -0.00017 -0.00049 -0.00047
Ca1 0.00046 0.00002 -0.00096
Ca2 -0.00089 0.00038 0.00100
Se1 0.00156 0.00681 0.00007
Se2 -0.00516 0.00350 -0.00485
Se3 0.00196 0.00206 -0.00147
Se4 -0.02356 -0.01738 -0.02768
Se5 -0.00115 -0.00456 0.00200
Se6 -0.00414 0.00395 0.00275
Se7 0.00113 -0.00031 -0.00269
Se8 0.12295 0.03142 -0.03702
Hf1 0.00268 -0.00340 0.00939
Hf2 0.00037 0.00100 0.00124
Hf3 -0.00059 -0.00050 0.00140

Se8 moved by 0.00402 0.01445 -0.00001
S1 0.01459 -0.00814 -0.00847
S2 -0.00169 -0.00175 -0.00145
S3 0.00098 -0.00095 -0.00034
S4 -0.00054 -0.00160 0.00086
S5 -0.00024 0.00075 0.00001
S6 0.00057 0.00019 0.00127
S7 -0.00026 0.00024 0.00001
S8 -0.00028 -0.00120 -0.00081
S9 -0.00053 -0.00179 -0.00049
S10 0.00311 -0.00100 0.00135
S11 -0.00236 0.00025 0.00021
S12 -0.00216 0.00066 -0.00330
S13 0.00112 -0.00020 -0.00072
S14 0.00021 -0.00108 -0.00025
S15 -0.00009 -0.00051 0.00111
S16 -0.00105 -0.00080 -0.00101
S17 0.05507 0.07822 -0.04257
S18 -0.00052 0.00002 0.00014
S19 0.00067 0.00016 0.00037
S20 -0.00137 0.00060 -0.00070
S21 -0.00032 0.00074 0.00138
S22 -0.03605 0.07184 0.01930
S23 0.00094 0.00022 0.00055
S24 0.00037 -0.00003 -0.00070
Ca1 0.00026 0.00009 -0.00091
Ca2 -0.00107 0.00017 -0.00053
Se1 0.00077 -0.00687 -0.00437
Se2 -0.00405 0.00237 -0.00845
Se3 -0.00044 0.00131 -0.00102
Se4 0.02011 0.02000 0.02268
Se5 0.00214 0.00581 0.00339
Se6 0.01010 -0.01117 -0.00173
Se7 0.00278 0.00118 -0.00181
Se8 -0.06399 -0.15128 0.01863
Hf1 0.00336 0.00184 0.00757
Hf2 -0.00013 0.00197 0.00006
Hf3 -0.00001 -0.00028 0.00073

Se8 moved by -0.00402 -0.01445 0.00001
S1 -0.01151 0.00900 0.01054
S2 -0.00201 0.00044 -0.00307
S3 0.00008 -0.00005 -0.00123
S4 0.00092 -0.00044 -0.00026
S5 0.00006 0.00022 0.00020
S6 0.00063 0.00089 -0.00048
S7 -0.00011 0.00122 0.00147
S8 -0.00009 -0.00065 -0.00063
S9 -0.00011 0.00076 0.00023
S10 -0.00146 0.00146 -0.00057
S11 0.00159 -0.00181 0.00000
S12 -0.00012 0.00088 0.00166
S13 0.00113 -0.00019 0.00049
S14 -0.00052 -0.00056 0.00013
S15 -0.00023 -0.00001 0.00085
S16 -0.00051 -0.00056 0.00043
S17 -0.05587 -0.07435 0.04648
S18 0.00039 0.00051 0.00012
S19 0.00062 0.00052 0.00053
S20 -0.00135 0.00060 -0.00037
S21 -0.00231 -0.00171 -0.00226
S22 0.03415 -0.07011 -0.01471
S23 0.00017 0.00115 -0.00020
S24 -0.00008 -0.00127 -0.00016
Ca1 0.00039 0.00064 -0.00102
Ca2 -0.00101 0.00034 0.00035
Se1 0.00022 0.00365 0.00306
Se2 0.00349 -0.00250 0.00803
Se3 0.00160 0.00044 0.00096
Se4 -0.02088 -0.01858 -0.02636
Se5 -0.00459 -0.00698 0.00003
Se6 -0.00746 0.01266 0.00380
Se7 0.00107 -0.00169 -0.00140
Se8 0.06493 0.14779 -0.01929
Hf1 -0.00241 -0.00144 -0.00797
Hf2 0.00132 -0.00074 0.00060
Hf3 -0.00014 0.00046 0.00001

Se8 moved by 0.00014 0.00325 0.01464
S1 0.00074 -0.00695 -0.00128
S2 -0.00174 -0.00086 -0.00199
S3 0.00079 -0.00083 -0.00063
S4 0.00078 -0.00120 -0.00010
S5 -0.00027 0.00091 -0.00073
S6 0.00075 -0.00036 0.00136
S7 -0.00025 0.00071 0.00049
S8 -0.00012 -0.00117 -0.00102
S9 -0.00080 -0.00085 0.00067
S10 0.00192 0.00054 0.00062
S11 0.00093 0.00160 0.01153
S12 -0.00147 -0.00180 0.00315
S13 0.00095 -0.00017 -0.00053
S14 0.00014 -0.00066 -0.00001
S15 0.00002 -0.00055 0.00066
S16 -0.00091 -0.00090 -0.00098
S17 -0.02836 -0.01358 0.03326
S18 -0.00016 -0.00014 0.00015
S19 0.00049 0.00037 0.00069
S20 -0.00137 0.00069 -0.00074
S21 -0.00061 0.00039 0.00051
S22 -0.01255 0.03199 0.02574
S23 0.00223 0.00126 0.00240
S24 0.00036 -0.00040 -0.00069
Ca1 0.00045 0.00046 0.00029
Ca2 -0.00085 0.00018 -0.00006
Se1 -0.00093 -0.00005 -0.00156
Se2 -0.00112 -0.00066 -0.00749
Se3 0.00062 0.00218 0.00021
Se4 0.00507 0.00749 -0.01045
Se5 0.00213 0.00070 0.00244
Se6 0.00273 -0.00281 0.00937
Se7 0.00233 -0.00040 -0.00236
Se8 0.03040 -0.02213 -0.07426
Hf1 -0.00211 0.00528 0.00915
Hf2 0.00004 0.00151 0.00100
Hf3 -0.00027 0.00019 0.00117

Se8 moved by -0.00014 -0.00325 -0.01464
S1 0.00226 0.00798 0.00346
S2 -0.00199 -0.00047 -0.00254
S3 0.00028 -0.00018 -0.00094
S4 -0.00041 -0.00082 0.00072
S5 0.00010 0.00006 0.00093
S6 0.00045 0.00143 -0.00056
S7 -0.00013 0.00075 0.00101
S8 -0.00025 -0.00067 -0.00042
S9 0.00015 -0.00017 -0.00094
S10 -0.00023 -0.00013 0.00023
S11 -0.00153 -0.00307 -0.01061
S12 -0.00084 0.00345 -0.00502
S13 0.00130 -0.00022 0.00029
S14 -0.00046 -0.00098 -0.00011
S15 -0.00034 0.00003 0.00129
S16 -0.00065 -0.00048 0.00037
S17 0.02219 0.01286 -0.02694
S18 0.00002 0.00066 0.00011
S19 0.00080 0.00031 0.00022
S20 -0.00134 0.00051 -0.00033
S21 -0.00201 -0.00134 -0.00136
S22 0.01112 -0.03083 -0.02173
S23 -0.00119 0.00009 -0.00218
S24 -0.00006 -0.00090 -0.00017
Ca1 0.00020 0.00029 -0.00217
Ca2 -0.00124 0.00032 -0.00009
Se1 0.00197 -0.00310 0.00034
Se2 0.00045 0.00062 0.00706
Se3 0.00049 -0.00041 -0.00031
Se4 -0.00637 -0.00610 0.00654
Se5 -0.00452 -0.00166 0.00109
Se6 0.00028 0.00401 -0.00792
Se7 0.00153 -0.00007 -0.00086
Se8 -0.02424 0.02329 0.07172
Hf1 0.00295 -0.00481 -0.00941
Hf2 0.00115 -0.00029 -0.00035
Hf3 0.00011 0.00000 -0.00042

Hf1 moved by 0.01500 0.00000 -0.00001
S1 0.03983 0.01755 0.04091
S2 -0.00169 -0.00014 -0.00220
S3 0.00066 -0.00005 -0.00154
S4 0.01741 -0.02280 -0.00120
S5 -0.00010 -0.00767 0.00363
S6 0.01641 0.02025 -0.00141
S7 0.00497 0.00581 0.00432
S8 -0.00007 0.00005 -0.00093
S9 0.03262 0.03174 -0.00253
S10 0.00111 0.00050 0.00056
S11 0.08744 -0.01326 -0.01817
S12 -0.00121 0.00075 -0.00083
S13 0.00064 -0.00058 0.00009
S14 0.00041 -0.00028 0.00068
S15 0.00079 -0.00104 0.00028
S16 0.01410 0.00659 0.00381
S17 -0.00226 -0.00217 0.00071
S18 -0.00176 0.00078 -0.00067
S19 0.00025 0.00192 0.00332
S20 -0.00046 0.00003 -0.00005
S21 0.00139 0.00235 0.00051
S22 0.00307 -0.00163 -0.00348
S23 0.00050 0.00063 -0.00007
S24 -0.00001 -0.01128 -0.00307
Ca1 0.00685 0.00061 0.00761
Ca2 -0.00111 0.00193 0.00216
Se1 0.00025 0.00031 -0.00057
Se2 -0.00352 -0.00029 -0.00086
Se3 -0.00348 -0.00797 -0.00089
Se4 0.00107 -0.00017 -0.00049
Se5 -0.00062 -0.00105 0.00232
Se6 0.00319 -0.00085 0.00131
Se7 0.00168 -0.00062 -0.00146
Se8 0.00017 0.00467 -0.00430
Hf1 -0.20957 -0.02548 -0.01845
Hf2 0.00037 0.00049 0.00002
Hf3 -0.00932 0.00034 -0.00906

Hf1 moved by -0.01500 0.00000 0.00001
S1 -0.03771 -0.01735 -0.04037
S2 -0.00204 -0.00118 -0.00231
S3 0.00040 -0.00095 -0.00004
S4 -0.01702 0.02117 0.00177
S5 -0.00013 0.00863 -0.00338
S6 -0.01508 -0.01947 0.00220
S7 -0.00679 -0.00437 -0.00216
S8 -0.00029 -0.00189 -0.00053
S9 -0.03236 -0.03145 0.00226
S10 0.00055 -0.00006 0.00023
S11 -0.08302 0.00994 0.01771
S12 -0.00109 0.00083 -0.00085
S13 0.00162 0.00019 -0.00032
S14 -0.00072 -0.00135 -0.00080
S15 -0.00112 0.00055 0.00164
S16 -0.01566 -0.00799 -0.00440
S17 -0.00366 0.00185 0.00528
S18 0.00161 -0.00024 0.00090
S19 0.00093 -0.00122 -0.00234
S20 -0.00227 0.00116 -0.00102
S21 -0.00394 -0.00333 -0.00142
S22 -0.00346 0.00178 0.00737
S23 0.00059 0.00073 0.00040
S24 0.00030 0.00996 0.00220
Ca1 -0.00617 0.00010 -0.00930
Ca2 -0.00100 -0.00140 -0.00236
Se1 0.00074 -0.00347 -0.00068
Se2 0.00290 0.00021 0.00040
Se3 0.00467 0.00973 0.00075
Se4 -0.00229 0.00147 -0.00337
Se5 -0.00175 0.00009 0.00122
Se6 -0.00028 0.00219 0.00059
Se7 0.00220 0.00012 -0.00178
Se8 0.00458 -0.00253 0.00245
Hf1 0.20665 0.02691 0.01958
Hf2 0.00082 0.00074 0.00066
Hf3 0.00927 -0.00014 0.00982

Hf1 moved by 0.00402 0.01445 -0.00001
S1 0.02512 0.02363 0.03262
S2 -0.00207 -0.00043 -0.00272
S3 0.00041 -0.00058 -0.00071
S4 -0.01716 0.08714 0.00052
S5 -0.00430 -0.00113 -0.00076
S6 0.01286 0.04143 0.00562
S7 0.01167 0.01208 -0.00362
S8 -0.00105 -0.00046 0.00010
S9 0.03597 0.04903 -0.00640
S10 0.00102 0.00032 0.00032
S11 0.01800 0.00187 -0.00024
S12 -0.00118 0.00071 -0.00083
S13 0.00196 -0.00038 0.00022
S14 -0.00013 -0.00055 0.00062
S15 -0.00191 -0.00191 0.00177
S16 0.00985 0.01701 0.00209
S17 -0.00348 -0.00174 0.00132
S18 -0.00099 0.00104 -0.00082
S19 0.00205 0.00146 0.00195
S20 -0.00089 0.00073 -0.00021
S21 -0.00106 -0.00041 0.00066
S22 -0.00107 0.00483 -0.01776
S23 0.00051 0.00103 -0.00068
S24 -0.00729 -0.00496 0.00222
Ca1 -0.00122 -0.00040 -0.00201
Ca2 0.00363 0.00745 0.01176
Se1 0.00189 0.00112 -0.00310
Se2 -0.00103 -0.00009 -0.00178
Se3 -0.00939 0.01123 -0.00005
Se4 0.00041 0.00048 -0.00029
Se5 -0.00164 -0.00100 0.00212
Se6 0.00045 0.00043 0.00117
Se7 0.00229 -0.00027 -0.00125
Se8 0.00527 0.00278 0.00297
Hf1 -0.08026 -0.24676 -0.00534
Hf2 -0.00012 0.00082 0.00087
Hf3 0.00290 -0.00555 -0.02036

Hf1 moved by -0.00402 -0.01445 0.00001
S1 -0.02292 -0.02268 -0.03140
S2 -0.00166 -0.00090 -0.00181
S3 0.00066 -0.00043 -0.00086
S4 0.01625 -0.08373 0.00007
S5 0.00419 0.00188 0.00111
S6 -0.01255 -0.04377 -0.00440
S7 -0.01228 -0.01058 0.00528
S8 0.00070 -0.00141 -0.00157
S9 -0.03426 -0.04681 0.00588
S10 0.00065 0.00012 0.00046
S11 -0.01884 -0.00343 0.00064
S12 -0.00111 0.00087 -0.00082
S13 0.00027 0.00000 -0.00047
S14 -0.00018 -0.00109 -0.00073
S15 0.00165 0.00136 0.00010
S16 -0.01151 -0.01844 -0.00279
S17 -0.00246 0.00139 0.00464
S18 0.00083 -0.00049 0.00108
S19 -0.00080 -0.00077 -0.00101
S20 -0.00183 0.00046 -0.00086
S21 -0.00157 -0.00064 -0.00155
S22 0.00085 -0.00504 0.02148
S23 0.00060 0.00033 0.00096
S24 0.00762 0.00357 -0.00314
Ca1 0.00190 0.00120 0.00002
Ca2 -0.00565 -0.00679 -0.01163
Se1 -0.00087 -0.00425 0.00182
Se2 0.00046 0.00003 0.00132
Se3 0.01069 -0.00948 -0.00011
Se4 -0.00165 0.00081 -0.00351
Se5 -0.00075 0.00005 0.00139
Se6 0.00243 0.00091 0.00074
Se7 0.00159 -0.00024 -0.00199
Se8 -0.00050 -0.00050 -0.00481
Hf1 0.08186 0.24216 0.00521
Hf2 0.00132 0.00041 -0.00015
Hf3 -0.00312 0.00593 0.02142

Hf1 moved by 0.00014 0.00325 0.01464
S1 0.04187 0.02341 0.06624
S2 -0.00285 -0.00065 -0.00434
S3 -0.00039 0.00035 -0.00147
S4 -0.00673 0.02232 0.00850
S5 -0.00126 -0.00468 0.00990
S6 0.00491 0.01484 0.00448
S7 0.00429 0.00576 0.00240
S8 0.00098 0.00066 -0.00241
S9 0.00217 0.00431 0.01478
S10 0.00097 0.00100 0.00034
S11 -0.01096 0.00279 0.00394
S12 -0.00030 -0.00009 0.00202
S13 0.00135 -0.00052 -0.00019
S14 0.00033 -0.00156 -0.00009
S15 0.00277 0.00323 -0.00046
S16 0.01104 0.00912 0.03647
S17 -0.00281 -0.00226 0.00166
S18 -0.00078 0.00136 0.00132
S19 0.00107 0.00130 0.00075
S20 0.00091 0.00235 -0.00267
S21 0.00098 0.00084 -0.00032
S22 -0.00254 -0.01650 0.02885
S23 0.00052 0.00047 -0.00333
S24 -0.00418 0.00008 0.00280
Ca1 0.00557 -0.00653 -0.00344
Ca2 0.00197 0.01382 0.00142
Se1 0.00064 0.00075 -0.00330
Se2 -0.00202 -0.00004 -0.00107
Se3 -0.00240 0.00086 0.00402
Se4 0.00243 -0.00052 -0.00195
Se5 -0.00103 -0.00069 0.00332
Se6 0.00410 -0.00186 -0.00044
Se7 0.00337 0.00009 -0.00138
Se8 -0.00615 0.01170 0.00710
Hf1 -0.02454 -0.05329 -0.18727
Hf2 -0.00057 -0.00191 0.00451
Hf3 -0.02274 -0.03032 0.00934

Hf1 moved by -0.00014 -0.00325 -0.01464
S1 -0.04160 -0.02360 -0.06808
S2 -0.00087 -0.00067 -0.00017
S3 0.00145 -0.00135 -0.00011
S4 0.00701 -0.02472 -0.00827
S5 0.00124 0.00560 -0.00961
S6 -0.00391 -0.01329 -0.00379
S7 -0.00475 -0.00429 -0.00086
S8 -0.00132 -0.00250 0.00096
S9 -0.00282 -0.00542 -0.01510
S10 0.00069 -0.00058 0.00044
S11 0.00985 -0.00433 -0.00354
S12 -0.00199 0.00166 -0.00367
S13 0.00090 0.00013 -0.00004
S14 -0.00064 -0.00008 -0.00002
S15 -0.00304 -0.00373 0.00241
S16 -0.01183 -0.01038 -0.03362
S17 -0.00311 0.00195 0.00432
S18 0.00063 -0.00083 -0.00104
S19 0.00011 -0.00060 0.00019
S20 -0.00361 -0.00113 0.00161
S21 -0.00357 -0.00184 -0.00061
S22 0.00206 0.01707 -0.02813
S23 0.00059 0.00086 0.00362
S24 0.00444 -0.00141 -0.00366
Ca1 -0.00481 0.00719 0.00149
Ca2 -0.00395 -0.01302 -0.00154
Se1 0.00035 -0.00395 0.00207
Se2 0.00145 -0.00003 0.00065
Se3 0.00360 0.00099 -0.00411
Se4 -0.00367 0.00182 -0.00191
Se5 -0.00136 -0.00026 0.00019
Se6 -0.00125 0.00326 0.00233
Se7 0.00051 -0.00059 -0.00186
Se8 0.01101 -0.00962 -0.00909
Hf1 0.02826 0.05447 0.19085
Hf2 0.00175 0.00314 -0.00385
Hf3 0.02223 0.03007 -0.00847

Hf2 moved by 0.01500 0.00000 -0.00001
S1 0.00177 0.00054 0.00114
S2 0.02898 0.00018 0.03858
S3 0.06887 -0.03782 0.00490
S4 0.00010 -0.00104 0.00059
S5 0.00011 0.00123 0.00230
S6 0.00014 0.00211 0.00085
S7 0.00006 -0.00050 0.00085
S8 0.01934 0.02315 -0.00792
S9 -0.00030 -0.00066 0.00030
S10 0.00005 0.00663 0.00335
S11 -0.00061 -0.00048 -0.00052
S12 0.00297 -0.00517 0.00111
S13 0.02794 0.00549 0.00649
S14 0.00264 0.00299 -0.00194
S15 0.01745 0.00360 -0.00390
S16 -0.00287 -0.00187 0.00164
S17 -0.00279 0.00012 0.00290
S18 -0.00285 0.00067 -0.00022
S19 0.00092 0.00008 0.00072
S20 0.05946 0.01334 0.00531
S21 -0.00084 -0.00058 -0.00037
S22 -0.00040 0.00067 0.00179
S23 0.01415 -0.00657 -0.00517
S24 0.00076 0.00009 -0.00019
Ca1 -0.00018 -0.00101 0.00661
Ca2 0.00003 -0.00003 -0.00331
Se1 0.00026 -0.00113 -0.00013
Se2 -0.00190 0.00082 0.00034
Se3 0.00062 0.00059 0.00017
Se4 -0.00065 0.00103 -0.00221
Se5 -0.00013 -0.00143 0.00154
Se6 0.00185 0.00056 0.00160
Se7 0.00756 0.00247 -0.02001
Se8 0.00261 0.00029 -0.00130
Hf1 0.00026 -0.00049 -0.00118
Hf2 -0.24137 -0.00934 -0.01072
Hf3 -0.00401 0.00144 -0.02400

Hf2 moved by -0.01500 0.00000 0.00001
S1 0.00133 0.00051 0.00102
S2 -0.03297 -0.00137 -0.04224
S3 -0.07154 0.03925 -0.00682
S4 0.00027 -0.00103 -0.00004
S5 -0.00024 -0.00027 -0.00205
S6 0.00101 -0.00104 -0.00001
S7 -0.00042 0.00193 0.00064
S8 -0.01970 -0.02457 0.00626
S9 -0.00034 -0.00034 -0.00054
S10 0.00170 -0.00624 -0.00259
S11 -0.00016 -0.00105 0.00082
S12 -0.00538 0.00676 -0.00277
S13 -0.02854 -0.00678 -0.00760
S14 -0.00313 -0.00469 0.00174
S15 -0.01799 -0.00417 0.00602
S16 0.00131 0.00048 -0.00225
S17 -0.00310 -0.00043 0.00306
S18 0.00275 -0.00010 0.00054
S19 0.00035 0.00058 0.00014
S20 -0.05782 -0.01049 -0.00679
S21 -0.00182 -0.00040 -0.00049
S22 0.00001 -0.00068 0.00197
S23 -0.01323 0.00796 0.00537
S24 -0.00045 -0.00139 -0.00067
Ca1 0.00084 0.00172 -0.00861
Ca2 -0.00215 0.00052 0.00312
Se1 0.00074 -0.00208 -0.00113
Se2 0.00131 -0.00091 -0.00085
Se3 0.00051 0.00118 -0.00027
Se4 -0.00061 0.00030 -0.00166
Se5 -0.00225 0.00048 0.00199
Se6 0.00107 0.00078 0.00027
Se7 -0.00390 -0.00333 0.01729
Se8 0.00216 0.00193 -0.00052
Hf1 0.00071 0.00089 0.00089
Hf2 0.24586 0.00719 0.01223
Hf3 0.00381 -0.00108 0.02453

Hf2 moved by 0.00402 0.01445 -0.00001
S1 0.00214 0.00078 0.00200
S2 0.01473 0.00314 0.01454
S3 -0.01479 0.02740 -0.00258
S4 -0.00010 -0.00084 0.00058
S5 -0.00044 0.00204 0.00208
S6 -0.00026 0.00127 0.00236
S7 -0.00055 0.00027 0.00168
S8 0.02075 0.05752 0.00034
S9 -0.00025 -0.00078 -0.00018
S10 -0.00127 0.00879 -0.00086
S11 -0.00063 -0.00049 0.00086
S12 0.00102 0.00314 -0.01802
S13 0.01745 0.00073 0.00025
S14 0.00455 0.00112 0.00069
S15 0.00609 0.01425 0.00478
S16 -0.00409 -0.00367 0.00253
S17 -0.00296 -0.00035 0.00321
S18 -0.00210 0.00365 0.00080
S19 0.00052 -0.00001 0.00064
S20 0.03024 0.01579 -0.00060
S21 -0.00129 -0.00055 -0.00090
S22 -0.00045 -0.00053 0.00210
S23 -0.00163 0.06814 0.02320
S24 0.00114 -0.00090 -0.00086
Ca1 -0.00034 -0.00048 -0.00313
Ca2 -0.00181 -0.00070 0.00564
Se1 0.00096 -0.00180 -0.00122
Se2 0.00004 -0.00068 -0.00058
Se3 0.00045 0.00076 0.00022
Se4 -0.00087 0.00068 -0.00166
Se5 -0.00175 -0.00074 0.00272
Se6 0.00142 0.00129 0.00098
Se7 0.00290 0.00956 -0.01413
Se8 0.00209 0.00234 -0.00045
Hf1 0.00030 0.00025 -0.00295
Hf2 -0.07356 -0.20670 0.00358
Hf3 0.00235 -0.00371 -0.02766

Hf2 moved by -0.00402 -0.01445 0.00001
S1 0.00095 0.00027 0.00015
S2 -0.01893 -0.00476 -0.01973
S3 0.01524 -0.02808 0.00090
S4 0.00046 -0.00122 -0.00003
S5 0.00029 -0.00107 -0.00185
S6 0.00142 -0.00019 -0.00150
S7 0.00019 0.00117 -0.00018
S8 -0.01931 -0.05483 -0.00252
S9 -0.00039 -0.00023 -0.00005
S10 0.00293 -0.00847 0.00177
S11 -0.00015 -0.00103 -0.00057
S12 -0.00326 -0.00173 0.01668
S13 -0.01579 -0.00123 -0.00069
S14 -0.00503 -0.00280 -0.00082
S15 -0.00651 -0.01482 -0.00232
S16 0.00250 0.00233 -0.00316
S17 -0.00293 0.00004 0.00276
S18 0.00196 -0.00312 -0.00050
S19 0.00080 0.00069 0.00025
S20 -0.03165 -0.01441 -0.00073
S21 -0.00136 -0.00043 0.00004
S22 0.00007 0.00052 0.00163
S23 0.00366 -0.07062 -0.02409
S24 -0.00085 -0.00039 -0.00001
Ca1 0.00097 0.00118 0.00128
Ca2 -0.00027 0.00122 -0.00590
Se1 0.00005 -0.00139 -0.00004
Se2 -0.00064 0.00060 0.00009
Se3 0.00068 0.00101 -0.00032
Se4 -0.00040 0.00063 -0.00221
Se5 -0.00062 -0.00022 0.00080
Se6 0.00150 0.00006 0.00091
Se7 0.00046 -0.01029 0.01187
Se8 0.00269 -0.00014 -0.00138
Hf1 0.00067 0.00014 0.00269
Hf2 0.07299 0.20773 -0.00151
Hf3 -0.00236 0.00386 0.02827

Hf2 moved by 0.00014 0.00325 0.01464
S1 0.00092 0.00053 -0.00072
S2 0.04109 0.00481 0.09047
S3 -0.00425 0.00378 0.00862
S4 0.00055 -0.00257 -0.00137
S5 0.00157 0.00109 -0.00169
S6 0.00323 0.00104 0.00038
S7 0.00031 0.00245 -0.00020
S8 0.00083 0.00818 0.00923
S9 -0.00027 -0.00063 -0.00127
S10 0.00549 -0.00264 -0.00145
S11 0.00004 -0.00099 -0.00155
S12 -0.00366 -0.00384 -0.00616
S13 0.03011 0.00090 0.01074
S14 -0.00451 0.00209 0.00102
S15 0.00467 0.00870 0.04737
S16 0.00013 0.00133 0.00016
S17 -0.00314 0.00039 0.00262
S18 0.00052 -0.00013 -0.00114
S19 0.00147 0.00067 0.00095
S20 -0.00403 -0.00249 0.01791
S21 -0.00116 -0.00072 0.00008
S22 0.00040 -0.00058 0.00186
S23 -0.00779 0.04107 0.02165
S24 0.00070 -0.00096 -0.00088
Ca1 0.00787 -0.00437 0.00147
Ca2 -0.00441 0.00726 0.00197
Se1 0.00030 -0.00165 0.00015
Se2 -0.00271 0.00174 0.00283
Se3 0.00050 0.00067 -0.00186
Se4 -0.00017 0.00049 -0.00178
Se5 -0.00146 -0.00096 0.00125
Se6 0.00222 0.00035 -0.00006
Se7 -0.02488 -0.00906 0.03291
Se8 0.00143 0.00140 -0.00010
Hf1 0.00014 0.00082 0.00332
Hf2 -0.01547 -0.03890 -0.23640
Hf3 -0.02655 -0.01928 -0.00036

Hf2 moved by -0.00014 -0.00325 -0.01464
S1 0.00218 0.00054 0.00288
S2 -0.04239 -0.00636 -0.08865
S3 0.00550 -0.00506 -0.01005
S4 -0.00019 0.00054 0.00195
S5 -0.00175 -0.00014 0.00193
S6 -0.00205 0.00004 0.00039
S7 -0.00068 -0.00105 0.00171
S8 -0.00119 -0.01023 -0.01063
S9 -0.00037 -0.00038 0.00104
S10 -0.00364 0.00301 0.00213
S11 -0.00081 -0.00054 0.00184
S12 0.00128 0.00530 0.00461
S13 -0.02852 -0.00120 -0.01105
S14 0.00424 -0.00378 -0.00117
S15 -0.00520 -0.00949 -0.04958
S16 -0.00170 -0.00270 -0.00078
S17 -0.00274 -0.00070 0.00335
S18 -0.00068 0.00064 0.00142
S19 -0.00017 0.00002 -0.00004
S20 0.00114 0.00369 -0.01897
S21 -0.00147 -0.00024 -0.00092
S22 -0.00080 0.00056 0.00193
S23 0.00900 -0.04007 -0.02084
S24 -0.00043 -0.00032 0.00002
Ca1 -0.00736 0.00518 -0.00333
Ca2 0.00241 -0.00688 -0.00217
Se1 0.00071 -0.00155 -0.00141
Se2 0.00210 -0.00184 -0.00335
Se3 0.00063 0.00110 0.00178
Se4 -0.00110 0.00082 -0.00208
Se5 -0.00092 -0.00001 0.00226
Se6 0.00071 0.00098 0.00194
Se7 0.02786 0.00784 -0.03430
Se8 0.00334 0.00082 -0.00173
Hf1 0.00082 -0.00048 -0.00361
Hf2 0.01550 0.04217 0.23214
Hf3 0.02673 0.01973 0.00132

Hf3 moved by 0.01500 0.00000 -0.00001
S1 0.00490 0.00052 0.00354
S2 0.00118 -0.00131 0.00211
S3 -0.00226 0.00097 0.00099
S4 0.00073 -0.00521 0.00292
S5 0.05500 -0.04682 -0.01700
S6 0.00590 -0.00209 -0.00803
S7 0.02302 -0.01751 0.02179
S8 0.01241 -0.01010 -0.01290
S9 0.00085 -0.00127 0.00121
S10 0.00055 -0.00021 0.00079
S11 -0.00320 -0.00007 0.00177
S12 -0.00084 -0.00101 -0.00045
S13 0.00534 -0.00075 -0.00408
S14 -0.00312 -0.00136 0.00163
S15 0.04253 0.02929 0.00829
S16 0.04551 0.04622 0.00297
S17 -0.00278 -0.00005 0.00299
S18 0.00030 0.00022 0.00076
S19 0.00310 0.00186 0.00029
S20 0.01715 -0.00816 0.02228
S21 -0.00129 -0.00048 0.00058
S22 -0.00023 -0.00073 0.00370
S23 0.00228 0.00036 -0.00046
S24 0.00274 -0.00729 -0.00471
Ca1 0.02649 -0.00709 0.00292
Ca2 -0.00945 0.01374 0.00503
Se1 0.00115 -0.00134 -0.00159
Se2 -0.00040 -0.00021 -0.00112
Se3 0.00067 0.00074 -0.00169
Se4 -0.00115 0.00052 -0.00151
Se5 -0.00123 -0.00058 0.00206
Se6 0.00099 0.00078 0.00156
Se7 0.00192 0.00002 -0.00215
Se8 0.00290 0.00102 -0.00110
Hf1 -0.00883 0.00585 -0.02437
Hf2 -0.00323 0.00417 -0.02751
Hf3 -0.21961 0.00735 0.01849

Hf3 moved by -0.01500 0.00000 0.00001
S1 -0.00181 0.00052 -0.00137
S2 -0.00495 0.00000 -0.00667
S3 0.00332 -0.00200 -0.00259
S4 -0.00036 0.00316 -0.00234
S5 -0.05341 0.04550 0.01614
S6 -0.00481 0.00328 0.00887
S7 -0.02343 0.01954 -0.02087
S8 -0.01276 0.00832 0.01162
S9 -0.00151 0.00026 -0.00144
S10 0.00110 0.00064 -0.00003
S11 0.00249 -0.00142 -0.00149
S12 -0.00143 0.00260 -0.00117
S13 -0.00305 0.00039 0.00384
S14 0.00277 -0.00030 -0.00174
S15 -0.04511 -0.03219 -0.00632
S16 -0.04473 -0.04484 -0.00400
S17 -0.00312 -0.00027 0.00298
S18 -0.00043 0.00030 -0.00048
S19 -0.00186 -0.00118 0.00062
S20 -0.02010 0.00925 -0.02325
S21 -0.00134 -0.00051 -0.00144
S22 -0.00015 0.00072 0.00007
S23 -0.00122 0.00100 0.00068
S24 -0.00259 0.00617 0.00382
Ca1 -0.02593 0.00788 -0.00493
Ca2 0.00746 -0.01322 -0.00520
Se1 -0.00014 -0.00185 0.00034
Se2 -0.00022 0.00014 0.00063
Se3 0.00045 0.00103 0.00164
Se4 -0.00010 0.00080 -0.00235
Se5 -0.00115 -0.00038 0.00147
Se6 0.00192 0.00057 0.00034
Se7 0.00194 -0.00052 -0.00107
Se8 0.00188 0.00117 -0.00073
Hf1 0.00979 -0.00560 0.02406
Hf2 0.00459 -0.00293 0.02856
Hf3 0.21803 -0.00605 -0.01618

Hf3 moved by 0.00402 0.01445 -0.00001
S1 0.00361 0.00233 0.00385
S2 0.00092 -0.00027 0.00089
S3 -0.00282 0.00058 0.00117
S4 -0.00060 -0.00494 0.00352
S5 -0.02837 0.04181 0.00994
S6 -0.00306 0.01588 0.01691
S7 -0.00804 0.01420 -0.01287
S8 -0.00371 0.01567 0.01150
S9 -0.00061 -0.00293 0.00156
S10 0.00046 0.00016 0.00089
S11 -0.00223 0.00289 0.00226
S12 -0.00056 -0.00091 -0.00030
S13 0.00757 -0.00115 -0.00536
S14 -0.00393 -0.00132 0.00252
S15 0.03553 0.03460 0.00939
S16 0.05737 0.06580 0.00155
S17 -0.00308 -0.00025 0.00308
S18 0.00012 0.00148 0.00040
S19 0.00189 0.00067 0.00142
S20 -0.00534 0.00907 -0.00929
S21 -0.00158 -0.00066 0.00053
S22 -0.00063 0.00017 0.00398
S23 0.00084 0.00053 -0.00060
S24 -0.00524 0.01072 -0.00125
Ca1 0.01418 -0.01869 0.00325
Ca2 -0.00104 0.03077 0.00354
Se1 0.00120 -0.00097 -0.00132
Se2 -0.00069 0.00029 -0.00090
Se3 -0.00007 0.00000 0.00072
Se4 -0.00083 0.00090 -0.00191
Se5 -0.00154 -0.00078 0.00181
Se6 0.00106 0.00078 0.00110
Se7 0.00066 -0.00023 -0.00151
Se8 0.00310 0.00054 -0.00076
Hf1 -0.00184 -0.00411 -0.03531
Hf2 0.00081 -0.00252 -0.02541
Hf3 -0.05350 -0.21013 0.01100

Hf3 moved by -0.00402 -0.01445 0.00001
S1 -0.00050 -0.00126 -0.00167
S2 -0.00467 -0.00106 -0.00546
S3 0.00388 -0.00158 -0.00279
S4 0.00095 0.00288 -0.00292
S5 0.02931 -0.04123 -0.01019
S6 0.00434 -0.01468 -0.01611
S7 0.00746 -0.01288 0.01401
S8 0.00338 -0.01768 -0.01310
S9 0.00000 0.00193 -0.00178
S10 0.00119 0.00027 -0.00011
S11 0.00145 -0.00440 -0.00195
S12 -0.00173 0.00248 -0.00136
S13 -0.00524 0.00077 0.00502
S14 0.00353 -0.00036 -0.00256
S15 -0.03909 -0.03759 -0.00735
S16 -0.05430 -0.06314 -0.00290
S17 -0.00283 -0.00006 0.00289
S18 -0.00024 -0.00092 -0.00011
S19 -0.00068 -0.00001 -0.00053
S20 0.00249 -0.00789 0.00813
S21 -0.00104 -0.00031 -0.00140
S22 0.00024 -0.00019 -0.00019
S23 0.00028 0.00079 0.00087
S24 0.00550 -0.01187 0.00041
Ca1 -0.01347 0.01937 -0.00513
Ca2 -0.00099 -0.03056 -0.00375
Se1 -0.00019 -0.00222 0.00006
Se2 0.00006 -0.00035 0.00041
Se3 0.00117 0.00176 -0.00076
Se4 -0.00043 0.00041 -0.00195
Se5 -0.00084 -0.00017 0.00171
Se6 0.00185 0.00056 0.00080
Se7 0.00320 -0.00028 -0.00171
Se8 0.00169 0.00165 -0.00107
Hf1 0.00274 0.00443 0.03470
Hf2 0.00051 0.00382 0.02631
Hf3 0.05102 0.20954 -0.00847

Hf3 moved by 0.00014 0.00325 0.01464
S1 0.00033 0.00110 0.00031
S2 -0.00124 0.00028 -0.00386
S3 0.00035 0.00155 0.00255
S4 0.00115 0.00006 0.00052
S5 -0.03030 0.03283 0.02316
S6 -0.00742 0.02165 0.05486
S7 0.01608 -0.01193 0.04080
S8 -0.01200 0.02702 0.04559
S9 -0.00044 -0.00054 0.00102
S10 0.00046 0.00091 0.00089
S11 0.00086 0.00077 -0.00036
S12 0.00032 0.00002 0.00044
S13 0.00746 -0.00150 -0.00203
S14 0.00170 0.00039 0.00324
S15 0.01108 0.01155 0.01093
S16 0.00445 0.00348 0.00568
S17 -0.00282 -0.00015 0.00268
S18 -0.00280 0.00031 -0.00122
S19 0.00013 -0.00002 -0.00018
S20 0.02861 -0.02031 0.08808
S21 -0.00157 -0.00095 -0.00011
S22 0.00035 0.00058 0.00124
S23 -0.00137 0.00520 0.00167
S24 -0.00399 0.00319 -0.00626
Ca1 -0.00063 -0.00107 -0.00709
Ca2 0.00315 0.00613 -0.00638
Se1 0.00014 -0.00182 0.00062
Se2 -0.00078 0.00099 0.00182
Se3 0.00017 0.00085 0.00024
Se4 -0.00015 0.00066 -0.00246
Se5 -0.00105 -0.00070 0.00179
Se6 0.00179 0.00054 -0.00052
Se7 0.00285 0.00027 -0.00291
Se8 0.00153 0.00162 -0.00020
Hf1 -0.00869 -0.01946 0.00631
Hf2 -0.02305 -0.02221 0.00022
Hf3 0.01533 -0.04131 -0.26109

Hf3 moved by -0.00014 -0.00325 -0.01464
S1 0.00277 -0.00007 0.00180
S2 -0.00248 -0.00161 -0.00067
S3 0.00072 -0.00254 -0.00408
S4 -0.00078 -0.00213 0.00000
S5 0.03111 -0.03279 -0.02316
S6 0.00986 -0.02230 -0.05833
S7 -0.01708 0.01406 -0.04023
S8 0.01044 -0.02748 -0.04343
S9 -0.00020 -0.00046 -0.00126
S10 0.00117 -0.00048 -0.00010
S11 -0.00161 -0.00233 0.00059
S12 -0.00260 0.00155 -0.00211
S13 -0.00519 0.00115 0.00173
S14 -0.00198 -0.00200 -0.00333
S15 -0.01065 -0.01156 -0.00875
S16 -0.00668 -0.00560 -0.00634
S17 -0.00307 -0.00016 0.00328
S18 0.00262 0.00018 0.00150
S19 0.00129 0.00072 0.00103
S20 -0.03014 0.02003 -0.08461
S21 -0.00106 -0.00001 -0.00075
S22 -0.00076 -0.00063 0.00254
S23 0.00245 -0.00375 -0.00130
S24 0.00420 -0.00434 0.00546
Ca1 0.00123 0.00182 0.00514
Ca2 -0.00525 -0.00566 0.00624
Se1 0.00086 -0.00137 -0.00186
Se2 0.00017 -0.00106 -0.00231
Se3 0.00094 0.00091 -0.00033
Se4 -0.00112 0.00064 -0.00140
Se5 -0.00134 -0.00026 0.00173
Se6 0.00113 0.00081 0.00241
Se7 0.00104 -0.00077 -0.00034
Se8 0.00324 0.00058 -0.00162
Hf1 0.00981 0.02024 -0.00665
Hf2 0.02386 0.02307 0.00057
Hf3 -0.01691 0.04359 0.25890
```

### The stretched cell

Its vectors, as rows in Å, are:

```
 8.1555   0.0012  -0.0017
 2.3338   8.3740   0.0086
 0.1419   3.0773  13.7721
```

It returned this stress in GPa, positive in tension:

```
 0.1925   0.0000  -0.0006
 0.0000   0.1919   0.0005
-0.0006   0.0005   0.1923
```

So its pressure is -0.1928 GPa from the relaxed cell's 0.0006, at a volume +1.20% from it. The largest force left on an atom is 4.1 meV/Å. Its displaced cells returned these forces in eV/Å, with the shifts in Å:

```
at rest
S1 0.00151 0.00049 0.00090
S2 -0.00169 -0.00063 -0.00202
S3 0.00053 -0.00040 -0.00062
S4 -0.00002 -0.00081 0.00030
S5 -0.00004 0.00043 0.00004
S6 0.00055 0.00041 0.00039
S7 -0.00021 0.00072 0.00066
S8 -0.00013 -0.00079 -0.00067
S9 -0.00016 -0.00052 -0.00017
S10 0.00086 0.00002 0.00053
S11 -0.00030 -0.00066 0.00009
S12 -0.00114 0.00066 -0.00093
S13 0.00092 -0.00021 -0.00021
S14 -0.00016 -0.00071 0.00006
S15 -0.00022 -0.00031 0.00082
S16 -0.00072 -0.00069 -0.00019
S17 -0.00278 -0.00023 0.00307
S18 0.00003 0.00014 0.00008
S19 0.00066 0.00032 0.00049
S20 -0.00118 0.00060 -0.00042
S21 -0.00129 -0.00049 -0.00046
S22 -0.00025 0.00001 0.00165
S23 0.00047 0.00061 0.00004
S24 0.00010 -0.00059 -0.00033
Ca1 0.00035 0.00033 -0.00095
Ca2 -0.00100 0.00036 -0.00011
Se1 0.00033 -0.00154 -0.00054
Se2 -0.00028 -0.00001 -0.00022
Se3 0.00065 0.00069 -0.00009
Se4 -0.00063 0.00066 -0.00191
Se5 -0.00110 -0.00051 0.00155
Se6 0.00141 0.00070 0.00085
Se7 0.00185 -0.00018 -0.00149
Se8 0.00239 0.00115 -0.00093
Hf1 0.00043 0.00014 -0.00011
Hf2 0.00041 0.00066 0.00048
Hf3 -0.00017 0.00018 0.00034

S1 moved by 0.01500 0.00000 0.00000
S1 -0.18737 -0.11801 0.02361
S2 -0.00137 -0.00082 -0.00189
S3 0.00061 -0.00047 -0.00045
S4 0.00039 0.00084 -0.00081
S5 -0.00164 0.00061 -0.00010
S6 0.00198 -0.00334 0.00611
S7 -0.00049 -0.00080 -0.00340
S8 -0.00035 -0.00097 -0.00033
S9 -0.00012 0.00201 0.00137
S10 0.00012 0.00002 0.00101
S11 -0.00070 -0.00088 -0.00093
S12 -0.00033 0.00077 -0.00125
S13 0.00091 -0.00025 -0.00039
S14 -0.00030 -0.00073 -0.00005
S15 -0.00074 -0.00054 0.00153
S16 -0.00188 -0.00239 0.00416
S17 0.00384 -0.00364 -0.00065
S18 0.00033 0.00002 0.00001
S19 0.00031 -0.00001 0.00017
S20 -0.00145 0.00060 -0.00023
S21 0.00067 0.00395 -0.00257
S22 0.12761 0.09695 -0.05716
S23 0.00026 0.00040 0.00093
S24 0.00086 0.00036 -0.00092
Ca1 -0.00023 0.00062 -0.00109
Ca2 -0.00092 0.00002 -0.00066
Se1 0.00314 -0.00360 0.00004
Se2 -0.00068 -0.00038 0.00066
Se3 0.00225 0.00073 -0.00087
Se4 -0.00400 -0.00074 -0.00168
Se5 -0.00138 -0.00038 0.00164
Se6 0.00104 0.00107 0.00103
Se7 0.00120 0.00031 -0.00133
Se8 0.01428 0.01126 -0.00421
Hf1 0.04038 0.01478 0.04010
Hf2 0.00061 0.00117 -0.00026
Hf3 0.00315 0.00145 -0.00110

S1 moved by -0.01500 0.00000 0.00000
S1 0.18330 0.11141 -0.01968
S2 -0.00201 -0.00044 -0.00216
S3 0.00045 -0.00033 -0.00079
S4 -0.00044 -0.00247 0.00133
S5 0.00160 0.00028 0.00010
S6 -0.00105 0.00417 -0.00532
S7 0.00007 0.00226 0.00471
S8 0.00010 -0.00061 -0.00102
S9 -0.00025 -0.00307 -0.00171
S10 0.00161 0.00002 0.00007
S11 0.00007 -0.00043 0.00110
S12 -0.00195 0.00055 -0.00060
S13 0.00094 -0.00018 -0.00004
S14 -0.00003 -0.00069 0.00017
S15 0.00030 -0.00008 0.00011
S16 0.00043 0.00096 -0.00449
S17 -0.00927 0.00316 0.00663
S18 -0.00026 0.00027 0.00016
S19 0.00102 0.00064 0.00082
S20 -0.00093 0.00059 -0.00060
S21 -0.00306 -0.00491 0.00172
S22 -0.12213 -0.09060 0.05705
S23 0.00069 0.00082 -0.00085
S24 -0.00066 -0.00155 0.00027
Ca1 0.00093 0.00004 -0.00079
Ca2 -0.00109 0.00070 0.00047
Se1 -0.00256 0.00060 -0.00114
Se2 0.00012 0.00039 -0.00114
Se3 -0.00105 0.00066 0.00074
Se4 0.00277 0.00202 -0.00213
Se5 -0.00083 -0.00065 0.00145
Se6 0.00175 0.00035 0.00070
Se7 0.00250 -0.00067 -0.00163
Se8 -0.00918 -0.00862 0.00222
Hf1 -0.03864 -0.01371 -0.03874
Hf2 0.00022 0.00015 0.00123
Hf3 -0.00348 -0.00106 0.00179

S1 moved by 0.00403 0.01445 0.00001
S1 -0.16317 -0.13985 0.03341
S2 -0.00142 -0.00075 -0.00231
S3 0.00061 -0.00048 -0.00046
S4 0.00143 0.00280 0.00239
S5 0.00086 0.00231 -0.00402
S6 -0.00422 0.00025 -0.00129
S7 -0.00097 -0.00097 -0.00002
S8 0.00000 -0.00107 -0.00074
S9 0.00161 0.00064 0.00269
S10 0.00017 -0.00019 0.00103
S11 -0.00017 -0.00152 -0.00019
S12 -0.00016 0.00054 -0.00120
S13 0.00069 -0.00021 -0.00048
S14 -0.00025 -0.00073 0.00003
S15 -0.00015 -0.00029 0.00113
S16 -0.00210 -0.00221 0.00260
S17 -0.00425 -0.00166 0.00454
S18 0.00027 -0.00008 0.00019
S19 0.00014 0.00018 0.00009
S20 -0.00129 0.00046 -0.00028
S21 0.00243 0.00302 -0.00136
S22 0.13106 0.11761 -0.05039
S23 0.00019 0.00049 0.00089
S24 0.00088 0.00000 -0.00100
Ca1 0.00032 0.00066 -0.00126
Ca2 -0.00157 -0.00055 -0.00192
Se1 0.00005 -0.00063 -0.00065
Se2 -0.00084 0.00006 -0.00042
Se3 0.00234 0.00087 -0.00131
Se4 -0.00254 0.00230 -0.00299
Se5 -0.00069 -0.00036 0.00186
Se6 0.00303 -0.00175 0.00001
Se7 0.00134 0.00047 -0.00138
Se8 0.00686 -0.00517 -0.00710
Hf1 0.02829 0.02250 0.02956
Hf2 0.00048 0.00099 0.00024
Hf3 0.00075 0.00232 0.00014

S1 moved by -0.00403 -0.01445 -0.00001
S1 0.15726 0.13610 -0.02883
S2 -0.00195 -0.00050 -0.00173
S3 0.00045 -0.00032 -0.00078
S4 -0.00144 -0.00435 -0.00168
S5 -0.00087 -0.00150 0.00422
S6 0.00528 0.00066 0.00193
S7 0.00058 0.00241 0.00120
S8 -0.00026 -0.00050 -0.00060
S9 -0.00193 -0.00172 -0.00305
S10 0.00156 0.00023 0.00005
S11 -0.00045 0.00019 0.00039
S12 -0.00211 0.00077 -0.00065
S13 0.00116 -0.00022 0.00006
S14 -0.00007 -0.00069 0.00008
S15 -0.00028 -0.00033 0.00051
S16 0.00065 0.00083 -0.00301
S17 -0.00137 0.00118 0.00161
S18 -0.00020 0.00037 -0.00002
S19 0.00118 0.00045 0.00089
S20 -0.00108 0.00074 -0.00055
S21 -0.00500 -0.00397 0.00041
S22 -0.12338 -0.11280 0.05019
S23 0.00075 0.00073 -0.00081
S24 -0.00068 -0.00114 0.00036
Ca1 0.00037 -0.00001 -0.00062
Ca2 -0.00042 0.00128 0.00171
Se1 0.00061 -0.00243 -0.00043
Se2 0.00028 -0.00014 -0.00010
Se3 -0.00104 0.00054 0.00120
Se4 0.00124 -0.00101 -0.00085
Se5 -0.00150 -0.00065 0.00127
Se6 -0.00012 0.00308 0.00169
Se7 0.00236 -0.00082 -0.00159
Se8 -0.00213 0.00736 0.00519
Hf1 -0.02673 -0.02215 -0.02892
Hf2 0.00035 0.00032 0.00073
Hf3 -0.00107 -0.00198 0.00055

S1 moved by 0.00015 0.00327 0.01464
S1 -0.00564 0.00039 -0.10799
S2 -0.00171 -0.00120 -0.00063
S3 0.00071 -0.00051 -0.00033
S4 0.00110 0.00464 0.00247
S5 -0.00201 -0.00037 0.00000
S6 0.00477 -0.00503 0.00712
S7 -0.00283 0.00075 0.00785
S8 -0.00044 -0.00114 -0.00014
S9 0.00277 0.00298 0.00097
S10 -0.00003 -0.00039 0.00179
S11 0.00280 -0.00192 -0.00064
S12 -0.00069 0.00070 -0.00122
S13 0.00109 -0.00013 -0.00029
S14 -0.00031 -0.00041 0.00012
S15 -0.00087 -0.00084 0.00197
S16 -0.00189 -0.00294 0.00601
S17 -0.00751 0.00238 0.00727
S18 0.00020 -0.00029 -0.00020
S19 0.00022 0.00042 0.00058
S20 -0.00150 0.00040 0.00021
S21 -0.00390 -0.00048 0.00014
S22 -0.03265 -0.01670 0.01730
S23 0.00028 0.00044 0.00130
S24 0.00031 -0.00140 -0.00075
Ca1 -0.00009 0.00094 -0.00134
Ca2 -0.00088 -0.00015 -0.00204
Se1 0.00139 -0.00295 -0.00048
Se2 0.00034 -0.00063 -0.00032
Se3 0.00012 0.00019 0.00019
Se4 -0.00246 0.00122 -0.00128
Se5 -0.00124 -0.00014 0.00116
Se6 0.00164 0.00044 0.00085
Se7 0.00210 0.00018 -0.00220
Se8 -0.00195 -0.00916 -0.00250
Hf1 0.04589 0.02637 0.06727
Hf2 0.00050 0.00159 -0.00148
Hf3 0.00233 0.00272 -0.00076

S1 moved by -0.00015 -0.00327 -0.01464
S1 0.00601 -0.00022 0.10556
S2 -0.00167 -0.00006 -0.00341
S3 0.00034 -0.00029 -0.00091
S4 -0.00113 -0.00616 -0.00181
S5 0.00194 0.00122 0.00012
S6 -0.00367 0.00576 -0.00634
S7 0.00237 0.00065 -0.00644
S8 0.00019 -0.00043 -0.00121
S9 -0.00310 -0.00400 -0.00140
S10 0.00179 0.00044 -0.00081
S11 -0.00335 0.00055 0.00082
S12 -0.00162 0.00062 -0.00064
S13 0.00076 -0.00030 -0.00013
S14 -0.00001 -0.00101 -0.00001
S15 0.00043 0.00023 -0.00032
S16 0.00044 0.00155 -0.00631
S17 0.00204 -0.00276 -0.00112
S18 -0.00013 0.00058 0.00036
S19 0.00109 0.00020 0.00040
S20 -0.00087 0.00080 -0.00104
S21 0.00130 -0.00058 -0.00113
S22 0.03163 0.01627 -0.01338
S23 0.00068 0.00078 -0.00125
S24 -0.00009 0.00025 0.00006
Ca1 0.00077 -0.00029 -0.00055
Ca2 -0.00113 0.00087 0.00182
Se1 -0.00074 -0.00015 -0.00060
Se2 -0.00093 0.00056 -0.00009
Se3 0.00122 0.00122 -0.00038
Se4 0.00121 0.00006 -0.00257
Se5 -0.00097 -0.00088 0.00193
Se6 0.00114 0.00101 0.00086
Se7 0.00160 -0.00054 -0.00078
Se8 0.00674 0.01146 0.00068
Hf1 -0.04198 -0.02475 -0.06392
Hf2 0.00033 -0.00029 0.00245
Hf3 -0.00262 -0.00238 0.00149

S2 moved by 0.01500 0.00000 0.00000
S1 0.00182 0.00068 0.00085
S2 -0.21204 -0.09037 -0.04093
S3 0.00056 -0.00069 0.00026
S4 -0.00002 -0.00065 0.00049
S5 -0.00017 0.00031 0.00033
S6 0.00016 0.00018 0.00027
S7 -0.00030 0.00069 0.00071
S8 0.00050 -0.00250 -0.00274
S9 -0.00020 -0.00039 -0.00003
S10 0.00026 0.01321 -0.00166
S11 -0.00026 -0.00064 0.00050
S12 -0.00391 -0.00603 -0.00303
S13 0.00021 0.00049 -0.00038
S14 -0.00025 -0.00021 0.00150
S15 -0.00239 -0.00254 0.00616
S16 -0.00055 -0.00051 -0.00012
S17 -0.00147 -0.00027 0.00342
S18 0.00001 -0.00046 0.00008
S19 0.00095 0.00064 0.00061
S20 0.00083 0.00563 -0.01067
S21 -0.00136 -0.00042 -0.00075
S22 -0.00025 -0.00037 0.00329
S23 0.00180 -0.00095 0.00300
S24 -0.00001 -0.00070 -0.00033
Ca1 -0.00031 0.00064 -0.00169
Ca2 -0.00068 -0.00013 -0.00078
Se1 0.00070 -0.00174 -0.00011
Se2 0.00056 -0.00188 -0.00222
Se3 0.00063 0.00073 0.00015
Se4 -0.00097 0.00079 -0.00218
Se5 -0.00185 -0.00061 0.00139
Se6 0.00253 -0.00057 0.00067
Se7 0.18011 0.07521 0.00635
Se8 0.00190 0.00146 -0.00095
Hf1 0.00059 -0.00009 -0.00104
Hf2 0.03009 0.00989 0.03903
Hf3 0.00279 0.00221 0.00056

S2 moved by -0.01500 0.00000 0.00000
S1 0.00119 0.00030 0.00098
S2 0.21917 0.09605 0.03756
S3 0.00054 -0.00012 -0.00147
S4 -0.00003 -0.00097 0.00011
S5 0.00009 0.00055 -0.00024
S6 0.00094 0.00063 0.00050
S7 -0.00012 0.00074 0.00060
S8 -0.00075 0.00086 0.00149
S9 -0.00011 -0.00064 -0.00032
S10 0.00147 -0.01316 0.00285
S11 -0.00034 -0.00068 -0.00031
S12 0.00169 0.00737 0.00112
S13 0.00166 -0.00095 -0.00006
S14 -0.00008 -0.00122 -0.00140
S15 0.00195 0.00196 -0.00450
S16 -0.00089 -0.00087 -0.00026
S17 -0.00407 -0.00022 0.00271
S18 0.00006 0.00078 0.00009
S19 0.00038 -0.00002 0.00037
S20 -0.00319 -0.00437 0.00980
S21 -0.00123 -0.00057 -0.00014
S22 -0.00025 0.00039 -0.00002
S23 -0.00087 0.00225 -0.00292
S24 0.00021 -0.00047 -0.00033
Ca1 0.00100 0.00002 -0.00021
Ca2 -0.00131 0.00085 0.00056
Se1 -0.00003 -0.00134 -0.00094
Se2 -0.00107 0.00186 0.00180
Se3 0.00067 0.00065 -0.00032
Se4 -0.00030 0.00052 -0.00165
Se5 -0.00037 -0.00042 0.00169
Se6 0.00031 0.00197 0.00103
Se7 -0.18720 -0.08235 -0.00949
Se8 0.00288 0.00089 -0.00089
Hf1 0.00027 0.00036 0.00082
Hf2 -0.02914 -0.00879 -0.03868
Hf3 -0.00313 -0.00187 0.00008

S2 moved by 0.00403 0.01445 0.00001
S1 0.00141 0.00046 0.00035
S2 -0.14608 -0.09712 -0.01109
S3 0.00169 -0.00103 -0.00041
S4 0.00001 -0.00067 0.00049
S5 -0.00014 0.00037 0.00010
S6 0.00068 0.00025 0.00009
S7 -0.00024 0.00103 0.00053
S8 0.00271 0.00052 -0.00664
S9 -0.00024 -0.00039 0.00003
S10 0.00838 0.02518 0.00676
S11 -0.00048 -0.00045 0.00042
S12 0.00247 -0.00477 -0.00758
S13 -0.00020 -0.00108 -0.00091
S14 0.00042 -0.00007 0.00096
S15 -0.00106 0.00001 0.00121
S16 -0.00034 -0.00024 -0.00029
S17 -0.00216 0.00032 0.00288
S18 -0.00040 -0.00025 -0.00006
S19 0.00116 0.00049 0.00052
S20 0.00044 0.00335 -0.00706
S21 -0.00246 -0.00028 0.00032
S22 0.00017 0.00113 0.00111
S23 0.00173 0.00230 0.00435
S24 -0.00003 -0.00082 -0.00039
Ca1 0.00014 0.00022 -0.00163
Ca2 -0.00071 0.00024 -0.00118
Se1 0.00047 -0.00156 0.00014
Se2 0.00050 0.00078 0.00024
Se3 0.00075 0.00096 0.00023
Se4 -0.00091 0.00076 -0.00214
Se5 -0.00079 -0.00120 0.00094
Se6 0.00001 0.00254 0.00151
Se7 0.11960 0.05983 -0.00087
Se8 0.00247 0.00009 -0.00086
Hf1 0.00091 0.00014 -0.00041
Hf2 0.00999 0.00756 0.01707
Hf3 0.00012 0.00138 0.00126

S2 moved by -0.00403 -0.01445 -0.00001
S1 0.00161 0.00051 0.00147
S2 0.14922 0.09805 0.00652
S3 -0.00064 0.00023 -0.00084
S4 -0.00005 -0.00095 0.00012
S5 0.00006 0.00048 -0.00001
S6 0.00040 0.00057 0.00069
S7 -0.00018 0.00040 0.00079
S8 -0.00296 -0.00208 0.00517
S9 -0.00008 -0.00065 -0.00038
S10 -0.00699 -0.02564 -0.00569
S11 -0.00013 -0.00087 -0.00023
S12 -0.00487 0.00607 0.00574
S13 0.00205 0.00068 0.00048
S14 -0.00073 -0.00135 -0.00085
S15 0.00059 -0.00068 0.00058
S16 -0.00109 -0.00114 -0.00009
S17 -0.00340 -0.00078 0.00325
S18 0.00047 0.00053 0.00024
S19 0.00017 0.00014 0.00046
S20 -0.00280 -0.00219 0.00618
S21 -0.00015 -0.00071 -0.00122
S22 -0.00067 -0.00109 0.00221
S23 -0.00076 -0.00113 -0.00426
S24 0.00022 -0.00035 -0.00027
Ca1 0.00054 0.00044 -0.00028
Ca2 -0.00127 0.00047 0.00094
Se1 0.00019 -0.00152 -0.00120
Se2 -0.00104 -0.00080 -0.00067
Se3 0.00055 0.00042 -0.00039
Se4 -0.00037 0.00056 -0.00169
Se5 -0.00142 0.00015 0.00214
Se6 0.00279 -0.00110 0.00021
Se7 -0.12220 -0.06212 -0.00215
Se8 0.00232 0.00220 -0.00100
Hf1 -0.00005 0.00014 0.00018
Hf2 -0.00896 -0.00592 -0.01560
Hf3 -0.00040 -0.00098 -0.00058

S2 moved by 0.00015 0.00327 0.01464
S1 0.00160 0.00014 0.00225
S2 -0.06161 -0.01649 -0.11870
S3 0.00496 -0.00148 0.00097
S4 -0.00011 -0.00045 0.00088
S5 -0.00045 0.00029 0.00082
S6 -0.00048 0.00031 0.00093
S7 -0.00044 0.00048 0.00096
S8 -0.00139 -0.00492 0.00240
S9 -0.00027 -0.00042 0.00012
S10 -0.00381 0.00584 0.00259
S11 -0.00084 -0.00027 0.00131
S12 0.00397 0.00068 -0.00203
S13 0.00231 -0.00156 0.00010
S14 -0.00032 -0.00043 0.00080
S15 -0.00355 -0.00133 0.01179
S16 -0.00096 -0.00090 0.00124
S17 -0.00265 -0.00088 0.00323
S18 0.00029 0.00005 -0.00001
S19 0.00055 0.00040 0.00062
S20 -0.00658 -0.00239 0.00271
S21 -0.00326 0.00052 0.00123
S22 -0.00046 -0.00158 0.00503
S23 0.00051 0.00456 0.00323
S24 0.00021 -0.00064 -0.00033
Ca1 -0.00056 0.00090 -0.00307
Ca2 -0.00031 -0.00056 -0.00129
Se1 0.00045 -0.00143 -0.00048
Se2 0.00231 0.00036 -0.00010
Se3 0.00100 0.00124 0.00055
Se4 -0.00104 0.00035 -0.00181
Se5 -0.00093 -0.00021 0.00137
Se6 0.00021 0.00201 0.00083
Se7 0.02639 0.00495 -0.00007
Se8 0.00254 0.00159 -0.00094
Hf1 0.00061 -0.00020 -0.00221
Hf2 0.03804 0.00901 0.08666
Hf3 0.00404 0.00247 -0.00161

S2 moved by -0.00015 -0.00327 -0.01464
S1 0.00141 0.00083 -0.00043
S2 0.06003 0.01447 0.12056
S3 -0.00397 0.00069 -0.00218
S4 0.00006 -0.00118 -0.00027
S5 0.00037 0.00056 -0.00073
S6 0.00157 0.00052 -0.00014
S7 0.00002 0.00094 0.00035
S8 0.00115 0.00345 -0.00380
S9 -0.00005 -0.00061 -0.00047
S10 0.00553 -0.00558 -0.00152
S11 0.00022 -0.00104 -0.00110
S12 -0.00617 0.00052 0.00012
S13 -0.00047 0.00114 -0.00052
S14 0.00001 -0.00100 -0.00068
S15 0.00316 0.00070 -0.01028
S16 -0.00048 -0.00049 -0.00159
S17 -0.00291 0.00042 0.00289
S18 -0.00024 0.00024 0.00017
S19 0.00079 0.00023 0.00036
S20 0.00424 0.00357 -0.00334
S21 0.00063 -0.00140 -0.00200
S22 -0.00003 0.00153 -0.00160
S23 0.00043 -0.00338 -0.00319
S24 0.00000 -0.00054 -0.00033
Ca1 0.00126 -0.00025 0.00115
Ca2 -0.00168 0.00129 0.00105
Se1 0.00019 -0.00165 -0.00060
Se2 -0.00283 -0.00044 -0.00034
Se3 0.00033 0.00016 -0.00072
Se4 -0.00020 0.00095 -0.00202
Se5 -0.00127 -0.00081 0.00170
Se6 0.00259 -0.00061 0.00085
Se7 -0.02180 -0.00473 -0.00262
Se8 0.00223 0.00071 -0.00091
Hf1 0.00026 0.00046 0.00196
Hf2 -0.03990 -0.00759 -0.09193
Hf3 -0.00444 -0.00210 0.00217

S3 moved by 0.01500 0.00000 0.00000
S1 0.00159 0.00055 0.00108
S2 -0.00168 0.00059 0.00234
S3 -0.10088 0.01676 -0.00092
S4 -0.00001 -0.00107 0.00024
S5 0.00007 0.00132 -0.00060
S6 0.00098 0.00012 0.00020
S7 -0.00019 0.00114 0.00077
S8 0.00667 0.00156 0.00025
S9 -0.00013 -0.00051 -0.00035
S10 0.00150 -0.00048 0.00058
S11 -0.00011 -0.00057 0.00038
S12 -0.00202 0.00132 -0.00178
S13 0.00779 0.01526 -0.00180
S14 -0.00322 0.00415 0.00326
S15 0.00589 -0.00307 -0.00613
S16 0.00098 -0.00119 0.00110
S17 -0.00284 -0.00031 0.00333
S18 0.00296 0.00469 0.00066
S19 0.00103 0.00104 -0.00036
S20 0.00725 0.00455 -0.00063
S21 -0.00145 -0.00053 -0.00045
S22 -0.00022 -0.00024 0.00184
S23 -0.00024 -0.00631 -0.00158
S24 -0.00010 -0.00116 -0.00042
Ca1 0.00223 -0.00143 -0.00331
Ca2 -0.00205 0.00174 0.00097
Se1 0.00077 -0.00200 -0.00133
Se2 0.00018 -0.00012 -0.00044
Se3 0.00061 0.00072 -0.00006
Se4 -0.00058 0.00044 -0.00172
Se5 -0.00125 0.00028 0.00078
Se6 0.00161 0.00073 0.00080
Se7 0.00360 -0.00249 0.00096
Se8 0.00233 0.00158 -0.00079
Hf1 0.00055 -0.00002 -0.00105
Hf2 0.07143 -0.03441 0.00345
Hf3 -0.00304 -0.00262 0.00075

S3 moved by -0.01500 0.00000 0.00000
S1 0.00143 0.00042 0.00073
S2 -0.00170 -0.00181 -0.00627
S3 0.09819 -0.01569 -0.00124
S4 -0.00003 -0.00055 0.00037
S5 -0.00015 -0.00046 0.00067
S6 0.00012 0.00070 0.00059
S7 -0.00024 0.00028 0.00054
S8 -0.00687 -0.00305 -0.00152
S9 -0.00018 -0.00052 0.00000
S10 0.00023 0.00053 0.00049
S11 -0.00048 -0.00076 -0.00017
S12 -0.00025 0.00000 -0.00008
S13 -0.00590 -0.01470 0.00201
S14 0.00316 -0.00561 -0.00340
S15 -0.00627 0.00242 0.00768
S16 -0.00244 -0.00018 -0.00150
S17 -0.00272 -0.00015 0.00280
S18 -0.00300 -0.00455 -0.00046
S19 0.00031 -0.00040 0.00140
S20 -0.00991 -0.00331 -0.00023
S21 -0.00112 -0.00045 -0.00044
S22 -0.00028 0.00028 0.00147
S23 0.00113 0.00744 0.00161
S24 0.00031 0.00000 -0.00024
Ca1 -0.00159 0.00208 0.00149
Ca2 0.00005 -0.00102 -0.00119
Se1 -0.00012 -0.00108 0.00027
Se2 -0.00075 0.00009 -0.00001
Se3 0.00069 0.00065 -0.00011
Se4 -0.00069 0.00087 -0.00210
Se5 -0.00094 -0.00130 0.00234
Se6 0.00123 0.00067 0.00094
Se7 0.00011 0.00214 -0.00388
Se8 0.00246 0.00072 -0.00108
Hf1 0.00031 0.00030 0.00082
Hf2 -0.06681 0.03306 -0.00217
Hf3 0.00271 0.00293 -0.00013

S3 moved by 0.00403 0.01445 0.00001
S1 0.00146 0.00045 0.00085
S2 -0.00196 -0.00087 -0.00183
S3 -0.00992 -0.21660 -0.05739
S4 -0.00005 -0.00055 0.00018
S5 -0.00107 0.00095 -0.00090
S6 0.00044 -0.00015 0.00044
S7 -0.00024 0.00086 0.00063
S8 0.00702 -0.00428 0.00001
S9 -0.00029 -0.00061 0.00001
S10 0.00139 0.00030 -0.00040
S11 -0.00045 -0.00051 -0.00069
S12 -0.00112 0.00007 0.00035
S13 0.01585 0.17006 0.06118
S14 0.00081 0.01085 -0.00245
S15 -0.00104 -0.00183 0.00168
S16 -0.00155 -0.00003 -0.00126
S17 -0.00270 -0.00034 0.00314
S18 0.00542 0.00539 -0.00076
S19 0.00114 0.00220 -0.00268
S20 0.00212 0.00090 -0.00147
S21 -0.00127 -0.00052 -0.00024
S22 -0.00033 0.00028 0.00159
S23 -0.00149 0.00109 -0.00065
S24 -0.00119 -0.00101 0.00100
Ca1 0.00040 0.00007 0.00276
Ca2 -0.00116 0.00049 -0.00078
Se1 0.00063 -0.00107 -0.00069
Se2 -0.00036 0.00033 -0.00017
Se3 0.00064 0.00076 -0.00033
Se4 -0.00071 0.00069 -0.00199
Se5 -0.00058 -0.00124 0.00049
Se6 0.00142 0.00116 0.00162
Se7 0.00178 0.00311 -0.00030
Se8 0.00247 0.00087 -0.00108
Hf1 0.00090 -0.00011 0.00051
Hf2 -0.01693 0.02869 -0.00261
Hf3 0.00051 0.00013 0.00223

S3 moved by -0.00403 -0.01445 -0.00001
S1 0.00155 0.00054 0.00095
S2 -0.00142 -0.00040 -0.00226
S3 0.01230 0.22928 0.06168
S4 0.00001 -0.00108 0.00043
S5 0.00103 -0.00013 0.00103
S6 0.00064 0.00098 0.00034
S7 -0.00018 0.00056 0.00068
S8 -0.00720 0.00272 -0.00138
S9 -0.00002 -0.00042 -0.00036
S10 0.00032 -0.00029 0.00148
S11 -0.00014 -0.00083 0.00090
S12 -0.00115 0.00126 -0.00222
S13 -0.01531 -0.18360 -0.06702
S14 -0.00109 -0.01263 0.00239
S15 0.00046 0.00126 0.00007
S16 0.00011 -0.00137 0.00086
S17 -0.00287 -0.00012 0.00298
S18 -0.00543 -0.00538 0.00089
S19 0.00022 -0.00153 0.00366
S20 -0.00445 0.00027 0.00066
S21 -0.00131 -0.00046 -0.00066
S22 -0.00017 -0.00026 0.00172
S23 0.00247 0.00018 0.00079
S24 0.00138 -0.00013 -0.00165
Ca1 0.00026 0.00067 -0.00463
Ca2 -0.00081 0.00020 0.00057
Se1 0.00004 -0.00203 -0.00040
Se2 -0.00022 -0.00036 -0.00026
Se3 0.00067 0.00061 0.00015
Se4 -0.00055 0.00062 -0.00182
Se5 -0.00161 0.00026 0.00256
Se6 0.00141 0.00024 0.00007
Se7 0.00190 -0.00347 -0.00273
Se8 0.00231 0.00145 -0.00078
Hf1 -0.00006 0.00039 -0.00073
Hf2 0.01770 -0.02727 0.00359
Hf3 -0.00079 0.00029 -0.00154

S3 moved by 0.00015 0.00327 0.01464
S1 0.00166 0.00060 0.00114
S2 -0.00089 -0.00077 -0.00062
S3 0.00354 -0.10986 -0.08297
S4 0.00006 -0.00079 0.00051
S5 -0.00068 0.00136 -0.00032
S6 0.00019 -0.00034 -0.00008
S7 0.00000 0.00068 0.00108
S8 0.00088 -0.00151 -0.00138
S9 -0.00021 -0.00065 0.00001
S10 0.00170 0.00062 0.00264
S11 0.00039 -0.00121 0.00175
S12 -0.00226 -0.00015 -0.00140
S13 -0.00709 0.10996 0.06025
S14 0.01204 0.00112 -0.01282
S15 -0.00917 0.00393 0.00437
S16 0.00033 -0.00133 0.00003
S17 -0.00275 -0.00033 0.00299
S18 -0.00141 -0.00641 0.00089
S19 0.00034 0.00044 0.00144
S20 0.00014 0.00186 -0.00250
S21 -0.00122 -0.00053 -0.00073
S22 -0.00019 -0.00020 0.00192
S23 0.00104 0.00015 -0.00030
S24 -0.00049 0.00000 -0.00037
Ca1 -0.00220 0.00082 0.01279
Ca2 -0.00082 -0.00061 0.00035
Se1 0.00019 -0.00046 -0.00015
Se2 0.00039 -0.00037 -0.00009
Se3 0.00055 0.00063 0.00014
Se4 -0.00074 0.00084 -0.00210
Se5 -0.00183 -0.00168 0.00353
Se6 0.00085 0.00125 0.00075
Se7 0.00505 -0.00621 -0.00282
Se8 0.00226 0.00156 -0.00094
Hf1 -0.00020 0.00036 -0.00066
Hf2 -0.00130 0.00540 0.00997
Hf3 0.00186 0.00184 0.00370

S3 moved by -0.00015 -0.00327 -0.01464
S1 0.00136 0.00039 0.00066
S2 -0.00246 -0.00049 -0.00341
S3 -0.00183 0.11308 0.08321
S4 -0.00011 -0.00084 0.00009
S5 0.00061 -0.00053 0.00040
S6 0.00092 0.00117 0.00086
S7 -0.00042 0.00075 0.00023
S8 -0.00114 -0.00011 0.00003
S9 -0.00011 -0.00039 -0.00036
S10 0.00002 -0.00057 -0.00155
S11 -0.00100 -0.00011 -0.00160
S12 0.00001 0.00145 -0.00044
S13 0.00871 -0.11473 -0.06117
S14 -0.01247 -0.00247 0.01298
S15 0.00890 -0.00462 -0.00281
S16 -0.00178 -0.00004 -0.00044
S17 -0.00282 -0.00013 0.00313
S18 0.00148 0.00681 -0.00071
S19 0.00098 0.00016 -0.00042
S20 -0.00247 -0.00068 0.00166
S21 -0.00138 -0.00046 -0.00019
S22 -0.00030 0.00020 0.00137
S23 -0.00011 0.00115 0.00041
S24 0.00070 -0.00118 -0.00028
Ca1 0.00292 -0.00006 -0.01577
Ca2 -0.00117 0.00133 -0.00056
Se1 0.00045 -0.00260 -0.00089
Se2 -0.00091 0.00029 -0.00031
Se3 0.00076 0.00075 -0.00033
Se4 -0.00052 0.00047 -0.00172
Se5 -0.00042 0.00062 -0.00035
Se6 0.00195 0.00016 0.00086
Se7 -0.00132 0.00581 -0.00016
Se8 0.00250 0.00080 -0.00091
Hf1 0.00107 -0.00008 0.00047
Hf2 0.00163 -0.00382 -0.00896
Hf3 -0.00222 -0.00151 -0.00300

S4 moved by 0.01500 0.00000 0.00000
S1 0.00195 0.00184 0.00173
S2 -0.00169 -0.00060 -0.00212
S3 0.00054 -0.00043 -0.00053
S4 -0.23463 0.05308 0.00397
S5 -0.00006 0.00084 0.00001
S6 -0.00103 -0.00119 0.00091
S7 0.00313 0.00731 -0.00145
S8 -0.00021 -0.00082 -0.00090
S9 0.20774 -0.04025 -0.01289
S10 0.00081 0.00006 0.00052
S11 -0.00273 0.00204 0.00168
S12 -0.00110 0.00075 -0.00100
S13 0.00082 -0.00023 -0.00013
S14 -0.00016 -0.00055 -0.00006
S15 -0.00028 -0.00016 0.00009
S16 -0.00011 -0.00016 -0.00111
S17 -0.00147 0.00091 0.00351
S18 0.00011 -0.00014 0.00072
S19 0.00294 0.00245 -0.00137
S20 -0.00104 0.00062 -0.00058
S21 -0.00163 -0.00143 0.00096
S22 -0.00019 0.00262 0.00303
S23 0.00036 0.00061 0.00011
S24 -0.00164 -0.00251 -0.00096
Ca1 -0.00028 0.00027 -0.00188
Ca2 0.00783 0.00117 0.01193
Se1 0.00021 -0.00258 0.00122
Se2 0.00001 -0.00041 -0.00070
Se3 0.00023 -0.00176 0.00013
Se4 -0.00081 -0.00041 -0.00450
Se5 -0.00100 -0.00020 0.00068
Se6 0.00093 0.00088 0.00070
Se7 0.00183 -0.00017 -0.00159
Se8 0.00249 0.00042 -0.00017
Hf1 0.01752 -0.02154 -0.00230
Hf2 0.00031 0.00041 0.00088
Hf3 0.00030 -0.00073 0.00144

S4 moved by -0.01500 0.00000 0.00000
S1 0.00112 -0.00090 0.00007
S2 -0.00169 -0.00066 -0.00193
S3 0.00052 -0.00036 -0.00072
S4 0.22056 -0.05204 -0.00252
S5 0.00000 0.00001 0.00007
S6 0.00213 0.00203 -0.00015
S7 -0.00359 -0.00600 0.00281
S8 -0.00004 -0.00076 -0.00045
S9 -0.19381 0.03623 0.01125
S10 0.00091 -0.00001 0.00055
S11 0.00201 -0.00322 -0.00148
S12 -0.00116 0.00057 -0.00085
S13 0.00102 -0.00020 -0.00029
S14 -0.00016 -0.00087 0.00017
S15 -0.00014 -0.00048 0.00156
S16 -0.00134 -0.00112 0.00061
S17 -0.00409 -0.00137 0.00261
S18 -0.00002 0.00042 -0.00055
S19 -0.00184 -0.00185 0.00241
S20 -0.00132 0.00058 -0.00026
S21 -0.00095 0.00045 -0.00186
S22 -0.00036 -0.00245 0.00040
S23 0.00058 0.00060 -0.00004
S24 0.00208 0.00141 0.00023
Ca1 0.00102 0.00041 -0.00002
Ca2 -0.00970 -0.00039 -0.01175
Se1 0.00044 -0.00052 -0.00223
Se2 -0.00058 0.00037 0.00028
Se3 0.00111 0.00301 -0.00032
Se4 -0.00048 0.00172 0.00073
Se5 -0.00120 -0.00081 0.00239
Se6 0.00188 0.00054 0.00100
Se7 0.00187 -0.00018 -0.00138
Se8 0.00231 0.00186 -0.00167
Hf1 -0.01687 0.02198 0.00203
Hf2 0.00051 0.00092 0.00006
Hf3 -0.00072 0.00108 -0.00074

S4 moved by 0.00403 0.01445 0.00001
S1 0.00317 0.00395 0.00569
S2 -0.00154 -0.00052 -0.00171
S3 0.00028 -0.00007 -0.00064
S4 -0.01055 -0.10710 0.00015
S5 0.00064 0.00183 -0.00086
S6 0.00448 0.00658 -0.00133
S7 0.00337 0.00432 -0.00124
S8 0.00025 -0.00039 -0.00053
S9 0.02547 -0.00567 -0.00141
S10 0.00068 0.00000 0.00074
S11 -0.00791 0.00111 -0.00030
S12 -0.00117 0.00086 -0.00136
S13 0.00099 -0.00027 -0.00039
S14 -0.00018 -0.00076 -0.00007
S15 0.00035 0.00263 0.00293
S16 -0.00338 0.00275 -0.00640
S17 -0.00230 0.00043 0.00307
S18 0.00011 -0.00011 0.00050
S19 0.00067 0.00091 0.00005
S20 -0.00088 0.00085 -0.00060
S21 -0.00312 0.00463 -0.00366
S22 -0.00192 0.00395 0.00426
S23 0.00035 0.00044 0.00088
S24 0.00233 -0.00025 -0.00289
Ca1 0.00142 -0.00004 0.00029
Ca2 0.00138 0.00202 0.00224
Se1 0.00036 -0.00215 0.00111
Se2 -0.00054 0.00019 0.00083
Se3 0.00143 -0.00051 -0.00059
Se4 -0.00109 0.00013 -0.00269
Se5 -0.00134 -0.00076 0.00113
Se6 0.00137 0.00125 0.00118
Se7 0.00168 -0.00025 -0.00151
Se8 0.00382 0.00005 -0.00068
Hf1 -0.01500 0.08206 0.00244
Hf2 0.00039 0.00075 -0.00099
Hf3 -0.00407 -0.00285 0.00237

S4 moved by -0.00403 -0.01445 -0.00001
S1 -0.00024 -0.00304 -0.00399
S2 -0.00185 -0.00073 -0.00234
S3 0.00078 -0.00072 -0.00060
S4 0.01027 0.11103 0.00055
S5 -0.00073 -0.00100 0.00094
S6 -0.00338 -0.00576 0.00214
S7 -0.00383 -0.00292 0.00253
S8 -0.00050 -0.00118 -0.00081
S9 -0.02707 0.00452 0.00116
S10 0.00105 0.00005 0.00033
S11 0.00745 -0.00245 0.00051
S12 -0.00110 0.00046 -0.00049
S13 0.00087 -0.00015 -0.00003
S14 -0.00014 -0.00066 0.00018
S15 -0.00080 -0.00324 -0.00126
S16 0.00195 -0.00417 0.00612
S17 -0.00328 -0.00090 0.00305
S18 -0.00005 0.00040 -0.00032
S19 0.00066 -0.00031 0.00098
S20 -0.00150 0.00034 -0.00023
S21 0.00048 -0.00551 0.00266
S22 0.00144 -0.00402 -0.00106
S23 0.00059 0.00078 -0.00080
S24 -0.00219 -0.00082 0.00221
Ca1 -0.00074 0.00070 -0.00217
Ca2 -0.00333 -0.00131 -0.00240
Se1 0.00029 -0.00093 -0.00220
Se2 -0.00001 -0.00022 -0.00126
Se3 -0.00016 0.00194 0.00039
Se4 -0.00017 0.00117 -0.00111
Se5 -0.00086 -0.00026 0.00198
Se6 0.00144 0.00015 0.00054
Se7 0.00202 -0.00011 -0.00146
Se8 0.00097 0.00227 -0.00120
Hf1 0.01744 -0.08720 -0.00276
Hf2 0.00044 0.00057 0.00195
Hf3 0.00379 0.00318 -0.00170

S4 moved by 0.00015 0.00327 0.01464
S1 0.00082 0.00356 0.00358
S2 -0.00147 -0.00047 -0.00141
S3 0.00041 -0.00043 -0.00040
S4 0.01234 -0.02930 -0.05181
S5 0.00037 0.00092 -0.00117
S6 0.00287 0.00330 -0.00039
S7 0.00008 0.00043 0.00013
S8 0.00003 -0.00058 -0.00028
S9 -0.01923 0.00201 0.00571
S10 0.00079 -0.00015 0.00100
S11 -0.00178 -0.00037 0.00187
S12 -0.00158 0.00119 -0.00203
S13 0.00116 -0.00012 -0.00025
S14 -0.00057 -0.00037 -0.00001
S15 -0.00081 0.00184 0.00352
S16 0.00141 -0.00770 0.00206
S17 -0.00353 -0.00078 0.00267
S18 0.00080 -0.00016 -0.00063
S19 0.00029 0.00071 -0.00119
S20 -0.00147 0.00028 -0.00010
S21 -0.00110 -0.00284 0.00003
S22 -0.00494 0.00384 0.00232
S23 0.00015 0.00039 0.00191
S24 -0.00217 -0.00298 0.00473
Ca1 -0.00006 0.00073 0.00012
Ca2 0.01457 0.00106 0.02386
Se1 -0.00005 -0.00110 -0.00120
Se2 0.00051 0.00080 0.00018
Se3 0.00093 -0.00007 -0.00131
Se4 -0.00202 0.00159 0.00042
Se5 -0.00111 -0.00042 0.00131
Se6 0.00014 0.00120 0.00136
Se7 0.00161 -0.00037 -0.00148
Se8 0.00588 0.00069 -0.00125
Hf1 -0.00548 0.02076 0.00917
Hf2 0.00073 0.00088 -0.00156
Hf3 0.00148 0.00203 0.00050

S4 moved by -0.00015 -0.00327 -0.01464
S1 0.00217 -0.00259 -0.00177
S2 -0.00191 -0.00078 -0.00264
S3 0.00064 -0.00036 -0.00085
S4 -0.01227 0.02743 0.05037
S5 -0.00045 -0.00005 0.00124
S6 -0.00174 -0.00246 0.00115
S7 -0.00051 0.00099 0.00118
S8 -0.00028 -0.00099 -0.00107
S9 0.01756 -0.00283 -0.00572
S10 0.00093 0.00019 0.00007
S11 0.00110 -0.00097 -0.00172
S12 -0.00070 0.00014 0.00017
S13 0.00069 -0.00031 -0.00017
S14 0.00025 -0.00105 0.00013
S15 0.00036 -0.00241 -0.00184
S16 -0.00283 0.00624 -0.00240
S17 -0.00207 0.00030 0.00347
S18 -0.00075 0.00044 0.00080
S19 0.00113 -0.00006 0.00219
S20 -0.00090 0.00092 -0.00074
S21 -0.00149 0.00186 -0.00091
S22 0.00465 -0.00398 0.00086
S23 0.00079 0.00083 -0.00180
S24 0.00222 0.00173 -0.00543
Ca1 0.00076 -0.00008 -0.00200
Ca2 -0.01543 -0.00012 -0.02248
Se1 0.00072 -0.00195 0.00009
Se2 -0.00107 -0.00085 -0.00064
Se3 0.00042 0.00143 0.00116
Se4 0.00074 -0.00026 -0.00422
Se5 -0.00109 -0.00060 0.00181
Se6 0.00270 0.00018 0.00032
Se7 0.00209 0.00002 -0.00149
Se8 -0.00116 0.00159 -0.00067
Hf1 0.00643 -0.02034 -0.00917
Hf2 0.00011 0.00042 0.00253
Hf3 -0.00181 -0.00168 0.00020

S5 moved by 0.01500 0.00000 0.00000
S1 -0.00009 0.00184 -0.00141
S2 -0.00183 -0.00070 -0.00243
S3 0.00063 -0.00154 -0.00103
S4 -0.00005 -0.00009 0.00057
S5 -0.13420 0.05703 -0.03950
S6 0.05980 -0.02819 0.06836
S7 0.00081 -0.00001 0.00466
S8 -0.00120 -0.00006 -0.00271
S9 -0.00062 -0.00041 0.00070
S10 0.00092 0.00008 0.00040
S11 -0.00030 0.00012 -0.00102
S12 -0.00106 0.00059 -0.00059
S13 0.00028 -0.00092 0.00260
S14 0.00029 -0.00066 0.00022
S15 0.00863 -0.00143 0.00016
S16 -0.00529 0.00415 0.00147
S17 -0.00278 -0.00020 0.00319
S18 0.00000 0.00015 -0.00086
S19 0.00114 -0.00136 0.00104
S20 -0.00207 0.00249 -0.00201
S21 -0.00157 0.00126 -0.00101
S22 -0.00069 -0.00036 0.00186
S23 0.00022 0.00079 -0.00033
S24 -0.00045 -0.00015 -0.00068
Ca1 0.00243 0.00496 -0.00263
Ca2 0.01360 0.00967 -0.00415
Se1 0.00043 -0.00151 -0.00047
Se2 -0.00007 -0.00062 -0.00076
Se3 0.00574 0.00038 -0.00235
Se4 -0.00056 0.00071 -0.00209
Se5 -0.00129 -0.00053 0.00159
Se6 0.00164 0.00083 0.00065
Se7 0.00193 -0.00019 -0.00156
Se8 0.00244 0.00094 -0.00113
Hf1 0.00052 -0.00415 -0.00034
Hf2 0.00056 0.00024 0.00237
Hf3 0.05211 -0.04314 -0.02078

S5 moved by -0.01500 0.00000 0.00000
S1 0.00315 -0.00087 0.00321
S2 -0.00156 -0.00056 -0.00162
S3 0.00041 0.00071 -0.00020
S4 0.00001 -0.00153 0.00005
S5 0.13672 -0.05964 0.04142
S6 -0.05956 0.03039 -0.07018
S7 -0.00122 0.00141 -0.00332
S8 0.00095 -0.00155 0.00139
S9 0.00033 -0.00060 -0.00104
S10 0.00081 -0.00003 0.00067
S11 -0.00027 -0.00140 0.00114
S12 -0.00120 0.00073 -0.00125
S13 0.00158 0.00052 -0.00306
S14 -0.00061 -0.00072 -0.00014
S15 -0.00932 0.00081 0.00154
S16 0.00387 -0.00562 -0.00185
S17 -0.00278 -0.00026 0.00295
S18 0.00007 0.00012 0.00101
S19 0.00019 0.00199 -0.00006
S20 -0.00027 -0.00138 0.00115
S21 -0.00096 -0.00222 0.00004
S22 0.00020 0.00039 0.00144
S23 0.00073 0.00044 0.00040
S24 0.00063 -0.00098 0.00003
Ca1 -0.00129 -0.00388 0.00080
Ca2 -0.01610 -0.00955 0.00405
Se1 0.00023 -0.00157 -0.00061
Se2 -0.00050 0.00060 0.00033
Se3 -0.00442 0.00099 0.00214
Se4 -0.00071 0.00061 -0.00174
Se5 -0.00092 -0.00049 0.00151
Se6 0.00117 0.00058 0.00105
Se7 0.00177 -0.00016 -0.00142
Se8 0.00234 0.00137 -0.00074
Hf1 0.00035 0.00440 0.00018
Hf2 0.00028 0.00107 -0.00144
Hf3 -0.05406 0.04588 0.02219

S5 moved by 0.00403 0.01445 0.00001
S1 0.00123 0.00271 -0.00093
S2 -0.00184 -0.00066 -0.00225
S3 0.00143 -0.00038 0.00014
S4 0.00038 0.00067 0.00053
S5 0.02047 -0.11342 0.01760
S6 -0.00454 0.02917 -0.02003
S7 -0.00059 0.00359 -0.00186
S8 -0.00006 -0.00209 0.00130
S9 0.00254 0.00356 0.00195
S10 0.00100 0.00005 0.00033
S11 -0.00076 -0.00139 -0.00020
S12 -0.00104 0.00049 -0.00059
S13 -0.00237 0.00085 -0.00253
S14 -0.00018 -0.00067 -0.00007
S15 0.00362 -0.00352 -0.00020
S16 -0.00186 0.01604 -0.00203
S17 -0.00278 -0.00029 0.00304
S18 0.00006 0.00013 0.00012
S19 -0.00041 0.00237 -0.00021
S20 0.00041 -0.00038 0.00118
S21 -0.00209 -0.00026 -0.00031
S22 0.00000 0.00087 0.00121
S23 0.00049 0.00073 -0.00085
S24 -0.00013 -0.00209 -0.00028
Ca1 0.00530 0.00991 -0.00056
Ca2 0.01058 0.00894 -0.00188
Se1 0.00023 -0.00149 -0.00069
Se2 0.00004 -0.00058 -0.00071
Se3 0.00327 0.00138 -0.00119
Se4 -0.00038 0.00049 -0.00192
Se5 -0.00103 -0.00052 0.00166
Se6 0.00171 0.00070 0.00097
Se7 0.00192 -0.00018 -0.00157
Se8 0.00208 0.00146 -0.00063
Hf1 -0.00740 -0.00046 -0.00530
Hf2 0.00120 0.00190 0.00133
Hf3 -0.03049 0.04238 0.01542

S5 moved by -0.00403 -0.01445 -0.00001
S1 0.00178 -0.00173 0.00271
S2 -0.00154 -0.00058 -0.00178
S3 -0.00035 -0.00038 -0.00135
S4 -0.00041 -0.00233 0.00003
S5 -0.01910 0.11397 -0.01826
S6 0.00572 -0.02878 0.02103
S7 0.00019 -0.00215 0.00322
S8 -0.00018 0.00054 -0.00262
S9 -0.00291 -0.00470 -0.00236
S10 0.00072 0.00000 0.00074
S11 0.00018 0.00011 0.00034
S12 -0.00124 0.00084 -0.00128
S13 0.00431 -0.00124 0.00213
S14 -0.00014 -0.00072 0.00015
S15 -0.00406 0.00292 0.00186
S16 0.00039 -0.01698 0.00169
S17 -0.00278 -0.00017 0.00310
S18 0.00002 0.00015 0.00005
S19 0.00174 -0.00174 0.00121
S20 -0.00274 0.00159 -0.00205
S21 -0.00048 -0.00071 -0.00057
S22 -0.00050 -0.00086 0.00210
S23 0.00046 0.00048 0.00096
S24 0.00034 0.00092 -0.00039
Ca1 -0.00404 -0.00883 -0.00129
Ca2 -0.01351 -0.00904 0.00180
Se1 0.00042 -0.00159 -0.00039
Se2 -0.00061 0.00055 0.00027
Se3 -0.00201 0.00000 0.00101
Se4 -0.00088 0.00082 -0.00190
Se5 -0.00117 -0.00050 0.00144
Se6 0.00111 0.00071 0.00075
Se7 0.00178 -0.00016 -0.00140
Se8 0.00270 0.00085 -0.00124
Hf1 0.00825 0.00089 0.00506
Hf2 -0.00042 -0.00059 -0.00038
Hf3 0.02896 -0.04156 -0.01436

S5 moved by 0.00015 0.00327 0.01464
S1 0.00144 -0.00322 0.00144
S2 -0.00144 -0.00065 -0.00128
S3 0.00010 -0.00116 -0.00060
S4 0.00004 -0.00140 -0.00066
S5 -0.02620 -0.00073 -0.12452
S6 0.06217 -0.03918 0.07948
S7 -0.00201 0.00358 -0.00347
S8 -0.00144 -0.00074 0.00311
S9 0.00117 0.00093 -0.00005
S10 0.00082 -0.00010 0.00061
S11 0.00090 0.00002 -0.00134
S12 -0.00132 0.00081 -0.00132
S13 0.00224 -0.00069 0.00387
S14 -0.00069 -0.00113 0.00111
S15 -0.00498 -0.00135 0.00250
S16 0.00090 0.01013 -0.00192
S17 -0.00260 -0.00003 0.00315
S18 0.00020 0.00009 -0.00020
S19 0.00108 -0.00104 0.00074
S20 -0.00546 0.00485 0.00372
S21 -0.00068 -0.00042 0.00177
S22 -0.00033 -0.00199 0.00217
S23 0.00050 0.00084 0.00045
S24 -0.00004 -0.00130 -0.00015
Ca1 0.00094 0.00349 0.00054
Ca2 -0.00124 0.00142 0.00082
Se1 0.00067 -0.00173 -0.00054
Se2 -0.00027 -0.00021 -0.00007
Se3 -0.00609 0.00150 0.00011
Se4 -0.00125 0.00075 -0.00183
Se5 -0.00130 -0.00057 0.00146
Se6 0.00119 0.00087 0.00141
Se7 0.00161 -0.00049 -0.00146
Se8 0.00260 0.00106 -0.00169
Hf1 0.00212 -0.00146 0.00901
Hf2 0.00247 0.00237 -0.00150
Hf3 -0.02582 0.02686 0.02513

S5 moved by -0.00015 -0.00327 -0.01464
S1 0.00159 0.00421 0.00030
S2 -0.00194 -0.00060 -0.00277
S3 0.00095 0.00034 -0.00064
S4 -0.00009 -0.00020 0.00127
S5 0.03015 -0.00200 0.12793
S6 -0.06453 0.04304 -0.08217
S7 0.00164 -0.00221 0.00473
S8 0.00116 -0.00081 -0.00443
S9 -0.00153 -0.00204 -0.00033
S10 0.00090 0.00014 0.00046
S11 -0.00151 -0.00133 0.00152
S12 -0.00095 0.00051 -0.00053
S13 -0.00038 0.00027 -0.00418
S14 0.00038 -0.00030 -0.00096
S15 0.00456 0.00070 -0.00084
S16 -0.00232 -0.01149 0.00151
S17 -0.00297 -0.00043 0.00298
S18 -0.00014 0.00020 0.00036
S19 0.00024 0.00168 0.00023
S20 0.00298 -0.00355 -0.00438
S21 -0.00181 -0.00052 -0.00277
S22 -0.00019 0.00198 0.00114
S23 0.00044 0.00040 -0.00037
S24 0.00024 0.00015 -0.00049
Ca1 -0.00025 -0.00282 -0.00250
Ca2 -0.00064 -0.00064 -0.00109
Se1 -0.00002 -0.00136 -0.00053
Se2 -0.00030 0.00018 -0.00035
Se3 0.00741 -0.00020 -0.00019
Se4 -0.00002 0.00056 -0.00199
Se5 -0.00091 -0.00045 0.00164
Se6 0.00162 0.00054 0.00029
Se7 0.00209 0.00013 -0.00152
Se8 0.00219 0.00124 -0.00019
Hf1 -0.00130 0.00164 -0.00914
Hf2 -0.00160 -0.00104 0.00245
Hf3 0.02486 -0.02593 -0.02446

S6 moved by 0.01500 0.00000 0.00000
S1 0.00310 -0.00485 0.00640
S2 -0.00208 -0.00037 -0.00312
S3 0.00096 -0.00063 -0.00095
S4 -0.00160 0.00368 0.00167
S5 0.06001 -0.02227 0.07066
S6 -0.10482 0.02122 -0.05972
S7 0.00083 -0.00456 -0.00273
S8 0.00084 -0.00051 -0.00260
S9 -0.00047 -0.00077 -0.00013
S10 0.00093 0.00014 0.00043
S11 0.00692 0.00388 -0.00150
S12 -0.00108 0.00067 -0.00078
S13 0.00240 -0.00061 0.00323
S14 0.00108 -0.00082 -0.00034
S15 0.00703 0.00237 -0.00933
S16 0.00023 0.00061 0.00311
S17 -0.00273 -0.00026 0.00301
S18 -0.00048 0.00015 0.00065
S19 0.00080 0.00061 0.00033
S20 -0.00159 0.00059 -0.00236
S21 -0.00043 -0.00088 0.00127
S22 0.00035 -0.00003 0.00149
S23 0.00050 0.00060 -0.00022
S24 0.00184 -0.00164 -0.00019
Ca1 0.00051 0.00014 -0.00038
Ca2 -0.00261 -0.00216 -0.00082
Se1 0.00050 -0.00170 -0.00041
Se2 -0.00064 0.00037 0.00039
Se3 0.00492 0.00144 -0.00329
Se4 -0.00081 0.00082 -0.00195
Se5 -0.00109 -0.00038 0.00135
Se6 0.00130 0.00055 0.00074
Se7 0.00209 -0.00003 -0.00144
Se8 0.00208 0.00124 -0.00075
Hf1 0.01603 0.00858 0.00239
Hf2 -0.00004 -0.00009 0.00331
Hf3 0.00519 -0.00511 -0.00741

S6 moved by -0.01500 0.00000 0.00000
S1 0.00007 0.00586 -0.00461
S2 -0.00130 -0.00088 -0.00091
S3 0.00009 -0.00017 -0.00029
S4 0.00155 -0.00536 -0.00107
S5 -0.05935 0.02180 -0.06772
S6 0.10483 -0.01935 0.05774
S7 -0.00122 0.00598 0.00410
S8 -0.00106 -0.00109 0.00118
S9 0.00017 -0.00029 -0.00022
S10 0.00079 -0.00009 0.00064
S11 -0.00726 -0.00497 0.00157
S12 -0.00119 0.00065 -0.00107
S13 -0.00054 0.00019 -0.00368
S14 -0.00141 -0.00060 0.00046
S15 -0.00758 -0.00304 0.01114
S16 -0.00168 -0.00199 -0.00349
S17 -0.00283 -0.00019 0.00312
S18 0.00055 0.00014 -0.00049
S19 0.00052 0.00001 0.00065
S20 -0.00077 0.00057 0.00154
S21 -0.00215 -0.00003 -0.00215
S22 -0.00083 0.00011 0.00178
S23 0.00044 0.00063 0.00030
S24 -0.00168 0.00055 -0.00044
Ca1 0.00020 0.00054 -0.00148
Ca2 0.00063 0.00288 0.00060
Se1 0.00016 -0.00138 -0.00066
Se2 0.00008 -0.00044 -0.00084
Se3 -0.00351 -0.00010 0.00303
Se4 -0.00046 0.00049 -0.00187
Se5 -0.00112 -0.00064 0.00175
Se6 0.00153 0.00086 0.00098
Se7 0.00161 -0.00033 -0.00153
Se8 0.00268 0.00108 -0.00110
Hf1 -0.01534 -0.00834 -0.00262
Hf2 0.00086 0.00139 -0.00237
Hf3 -0.00544 0.00554 0.00803

S6 moved by 0.00403 0.01445 0.00001
S1 -0.00166 -0.00011 -0.00311
S2 -0.00201 -0.00065 -0.00240
S3 0.00037 -0.00094 -0.00134
S4 -0.00200 0.00703 0.00205
S5 -0.01199 0.03157 -0.02967
S6 -0.00870 -0.11156 0.00336
S7 -0.00364 0.00820 0.00414
S8 -0.00072 -0.00038 0.00126
S9 0.00131 0.00410 -0.00042
S10 0.00085 0.00001 0.00053
S11 0.00510 0.00221 -0.00110
S12 -0.00118 0.00073 -0.00114
S13 0.00115 -0.00063 0.00147
S14 0.00019 -0.00067 -0.00017
S15 0.00274 -0.00006 -0.00529
S16 0.00358 0.00921 0.00731
S17 -0.00270 0.00005 0.00327
S18 -0.00003 0.00004 0.00043
S19 -0.00060 0.00177 0.00034
S20 -0.00206 0.00009 0.00032
S21 -0.00117 -0.00067 -0.00080
S22 -0.00117 -0.00159 0.00114
S23 0.00049 0.00097 0.00048
S24 -0.00070 -0.00118 -0.00076
Ca1 -0.00077 0.00125 -0.00069
Ca2 -0.00337 -0.00496 -0.00029
Se1 0.00027 -0.00182 -0.00046
Se2 -0.00044 0.00036 0.00025
Se3 0.00069 0.00017 -0.00033
Se4 -0.00093 0.00068 -0.00180
Se5 -0.00112 -0.00035 0.00132
Se6 0.00115 0.00077 0.00087
Se7 0.00177 -0.00023 -0.00145
Se8 0.00262 0.00073 -0.00170
Hf1 0.02429 0.04055 0.00615
Hf2 0.00175 0.00083 0.00165
Hf3 -0.00135 0.01448 0.01658

S6 moved by -0.00403 -0.01445 -0.00001
S1 0.00475 0.00115 0.00486
S2 -0.00137 -0.00059 -0.00164
S3 0.00069 0.00015 0.00011
S4 0.00195 -0.00858 -0.00144
S5 0.01226 -0.03029 0.02999
S6 0.00861 0.10826 -0.00254
S7 0.00317 -0.00668 -0.00283
S8 0.00050 -0.00118 -0.00263
S9 -0.00171 -0.00528 0.00001
S10 0.00087 0.00003 0.00054
S11 -0.00566 -0.00348 0.00124
S12 -0.00109 0.00059 -0.00072
S13 0.00073 0.00021 -0.00190
S14 -0.00051 -0.00074 0.00029
S15 -0.00321 -0.00051 0.00697
S16 -0.00497 -0.01043 -0.00756
S17 -0.00286 -0.00051 0.00286
S18 0.00010 0.00025 -0.00028
S19 0.00191 -0.00114 0.00067
S20 -0.00029 0.00110 -0.00116
S21 -0.00137 -0.00027 -0.00008
S22 0.00061 0.00160 0.00212
S23 0.00045 0.00025 -0.00039
S24 0.00086 0.00003 0.00013
Ca1 0.00145 -0.00062 -0.00120
Ca2 0.00140 0.00582 -0.00001
Se1 0.00038 -0.00125 -0.00061
Se2 -0.00012 -0.00041 -0.00071
Se3 0.00059 0.00115 0.00018
Se4 -0.00034 0.00063 -0.00201
Se5 -0.00109 -0.00068 0.00178
Se6 0.00168 0.00064 0.00085
Se7 0.00192 -0.00013 -0.00152
Se8 0.00216 0.00158 -0.00017
Hf1 -0.02239 -0.03683 -0.00686
Hf2 -0.00095 0.00049 -0.00071
Hf3 0.00087 -0.01432 -0.01561

S6 moved by 0.00015 0.00327 0.01464
S1 0.00622 -0.00260 0.00707
S2 -0.00186 -0.00092 -0.00145
S3 0.00028 -0.00041 -0.00126
S4 0.00013 -0.00120 0.00026
S5 0.06332 -0.03255 0.08043
S6 -0.05449 -0.00547 -0.16872
S7 -0.00344 0.00391 0.00118
S8 -0.00400 0.00075 0.00574
S9 -0.00047 0.00074 -0.00071
S10 0.00092 -0.00003 0.00047
S11 -0.00330 -0.00314 0.00043
S12 -0.00128 0.00060 -0.00114
S13 0.00241 -0.00100 0.00051
S14 -0.00094 -0.00091 -0.00026
S15 -0.00451 -0.00399 0.00480
S16 0.00475 0.00656 0.00239
S17 -0.00295 -0.00050 0.00292
S18 0.00062 0.00020 0.00070
S19 0.00034 0.00075 0.00015
S20 -0.00303 0.00127 0.00158
S21 -0.00135 -0.00077 -0.00125
S22 0.00059 0.00195 0.00075
S23 0.00067 0.00049 -0.00016
S24 0.00106 -0.00142 -0.00137
Ca1 0.00288 0.00113 0.00216
Ca2 -0.00359 -0.00381 0.00280
Se1 -0.00003 -0.00145 -0.00114
Se2 0.00005 -0.00040 -0.00098
Se3 0.00107 -0.00006 0.00150
Se4 -0.00034 0.00055 -0.00171
Se5 -0.00078 -0.00046 0.00198
Se6 0.00184 0.00052 0.00120
Se7 0.00190 -0.00025 -0.00114
Se8 0.00197 0.00207 -0.00035
Hf1 0.00317 0.01391 0.00403
Hf2 0.00133 0.00257 0.00023
Hf3 -0.00915 0.02337 0.05839

S6 moved by -0.00015 -0.00327 -0.01464
S1 -0.00333 0.00352 -0.00533
S2 -0.00153 -0.00034 -0.00258
S3 0.00078 -0.00040 0.00001
S4 -0.00017 -0.00048 0.00031
S5 -0.06037 0.03070 -0.07702
S6 0.05347 0.00806 0.16181
S7 0.00294 -0.00260 -0.00002
S8 0.00365 -0.00228 -0.00686
S9 0.00015 -0.00181 0.00037
S10 0.00080 0.00007 0.00060
S11 0.00264 0.00179 -0.00020
S12 -0.00099 0.00072 -0.00072
S13 -0.00051 0.00057 -0.00089
S14 0.00062 -0.00050 0.00036
S15 0.00398 0.00331 -0.00314
S16 -0.00607 -0.00770 -0.00271
S17 -0.00262 0.00003 0.00322
S18 -0.00054 0.00008 -0.00053
S19 0.00101 -0.00014 0.00083
S20 0.00062 -0.00004 -0.00237
S21 -0.00120 -0.00023 0.00032
S22 -0.00105 -0.00198 0.00257
S23 0.00028 0.00072 0.00026
S24 -0.00080 0.00027 0.00073
Ca1 -0.00219 -0.00049 -0.00402
Ca2 0.00163 0.00452 -0.00298
Se1 0.00070 -0.00163 0.00006
Se2 -0.00062 0.00038 0.00056
Se3 0.00018 0.00142 -0.00168
Se4 -0.00094 0.00076 -0.00211
Se5 -0.00144 -0.00056 0.00111
Se6 0.00096 0.00090 0.00051
Se7 0.00180 -0.00010 -0.00182
Se8 0.00284 0.00022 -0.00156
Hf1 -0.00238 -0.01392 -0.00426
Hf2 -0.00049 -0.00120 0.00073
Hf3 0.00817 -0.02165 -0.05350

S7 moved by 0.01500 0.00000 0.00000
S1 0.00121 -0.00023 -0.00159
S2 -0.00178 -0.00062 -0.00226
S3 0.00056 -0.00044 -0.00040
S4 0.00333 0.00203 -0.00006
S5 0.00099 -0.00023 -0.00169
S6 0.00159 -0.00340 -0.00203
S7 -0.09251 0.02708 -0.00963
S8 0.00007 -0.00079 -0.00059
S9 -0.00028 0.00133 -0.00100
S10 0.00091 0.00004 0.00045
S11 0.01121 -0.00241 0.00493
S12 -0.00112 0.00074 -0.00086
S13 0.00184 0.00037 -0.00090
S14 -0.00062 -0.00195 -0.00187
S15 -0.00220 0.00180 0.00113
S16 0.02164 -0.00101 0.00836
S17 -0.00259 -0.00018 0.00324
S18 0.00209 -0.00059 0.00509
S19 0.01502 -0.01518 -0.01678
S20 -0.00147 0.00108 0.00385
S21 -0.00099 -0.00069 -0.00065
S22 -0.00007 -0.00021 0.00082
S23 0.00058 0.00046 0.00006
S24 0.01362 -0.00344 -0.00549
Ca1 -0.00137 0.00042 -0.00226
Ca2 -0.00287 -0.00087 -0.00136
Se1 0.00022 -0.00171 -0.00057
Se2 -0.00012 0.00006 0.00017
Se3 0.00086 -0.00011 -0.00019
Se4 -0.00050 0.00060 -0.00230
Se5 -0.00118 -0.00046 0.00153
Se6 0.00142 0.00073 0.00079
Se7 0.00192 -0.00014 -0.00133
Se8 0.00208 0.00118 -0.00099
Hf1 0.00482 0.01080 0.00275
Hf2 0.00066 0.00023 0.00111
Hf3 0.02304 -0.01429 0.02052

S7 moved by -0.01500 0.00000 0.00000
S1 0.00177 0.00122 0.00341
S2 -0.00160 -0.00062 -0.00179
S3 0.00051 -0.00036 -0.00084
S4 -0.00338 -0.00358 0.00065
S5 -0.00104 0.00114 0.00176
S6 -0.00047 0.00424 0.00283
S7 0.09047 -0.02518 0.01056
S8 -0.00032 -0.00078 -0.00078
S9 -0.00006 -0.00234 0.00066
S10 0.00081 0.00001 0.00061
S11 -0.01196 0.00097 -0.00487
S12 -0.00115 0.00058 -0.00100
S13 -0.00001 -0.00080 0.00049
S14 0.00031 0.00060 0.00205
S15 0.00179 -0.00239 0.00046
S16 -0.02253 -0.00032 -0.00850
S17 -0.00297 -0.00028 0.00289
S18 -0.00211 0.00093 -0.00503
S19 -0.01354 0.01588 0.01808
S20 -0.00087 0.00011 -0.00465
S21 -0.00159 -0.00029 -0.00027
S22 -0.00043 0.00025 0.00246
S23 0.00037 0.00075 0.00000
S24 -0.01340 0.00221 0.00471
Ca1 0.00177 0.00018 0.00055
Ca2 0.00087 0.00157 0.00117
Se1 0.00044 -0.00137 -0.00052
Se2 -0.00044 -0.00009 -0.00061
Se3 0.00046 0.00148 0.00002
Se4 -0.00076 0.00071 -0.00152
Se5 -0.00103 -0.00056 0.00157
Se6 0.00140 0.00068 0.00092
Se7 0.00177 -0.00021 -0.00164
Se8 0.00270 0.00113 -0.00088
Hf1 -0.00262 -0.01039 -0.00362
Hf2 0.00015 0.00108 -0.00013
Hf3 -0.02330 0.01384 -0.01921

S7 moved by 0.00403 0.01445 0.00001
S1 -0.00005 -0.00098 0.00064
S2 -0.00174 -0.00030 -0.00238
S3 0.00096 -0.00036 -0.00061
S4 0.00741 0.00180 -0.00058
S5 -0.00046 0.00327 0.00174
S6 -0.00422 0.00819 0.00103
S7 0.00120 -0.18634 -0.03438
S8 0.00017 -0.00037 -0.00111
S9 0.00020 0.00082 -0.00203
S10 0.00093 0.00008 0.00036
S11 0.00375 -0.00141 0.00188
S12 -0.00118 0.00107 -0.00087
S13 0.00081 -0.00008 -0.00059
S14 0.00031 -0.00120 0.00022
S15 0.00071 0.01112 -0.00500
S16 0.00672 -0.00178 0.00334
S17 -0.00277 -0.00003 0.00322
S18 -0.00008 -0.00005 0.00298
S19 -0.00825 -0.00926 0.00398
S20 -0.00082 0.00156 -0.00514
S21 -0.00103 -0.00074 -0.00039
S22 -0.00050 0.00063 0.00183
S23 0.00030 0.00036 -0.00002
S24 -0.00026 0.14561 0.04239
Ca1 -0.00175 0.00144 -0.00159
Ca2 -0.00033 -0.00051 -0.00121
Se1 0.00025 -0.00168 -0.00032
Se2 -0.00028 0.00019 0.00012
Se3 0.00125 -0.00013 -0.00027
Se4 -0.00047 0.00070 -0.00211
Se5 -0.00106 -0.00048 0.00148
Se6 0.00137 0.00071 0.00067
Se7 0.00207 -0.00023 -0.00165
Se8 0.00230 0.00067 -0.00086
Hf1 0.00672 0.01283 0.00338
Hf2 -0.00078 0.00044 0.00245
Hf3 -0.01140 0.01443 -0.01060

S7 moved by -0.00403 -0.01445 -0.00001
S1 0.00305 0.00196 0.00126
S2 -0.00164 -0.00095 -0.00166
S3 0.00011 -0.00041 -0.00063
S4 -0.00721 -0.00337 0.00112
S5 0.00035 -0.00247 -0.00169
S6 0.00539 -0.00748 -0.00024
S7 -0.00012 0.18004 0.03158
S8 -0.00042 -0.00119 -0.00026
S9 -0.00048 -0.00183 0.00162
S10 0.00080 -0.00004 0.00071
S11 -0.00441 0.00016 -0.00171
S12 -0.00108 0.00025 -0.00098
S13 0.00102 -0.00036 0.00013
S14 -0.00061 -0.00022 -0.00010
S15 -0.00114 -0.01191 0.00673
S16 -0.00823 0.00033 -0.00379
S17 -0.00280 -0.00042 0.00291
S18 0.00012 0.00032 -0.00271
S19 0.00945 0.00989 -0.00297
S20 -0.00155 -0.00041 0.00434
S21 -0.00156 -0.00024 -0.00053
S22 0.00001 -0.00059 0.00148
S23 0.00064 0.00087 0.00009
S24 -0.00180 -0.13887 -0.03936
Ca1 0.00229 -0.00082 -0.00014
Ca2 -0.00163 0.00120 0.00103
Se1 0.00039 -0.00141 -0.00075
Se2 -0.00029 -0.00024 -0.00056
Se3 0.00004 0.00149 0.00011
Se4 -0.00080 0.00060 -0.00171
Se5 -0.00114 -0.00054 0.00162
Se6 0.00145 0.00070 0.00105
Se7 0.00162 -0.00012 -0.00133
Se8 0.00248 0.00163 -0.00101
Hf1 -0.00539 -0.01236 -0.00371
Hf2 0.00159 0.00088 -0.00151
Hf3 0.01149 -0.01412 0.01156

S7 moved by 0.00015 0.00327 0.01464
S1 -0.00275 0.00066 0.00793
S2 -0.00165 -0.00070 -0.00175
S3 0.00074 -0.00044 -0.00019
S4 -0.00063 -0.00171 -0.00008
S5 0.00379 -0.00259 -0.00281
S6 -0.00386 0.00679 0.00028
S7 -0.00514 -0.07400 -0.10515
S8 0.00142 -0.00255 0.00071
S9 -0.00098 -0.00161 -0.00054
S10 0.00075 -0.00002 0.00055
S11 0.00143 0.00215 0.00054
S12 -0.00111 0.00077 -0.00114
S13 0.00049 -0.00028 -0.00075
S14 0.00009 0.00060 0.00281
S15 -0.00042 -0.00131 -0.00065
S16 0.00703 0.00105 -0.00037
S17 -0.00332 -0.00012 0.00327
S18 -0.00322 0.00247 -0.00330
S19 -0.00893 0.00766 0.01449
S20 -0.00153 0.00193 -0.00066
S21 -0.00140 -0.00054 -0.00038
S22 -0.00018 0.00217 0.00261
S23 0.00043 0.00034 0.00027
S24 -0.00892 0.07452 0.04168
Ca1 0.00012 0.00061 0.00085
Ca2 0.00003 0.00060 0.00084
Se1 0.00040 -0.00148 -0.00071
Se2 -0.00045 0.00004 -0.00032
Se3 0.00052 0.00025 -0.00054
Se4 -0.00066 0.00086 -0.00208
Se5 -0.00104 -0.00055 0.00162
Se6 0.00122 0.00086 0.00102
Se7 0.00183 -0.00029 -0.00160
Se8 0.00274 0.00019 -0.00095
Hf1 0.00580 -0.00287 0.00305
Hf2 0.00022 0.00156 -0.00027
Hf3 0.01713 -0.01505 0.04174

S7 moved by -0.00015 -0.00327 -0.01464
S1 0.00584 0.00030 -0.00635
S2 -0.00173 -0.00055 -0.00228
S3 0.00032 -0.00035 -0.00104
S4 0.00055 0.00007 0.00068
S5 -0.00372 0.00335 0.00288
S6 0.00508 -0.00606 0.00046
S7 0.00502 0.07261 0.10558
S8 -0.00160 0.00092 -0.00199
S9 0.00067 0.00058 0.00020
S10 0.00096 0.00006 0.00052
S11 -0.00203 -0.00350 -0.00035
S12 -0.00116 0.00055 -0.00072
S13 0.00136 -0.00015 0.00032
S14 -0.00040 -0.00201 -0.00267
S15 0.00000 0.00078 0.00227
S16 -0.00847 -0.00244 -0.00007
S17 -0.00224 -0.00034 0.00286
S18 0.00323 -0.00218 0.00346
S19 0.00996 -0.00660 -0.01327
S20 -0.00084 -0.00069 -0.00033
S21 -0.00118 -0.00044 -0.00052
S22 -0.00034 -0.00218 0.00068
S23 0.00051 0.00087 -0.00018
S24 0.00819 -0.07243 -0.04172
Ca1 0.00058 0.00003 -0.00275
Ca2 -0.00197 0.00013 -0.00106
Se1 0.00025 -0.00161 -0.00037
Se2 -0.00012 -0.00006 -0.00012
Se3 0.00079 0.00113 0.00037
Se4 -0.00061 0.00045 -0.00174
Se5 -0.00116 -0.00047 0.00148
Se6 0.00160 0.00055 0.00069
Se7 0.00188 -0.00006 -0.00138
Se8 0.00206 0.00211 -0.00091
Hf1 -0.00478 0.00308 -0.00334
Hf2 0.00058 -0.00024 0.00122
Hf3 -0.01706 0.01478 -0.04051

S8 moved by 0.01500 0.00000 0.00000
S1 0.00128 0.00069 0.00054
S2 -0.00107 0.00214 -0.00395
S3 0.00720 0.00504 -0.00088
S4 -0.00011 -0.00040 0.00037
S5 -0.00114 0.00081 -0.00136
S6 0.00151 -0.00048 -0.00335
S7 -0.00002 0.00097 0.00214
S8 -0.14198 0.09047 0.01172
S9 -0.00008 -0.00046 -0.00019
S10 0.00138 -0.00003 0.00037
S11 0.00002 -0.00088 -0.00032
S12 -0.00097 0.00170 -0.00057
S13 0.00188 -0.00027 0.00050
S14 0.00107 -0.00380 -0.00086
S15 0.00020 0.00598 0.00744
S16 0.00351 -0.00021 -0.00260
S17 -0.00278 -0.00020 0.00294
S18 0.00390 -0.00363 0.00069
S19 0.00057 0.00028 0.00112
S20 0.09298 -0.11117 0.00123
S21 -0.00125 -0.00041 -0.00037
S22 -0.00026 0.00008 0.00144
S23 -0.00219 0.00347 0.00199
S24 -0.00080 0.00047 -0.00050
Ca1 -0.00101 0.00120 -0.00125
Ca2 0.00033 -0.00031 -0.00063
Se1 0.00008 -0.00154 -0.00019
Se2 -0.00048 0.00008 -0.00005
Se3 0.00062 0.00075 -0.00004
Se4 -0.00052 0.00071 -0.00203
Se5 -0.00090 -0.00085 0.00132
Se6 0.00160 0.00072 0.00066
Se7 0.00224 0.00047 -0.00375
Se8 0.00232 0.00109 -0.00085
Hf1 0.00055 -0.00083 0.00132
Hf2 0.01975 0.01557 -0.00210
Hf3 0.01260 -0.00721 -0.00992

S8 moved by -0.01500 0.00000 0.00000
S1 0.00173 0.00029 0.00127
S2 -0.00231 -0.00339 -0.00010
S3 -0.00635 -0.00595 -0.00035
S4 0.00006 -0.00122 0.00024
S5 0.00101 0.00008 0.00144
S6 -0.00039 0.00131 0.00411
S7 -0.00041 0.00047 -0.00084
S8 0.13877 -0.08589 -0.01310
S9 -0.00023 -0.00056 -0.00016
S10 0.00034 0.00006 0.00070
S11 -0.00061 -0.00045 0.00051
S12 -0.00128 -0.00035 -0.00128
S13 -0.00007 -0.00018 -0.00091
S14 -0.00148 0.00255 0.00097
S15 -0.00060 -0.00659 -0.00580
S16 -0.00487 -0.00117 0.00211
S17 -0.00279 -0.00026 0.00319
S18 -0.00380 0.00392 -0.00055
S19 0.00073 0.00037 -0.00016
S20 -0.09216 0.10671 -0.00203
S21 -0.00133 -0.00057 -0.00054
S22 -0.00023 -0.00005 0.00186
S23 0.00316 -0.00228 -0.00190
S24 0.00099 -0.00164 -0.00014
Ca1 0.00171 -0.00051 -0.00065
Ca2 -0.00232 0.00102 0.00042
Se1 0.00057 -0.00155 -0.00088
Se2 -0.00008 -0.00012 -0.00039
Se3 0.00069 0.00062 -0.00014
Se4 -0.00074 0.00060 -0.00179
Se5 -0.00130 -0.00017 0.00179
Se6 0.00122 0.00069 0.00105
Se7 0.00146 -0.00081 0.00077
Se8 0.00246 0.00121 -0.00101
Hf1 0.00033 0.00111 -0.00152
Hf2 -0.01901 -0.01468 0.00323
Hf3 -0.01289 0.00738 0.01058

S8 moved by 0.00403 0.01445 0.00001
S1 0.00128 0.00030 0.00051
S2 -0.00313 0.00184 -0.00700
S3 0.00457 -0.00294 -0.00050
S4 -0.00007 -0.00030 0.00043
S5 0.00038 -0.00097 0.00003
S6 0.00106 0.00050 0.00085
S7 -0.00017 0.00119 -0.00075
S8 0.04642 -0.16573 -0.01299
S9 -0.00005 -0.00021 -0.00019
S10 0.00137 0.00068 -0.00017
S11 0.00013 -0.00107 -0.00035
S12 -0.00123 0.00167 0.00064
S13 0.00006 0.00099 0.00084
S14 0.00024 0.00277 -0.00039
S15 -0.00012 0.00772 0.00750
S16 0.00385 -0.00001 -0.00579
S17 -0.00274 -0.00019 0.00302
S18 -0.00394 -0.00243 -0.00041
S19 0.00127 0.00140 -0.00030
S20 -0.07181 0.07912 -0.00180
S21 -0.00122 -0.00050 -0.00048
S22 -0.00027 0.00017 0.00153
S23 -0.00321 0.00770 0.00320
S24 -0.00075 -0.00158 -0.00031
Ca1 -0.00026 0.00171 -0.00076
Ca2 -0.00016 -0.00140 -0.00168
Se1 0.00029 -0.00151 -0.00051
Se2 -0.00032 0.00012 -0.00017
Se3 0.00062 0.00086 -0.00016
Se4 -0.00055 0.00064 -0.00196
Se5 -0.00112 -0.00027 0.00138
Se6 0.00136 0.00052 0.00092
Se7 0.00285 -0.00119 -0.00314
Se8 0.00243 0.00087 -0.00108
Hf1 0.00141 0.00010 0.00181
Hf2 0.02726 0.05184 -0.00198
Hf3 -0.00576 0.01758 0.02024

S8 moved by -0.00403 -0.01445 -0.00001
S1 0.00174 0.00067 0.00130
S2 -0.00022 -0.00313 0.00303
S3 -0.00351 0.00234 -0.00076
S4 0.00003 -0.00133 0.00017
S5 -0.00047 0.00186 0.00005
S6 0.00001 0.00032 0.00000
S7 -0.00026 0.00023 0.00205
S8 -0.04806 0.17018 0.01100
S9 -0.00027 -0.00082 -0.00016
S10 0.00036 -0.00060 0.00124
S11 -0.00073 -0.00026 0.00054
S12 -0.00104 -0.00031 -0.00248
S13 0.00178 -0.00143 -0.00131
S14 -0.00054 -0.00412 0.00051
S15 -0.00034 -0.00848 -0.00602
S16 -0.00527 -0.00140 0.00533
S17 -0.00282 -0.00027 0.00312
S18 0.00412 0.00250 0.00061
S19 0.00005 -0.00075 0.00124
S20 0.07236 -0.07955 0.00107
S21 -0.00137 -0.00048 -0.00044
S22 -0.00023 -0.00014 0.00178
S23 0.00425 -0.00653 -0.00314
S24 0.00094 0.00039 -0.00033
Ca1 0.00095 -0.00104 -0.00116
Ca2 -0.00185 0.00211 0.00147
Se1 0.00036 -0.00157 -0.00057
Se2 -0.00024 -0.00015 -0.00026
Se3 0.00069 0.00051 -0.00001
Se4 -0.00072 0.00067 -0.00185
Se5 -0.00109 -0.00074 0.00173
Se6 0.00146 0.00089 0.00079
Se7 0.00082 0.00084 0.00026
Se8 0.00236 0.00143 -0.00078
Hf1 -0.00053 0.00020 -0.00203
Hf2 -0.02826 -0.05503 0.00366
Hf3 0.00556 -0.01703 -0.01961

S8 moved by 0.00015 0.00327 0.01464
S1 0.00180 0.00027 0.00141
S2 -0.00415 -0.00568 0.00129
S3 0.00197 -0.00080 -0.00139
S4 -0.00025 -0.00052 0.00068
S5 -0.00185 0.00259 0.00331
S6 -0.00120 0.00292 0.00639
S7 -0.00014 0.00035 0.00171
S8 0.02933 -0.05838 -0.07500
S9 -0.00007 -0.00055 0.00009
S10 0.00002 -0.00008 0.00079
S11 -0.00069 -0.00056 0.00053
S12 -0.00054 0.00112 -0.00034
S13 -0.00105 0.00016 0.00074
S14 -0.00066 -0.00167 -0.00132
S15 0.00289 0.01318 0.00470
S16 -0.00476 -0.00272 0.00175
S17 -0.00291 -0.00025 0.00318
S18 0.00024 -0.00199 -0.00106
S19 0.00127 0.00143 0.00053
S20 -0.01493 0.01724 0.00044
S21 -0.00126 -0.00050 -0.00049
S22 -0.00024 0.00007 0.00194
S23 0.00270 -0.00091 -0.00036
S24 -0.00063 -0.00103 0.00020
Ca1 0.00092 0.00103 0.00036
Ca2 -0.00065 -0.00112 0.00107
Se1 0.00033 -0.00136 -0.00099
Se2 -0.00015 -0.00019 -0.00096
Se3 0.00064 0.00072 -0.00006
Se4 -0.00066 0.00060 -0.00184
Se5 -0.00110 -0.00049 0.00165
Se6 0.00125 0.00072 0.00121
Se7 0.00585 -0.00070 -0.00190
Se8 0.00272 0.00094 -0.00121
Hf1 0.00045 0.00108 -0.00159
Hf2 -0.00086 0.01563 0.00947
Hf3 -0.01364 0.01943 0.04508

S8 moved by -0.00015 -0.00327 -0.01464
S1 0.00121 0.00070 0.00040
S2 0.00070 0.00429 -0.00530
S3 -0.00089 0.00002 0.00016
S4 0.00021 -0.00111 -0.00008
S5 0.00185 -0.00181 -0.00327
S6 0.00234 -0.00217 -0.00570
S7 -0.00032 0.00108 -0.00041
S8 -0.03051 0.05752 0.07689
S9 -0.00024 -0.00048 -0.00044
S10 0.00168 0.00013 0.00030
S11 0.00010 -0.00077 -0.00034
S12 -0.00172 0.00022 -0.00149
S13 0.00290 -0.00063 -0.00116
S14 0.00026 0.00033 0.00143
S15 -0.00345 -0.01406 -0.00319
S16 0.00338 0.00139 -0.00220
S17 -0.00266 -0.00021 0.00295
S18 -0.00004 0.00223 0.00126
S19 0.00007 -0.00085 0.00049
S20 0.01169 -0.01502 -0.00096
S21 -0.00132 -0.00048 -0.00042
S22 -0.00025 -0.00004 0.00137
S23 -0.00181 0.00222 0.00049
S24 0.00086 -0.00012 -0.00086
Ca1 -0.00027 -0.00038 -0.00228
Ca2 -0.00135 0.00185 -0.00131
Se1 0.00032 -0.00173 -0.00009
Se2 -0.00041 0.00016 0.00052
Se3 0.00067 0.00065 -0.00011
Se4 -0.00060 0.00071 -0.00198
Se5 -0.00111 -0.00051 0.00146
Se6 0.00157 0.00069 0.00049
Se7 -0.00208 0.00032 -0.00108
Se8 0.00207 0.00137 -0.00065
Hf1 0.00044 -0.00081 0.00137
Hf2 0.00187 -0.01417 -0.00838
Hf3 0.01486 -0.02054 -0.04787

S9 moved by 0.01500 0.00000 0.00000
S1 0.00158 0.00229 0.00350
S2 -0.00173 -0.00070 -0.00212
S3 0.00056 -0.00054 -0.00064
S4 0.19352 -0.02824 -0.01355
S5 -0.00052 0.00339 0.00077
S6 0.00025 0.00205 -0.00028
S7 -0.00032 0.00109 -0.00028
S8 -0.00005 -0.00069 -0.00061
S9 -0.23602 0.00186 0.02532
S10 0.00084 0.00001 0.00042
S11 -0.00182 -0.00095 -0.00045
S12 -0.00100 0.00059 -0.00086
S13 0.00098 -0.00014 -0.00021
S14 -0.00044 -0.00048 -0.00005
S15 -0.00037 0.00008 0.00101
S16 0.00002 -0.00092 -0.00033
S17 -0.00271 -0.00025 0.00318
S18 0.00049 -0.00038 -0.00029
S19 0.00175 0.00128 0.00065
S20 -0.00130 0.00057 -0.00056
S21 -0.00198 -0.00036 -0.00051
S22 0.00381 0.00050 0.00452
S23 0.00027 0.00067 0.00005
S24 -0.00100 -0.00025 0.00023
Ca1 -0.00042 -0.00022 -0.00131
Ca2 0.00332 -0.00201 -0.00900
Se1 0.00043 -0.00099 -0.00022
Se2 0.00010 0.00038 0.00018
Se3 0.00179 -0.00432 -0.00034
Se4 0.00228 -0.00020 -0.00429
Se5 -0.00126 -0.00079 0.00090
Se6 0.00136 0.00025 0.00105
Se7 0.00184 -0.00004 -0.00144
Se8 0.00228 0.00087 -0.00142
Hf1 0.03211 0.02640 -0.00402
Hf2 0.00042 0.00071 0.00055
Hf3 0.00094 -0.00049 0.00045

S9 moved by -0.01500 0.00000 0.00000
S1 0.00145 -0.00134 -0.00170
S2 -0.00165 -0.00055 -0.00192
S3 0.00051 -0.00025 -0.00061
S4 -0.20803 0.02906 0.01554
S5 0.00043 -0.00253 -0.00068
S6 0.00089 -0.00126 0.00108
S7 -0.00010 0.00032 0.00158
S8 -0.00020 -0.00088 -0.00074
S9 0.25106 -0.00432 -0.02699
S10 0.00088 0.00004 0.00065
S11 0.00125 -0.00006 0.00065
S12 -0.00126 0.00073 -0.00099
S13 0.00087 -0.00029 -0.00022
S14 0.00011 -0.00093 0.00015
S15 -0.00005 -0.00072 0.00063
S16 -0.00145 -0.00035 -0.00016
S17 -0.00285 -0.00022 0.00293
S18 -0.00041 0.00065 0.00046
S19 -0.00054 -0.00066 0.00036
S20 -0.00106 0.00063 -0.00028
S21 -0.00059 -0.00061 -0.00037
S22 -0.00437 -0.00042 -0.00123
S23 0.00068 0.00054 0.00001
S24 0.00139 -0.00086 -0.00095
Ca1 0.00114 0.00090 -0.00059
Ca2 -0.00522 0.00273 0.00871
Se1 0.00020 -0.00210 -0.00072
Se2 -0.00067 -0.00043 -0.00061
Se3 -0.00050 0.00552 0.00016
Se4 -0.00349 0.00151 0.00048
Se5 -0.00095 -0.00024 0.00213
Se6 0.00144 0.00118 0.00066
Se7 0.00185 -0.00031 -0.00153
Se8 0.00255 0.00144 -0.00043
Hf1 -0.03239 -0.02739 0.00391
Hf2 0.00040 0.00062 0.00040
Hf3 -0.00132 0.00082 0.00024

S9 moved by 0.00403 0.01445 0.00001
S1 0.00391 0.00147 0.00487
S2 -0.00158 -0.00055 -0.00198
S3 0.00054 -0.00054 -0.00073
S4 0.01764 -0.00329 -0.00205
S5 -0.00007 0.00536 0.00080
S6 0.00025 0.00564 0.00044
S7 0.00150 0.00166 -0.00087
S8 -0.00006 -0.00047 -0.00075
S9 -0.06178 -0.07846 -0.00484
S10 0.00065 -0.00008 0.00071
S11 -0.00020 0.01161 0.00057
S12 -0.00133 0.00088 -0.00120
S13 0.00091 -0.00001 -0.00019
S14 -0.00015 -0.00074 0.00001
S15 -0.00006 0.00085 0.00083
S16 0.00271 0.00408 -0.00582
S17 -0.00254 0.00039 0.00373
S18 0.00006 0.00002 -0.00012
S19 0.00146 0.00052 0.00065
S20 -0.00101 0.00066 -0.00078
S21 -0.00142 -0.00048 0.00015
S22 0.00407 0.00482 0.00935
S23 0.00055 0.00038 0.00124
S24 -0.00107 0.00022 0.00050
Ca1 -0.00018 -0.00025 -0.00133
Ca2 -0.00263 0.00319 0.00566
Se1 -0.00144 -0.00124 0.00098
Se2 -0.00059 0.00022 -0.00039
Se3 -0.00076 -0.00023 -0.00010
Se4 -0.00105 0.00090 -0.00193
Se5 0.00043 0.00002 -0.00110
Se6 0.00154 0.00079 0.00056
Se7 0.00170 -0.00013 -0.00152
Se8 0.00272 -0.00027 -0.00108
Hf1 0.03760 0.04486 -0.00550
Hf2 0.00029 0.00043 0.00041
Hf3 -0.00061 -0.00221 0.00082

S9 moved by -0.00403 -0.01445 -0.00001
S1 -0.00102 -0.00049 -0.00315
S2 -0.00180 -0.00070 -0.00206
S3 0.00052 -0.00026 -0.00052
S4 -0.01644 0.00174 0.00252
S5 0.00000 -0.00444 -0.00069
S6 0.00088 -0.00475 0.00041
S7 -0.00197 -0.00021 0.00220
S8 -0.00020 -0.00110 -0.00059
S9 0.06297 0.08116 0.00461
S10 0.00107 0.00012 0.00035
S11 -0.00033 -0.01327 -0.00037
S12 -0.00094 0.00043 -0.00065
S13 0.00094 -0.00042 -0.00023
S14 -0.00017 -0.00067 0.00011
S15 -0.00039 -0.00148 0.00081
S16 -0.00418 -0.00554 0.00561
S17 -0.00301 -0.00084 0.00240
S18 0.00000 0.00027 0.00028
S19 -0.00011 0.00010 0.00033
S20 -0.00137 0.00054 -0.00005
S21 -0.00115 -0.00052 -0.00106
S22 -0.00460 -0.00493 -0.00632
S23 0.00039 0.00085 -0.00117
S24 0.00125 -0.00138 -0.00117
Ca1 0.00087 0.00091 -0.00051
Ca2 0.00066 -0.00260 -0.00599
Se1 0.00210 -0.00181 -0.00205
Se2 0.00002 -0.00025 -0.00006
Se3 0.00211 0.00168 -0.00011
Se4 -0.00021 0.00039 -0.00192
Se5 -0.00260 -0.00103 0.00414
Se6 0.00128 0.00060 0.00115
Se7 0.00200 -0.00022 -0.00145
Se8 0.00204 0.00260 -0.00079
Hf1 -0.03949 -0.04793 0.00559
Hf2 0.00055 0.00089 0.00056
Hf3 0.00033 0.00257 -0.00017

S9 moved by 0.00015 0.00327 0.01464
S1 0.00352 0.00310 0.00230
S2 -0.00152 -0.00044 -0.00175
S3 0.00036 -0.00019 -0.00051
S4 -0.01750 0.00193 0.00581
S5 0.00084 0.00336 -0.00013
S6 0.00054 0.00130 -0.00007
S7 -0.00062 -0.00072 0.00036
S8 -0.00013 -0.00072 -0.00043
S9 0.02354 -0.03076 -0.08239
S10 0.00059 -0.00011 0.00116
S11 0.00043 0.00210 -0.00049
S12 -0.00192 0.00136 -0.00198
S13 0.00094 -0.00033 -0.00041
S14 -0.00033 -0.00075 -0.00011
S15 -0.00156 0.00088 0.00122
S16 -0.00616 -0.00673 0.00278
S17 -0.00208 0.00060 0.00347
S18 0.00059 -0.00023 -0.00013
S19 -0.00110 -0.00021 0.00199
S20 -0.00132 0.00054 -0.00023
S21 -0.00179 -0.00046 -0.00015
S22 0.00888 0.00861 0.00738
S23 0.00089 -0.00007 0.00265
S24 0.00133 0.00115 -0.00120
Ca1 0.00012 0.00056 0.00025
Ca2 -0.01466 0.01029 0.04379
Se1 0.00305 -0.00122 0.00163
Se2 -0.00021 -0.00010 -0.00065
Se3 0.00014 0.00288 -0.00056
Se4 -0.00333 0.00052 -0.00189
Se5 -0.00306 -0.00165 0.00252
Se6 0.00082 0.00031 0.00179
Se7 0.00178 -0.00048 -0.00147
Se8 0.00209 0.00058 -0.00015
Hf1 0.00514 0.00366 0.01499
Hf2 0.00078 0.00044 -0.00069
Hf3 0.00095 0.00098 0.00132

S9 moved by -0.00015 -0.00327 -0.01464
S1 -0.00060 -0.00213 -0.00049
S2 -0.00186 -0.00081 -0.00229
S3 0.00069 -0.00060 -0.00073
S4 0.01864 -0.00377 -0.00543
S5 -0.00089 -0.00246 0.00021
S6 0.00056 -0.00043 0.00084
S7 0.00020 0.00214 0.00095
S8 -0.00012 -0.00085 -0.00092
S9 -0.02391 0.02931 0.07988
S10 0.00113 0.00015 -0.00007
S11 -0.00102 -0.00337 0.00071
S12 -0.00037 -0.00003 0.00011
S13 0.00092 -0.00009 -0.00002
S14 0.00001 -0.00067 0.00022
S15 0.00109 -0.00147 0.00043
S16 0.00469 0.00524 -0.00309
S17 -0.00352 -0.00109 0.00264
S18 -0.00053 0.00052 0.00032
S19 0.00246 0.00083 -0.00097
S20 -0.00105 0.00065 -0.00061
S21 -0.00078 -0.00051 -0.00076
S22 -0.00958 -0.00890 -0.00431
S23 0.00006 0.00127 -0.00252
S24 -0.00115 -0.00231 0.00051
Ca1 0.00058 0.00009 -0.00213
Ca2 0.01175 -0.00878 -0.04132
Se1 -0.00240 -0.00181 -0.00292
Se2 -0.00035 0.00007 0.00022
Se3 0.00115 -0.00154 0.00039
Se4 0.00207 0.00082 -0.00186
Se5 0.00090 0.00066 0.00063
Se6 0.00202 0.00111 -0.00011
Se7 0.00192 0.00013 -0.00150
Se8 0.00270 0.00173 -0.00176
Hf1 -0.00418 -0.00330 -0.01524
Hf2 0.00005 0.00087 0.00164
Hf3 -0.00128 -0.00065 -0.00063

S10 moved by 0.01500 0.00000 0.00000
S1 0.00076 -0.00004 0.00009
S2 -0.00215 0.00760 -0.00868
S3 0.00116 -0.00002 0.00014
S4 -0.00007 -0.00099 0.00027
S5 0.00002 0.00056 -0.00003
S6 0.00062 0.00038 0.00046
S7 -0.00016 0.00077 0.00054
S8 0.00039 -0.00040 -0.00160
S9 -0.00018 -0.00073 -0.00041
S10 -0.20185 -0.02384 0.09029
S11 -0.00038 -0.00060 0.00019
S12 0.18596 0.01918 -0.06986
S13 0.00062 -0.00042 -0.00051
S14 -0.00112 -0.00116 0.00058
S15 0.00034 0.00049 0.00071
S16 -0.00056 -0.00057 -0.00018
S17 -0.00345 -0.00059 0.00404
S18 -0.00142 0.00038 0.00020
S19 0.00205 0.00025 0.00077
S20 -0.00098 0.00044 -0.00011
S21 -0.00138 -0.00064 -0.00048
S22 0.00074 0.00040 0.00123
S23 -0.00746 0.00046 -0.02848
S24 -0.00015 -0.00071 -0.00053
Ca1 0.00042 0.00007 -0.00098
Ca2 -0.00151 0.00108 0.00083
Se1 -0.00009 -0.00145 -0.00033
Se2 -0.00014 -0.00022 -0.00026
Se3 0.00065 0.00073 -0.00006
Se4 -0.00017 0.00120 -0.00188
Se5 -0.00040 -0.00103 0.00138
Se6 0.00156 0.00096 0.00130
Se7 0.02187 -0.00248 0.00543
Se8 0.00669 0.00216 0.00009
Hf1 0.00070 0.00026 0.00006
Hf2 -0.00043 -0.00137 0.00570
Hf3 -0.00050 -0.00012 0.00010

S10 moved by -0.01500 0.00000 0.00000
S1 0.00224 0.00099 0.00171
S2 -0.00094 -0.00870 0.00452
S3 -0.00011 -0.00078 -0.00140
S4 0.00003 -0.00064 0.00034
S5 -0.00009 0.00030 0.00011
S6 0.00048 0.00044 0.00033
S7 -0.00026 0.00066 0.00077
S8 -0.00064 -0.00116 0.00027
S9 -0.00014 -0.00031 0.00006
S10 0.19208 0.02277 -0.08128
S11 -0.00023 -0.00072 0.00000
S12 -0.17683 -0.01700 0.06009
S13 0.00125 -0.00002 0.00008
S14 0.00076 -0.00024 -0.00046
S15 -0.00076 -0.00108 0.00092
S16 -0.00088 -0.00081 -0.00020
S17 -0.00212 0.00015 0.00211
S18 0.00151 -0.00009 -0.00004
S19 -0.00073 0.00038 0.00021
S20 -0.00137 0.00075 -0.00073
S21 -0.00120 -0.00035 -0.00045
S22 -0.00122 -0.00034 0.00206
S23 0.00843 0.00048 0.02832
S24 0.00036 -0.00046 -0.00013
Ca1 0.00028 0.00059 -0.00091
Ca2 -0.00050 -0.00035 -0.00108
Se1 0.00074 -0.00163 -0.00076
Se2 -0.00041 0.00017 -0.00016
Se3 0.00066 0.00065 -0.00011
Se4 -0.00107 0.00011 -0.00193
Se5 -0.00182 0.00002 0.00172
Se6 0.00125 0.00046 0.00041
Se7 -0.01852 0.00245 -0.00828
Se8 -0.00172 0.00015 -0.00186
Hf1 0.00017 0.00003 -0.00027
Hf2 0.00118 0.00266 -0.00452
Hf3 0.00016 0.00045 0.00057

S10 moved by 0.00403 0.01445 0.00001
S1 0.00131 0.00014 0.00033
S2 0.01100 0.02378 -0.00309
S3 0.00021 0.00014 0.00006
S4 0.00000 -0.00089 0.00013
S5 0.00003 0.00047 -0.00010
S6 0.00068 0.00036 0.00037
S7 -0.00019 0.00079 0.00058
S8 -0.00003 -0.00005 -0.00119
S9 -0.00018 -0.00067 -0.00034
S10 -0.07410 -0.10622 0.05577
S11 -0.00041 -0.00054 0.00014
S12 0.05936 0.02272 -0.03151
S13 0.00138 -0.00074 -0.00082
S14 -0.00146 -0.00071 0.00067
S15 0.00018 0.00025 0.00054
S16 -0.00056 -0.00077 -0.00050
S17 -0.00282 -0.00026 0.00293
S18 -0.00104 0.00016 0.00022
S19 0.00134 0.00031 0.00045
S20 -0.00202 0.00050 0.00063
S21 -0.00179 -0.00088 -0.00035
S22 -0.00004 0.00074 0.00166
S23 0.00002 0.00325 -0.01634
S24 -0.00014 -0.00069 -0.00042
Ca1 0.00041 0.00013 -0.00086
Ca2 -0.00160 0.00070 0.00117
Se1 0.00012 -0.00149 -0.00030
Se2 0.00056 0.00050 -0.00055
Se3 0.00073 0.00083 -0.00003
Se4 -0.00084 0.00069 -0.00205
Se5 -0.00172 -0.00010 0.00147
Se6 0.00162 0.00074 0.00139
Se7 0.00042 0.04887 -0.00919
Se8 0.00316 0.00039 -0.00014
Hf1 0.00076 0.00020 0.00065
Hf2 0.00630 0.00720 -0.00231
Hf3 -0.00066 0.00018 0.00096

S10 moved by -0.00403 -0.01445 -0.00001
S1 0.00170 0.00084 0.00148
S2 -0.01405 -0.02434 -0.00079
S3 0.00084 -0.00091 -0.00135
S4 -0.00004 -0.00073 0.00047
S5 -0.00011 0.00038 0.00018
S6 0.00042 0.00045 0.00042
S7 -0.00024 0.00064 0.00074
S8 -0.00022 -0.00157 -0.00019
S9 -0.00014 -0.00036 -0.00001
S10 0.07621 0.10248 -0.05365
S11 -0.00019 -0.00079 0.00004
S12 -0.06145 -0.02208 0.02893
S13 0.00047 0.00032 0.00042
S14 0.00112 -0.00072 -0.00055
S15 -0.00061 -0.00089 0.00112
S16 -0.00087 -0.00061 0.00013
S17 -0.00279 -0.00023 0.00321
S18 0.00114 0.00013 -0.00004
S19 -0.00002 0.00032 0.00054
S20 -0.00037 0.00070 -0.00142
S21 -0.00079 -0.00010 -0.00057
S22 -0.00045 -0.00072 0.00166
S23 0.00097 -0.00212 0.01655
S24 0.00034 -0.00048 -0.00024
Ca1 0.00029 0.00054 -0.00103
Ca2 -0.00038 0.00002 -0.00141
Se1 0.00053 -0.00158 -0.00077
Se2 -0.00112 -0.00052 0.00012
Se3 0.00057 0.00054 -0.00014
Se4 -0.00042 0.00062 -0.00179
Se5 -0.00045 -0.00095 0.00162
Se6 0.00121 0.00067 0.00030
Se7 0.00243 -0.04547 0.00575
Se8 0.00161 0.00194 -0.00172
Hf1 0.00010 0.00008 -0.00089
Hf2 -0.00555 -0.00570 0.00317
Hf3 0.00033 0.00018 -0.00029

S10 moved by 0.00015 0.00327 0.01464
S1 0.00197 0.00081 0.00204
S2 -0.00101 0.01131 -0.00145
S3 0.00047 -0.00126 0.00180
S4 -0.00003 -0.00061 0.00069
S5 -0.00016 0.00026 0.00013
S6 0.00047 0.00042 0.00032
S7 -0.00028 0.00058 0.00069
S8 -0.00029 -0.00131 -0.00034
S9 -0.00027 -0.00033 0.00037
S10 0.07555 0.00982 -0.08965
S11 -0.00036 -0.00068 0.00032
S12 -0.06411 -0.00421 0.04365
S13 0.00122 -0.00079 -0.00135
S14 -0.00100 -0.00065 0.00005
S15 0.00028 -0.00131 0.00075
S16 -0.00056 -0.00047 0.00001
S17 -0.00326 -0.00064 0.00352
S18 0.00026 0.00053 0.00146
S19 0.00154 0.00043 0.00100
S20 -0.00188 0.00046 -0.00045
S21 -0.00128 -0.00041 -0.00032
S22 -0.00014 -0.00027 0.00167
S23 -0.01721 -0.01008 0.03390
S24 -0.00016 -0.00060 -0.00051
Ca1 0.00023 0.00033 -0.00141
Ca2 -0.00078 -0.00067 -0.00200
Se1 0.00051 -0.00180 -0.00067
Se2 0.00009 -0.00007 -0.00079
Se3 0.00061 0.00084 0.00003
Se4 -0.00053 0.00101 -0.00118
Se5 -0.00181 0.00009 0.00200
Se6 0.00139 0.00104 0.00067
Se7 0.00033 -0.00355 0.00641
Se8 0.00469 0.00124 -0.00062
Hf1 0.00065 0.00002 -0.00011
Hf2 0.00471 -0.00005 -0.00144
Hf3 0.00016 0.00058 0.00081

S10 moved by -0.00015 -0.00327 -0.01464
S1 0.00106 0.00019 -0.00020
S2 -0.00234 -0.01259 -0.00266
S3 0.00059 0.00047 -0.00305
S4 -0.00001 -0.00102 -0.00008
S5 0.00008 0.00060 -0.00005
S6 0.00062 0.00040 0.00047
S7 -0.00014 0.00086 0.00062
S8 0.00004 -0.00028 -0.00101
S9 -0.00004 -0.00071 -0.00072
S10 -0.07758 -0.00977 0.09231
S11 -0.00025 -0.00065 -0.00014
S12 0.06518 0.00556 -0.04680
S13 0.00064 0.00037 0.00091
S14 0.00067 -0.00077 0.00008
S15 -0.00074 0.00071 0.00088
S16 -0.00088 -0.00091 -0.00039
S17 -0.00231 0.00018 0.00263
S18 -0.00024 -0.00024 -0.00133
S19 -0.00020 0.00020 -0.00002
S20 -0.00049 0.00075 -0.00040
S21 -0.00130 -0.00057 -0.00059
S22 -0.00035 0.00030 0.00169
S23 0.01875 0.01170 -0.03408
S24 0.00036 -0.00058 -0.00014
Ca1 0.00047 0.00033 -0.00049
Ca2 -0.00122 0.00142 0.00176
Se1 0.00014 -0.00128 -0.00041
Se2 -0.00065 0.00004 0.00036
Se3 0.00069 0.00053 -0.00020
Se4 -0.00075 0.00030 -0.00266
Se5 -0.00040 -0.00107 0.00109
Se6 0.00143 0.00037 0.00104
Se7 0.00311 0.00267 -0.00929
Se8 0.00011 0.00107 -0.00124
Hf1 0.00022 0.00026 -0.00011
Hf2 -0.00380 0.00139 0.00235
Hf3 -0.00050 -0.00024 -0.00013

S11 moved by 0.01500 0.00000 0.00000
S1 0.00111 0.00073 0.00396
S2 -0.00165 -0.00082 -0.00252
S3 0.00072 -0.00061 0.00013
S4 -0.00238 -0.00799 0.00049
S5 -0.00005 -0.00006 0.00139
S6 0.00758 0.00399 -0.00351
S7 0.01148 0.00177 0.00216
S8 0.00019 -0.00043 -0.00116
S9 -0.00177 0.00000 0.00046
S10 0.00079 -0.00007 0.00050
S11 -0.13297 0.03052 0.01372
S12 -0.00100 0.00054 -0.00083
S13 0.00074 0.00010 -0.00010
S14 0.00007 -0.00066 -0.00005
S15 0.00134 -0.00010 0.00016
S16 0.00451 -0.00250 -0.00863
S17 -0.00295 -0.00016 0.00356
S18 0.00012 0.00006 0.00027
S19 0.00104 -0.00024 -0.00016
S20 -0.00091 0.00059 -0.00060
S21 0.00711 -0.01702 -0.01254
S22 0.00346 -0.00165 0.00749
S23 0.00048 0.00046 -0.00010
S24 0.00014 -0.00034 -0.00081
Ca1 0.00288 -0.00305 0.00790
Ca2 -0.00056 0.00057 -0.00064
Se1 0.00103 -0.00178 -0.00025
Se2 0.00639 0.00090 0.00418
Se3 0.01226 -0.00214 -0.00522
Se4 -0.00068 0.00263 -0.00252
Se5 -0.00199 0.00023 0.00047
Se6 -0.00125 0.00141 0.00076
Se7 0.00186 0.00004 -0.00158
Se8 0.00424 -0.00139 0.00078
Hf1 0.08154 -0.00303 -0.01008
Hf2 0.00016 0.00047 0.00095
Hf3 -0.00305 -0.00100 0.00197

S11 moved by -0.01500 0.00000 0.00000
S1 0.00188 0.00023 -0.00224
S2 -0.00174 -0.00043 -0.00152
S3 0.00035 -0.00018 -0.00139
S4 0.00236 0.00664 0.00012
S5 -0.00003 0.00091 -0.00131
S6 -0.00659 -0.00324 0.00434
S7 -0.01169 -0.00024 -0.00070
S8 -0.00044 -0.00114 -0.00019
S9 0.00130 -0.00098 -0.00083
S10 0.00094 0.00011 0.00057
S11 0.13780 -0.03402 -0.01436
S12 -0.00128 0.00079 -0.00103
S13 0.00110 -0.00053 -0.00033
S14 -0.00039 -0.00076 0.00016
S15 -0.00181 -0.00052 0.00147
S16 -0.00594 0.00113 0.00837
S17 -0.00261 -0.00031 0.00256
S18 -0.00004 0.00022 -0.00009
S19 0.00027 0.00087 0.00114
S20 -0.00146 0.00060 -0.00023
S21 -0.00982 0.01594 0.01154
S22 -0.00404 0.00175 -0.00427
S23 0.00047 0.00075 0.00019
S24 0.00008 -0.00083 0.00015
Ca1 -0.00231 0.00374 -0.00985
Ca2 -0.00144 0.00012 0.00041
Se1 -0.00039 -0.00129 -0.00081
Se2 -0.00690 -0.00104 -0.00464
Se3 -0.01109 0.00365 0.00502
Se4 -0.00058 -0.00132 -0.00129
Se5 -0.00021 -0.00125 0.00264
Se6 0.00409 0.00002 0.00096
Se7 0.00184 -0.00039 -0.00139
Se8 0.00057 0.00372 -0.00256
Hf1 -0.08565 0.00500 0.01065
Hf2 0.00068 0.00085 0.00002
Hf3 0.00273 0.00140 -0.00128

S11 moved by 0.00403 0.01445 0.00001
S1 0.00119 -0.00023 0.00073
S2 -0.00166 -0.00048 -0.00184
S3 0.00067 -0.00032 -0.00100
S4 0.00187 -0.00174 0.00036
S5 0.00067 -0.00066 0.00126
S6 0.00665 0.00301 -0.00347
S7 0.00130 0.00064 0.00391
S8 -0.00025 -0.00104 -0.00063
S9 -0.00089 0.01239 -0.00011
S10 0.00090 0.00010 0.00048
S11 -0.00711 -0.15268 -0.00350
S12 -0.00114 0.00066 -0.00088
S13 0.00075 -0.00044 -0.00004
S14 -0.00013 -0.00053 0.00015
S15 0.00046 -0.00067 0.00049
S16 -0.00339 -0.00137 0.00263
S17 -0.00260 0.00017 0.00361
S18 -0.00003 0.00027 -0.00021
S19 0.00063 0.00000 0.00065
S20 -0.00120 0.00059 -0.00025
S21 -0.00883 -0.00090 0.01010
S22 -0.00126 0.00005 -0.00060
S23 0.00048 0.00066 -0.00003
S24 -0.00053 -0.00207 -0.00092
Ca1 -0.00177 0.00287 -0.00873
Ca2 -0.00127 0.00001 0.00161
Se1 0.00144 -0.00186 -0.00120
Se2 -0.00218 0.00031 0.00008
Se3 -0.00026 0.12917 -0.00139
Se4 0.00025 0.00387 -0.00454
Se5 -0.00093 0.00016 0.00128
Se6 0.00141 0.00009 0.00049
Se7 0.00177 -0.00028 -0.00143
Se8 0.00187 0.00180 0.00142
Hf1 0.01275 0.00441 -0.00041
Hf2 0.00064 0.00079 0.00038
Hf3 -0.00026 0.00323 0.00155

S11 moved by -0.00403 -0.01445 -0.00001
S1 0.00184 0.00121 0.00114
S2 -0.00173 -0.00079 -0.00223
S3 0.00039 -0.00047 -0.00026
S4 -0.00193 0.00004 0.00019
S5 -0.00078 0.00151 -0.00120
S6 -0.00567 -0.00225 0.00433
S7 -0.00169 0.00076 -0.00261
S8 0.00000 -0.00053 -0.00073
S9 0.00079 -0.01300 -0.00025
S10 0.00082 -0.00006 0.00058
S11 0.00330 0.16016 0.00490
S12 -0.00113 0.00065 -0.00096
S13 0.00110 0.00000 -0.00039
S14 -0.00019 -0.00089 -0.00004
S15 -0.00089 0.00006 0.00115
S16 0.00204 -0.00002 -0.00317
S17 -0.00296 -0.00062 0.00252
S18 0.00010 0.00001 0.00038
S19 0.00071 0.00062 0.00033
S20 -0.00116 0.00061 -0.00060
S21 0.00642 -0.00026 -0.01129
S22 0.00076 0.00003 0.00396
S23 0.00047 0.00056 0.00009
S24 0.00071 0.00090 0.00026
Ca1 0.00251 -0.00218 0.00659
Ca2 -0.00073 0.00075 -0.00176
Se1 -0.00076 -0.00121 0.00010
Se2 0.00178 -0.00034 -0.00047
Se3 0.00367 -0.13667 0.00079
Se4 -0.00148 -0.00247 0.00066
Se5 -0.00132 -0.00117 0.00180
Se6 0.00137 0.00134 0.00120
Se7 0.00194 -0.00006 -0.00154
Se8 0.00296 0.00044 -0.00322
Hf1 -0.01134 -0.00426 0.00000
Hf2 0.00020 0.00052 0.00062
Hf3 -0.00014 -0.00297 -0.00084

S11 moved by 0.00015 0.00327 0.01464
S1 0.00046 0.00030 -0.00004
S2 -0.00129 -0.00036 -0.00080
S3 0.00082 -0.00126 0.00114
S4 0.00205 -0.00148 0.00229
S5 -0.00094 0.00023 -0.00117
S6 0.00012 0.00006 0.00021
S7 0.00436 0.00114 0.00159
S8 -0.00058 -0.00120 -0.00012
S9 -0.00087 0.00297 -0.00092
S10 0.00097 0.00007 0.00075
S11 0.01845 -0.04524 -0.08149
S12 -0.00150 0.00069 -0.00176
S13 0.00115 0.00038 -0.00007
S14 -0.00013 -0.00049 0.00020
S15 0.00068 -0.00161 0.00186
S16 -0.00877 0.00174 0.00688
S17 -0.00103 0.00092 0.00320
S18 0.00004 -0.00001 -0.00028
S19 0.00115 0.00027 0.00062
S20 -0.00109 0.00051 -0.00003
S21 -0.00375 0.00900 0.00404
S22 0.00300 -0.00107 0.00555
S23 0.00076 0.00045 0.00082
S24 -0.00072 -0.00093 -0.00057
Ca1 0.00671 -0.01096 0.03954
Ca2 -0.00127 0.00083 0.00119
Se1 0.00042 -0.00144 -0.00010
Se2 -0.00468 0.00163 0.00047
Se3 -0.00399 0.03614 0.00843
Se4 -0.00145 -0.00119 -0.00286
Se5 -0.00059 -0.00068 0.00196
Se6 0.00180 0.00022 -0.00055
Se7 0.00145 -0.00055 -0.00153
Se8 0.00491 0.00080 0.00959
Hf1 -0.01803 0.00594 0.00370
Hf2 -0.00019 0.00160 -0.00146
Hf3 0.00157 0.00259 -0.00028

S11 moved by -0.00015 -0.00327 -0.01464
S1 0.00255 0.00068 0.00181
S2 -0.00209 -0.00088 -0.00324
S3 0.00024 0.00045 -0.00236
S4 -0.00214 -0.00013 -0.00167
S5 0.00084 0.00063 0.00126
S6 0.00103 0.00078 0.00057
S7 -0.00470 0.00030 -0.00032
S8 0.00032 -0.00037 -0.00123
S9 0.00043 -0.00398 0.00059
S10 0.00075 -0.00003 0.00032
S11 -0.02023 0.04474 0.07952
S12 -0.00076 0.00064 -0.00008
S13 0.00070 -0.00080 -0.00035
S14 -0.00019 -0.00093 -0.00009
S15 -0.00109 0.00098 -0.00022
S16 0.00725 -0.00307 -0.00717
S17 -0.00460 -0.00144 0.00287
S18 0.00003 0.00030 0.00045
S19 0.00019 0.00036 0.00036
S20 -0.00127 0.00069 -0.00080
S21 0.00137 -0.01019 -0.00495
S22 -0.00348 0.00106 -0.00224
S23 0.00018 0.00076 -0.00075
S24 0.00091 -0.00024 -0.00009
Ca1 -0.00554 0.01076 -0.03926
Ca2 -0.00073 -0.00009 -0.00139
Se1 0.00024 -0.00162 -0.00097
Se2 0.00415 -0.00167 -0.00086
Se3 0.00552 -0.03465 -0.00819
Se4 0.00020 0.00250 -0.00088
Se5 -0.00163 -0.00034 0.00114
Se6 0.00099 0.00121 0.00227
Se7 0.00224 0.00019 -0.00144
Se8 -0.00021 0.00150 -0.01195
Hf1 0.01943 -0.00554 -0.00403
Hf2 0.00101 -0.00028 0.00240
Hf3 -0.00192 -0.00227 0.00100

S12 moved by 0.01500 0.00000 0.00000
S1 0.00232 0.00127 0.00119
S2 -0.00442 0.00397 0.00214
S3 -0.00036 -0.00013 -0.00183
S4 0.00001 -0.00086 -0.00014
S5 0.00004 0.00051 -0.00017
S6 0.00061 0.00034 0.00026
S7 -0.00020 0.00067 0.00069
S8 0.00003 -0.00093 -0.00004
S9 -0.00003 -0.00076 -0.00092
S10 0.17641 0.01220 -0.06659
S11 -0.00016 -0.00071 -0.00028
S12 -0.23898 0.03620 0.02571
S13 0.00194 -0.00075 -0.00042
S14 0.00045 0.00047 0.00060
S15 -0.00204 -0.00137 0.00110
S16 -0.00096 -0.00120 -0.00063
S17 -0.00217 -0.00019 0.00323
S18 0.00143 -0.00056 -0.00007
S19 -0.00009 0.00033 0.00036
S20 -0.00174 0.00075 -0.00050
S21 -0.00143 -0.00058 -0.00056
S22 -0.00140 -0.00083 0.00110
S23 0.04138 -0.02033 0.05261
S24 0.00044 -0.00040 0.00007
Ca1 0.00013 0.00042 -0.00060
Ca2 -0.00067 0.00150 0.00174
Se1 0.00046 -0.00187 -0.00040
Se2 -0.00001 0.00042 0.00004
Se3 0.00066 0.00057 -0.00013
Se4 -0.00060 0.00034 -0.00230
Se5 -0.00115 -0.00136 0.00138
Se6 0.00235 0.00043 0.00067
Se7 0.02098 -0.03081 -0.01613
Se8 0.00165 0.00046 -0.00139
Hf1 0.00039 0.00014 0.00065
Hf2 0.00456 0.00192 -0.00209
Hf3 0.00019 0.00071 0.00165

S12 moved by -0.01500 0.00000 0.00000
S1 0.00069 -0.00030 0.00060
S2 0.00118 -0.00519 -0.00626
S3 0.00141 -0.00067 0.00060
S4 -0.00005 -0.00077 0.00074
S5 -0.00011 0.00035 0.00025
S6 0.00049 0.00047 0.00053
S7 -0.00022 0.00078 0.00062
S8 -0.00029 -0.00065 -0.00132
S9 -0.00029 -0.00028 0.00056
S10 -0.18638 -0.01236 0.07531
S11 -0.00044 -0.00062 0.00046
S12 0.24855 -0.03560 -0.03460
S13 -0.00004 0.00033 -0.00004
S14 -0.00079 -0.00183 -0.00047
S15 0.00163 0.00088 0.00047
S16 -0.00047 -0.00017 0.00023
S17 -0.00334 -0.00022 0.00290
S18 -0.00134 0.00085 0.00025
S19 0.00143 0.00030 0.00062
S20 -0.00062 0.00044 -0.00032
S21 -0.00115 -0.00039 -0.00035
S22 0.00090 0.00088 0.00220
S23 -0.04017 0.02183 -0.05332
S24 -0.00025 -0.00078 -0.00073
Ca1 0.00058 0.00023 -0.00128
Ca2 -0.00137 -0.00076 -0.00194
Se1 0.00020 -0.00121 -0.00070
Se2 -0.00055 -0.00046 -0.00048
Se3 0.00064 0.00080 -0.00004
Se4 -0.00069 0.00094 -0.00154
Se5 -0.00109 0.00036 0.00173
Se6 0.00047 0.00098 0.00104
Se7 -0.01782 0.03105 0.01354
Se8 0.00311 0.00182 -0.00054
Hf1 0.00048 0.00014 -0.00084
Hf2 -0.00373 -0.00077 0.00311
Hf3 -0.00057 -0.00040 -0.00097

S12 moved by 0.00403 0.01445 0.00001
S1 0.00184 0.00056 0.00105
S2 -0.00902 -0.00275 0.00017
S3 0.00093 -0.00109 -0.00157
S4 0.00008 -0.00065 0.00066
S5 -0.00009 0.00029 0.00017
S6 0.00057 0.00046 0.00028
S7 -0.00013 0.00109 0.00069
S8 0.00089 -0.00014 -0.00024
S9 -0.00019 -0.00034 0.00026
S10 0.06693 0.02112 -0.02722
S11 -0.00039 -0.00063 0.00001
S12 -0.03193 -0.06572 0.06053
S13 0.00154 0.00085 -0.00068
S14 0.00166 -0.00043 0.00035
S15 -0.00139 0.00274 -0.00213
S16 -0.00078 0.00009 0.00004
S17 -0.00216 0.00033 0.00349
S18 0.00034 -0.00009 -0.00036
S19 0.00061 0.00027 0.00088
S20 -0.00095 0.00021 -0.00069
S21 -0.00112 -0.00014 -0.00028
S22 -0.00066 0.00024 0.00213
S23 -0.01060 0.02693 -0.02249
S24 0.00059 -0.00036 -0.00047
Ca1 0.00091 -0.00003 -0.00108
Ca2 0.00036 0.00132 -0.00328
Se1 0.00062 -0.00149 -0.00116
Se2 -0.00057 -0.00048 -0.00059
Se3 0.00058 0.00057 -0.00017
Se4 -0.00052 0.00072 -0.00179
Se5 -0.00159 0.00068 0.00116
Se6 0.00023 0.00082 0.00077
Se7 -0.01275 0.00998 0.00121
Se8 0.00167 0.00113 -0.00338
Hf1 0.00037 0.00005 -0.00074
Hf2 -0.00408 0.00473 -0.00575
Hf3 -0.00179 -0.00085 0.00024

S12 moved by -0.00403 -0.01445 -0.00001
S1 0.00119 0.00043 0.00076
S2 0.00540 0.00204 -0.00399
S3 0.00014 0.00031 0.00033
S4 -0.00012 -0.00098 -0.00006
S5 0.00001 0.00057 -0.00008
S6 0.00052 0.00036 0.00050
S7 -0.00029 0.00034 0.00063
S8 -0.00118 -0.00149 -0.00113
S9 -0.00012 -0.00070 -0.00061
S10 -0.06509 -0.02055 0.02855
S11 -0.00022 -0.00069 0.00018
S12 0.02961 0.06628 -0.06243
S13 0.00028 -0.00127 0.00026
S14 -0.00193 -0.00101 -0.00028
S15 0.00094 -0.00333 0.00375
S16 -0.00066 -0.00148 -0.00042
S17 -0.00341 -0.00081 0.00266
S18 -0.00024 0.00037 0.00051
S19 0.00071 0.00037 0.00013
S20 -0.00141 0.00100 -0.00011
S21 -0.00147 -0.00083 -0.00062
S22 0.00016 -0.00021 0.00120
S23 0.01156 -0.02599 0.02226
S24 -0.00038 -0.00081 -0.00019
Ca1 -0.00021 0.00069 -0.00082
Ca2 -0.00236 -0.00059 0.00308
Se1 0.00001 -0.00160 0.00012
Se2 0.00002 0.00042 0.00013
Se3 0.00073 0.00081 0.00000
Se4 -0.00073 0.00061 -0.00205
Se5 -0.00058 -0.00170 0.00193
Se6 0.00261 0.00063 0.00094
Se7 0.01663 -0.01028 -0.00413
Se8 0.00310 0.00123 0.00149
Hf1 0.00049 0.00023 0.00051
Hf2 0.00484 -0.00360 0.00661
Hf3 0.00145 0.00121 0.00043

S12 moved by 0.00015 0.00327 0.01464
S1 0.00121 0.00027 0.00067
S2 -0.00516 -0.00764 -0.00140
S3 -0.00020 0.00097 -0.00162
S4 -0.00008 -0.00120 -0.00061
S5 0.00028 0.00066 -0.00039
S6 0.00070 0.00016 0.00021
S7 -0.00012 0.00085 0.00044
S8 0.00044 0.00086 -0.00036
S9 -0.00010 -0.00077 -0.00104
S10 -0.05825 -0.00900 0.04727
S11 -0.00023 -0.00064 -0.00077
S12 0.03645 0.03629 -0.16263
S13 -0.00048 0.00039 0.00090
S14 0.00109 -0.00114 -0.00152
S15 -0.00052 0.00077 -0.00064
S16 -0.00122 -0.00150 -0.00222
S17 -0.00035 0.00144 0.00245
S18 -0.00126 0.00039 -0.00034
S19 0.00100 0.00029 0.00068
S20 -0.00068 0.00123 -0.00065
S21 -0.00117 -0.00042 -0.00018
S22 -0.00067 0.00084 0.00089
S23 0.04182 -0.03383 0.10464
S24 -0.00003 -0.00056 -0.00004
Ca1 0.00028 0.00027 0.00017
Ca2 -0.00093 0.00095 0.00511
Se1 0.00088 -0.00175 -0.00100
Se2 -0.00088 0.00009 -0.00024
Se3 0.00068 0.00045 -0.00022
Se4 -0.00182 -0.00007 -0.00229
Se5 -0.00143 -0.00107 0.00257
Se6 0.00089 -0.00010 0.00067
Se7 -0.01394 0.02976 0.00734
Se8 0.00225 -0.00116 0.00249
Hf1 0.00045 0.00014 0.00267
Hf2 0.00143 -0.01649 -0.00254
Hf3 -0.00032 0.00025 0.00154

S12 moved by -0.00015 -0.00327 -0.01464
S1 0.00179 0.00070 0.00112
S2 0.00187 0.00628 -0.00257
S3 0.00119 -0.00175 0.00032
S4 0.00003 -0.00044 0.00119
S5 -0.00034 0.00021 0.00045
S6 0.00041 0.00065 0.00056
S7 -0.00030 0.00060 0.00086
S8 -0.00070 -0.00243 -0.00098
S9 -0.00021 -0.00028 0.00066
S10 0.05686 0.00886 -0.04483
S11 -0.00037 -0.00068 0.00091
S12 -0.03286 -0.03888 0.16699
S13 0.00238 -0.00084 -0.00133
S14 -0.00149 -0.00031 0.00165
S15 0.00007 -0.00116 0.00216
S16 -0.00021 0.00014 0.00181
S17 -0.00513 -0.00187 0.00369
S18 0.00135 -0.00011 0.00050
S19 0.00034 0.00034 0.00031
S20 -0.00169 -0.00003 -0.00019
S21 -0.00141 -0.00057 -0.00072
S22 0.00016 -0.00079 0.00238
S23 -0.04333 0.03931 -0.11167
S24 0.00022 -0.00061 -0.00063
Ca1 0.00045 0.00037 -0.00202
Ca2 -0.00119 -0.00015 -0.00520
Se1 -0.00023 -0.00133 -0.00006
Se2 0.00031 -0.00010 -0.00019
Se3 0.00062 0.00091 0.00004
Se4 0.00051 0.00136 -0.00157
Se5 -0.00077 0.00004 0.00052
Se6 0.00193 0.00150 0.00101
Se7 0.01733 -0.03028 -0.01051
Se8 0.00252 0.00343 -0.00430
Hf1 0.00041 0.00015 -0.00280
Hf2 -0.00041 0.01773 0.00326
Hf3 -0.00013 0.00004 -0.00080

S13 moved by 0.01500 0.00000 0.00000
S1 0.00150 0.00025 0.00113
S2 -0.00245 -0.00160 -0.00032
S3 0.00747 0.01338 -0.01211
S4 -0.00012 -0.00072 0.00053
S5 -0.00070 -0.00285 0.00218
S6 0.00198 0.00020 0.00190
S7 0.00072 0.00033 0.00029
S8 0.00083 -0.00196 -0.00246
S9 -0.00010 -0.00055 -0.00015
S10 0.00055 0.00058 0.00071
S11 -0.00048 -0.00079 0.00036
S12 -0.00015 0.00105 -0.00245
S13 -0.10826 -0.03165 0.02502
S14 0.06491 0.01021 -0.04340
S15 -0.00007 -0.00131 -0.00634
S16 -0.00169 -0.00195 -0.00084
S17 -0.00266 -0.00007 0.00288
S18 -0.01528 0.00545 0.00150
S19 0.00252 -0.00047 0.00182
S20 0.00598 0.00021 -0.00466
S21 -0.00128 -0.00038 -0.00058
S22 -0.00026 -0.00022 0.00185
S23 0.00764 -0.00606 -0.00030
S24 -0.00007 -0.00042 -0.00064
Ca1 -0.00064 0.00120 0.00060
Ca2 0.00081 -0.00148 0.00088
Se1 0.00020 -0.00159 -0.00046
Se2 -0.00015 -0.00027 -0.00044
Se3 0.00073 0.00055 0.00010
Se4 -0.00075 0.00066 -0.00165
Se5 -0.00099 -0.00055 0.00173
Se6 0.00115 0.00099 0.00113
Se7 0.00364 0.00118 -0.00090
Se8 0.00257 0.00112 -0.00108
Hf1 -0.00010 0.00115 -0.00014
Hf2 0.02876 0.01042 0.02876
Hf3 0.00422 0.00597 0.00557

S13 moved by -0.01500 0.00000 0.00000
S1 0.00153 0.00073 0.00068
S2 -0.00100 0.00034 -0.00362
S3 -0.00620 -0.01519 0.01061
S4 0.00008 -0.00090 0.00009
S5 0.00060 0.00373 -0.00198
S6 -0.00095 0.00058 -0.00115
S7 -0.00113 0.00107 0.00103
S8 -0.00112 0.00036 0.00108
S9 -0.00021 -0.00048 -0.00019
S10 0.00118 -0.00054 0.00036
S11 -0.00013 -0.00053 -0.00016
S12 -0.00213 0.00029 0.00067
S13 0.10891 0.03351 -0.02902
S14 -0.06694 -0.01365 0.04585
S15 -0.00048 0.00054 0.00787
S16 0.00022 0.00051 0.00046
S17 -0.00289 -0.00038 0.00324
S18 0.01528 -0.00563 -0.00120
S19 -0.00114 0.00116 -0.00071
S20 -0.00828 0.00111 0.00369
S21 -0.00130 -0.00059 -0.00032
S22 -0.00024 0.00026 0.00145
S23 -0.00673 0.00722 0.00032
S24 0.00028 -0.00070 -0.00007
Ca1 0.00134 -0.00044 -0.00247
Ca2 -0.00273 0.00212 -0.00113
Se1 0.00044 -0.00148 -0.00062
Se2 -0.00042 0.00025 0.00001
Se3 0.00057 0.00082 -0.00027
Se4 -0.00051 0.00065 -0.00216
Se5 -0.00121 -0.00047 0.00136
Se6 0.00168 0.00041 0.00058
Se7 0.00010 -0.00158 -0.00214
Se8 0.00222 0.00118 -0.00079
Hf1 0.00092 -0.00085 -0.00010
Hf2 -0.02528 -0.00801 -0.02643
Hf3 -0.00434 -0.00538 -0.00480

S13 moved by 0.00403 0.01445 0.00001
S1 0.00147 0.00045 0.00104
S2 -0.00118 -0.00197 -0.00269
S3 0.01759 0.18277 0.07154
S4 -0.00007 -0.00084 0.00047
S5 -0.00088 0.00077 -0.00010
S6 0.00056 0.00005 0.00010
S7 0.00061 0.00059 0.00048
S8 0.00008 0.00014 -0.00102
S9 -0.00007 -0.00034 -0.00033
S10 0.00057 -0.00032 0.00011
S11 -0.00004 -0.00101 0.00082
S12 -0.00139 0.00198 -0.00100
S13 -0.05933 -0.22785 -0.03963
S14 0.02544 0.00582 -0.02211
S15 0.00618 0.00360 -0.00509
S16 -0.00003 -0.00121 -0.00003
S17 -0.00278 -0.00001 0.00274
S18 0.00028 0.03066 -0.00172
S19 0.00102 -0.00143 0.00046
S20 0.00135 -0.00116 -0.00175
S21 -0.00121 -0.00043 -0.00052
S22 -0.00021 -0.00009 0.00166
S23 -0.00340 0.00057 -0.00085
S24 -0.00033 -0.00100 0.00003
Ca1 -0.00081 0.00335 -0.00889
Ca2 -0.00010 -0.00021 0.00089
Se1 0.00031 -0.00245 -0.00047
Se2 -0.00046 -0.00009 -0.00039
Se3 0.00065 0.00061 0.00020
Se4 -0.00065 0.00054 -0.00158
Se5 -0.00121 0.00049 0.00137
Se6 0.00173 0.00135 0.00184
Se7 -0.00001 0.00169 -0.00388
Se8 0.00251 0.00116 -0.00090
Hf1 -0.00010 0.00033 -0.00039
Hf2 0.01346 0.00255 0.00900
Hf3 0.00048 0.00092 0.00061

S13 moved by -0.00403 -0.01445 -0.00001
S1 0.00155 0.00054 0.00076
S2 -0.00218 0.00068 -0.00138
S3 -0.01496 -0.17051 -0.06693
S4 0.00002 -0.00079 0.00014
S5 0.00085 0.00006 0.00026
S6 0.00053 0.00078 0.00068
S7 -0.00102 0.00083 0.00081
S8 -0.00036 -0.00168 -0.00031
S9 -0.00024 -0.00069 -0.00002
S10 0.00113 0.00033 0.00094
S11 -0.00055 -0.00033 -0.00062
S12 -0.00088 -0.00063 -0.00085
S13 0.06164 0.21620 0.03156
S14 -0.02808 -0.00865 0.02412
S15 -0.00656 -0.00421 0.00672
S16 -0.00139 -0.00019 -0.00033
S17 -0.00278 -0.00046 0.00338
S18 -0.00038 -0.03100 0.00208
S19 0.00031 0.00196 0.00047
S20 -0.00364 0.00233 0.00091
S21 -0.00138 -0.00055 -0.00038
S22 -0.00028 0.00011 0.00164
S23 0.00430 0.00069 0.00097
S24 0.00054 -0.00016 -0.00074
Ca1 0.00149 -0.00262 0.00680
Ca2 -0.00187 0.00093 -0.00110
Se1 0.00034 -0.00066 -0.00059
Se2 -0.00010 0.00005 -0.00004
Se3 0.00066 0.00077 -0.00038
Se4 -0.00061 0.00077 -0.00223
Se5 -0.00099 -0.00149 0.00169
Se6 0.00108 0.00005 -0.00018
Se7 0.00361 -0.00200 0.00080
Se8 0.00227 0.00117 -0.00095
Hf1 0.00093 -0.00006 0.00017
Hf2 -0.01222 -0.00101 -0.00783
Hf3 -0.00081 -0.00060 -0.00001

S13 moved by 0.00015 0.00327 0.01464
S1 0.00133 0.00027 0.00090
S2 -0.00169 -0.00154 -0.00181
S3 0.00222 0.10637 0.06206
S4 0.00005 -0.00102 0.00033
S5 0.00253 -0.00242 0.00456
S6 0.00380 0.00111 0.00073
S7 -0.00074 0.00053 0.00014
S8 0.00055 0.00037 0.00008
S9 -0.00014 -0.00046 -0.00040
S10 0.00054 -0.00062 -0.00060
S11 -0.00012 -0.00059 0.00035
S12 -0.00143 0.00051 0.00038
S13 0.01965 -0.09393 -0.14979
S14 -0.04710 -0.02109 0.06232
S15 -0.00048 0.00033 0.00618
S16 0.00093 0.00031 0.00006
S17 -0.00251 0.00007 0.00336
S18 0.00344 0.01098 -0.00299
S19 0.00578 0.00283 -0.00008
S20 -0.00001 0.00184 -0.00126
S21 -0.00123 -0.00039 -0.00009
S22 -0.00028 0.00027 0.00190
S23 0.00085 -0.00005 -0.00055
S24 0.00036 -0.00122 -0.00144
Ca1 0.00115 -0.00576 -0.00147
Ca2 -0.00226 0.00202 -0.00046
Se1 0.00042 -0.00198 -0.00058
Se2 -0.00077 0.00044 -0.00047
Se3 0.00079 0.00080 -0.00025
Se4 -0.00066 0.00054 -0.00168
Se5 -0.00101 0.00004 0.00124
Se6 0.00204 0.00133 0.00272
Se7 0.00619 0.00413 0.00634
Se8 0.00264 0.00056 -0.00110
Hf1 0.00050 0.00039 -0.00030
Hf2 0.00887 -0.00081 0.01236
Hf3 -0.00422 -0.00417 -0.00067

S13 moved by -0.00015 -0.00327 -0.01464
S1 0.00169 0.00072 0.00091
S2 -0.00168 0.00028 -0.00227
S3 -0.00073 -0.10278 -0.06263
S4 -0.00009 -0.00060 0.00027
S5 -0.00266 0.00335 -0.00455
S6 -0.00281 -0.00028 0.00002
S7 0.00034 0.00090 0.00115
S8 -0.00083 -0.00195 -0.00142
S9 -0.00018 -0.00058 0.00006
S10 0.00120 0.00067 0.00161
S11 -0.00048 -0.00074 -0.00017
S12 -0.00084 0.00081 -0.00217
S13 -0.01666 0.08964 0.14761
S14 0.04513 0.01858 -0.06154
S15 -0.00009 -0.00099 -0.00456
S16 -0.00240 -0.00171 -0.00044
S17 -0.00305 -0.00054 0.00275
S18 -0.00343 -0.01042 0.00326
S19 -0.00439 -0.00217 0.00109
S20 -0.00231 -0.00065 0.00037
S21 -0.00135 -0.00059 -0.00081
S22 -0.00022 -0.00024 0.00141
S23 -0.00003 0.00135 0.00063
S24 -0.00016 0.00002 0.00077
Ca1 -0.00050 0.00648 -0.00040
Ca2 0.00030 -0.00133 0.00024
Se1 0.00023 -0.00110 -0.00050
Se2 0.00020 -0.00048 0.00004
Se3 0.00051 0.00057 0.00008
Se4 -0.00061 0.00077 -0.00214
Se5 -0.00119 -0.00107 0.00185
Se6 0.00079 0.00007 -0.00104
Se7 -0.00232 -0.00441 -0.00897
Se8 0.00214 0.00175 -0.00076
Hf1 0.00034 -0.00013 0.00006
Hf2 -0.00784 0.00217 -0.01114
Hf3 0.00400 0.00461 0.00133

S14 moved by 0.01500 0.00000 0.00000
S1 0.00137 0.00043 0.00077
S2 -0.00176 0.00000 -0.00232
S3 -0.00267 0.00140 0.01161
S4 -0.00002 -0.00084 -0.00011
S5 0.00042 0.00028 -0.00047
S6 0.00179 0.00043 -0.00043
S7 -0.00067 0.00132 0.00078
S8 0.00110 -0.00070 -0.00115
S9 -0.00043 -0.00043 -0.00036
S10 -0.00007 -0.00104 -0.00008
S11 -0.00007 -0.00069 0.00013
S12 -0.00051 0.00233 0.00002
S13 0.06798 0.01021 -0.05158
S14 -0.11809 0.03758 0.07058
S15 0.00618 0.00466 -0.00266
S16 0.00048 0.00047 -0.00071
S17 -0.00302 -0.00074 0.00313
S18 0.04933 -0.06107 -0.01442
S19 -0.01004 0.00647 -0.00798
S20 0.00007 -0.00206 0.00108
S21 -0.00134 -0.00054 -0.00052
S22 -0.00025 -0.00012 0.00164
S23 0.00308 0.00039 0.00021
S24 0.00073 -0.00257 0.00131
Ca1 0.00105 0.00097 -0.00397
Ca2 -0.00194 0.00066 -0.00090
Se1 0.00040 -0.00139 -0.00056
Se2 -0.00001 -0.00010 -0.00012
Se3 0.00059 0.00085 -0.00027
Se4 -0.00069 0.00057 -0.00253
Se5 -0.00129 -0.00049 0.00175
Se6 0.00129 0.00067 0.00072
Se7 0.00397 -0.00016 0.00018
Se8 0.00227 0.00151 -0.00080
Hf1 0.00100 0.00003 0.00047
Hf2 0.00302 0.00474 -0.00536
Hf3 -0.00325 -0.00304 0.00292

S14 moved by -0.01500 0.00000 0.00000
S1 0.00164 0.00055 0.00104
S2 -0.00160 -0.00125 -0.00171
S3 0.00371 -0.00232 -0.01274
S4 -0.00002 -0.00079 0.00072
S5 -0.00049 0.00058 0.00057
S6 -0.00069 0.00039 0.00121
S7 0.00026 0.00010 0.00054
S8 -0.00144 -0.00081 -0.00016
S9 0.00012 -0.00061 0.00002
S10 0.00181 0.00110 0.00114
S11 -0.00053 -0.00063 0.00006
S12 -0.00174 -0.00106 -0.00186
S13 -0.06387 -0.00870 0.04857
S14 0.11588 -0.04013 -0.06738
S15 -0.00656 -0.00529 0.00423
S16 -0.00191 -0.00186 0.00033
S17 -0.00254 0.00030 0.00297
S18 -0.04967 0.06049 0.01400
S19 0.01127 -0.00574 0.00908
S20 -0.00234 0.00322 -0.00197
S21 -0.00124 -0.00044 -0.00039
S22 -0.00024 0.00015 0.00166
S23 -0.00236 0.00085 -0.00011
S24 -0.00051 0.00139 -0.00196
Ca1 -0.00035 -0.00030 0.00204
Ca2 -0.00001 0.00005 0.00069
Se1 0.00025 -0.00169 -0.00051
Se2 -0.00055 0.00007 -0.00031
Se3 0.00071 0.00052 0.00010
Se4 -0.00057 0.00073 -0.00128
Se5 -0.00091 -0.00054 0.00134
Se6 0.00153 0.00075 0.00099
Se7 -0.00022 -0.00018 -0.00310
Se8 0.00252 0.00080 -0.00107
Hf1 -0.00015 0.00026 -0.00070
Hf2 -0.00210 -0.00336 0.00622
Hf3 0.00293 0.00339 -0.00223

S14 moved by 0.00403 0.01445 0.00001
S1 0.00145 0.00046 0.00117
S2 -0.00121 0.00005 -0.00193
S3 0.00457 0.01075 0.00194
S4 0.00013 -0.00091 0.00054
S5 0.00013 0.00041 -0.00051
S6 0.00077 0.00048 -0.00006
S7 -0.00157 0.00073 0.00200
S8 -0.00290 0.00357 -0.00273
S9 -0.00002 -0.00059 -0.00024
S10 0.00015 -0.00014 0.00042
S11 -0.00019 -0.00051 0.00028
S12 0.00012 0.00109 -0.00109
S13 0.03110 0.00723 -0.03513
S14 0.00281 -0.17245 -0.01500
S15 -0.00019 0.00142 0.00116
S16 0.00065 0.00017 -0.00037
S17 -0.00324 -0.00047 0.00270
S18 -0.05128 0.13252 0.01398
S19 0.01245 0.01316 0.03811
S20 -0.00239 -0.00089 0.00027
S21 -0.00130 -0.00046 -0.00044
S22 -0.00020 -0.00004 0.00184
S23 0.00112 0.00133 0.00013
S24 0.00164 0.00085 -0.00603
Ca1 0.00006 -0.00170 -0.00112
Ca2 -0.00223 0.00106 0.00051
Se1 0.00042 -0.00143 -0.00071
Se2 -0.00028 -0.00016 -0.00034
Se3 0.00076 0.00078 -0.00005
Se4 -0.00050 0.00074 -0.00191
Se5 -0.00121 -0.00062 0.00191
Se6 0.00143 0.00070 0.00053
Se7 0.00222 -0.00010 -0.00254
Se8 0.00231 0.00103 -0.00072
Hf1 0.00111 0.00021 -0.00071
Hf2 0.00482 0.00275 0.00170
Hf3 -0.00151 -0.00103 0.00245

S14 moved by -0.00403 -0.01445 -0.00001
S1 0.00156 0.00052 0.00064
S2 -0.00214 -0.00130 -0.00209
S3 -0.00312 -0.01109 -0.00336
S4 -0.00018 -0.00071 0.00005
S5 -0.00017 0.00045 0.00060
S6 0.00031 0.00034 0.00082
S7 0.00114 0.00070 -0.00074
S8 0.00254 -0.00506 0.00137
S9 -0.00030 -0.00045 -0.00010
S10 0.00154 0.00017 0.00067
S11 -0.00041 -0.00082 -0.00011
S12 -0.00242 0.00021 -0.00077
S13 -0.02720 -0.00592 0.03283
S14 -0.00952 0.17849 0.02081
S15 -0.00009 -0.00201 0.00044
S16 -0.00209 -0.00154 -0.00004
S17 -0.00233 0.00000 0.00340
S18 0.05527 -0.14169 -0.01704
S19 -0.01105 -0.01269 -0.03746
S20 0.00015 0.00203 -0.00110
S21 -0.00129 -0.00053 -0.00048
S22 -0.00029 0.00008 0.00146
S23 -0.00016 -0.00014 -0.00005
S24 -0.00137 -0.00209 0.00541
Ca1 0.00063 0.00225 -0.00065
Ca2 0.00020 -0.00032 -0.00076
Se1 0.00023 -0.00164 -0.00036
Se2 -0.00027 0.00012 -0.00009
Se3 0.00055 0.00059 -0.00013
Se4 -0.00077 0.00057 -0.00192
Se5 -0.00100 -0.00041 0.00119
Se6 0.00138 0.00071 0.00116
Se7 0.00149 -0.00024 -0.00045
Se8 0.00247 0.00129 -0.00114
Hf1 -0.00024 0.00005 0.00051
Hf2 -0.00418 -0.00128 -0.00083
Hf3 0.00114 0.00133 -0.00170

S14 moved by 0.00015 0.00327 0.01464
S1 0.00140 0.00049 0.00104
S2 -0.00014 0.00002 -0.00137
S3 0.00484 -0.00131 -0.01278
S4 -0.00010 -0.00094 0.00033
S5 0.00015 0.00027 0.00101
S6 0.00015 0.00029 0.00006
S7 -0.00238 0.00137 0.00355
S8 -0.00173 -0.00003 -0.00246
S9 -0.00021 -0.00056 -0.00034
S10 0.00126 0.00051 0.00040
S11 -0.00039 -0.00050 0.00025
S12 -0.00035 0.00086 -0.00263
S13 -0.03887 -0.01014 0.05939
S14 0.07321 -0.07778 -0.10559
S15 -0.00740 -0.00327 0.00054
S16 -0.00081 -0.00148 -0.00060
S17 -0.00298 -0.00076 0.00536
S18 -0.03039 0.06720 0.03202
S19 -0.00643 0.01830 0.02493
S20 0.00038 -0.00157 -0.00059
S21 -0.00121 -0.00039 -0.00042
S22 -0.00035 0.00003 0.00183
S23 0.00093 0.00038 0.00027
S24 0.00434 0.00339 -0.00398
Ca1 0.00005 0.00115 -0.00131
Ca2 -0.00047 -0.00102 0.00040
Se1 0.00040 -0.00216 -0.00040
Se2 -0.00041 -0.00010 -0.00042
Se3 0.00065 0.00059 0.00005
Se4 -0.00059 0.00132 -0.00141
Se5 -0.00131 -0.00026 0.00092
Se6 0.00179 0.00033 0.00054
Se7 0.00269 -0.00035 -0.00274
Se8 0.00199 0.00108 -0.00085
Hf1 0.00129 0.00065 -0.00046
Hf2 -0.00053 0.00212 0.00205
Hf3 0.00150 0.00227 0.00343

S14 moved by -0.00015 -0.00327 -0.01464
S1 0.00162 0.00049 0.00077
S2 -0.00319 -0.00126 -0.00266
S3 -0.00372 0.00062 0.01162
S4 0.00006 -0.00069 0.00028
S5 -0.00023 0.00058 -0.00093
S6 0.00095 0.00052 0.00072
S7 0.00201 0.00004 -0.00227
S8 0.00143 -0.00156 0.00105
S9 -0.00010 -0.00047 -0.00001
S10 0.00047 -0.00048 0.00065
S11 -0.00021 -0.00083 -0.00007
S12 -0.00190 0.00048 0.00079
S13 0.04166 0.01051 -0.06011
S14 -0.07597 0.07910 0.10613
S15 0.00701 0.00261 0.00107
S16 -0.00062 0.00010 0.00020
S17 -0.00260 0.00026 0.00084
S18 0.03132 -0.07001 -0.03179
S19 0.00825 -0.01817 -0.02419
S20 -0.00272 0.00278 -0.00014
S21 -0.00137 -0.00059 -0.00049
S22 -0.00015 0.00000 0.00147
S23 0.00005 0.00084 -0.00016
S24 -0.00424 -0.00459 0.00322
Ca1 0.00066 -0.00051 -0.00054
Ca2 -0.00153 0.00175 -0.00061
Se1 0.00026 -0.00094 -0.00068
Se2 -0.00015 0.00007 -0.00001
Se3 0.00065 0.00079 -0.00022
Se4 -0.00067 0.00002 -0.00241
Se5 -0.00090 -0.00076 0.00214
Se6 0.00103 0.00108 0.00115
Se7 0.00101 0.00002 -0.00026
Se8 0.00277 0.00124 -0.00101
Hf1 -0.00045 -0.00037 0.00025
Hf2 0.00138 -0.00077 -0.00105
Hf3 -0.00186 -0.00188 -0.00273

S15 moved by 0.01500 0.00000 0.00000
S1 0.00098 0.00070 0.00019
S2 -0.00390 -0.00086 -0.00545
S3 0.00659 -0.00281 -0.00931
S4 -0.00010 -0.00018 -0.00042
S5 0.00906 0.00192 -0.00532
S6 0.00787 0.00145 -0.00429
S7 -0.00222 0.00221 0.00012
S8 0.00023 -0.00083 0.00255
S9 -0.00032 -0.00030 -0.00158
S10 0.00141 0.00028 0.00099
S11 0.00127 -0.00040 0.00091
S12 -0.00298 -0.00001 -0.00104
S13 0.00120 0.00629 -0.00193
S14 0.00607 -0.00256 -0.00685
S15 -0.13285 -0.02016 0.00485
S16 0.01338 0.00976 -0.00418
S17 -0.00272 -0.00026 0.00311
S18 -0.00009 -0.00052 0.00178
S19 -0.00010 0.00004 -0.00001
S20 0.00375 0.00521 0.01154
S21 -0.00056 -0.00023 -0.00105
S22 -0.00021 -0.00005 0.00133
S23 0.00244 0.00012 0.00324
S24 0.00005 -0.00093 0.00003
Ca1 0.00971 -0.01048 -0.00105
Ca2 0.01453 -0.01442 -0.00311
Se1 0.00018 -0.00189 -0.00018
Se2 -0.00031 -0.00001 0.00016
Se3 0.00106 0.00028 0.00249
Se4 -0.00049 0.00066 -0.00202
Se5 -0.00131 -0.00018 0.00128
Se6 0.00159 0.00065 0.00070
Se7 0.00160 -0.00136 -0.00026
Se8 0.00209 0.00129 -0.00080
Hf1 0.00144 -0.00200 0.00333
Hf2 0.01813 0.00225 0.00474
Hf3 0.04352 0.02733 0.00552

S15 moved by -0.01500 0.00000 0.00000
S1 0.00203 0.00027 0.00161
S2 0.00045 -0.00037 0.00127
S3 -0.00557 0.00212 0.00823
S4 0.00005 -0.00141 0.00105
S5 -0.00888 -0.00106 0.00532
S6 -0.00674 -0.00066 0.00503
S7 0.00178 -0.00084 0.00119
S8 -0.00057 -0.00083 -0.00394
S9 0.00000 -0.00073 0.00123
S10 0.00031 -0.00023 0.00007
S11 -0.00188 -0.00092 -0.00075
S12 0.00070 0.00138 -0.00079
S13 0.00079 -0.00684 0.00141
S14 -0.00667 0.00108 0.00724
S15 0.13025 0.01647 -0.00280
S16 -0.01467 -0.01108 0.00376
S17 -0.00284 -0.00020 0.00302
S18 0.00016 0.00084 -0.00166
S19 0.00144 0.00058 0.00102
S20 -0.00601 -0.00400 -0.01218
S21 -0.00203 -0.00075 0.00014
S22 -0.00029 0.00009 0.00196
S23 -0.00153 0.00109 -0.00325
S24 0.00015 -0.00025 -0.00069
Ca1 -0.00983 0.01202 -0.00109
Ca2 -0.01620 0.01445 0.00272
Se1 0.00047 -0.00119 -0.00089
Se2 -0.00026 -0.00002 -0.00059
Se3 0.00023 0.00110 -0.00267
Se4 -0.00077 0.00065 -0.00179
Se5 -0.00089 -0.00085 0.00182
Se6 0.00123 0.00077 0.00101
Se7 0.00207 0.00099 -0.00274
Se8 0.00270 0.00101 -0.00107
Hf1 -0.00056 0.00227 -0.00351
Hf2 -0.01723 -0.00085 -0.00374
Hf3 -0.04140 -0.02412 -0.00492

S15 moved by 0.00403 0.01445 0.00001
S1 0.00114 0.00063 0.00017
S2 -0.00446 0.00026 -0.00418
S3 -0.00045 -0.00187 0.00142
S4 0.00012 0.00224 0.00155
S5 0.00128 -0.00211 -0.00174
S6 0.00512 0.00018 -0.00439
S7 0.00129 0.01216 -0.00303
S8 0.00608 0.00569 0.01226
S9 0.00019 0.00060 0.00036
S10 0.00176 0.00045 -0.00043
S11 0.00033 -0.00101 -0.00087
S12 -0.00267 0.00378 -0.00068
S13 0.00009 0.00569 -0.00092
S14 0.00629 -0.00084 -0.00483
S15 -0.05518 -0.11180 -0.00351
S16 0.00878 0.01464 -0.00419
S17 -0.00256 -0.00012 0.00300
S18 -0.00080 -0.00124 0.00094
S19 0.00016 0.00037 0.00048
S20 -0.00137 0.00242 0.00518
S21 -0.00112 -0.00043 -0.00054
S22 -0.00028 0.00011 0.00089
S23 -0.00080 0.00139 -0.00821
S24 0.00110 -0.00101 -0.00261
Ca1 -0.01024 0.01118 -0.00383
Ca2 -0.00948 0.01130 -0.00033
Se1 0.00027 -0.00156 -0.00023
Se2 -0.00024 0.00020 0.00013
Se3 0.00055 0.00075 0.00032
Se4 -0.00067 0.00071 -0.00200
Se5 -0.00113 -0.00047 0.00112
Se6 0.00153 0.00049 0.00073
Se7 0.00244 -0.00197 0.00020
Se8 0.00236 0.00097 -0.00112
Hf1 -0.00008 -0.00194 0.00462
Hf2 0.00892 0.01470 0.00733
Hf3 0.04172 0.03545 0.00696

S15 moved by -0.00403 -0.01445 -0.00001
S1 0.00187 0.00035 0.00163
S2 0.00102 -0.00151 -0.00001
S3 0.00159 0.00108 -0.00274
S4 -0.00015 -0.00387 -0.00096
S5 -0.00138 0.00293 0.00182
S6 -0.00399 0.00062 0.00513
S7 -0.00167 -0.01055 0.00425
S8 -0.00626 -0.00712 -0.01338
S9 -0.00050 -0.00163 -0.00072
S10 -0.00004 -0.00040 0.00149
S11 -0.00092 -0.00031 0.00106
S12 0.00048 -0.00252 -0.00104
S13 0.00177 -0.00614 0.00050
S14 -0.00671 -0.00062 0.00502
S15 0.05071 0.10936 0.00547
S16 -0.01013 -0.01589 0.00376
S17 -0.00301 -0.00034 0.00313
S18 0.00088 0.00154 -0.00076
S19 0.00115 0.00025 0.00050
S20 -0.00105 -0.00128 -0.00598
S21 -0.00145 -0.00055 -0.00038
S22 -0.00021 -0.00009 0.00241
S23 0.00169 -0.00012 0.00826
S24 -0.00090 -0.00019 0.00192
Ca1 0.01057 -0.01044 0.00183
Ca2 0.00807 -0.01111 -0.00004
Se1 0.00038 -0.00153 -0.00085
Se2 -0.00033 -0.00023 -0.00056
Se3 0.00077 0.00063 -0.00047
Se4 -0.00059 0.00060 -0.00182
Se5 -0.00108 -0.00054 0.00198
Se6 0.00129 0.00092 0.00097
Se7 0.00123 0.00162 -0.00318
Se8 0.00242 0.00134 -0.00074
Hf1 0.00094 0.00222 -0.00481
Hf2 -0.00795 -0.01350 -0.00633
Hf3 -0.03852 -0.03297 -0.00635

S15 moved by 0.00015 0.00327 0.01464
S1 0.00215 0.00062 0.00190
S2 0.00304 -0.00156 0.00903
S3 -0.00684 0.00213 0.00341
S4 -0.00070 0.00213 0.00277
S5 -0.00089 -0.00106 0.00179
S6 -0.00871 -0.00310 0.00435
S7 0.00054 -0.00286 -0.00023
S8 0.00778 0.00580 0.00486
S9 0.00011 -0.00031 0.00043
S10 0.00094 -0.00016 0.00029
S11 -0.00087 -0.00091 0.00092
S12 -0.00108 -0.00167 -0.00158
S13 -0.00623 -0.00328 0.00604
S14 -0.00240 0.00066 -0.00122
S15 -0.00178 -0.02980 -0.11275
S16 0.00075 0.00111 -0.00037
S17 -0.00283 -0.00035 0.00331
S18 0.00111 0.00054 -0.00011
S19 0.00004 0.00043 0.00086
S20 0.00388 0.00716 0.00264
S21 -0.00059 -0.00044 -0.00162
S22 -0.00044 -0.00005 0.00219
S23 0.00326 -0.00409 0.00576
S24 -0.00121 -0.00036 0.00077
Ca1 -0.00100 0.00174 0.00271
Ca2 -0.00510 0.00445 0.00276
Se1 0.00064 -0.00113 -0.00119
Se2 -0.00014 -0.00040 -0.00122
Se3 0.00238 0.00033 0.00321
Se4 -0.00088 0.00061 -0.00170
Se5 -0.00106 -0.00067 0.00183
Se6 0.00114 0.00082 0.00163
Se7 0.00209 0.00024 0.00050
Se8 0.00285 0.00110 -0.00128
Hf1 -0.00041 0.00079 -0.00086
Hf2 -0.00346 0.00830 0.05009
Hf3 0.01394 0.01327 0.01009

S15 moved by -0.00015 -0.00327 -0.01464
S1 0.00087 0.00035 -0.00007
S2 -0.00634 0.00030 -0.01284
S3 0.00772 -0.00283 -0.00454
S4 0.00066 -0.00383 -0.00221
S5 0.00076 0.00193 -0.00167
S6 0.00994 0.00397 -0.00365
S7 -0.00099 0.00422 0.00160
S8 -0.00790 -0.00719 -0.00612
S9 -0.00043 -0.00072 -0.00076
S10 0.00079 0.00021 0.00078
S11 0.00028 -0.00041 -0.00072
S12 -0.00117 0.00295 -0.00024
S13 0.00803 0.00282 -0.00650
S14 0.00201 -0.00208 0.00134
S15 0.00142 0.02934 0.10957
S16 -0.00229 -0.00265 0.00003
S17 -0.00274 -0.00011 0.00282
S18 -0.00103 -0.00025 0.00028
S19 0.00128 0.00019 0.00012
S20 -0.00616 -0.00589 -0.00347
S21 -0.00200 -0.00053 0.00072
S22 -0.00005 0.00008 0.00113
S23 -0.00230 0.00525 -0.00568
S24 0.00140 -0.00079 -0.00141
Ca1 0.00179 -0.00119 -0.00453
Ca2 0.00315 -0.00382 -0.00289
Se1 0.00002 -0.00195 0.00011
Se2 -0.00042 0.00036 0.00077
Se3 -0.00113 0.00105 -0.00344
Se4 -0.00038 0.00070 -0.00212
Se5 -0.00115 -0.00035 0.00128
Se6 0.00168 0.00059 0.00009
Se7 0.00161 -0.00060 -0.00342
Se8 0.00194 0.00121 -0.00058
Hf1 0.00128 -0.00052 0.00057
Hf2 0.00421 -0.00682 -0.04470
Hf3 -0.01436 -0.01299 -0.00962

S16 moved by 0.01500 0.00000 0.00000
S1 0.00037 -0.00061 0.00001
S2 -0.00152 -0.00028 -0.00234
S3 0.00225 -0.00175 0.00075
S4 0.00060 -0.00378 0.00314
S5 -0.00458 0.00057 0.00172
S6 0.00151 0.00458 0.00498
S7 0.02165 0.00228 0.00792
S8 0.00404 0.00278 -0.00566
S9 0.00056 0.00287 -0.00651
S10 0.00102 0.00014 0.00067
S11 0.00490 -0.00496 -0.00724
S12 -0.00138 0.00066 -0.00145
S13 -0.00003 0.00076 0.00129
S14 0.00104 0.00040 -0.00028
S15 0.01380 0.00559 0.00091
S16 -0.12234 -0.05755 -0.00265
S17 -0.00273 0.00001 0.00329
S18 0.00039 -0.00024 -0.00006
S19 0.00797 0.00205 0.00254
S20 -0.00059 0.00137 -0.00318
S21 -0.00184 -0.00122 -0.00082
S22 -0.00053 -0.00072 0.00439
S23 -0.00005 0.00136 0.00030
S24 0.00104 0.00422 0.00070
Ca1 0.01223 -0.00683 -0.00541
Ca2 0.00032 -0.00052 -0.00022
Se1 -0.00009 -0.00191 -0.00011
Se2 0.00021 -0.00015 -0.00046
Se3 0.00113 0.00256 -0.00114
Se4 -0.00057 0.00070 -0.00209
Se5 -0.00097 -0.00043 0.00139
Se6 0.00135 0.00086 0.00082
Se7 0.00180 -0.00025 -0.00195
Se8 0.00247 0.00086 -0.00099
Hf1 0.01555 0.00701 0.00976
Hf2 -0.00175 -0.00214 0.00208
Hf3 0.04273 0.04170 -0.00409

S16 moved by -0.01500 0.00000 0.00000
S1 0.00269 0.00161 0.00188
S2 -0.00186 -0.00097 -0.00170
S3 -0.00117 0.00094 -0.00198
S4 -0.00063 0.00210 -0.00249
S5 0.00458 0.00035 -0.00163
S6 -0.00040 -0.00374 -0.00422
S7 -0.02251 -0.00092 -0.00680
S8 -0.00434 -0.00437 0.00437
S9 -0.00090 -0.00390 0.00613
S10 0.00070 -0.00009 0.00040
S11 -0.00555 0.00358 0.00738
S12 -0.00089 0.00065 -0.00041
S13 0.00188 -0.00118 -0.00171
S14 -0.00136 -0.00179 0.00041
S15 -0.01425 -0.00623 0.00073
S16 0.12184 0.06018 0.00223
S17 -0.00284 -0.00046 0.00284
S18 -0.00030 0.00054 0.00025
S19 -0.00647 -0.00137 -0.00146
S20 -0.00177 -0.00022 0.00238
S21 -0.00075 0.00024 -0.00008
S22 0.00005 0.00077 -0.00105
S23 0.00100 -0.00017 -0.00025
S24 -0.00079 -0.00534 -0.00143
Ca1 -0.01048 0.00664 0.00337
Ca2 -0.00230 0.00116 0.00006
Se1 0.00074 -0.00117 -0.00097
Se2 -0.00077 0.00012 0.00001
Se3 0.00017 -0.00118 0.00094
Se4 -0.00070 0.00061 -0.00172
Se5 -0.00124 -0.00059 0.00172
Se6 0.00147 0.00055 0.00090
Se7 0.00189 -0.00011 -0.00102
Se8 0.00232 0.00144 -0.00088
Hf1 -0.01467 -0.00682 -0.01031
Hf2 0.00257 0.00348 -0.00114
Hf3 -0.04496 -0.04432 0.00525

S16 moved by 0.00403 0.01445 0.00001
S1 -0.00041 -0.00086 -0.00127
S2 -0.00147 -0.00013 -0.00240
S3 0.00049 0.00006 -0.00108
S4 0.00060 0.00171 -0.00660
S5 0.00345 0.01548 0.00765
S6 0.00205 0.01092 0.00646
S7 0.00547 0.00020 0.00458
S8 0.00146 0.00075 -0.00417
S9 -0.00023 0.00531 -0.00896
S10 0.00101 -0.00006 0.00082
S11 -0.00072 -0.00195 0.00063
S12 -0.00170 0.00159 -0.00208
S13 -0.00051 -0.00014 0.00123
S14 0.00127 0.00013 -0.00094
S15 0.01348 0.01368 -0.00018
S16 -0.08803 -0.16465 0.00227
S17 -0.00258 -0.00001 0.00317
S18 0.00072 -0.00051 0.00078
S19 0.00469 0.00080 0.00042
S20 0.00182 0.00281 -0.00481
S21 -0.00127 -0.00033 -0.00100
S22 -0.00094 -0.00084 0.00403
S23 -0.00059 0.00457 0.00412
S24 0.00272 0.00067 -0.00047
Ca1 -0.00782 0.01134 -0.00060
Ca2 0.00092 0.02400 -0.00288
Se1 -0.00051 -0.00220 0.00031
Se2 -0.00018 -0.00016 0.00017
Se3 0.00113 0.00070 -0.00026
Se4 -0.00048 0.00062 -0.00219
Se5 -0.00081 -0.00038 0.00141
Se6 0.00174 0.00083 0.00075
Se7 0.00195 -0.00011 -0.00204
Se8 0.00203 0.00106 -0.00114
Hf1 0.01142 0.01816 0.00856
Hf2 -0.00125 -0.00274 0.00348
Hf3 0.05107 0.05967 -0.00773

S16 moved by -0.00403 -0.01445 -0.00001
S1 0.00344 0.00186 0.00314
S2 -0.00190 -0.00112 -0.00163
S3 0.00054 -0.00083 -0.00018
S4 -0.00065 -0.00338 0.00714
S5 -0.00351 -0.01496 -0.00771
S6 -0.00097 -0.01026 -0.00583
S7 -0.00574 0.00127 -0.00326
S8 -0.00171 -0.00229 0.00284
S9 -0.00007 -0.00629 0.00843
S10 0.00070 0.00010 0.00026
S11 -0.00001 0.00071 -0.00033
S12 -0.00057 -0.00026 0.00022
S13 0.00238 -0.00030 -0.00168
S14 -0.00161 -0.00154 0.00107
S15 -0.01412 -0.01443 0.00184
S16 0.09094 0.16511 -0.00318
S17 -0.00298 -0.00044 0.00296
S18 -0.00063 0.00080 -0.00055
S19 -0.00336 -0.00020 0.00057
S20 -0.00421 -0.00165 0.00403
S21 -0.00130 -0.00063 0.00010
S22 0.00047 0.00087 -0.00062
S23 0.00152 -0.00333 -0.00398
S24 -0.00248 -0.00179 -0.00023
Ca1 0.00879 -0.01075 -0.00122
Ca2 -0.00265 -0.02094 0.00251
Se1 0.00114 -0.00089 -0.00136
Se2 -0.00040 0.00013 -0.00060
Se3 0.00016 0.00063 0.00011
Se4 -0.00078 0.00069 -0.00163
Se5 -0.00139 -0.00064 0.00169
Se6 0.00108 0.00058 0.00096
Se7 0.00174 -0.00024 -0.00093
Se8 0.00276 0.00124 -0.00073
Hf1 -0.01064 -0.01774 -0.00893
Hf2 0.00210 0.00405 -0.00257
Hf3 -0.05609 -0.06313 0.00932

S16 moved by 0.00015 0.00327 0.01464
S1 0.00530 0.00187 0.00613
S2 -0.00158 -0.00065 -0.00065
S3 0.00171 -0.00166 -0.00025
S4 -0.00075 -0.00615 0.00221
S5 0.00259 0.00158 0.00051
S6 0.00403 0.00915 0.00254
S7 0.00816 0.00185 0.00067
S8 -0.00230 -0.00564 0.00192
S9 -0.00028 -0.00511 0.00239
S10 0.00090 -0.00033 0.00086
S11 -0.00882 0.00444 0.00642
S12 -0.00167 0.00122 -0.00325
S13 0.00001 0.00009 0.00023
S14 -0.00040 -0.00060 -0.00055
S15 -0.00160 -0.00033 0.00107
S16 -0.01689 -0.03169 -0.08402
S17 -0.00270 0.00002 0.00313
S18 0.00044 -0.00024 0.00002
S19 0.00297 0.00011 -0.00127
S20 -0.00624 -0.00071 0.00145
S21 -0.00093 -0.00001 0.00023
S22 0.00019 0.00019 0.00723
S23 -0.00022 0.00415 0.00382
S24 -0.00015 0.00165 0.00051
Ca1 -0.00551 0.00413 0.00662
Ca2 -0.00063 0.00279 0.00439
Se1 0.00069 -0.00142 -0.00094
Se2 -0.00079 0.00008 -0.00076
Se3 -0.00010 -0.00103 0.00043
Se4 -0.00099 0.00059 -0.00174
Se5 -0.00115 -0.00046 0.00161
Se6 0.00098 0.00085 0.00130
Se7 0.00124 -0.00043 -0.00142
Se8 0.00319 0.00023 -0.00139
Hf1 0.00555 0.00505 0.03470
Hf2 0.00209 0.00242 0.00103
Hf3 0.01369 0.01404 0.00482

S16 moved by -0.00015 -0.00327 -0.01464
S1 -0.00239 -0.00094 -0.00446
S2 -0.00181 -0.00060 -0.00340
S3 -0.00064 0.00086 -0.00099
S4 0.00070 0.00461 -0.00160
S5 -0.00268 -0.00063 -0.00038
S6 -0.00300 -0.00850 -0.00184
S7 -0.00859 -0.00039 0.00070
S8 0.00200 0.00402 -0.00324
S9 -0.00001 0.00414 -0.00277
S10 0.00082 0.00037 0.00021
S11 0.00845 -0.00588 -0.00640
S12 -0.00060 0.00010 0.00139
S13 0.00183 -0.00051 -0.00065
S14 0.00009 -0.00082 0.00065
S15 0.00132 -0.00019 0.00053
S16 0.01603 0.02993 0.08753
S17 -0.00286 -0.00049 0.00300
S18 -0.00038 0.00053 0.00016
S19 -0.00174 0.00049 0.00223
S20 0.00383 0.00189 -0.00228
S21 -0.00165 -0.00097 -0.00115
S22 -0.00069 -0.00018 -0.00401
S23 0.00114 -0.00283 -0.00369
S24 0.00038 -0.00283 -0.00120
Ca1 0.00620 -0.00341 -0.00849
Ca2 -0.00138 -0.00221 -0.00464
Se1 -0.00005 -0.00166 -0.00014
Se2 0.00024 -0.00012 0.00032
Se3 0.00141 0.00244 -0.00060
Se4 -0.00026 0.00072 -0.00208
Se5 -0.00106 -0.00056 0.00150
Se6 0.00184 0.00056 0.00040
Se7 0.00246 0.00008 -0.00155
Se8 0.00159 0.00209 -0.00047
Hf1 -0.00555 -0.00475 -0.03861
Hf2 -0.00128 -0.00112 0.00001
Hf3 -0.01374 -0.01326 -0.00398

S17 moved by 0.01500 0.00000 0.00000
S1 0.00797 -0.00282 -0.00320
S2 -0.00039 -0.00033 -0.00197
S3 0.00047 -0.00029 -0.00061
S4 0.00129 -0.00066 -0.00049
S5 -0.00004 0.00042 0.00024
S6 0.00060 0.00048 0.00020
S7 -0.00002 0.00068 0.00011
S8 -0.00012 -0.00075 -0.00081
S9 -0.00007 -0.00030 0.00051
S10 0.00021 0.00018 0.00003
S11 -0.00046 -0.00041 0.00182
S12 -0.00057 0.00114 0.00139
S13 0.00104 -0.00025 0.00007
S14 -0.00040 -0.00112 -0.00004
S15 -0.00016 -0.00010 0.00073
S16 -0.00066 -0.00050 -0.00015
S17 -0.08749 -0.06816 0.02334
S18 0.00012 0.00029 -0.00004
S19 0.00059 0.00020 0.00037
S20 -0.00127 0.00059 -0.00038
S21 -0.00165 -0.00153 -0.00018
S22 0.01060 0.00563 0.00091
S23 -0.00018 0.00062 -0.00117
S24 -0.00004 -0.00042 -0.00031
Ca1 0.00026 0.00027 -0.00092
Ca2 -0.00111 0.00049 0.00061
Se1 -0.01014 0.01343 -0.00742
Se2 -0.00009 0.00101 0.00068
Se3 0.00142 0.00193 -0.00095
Se4 0.02196 0.00593 0.01937
Se5 -0.00176 -0.00183 0.00579
Se6 0.00062 0.00471 0.00043
Se7 0.00357 -0.00008 -0.00274
Se8 0.05413 0.04154 -0.03634
Hf1 0.00122 -0.00052 0.00026
Hf2 0.00055 0.00054 0.00032
Hf3 -0.00002 -0.00002 0.00055

S17 moved by -0.01500 0.00000 0.00000
S1 -0.00514 0.00382 0.00525
S2 -0.00300 -0.00089 -0.00209
S3 0.00059 -0.00051 -0.00063
S4 -0.00132 -0.00095 0.00110
S5 -0.00004 0.00043 -0.00014
S6 0.00050 0.00035 0.00057
S7 -0.00040 0.00076 0.00121
S8 -0.00013 -0.00083 -0.00053
S9 -0.00022 -0.00075 -0.00086
S10 0.00154 -0.00016 0.00107
S11 -0.00012 -0.00088 -0.00173
S12 -0.00173 0.00018 -0.00328
S13 0.00081 -0.00018 -0.00050
S14 0.00009 -0.00031 0.00016
S15 -0.00028 -0.00053 0.00092
S16 -0.00077 -0.00088 -0.00023
S17 0.08475 0.07072 -0.01978
S18 -0.00006 -0.00001 0.00021
S19 0.00074 0.00044 0.00062
S20 -0.00110 0.00060 -0.00044
S21 -0.00092 0.00057 -0.00075
S22 -0.01138 -0.00586 0.00262
S23 0.00114 0.00061 0.00126
S24 0.00023 -0.00076 -0.00035
Ca1 0.00044 0.00039 -0.00097
Ca2 -0.00088 0.00023 -0.00085
Se1 0.01088 -0.01671 0.00614
Se2 -0.00049 -0.00106 -0.00113
Se3 -0.00013 -0.00060 0.00078
Se4 -0.02268 -0.00375 -0.02201
Se5 -0.00047 0.00080 -0.00276
Se6 0.00225 -0.00335 0.00126
Se7 0.00020 -0.00023 -0.00029
Se8 -0.05240 -0.04268 0.03599
Hf1 -0.00046 0.00080 -0.00058
Hf2 0.00027 0.00080 0.00061
Hf3 -0.00031 0.00039 0.00012

S17 moved by 0.00403 0.01445 0.00001
S1 -0.00004 -0.00088 0.00247
S2 -0.00135 0.00001 -0.00278
S3 0.00044 -0.00046 -0.00070
S4 0.00142 -0.00041 -0.00054
S5 -0.00001 0.00036 0.00030
S6 0.00053 0.00072 0.00001
S7 -0.00012 0.00089 0.00058
S8 -0.00010 -0.00074 -0.00074
S9 -0.00014 0.00015 0.00070
S10 0.00032 0.00015 -0.00002
S11 -0.00027 -0.00020 0.00162
S12 -0.00097 0.00135 0.00122
S13 0.00111 -0.00004 0.00012
S14 -0.00073 -0.00091 -0.00043
S15 -0.00023 -0.00013 0.00065
S16 -0.00047 -0.00048 0.00003
S17 -0.09101 -0.14459 -0.01861
S18 0.00017 -0.00003 0.00007
S19 0.00054 0.00052 0.00086
S20 -0.00120 0.00064 -0.00045
S21 -0.00157 -0.00035 -0.00111
S22 0.00847 -0.00874 0.00277
S23 -0.00005 0.00057 -0.00109
S24 0.00000 -0.00062 -0.00027
Ca1 0.00028 0.00028 -0.00080
Ca2 -0.00106 0.00052 0.00058
Se1 -0.00775 0.03424 0.00746
Se2 -0.00070 0.00025 0.00055
Se3 0.00125 0.00165 -0.00096
Se4 0.02611 0.03405 0.04025
Se5 -0.00183 -0.00269 0.00911
Se6 0.00319 0.01099 0.00048
Se7 0.00280 -0.00027 -0.00195
Se8 0.06363 0.07486 -0.03880
Hf1 -0.00134 -0.00104 -0.00188
Hf2 0.00065 0.00039 0.00093
Hf3 -0.00001 0.00002 0.00038

S17 moved by -0.00403 -0.01445 -0.00001
S1 0.00299 0.00192 -0.00064
S2 -0.00200 -0.00126 -0.00128
S3 0.00062 -0.00034 -0.00054
S4 -0.00147 -0.00121 0.00114
S5 -0.00007 0.00050 -0.00022
S6 0.00057 0.00010 0.00076
S7 -0.00031 0.00055 0.00073
S8 -0.00016 -0.00084 -0.00061
S9 -0.00015 -0.00120 -0.00106
S10 0.00139 -0.00011 0.00110
S11 -0.00032 -0.00108 -0.00149
S12 -0.00131 -0.00005 -0.00305
S13 0.00075 -0.00039 -0.00055
S14 0.00040 -0.00050 0.00057
S15 -0.00021 -0.00049 0.00100
S16 -0.00096 -0.00089 -0.00042
S17 0.08897 0.14562 0.01876
S18 -0.00010 0.00031 0.00010
S19 0.00079 0.00012 0.00013
S20 -0.00117 0.00056 -0.00039
S21 -0.00101 -0.00064 0.00024
S22 -0.00910 0.00887 0.00037
S23 0.00101 0.00065 0.00118
S24 0.00019 -0.00056 -0.00039
Ca1 0.00042 0.00037 -0.00108
Ca2 -0.00093 0.00020 -0.00080
Se1 0.00834 -0.03680 -0.00811
Se2 0.00014 -0.00031 -0.00105
Se3 0.00005 -0.00029 0.00075
Se4 -0.02547 -0.03069 -0.04056
Se5 -0.00037 0.00164 -0.00608
Se6 -0.00037 -0.01004 0.00120
Se7 0.00092 -0.00005 -0.00100
Se8 -0.06413 -0.07626 0.03934
Hf1 0.00220 0.00130 0.00162
Hf2 0.00018 0.00095 0.00003
Hf3 -0.00032 0.00033 0.00031

S17 moved by 0.00015 0.00327 0.01464
S1 -0.00277 0.00283 0.00517
S2 -0.00134 -0.00078 -0.00196
S3 0.00077 -0.00041 -0.00071
S4 0.00068 -0.00084 -0.00023
S5 0.00009 0.00035 0.00019
S6 0.00049 0.00070 0.00012
S7 -0.00003 0.00087 0.00084
S8 -0.00024 -0.00080 -0.00056
S9 -0.00002 0.00025 0.00026
S10 0.00172 -0.00036 0.00096
S11 0.00020 -0.00016 0.00042
S12 -0.00097 0.00117 -0.00128
S13 0.00079 -0.00044 0.00021
S14 -0.00020 -0.00110 0.00226
S15 -0.00018 -0.00036 0.00105
S16 -0.00045 -0.00060 -0.00009
S17 0.00050 -0.05685 -0.16169
S18 -0.00018 0.00032 0.00000
S19 0.00085 0.00047 0.00062
S20 -0.00119 0.00054 -0.00044
S21 -0.00173 -0.00103 0.00089
S22 -0.00387 -0.00747 0.00264
S23 0.00029 0.00036 -0.00019
S24 -0.00006 -0.00085 -0.00017
Ca1 0.00049 0.00036 -0.00089
Ca2 -0.00090 0.00039 -0.00002
Se1 -0.00754 0.02454 0.00231
Se2 -0.00128 -0.00060 -0.00052
Se3 0.00131 0.00092 -0.00063
Se4 0.05130 0.05394 0.11624
Se5 -0.00318 -0.00197 0.00464
Se6 0.00447 0.00375 0.00049
Se7 0.00077 -0.00008 -0.00035
Se8 -0.03663 -0.01713 0.03199
Hf1 -0.00222 -0.00108 -0.00159
Hf2 0.00039 0.00088 0.00007
Hf3 -0.00013 0.00026 -0.00002

S17 moved by -0.00015 -0.00327 -0.01464
S1 0.00569 -0.00181 -0.00332
S2 -0.00204 -0.00047 -0.00208
S3 0.00029 -0.00039 -0.00053
S4 -0.00072 -0.00079 0.00082
S5 -0.00016 0.00051 -0.00011
S6 0.00061 0.00012 0.00066
S7 -0.00039 0.00057 0.00047
S8 -0.00001 -0.00078 -0.00078
S9 -0.00026 -0.00131 -0.00062
S10 0.00001 0.00040 0.00011
S11 -0.00080 -0.00117 -0.00024
S12 -0.00131 0.00015 -0.00059
S13 0.00106 0.00003 -0.00065
S14 -0.00012 -0.00029 -0.00221
S15 -0.00026 -0.00026 0.00060
S16 -0.00098 -0.00078 -0.00030
S17 -0.00942 0.05113 0.16166
S18 0.00025 -0.00005 0.00016
S19 0.00048 0.00017 0.00037
S20 -0.00119 0.00065 -0.00039
S21 -0.00085 0.00004 -0.00179
S22 0.00339 0.00733 0.00066
S23 0.00065 0.00086 0.00027
S24 0.00026 -0.00032 -0.00049
Ca1 0.00021 0.00029 -0.00100
Ca2 -0.00109 0.00033 -0.00019
Se1 0.00806 -0.02705 -0.00320
Se2 0.00072 0.00054 0.00008
Se3 -0.00001 0.00045 0.00045
Se4 -0.04880 -0.04767 -0.11379
Se5 0.00101 0.00083 -0.00154
Se6 -0.00164 -0.00233 0.00126
Se7 0.00290 -0.00029 -0.00259
Se8 0.04115 0.01945 -0.03414
Hf1 0.00307 0.00135 0.00136
Hf2 0.00045 0.00045 0.00089
Hf3 -0.00020 0.00009 0.00071

S18 moved by 0.01500 0.00000 0.00000
S1 0.00180 0.00065 0.00104
S2 -0.00172 -0.00108 -0.00165
S3 0.00349 0.00437 -0.00318
S4 0.00004 -0.00074 0.00108
S5 -0.00008 0.00046 0.00021
S6 0.00004 0.00049 0.00097
S7 0.00190 0.00005 -0.00252
S8 0.00365 -0.00610 0.00060
S9 0.00029 -0.00061 0.00042
S10 -0.00065 -0.00071 0.00094
S11 -0.00022 -0.00075 0.00011
S12 0.00026 0.00057 -0.00228
S13 -0.01427 0.00430 0.00242
S14 0.04962 -0.06916 -0.01643
S15 -0.00034 -0.00115 0.00210
S16 -0.00037 -0.00008 0.00008
S17 -0.00269 -0.00011 0.00281
S18 -0.07331 0.07112 -0.01115
S19 0.04602 -0.00377 0.03442
S20 0.00015 0.00072 -0.00111
S21 -0.00118 -0.00040 -0.00019
S22 -0.00014 0.00015 0.00164
S23 0.00178 0.00161 0.00083
S24 -0.01386 -0.00341 -0.00774
Ca1 0.00072 0.00065 0.00045
Ca2 -0.00177 0.00190 0.00076
Se1 0.00026 -0.00149 -0.00051
Se2 -0.00080 0.00021 -0.00040
Se3 0.00067 0.00073 0.00001
Se4 -0.00070 0.00069 -0.00187
Se5 -0.00081 -0.00061 0.00176
Se6 0.00170 0.00026 0.00096
Se7 0.00153 0.00109 -0.00208
Se8 0.00237 0.00075 -0.00093
Hf1 -0.00127 -0.00038 -0.00069
Hf2 -0.00227 -0.00053 0.00147
Hf3 0.00016 0.00031 -0.00236

S18 moved by -0.01500 0.00000 0.00000
S1 0.00121 0.00033 0.00077
S2 -0.00166 -0.00019 -0.00239
S3 -0.00247 -0.00523 0.00199
S4 -0.00009 -0.00088 -0.00048
S5 -0.00001 0.00040 -0.00013
S6 0.00106 0.00033 -0.00019
S7 -0.00229 0.00142 0.00382
S8 -0.00406 0.00441 -0.00195
S9 -0.00062 -0.00042 -0.00077
S10 0.00228 0.00074 0.00008
S11 -0.00038 -0.00058 0.00007
S12 -0.00251 0.00074 0.00038
S13 0.01629 -0.00490 -0.00288
S14 -0.04939 0.06886 0.01697
S15 -0.00009 0.00053 -0.00047
S16 -0.00106 -0.00129 -0.00047
S17 -0.00287 -0.00034 0.00331
S18 0.07253 -0.07163 0.01137
S19 -0.04446 0.00449 -0.03379
S20 -0.00242 0.00045 0.00027
S21 -0.00140 -0.00058 -0.00071
S22 -0.00036 -0.00011 0.00167
S23 -0.00080 -0.00033 -0.00071
S24 0.01407 0.00206 0.00705
Ca1 -0.00002 0.00006 -0.00235
Ca2 -0.00017 -0.00118 -0.00097
Se1 0.00038 -0.00159 -0.00056
Se2 0.00024 -0.00024 -0.00004
Se3 0.00064 0.00064 -0.00019
Se4 -0.00057 0.00062 -0.00194
Se5 -0.00138 -0.00040 0.00135
Se6 0.00110 0.00114 0.00074
Se7 0.00214 -0.00142 -0.00091
Se8 0.00241 0.00154 -0.00093
Hf1 0.00213 0.00065 0.00047
Hf2 0.00305 0.00186 -0.00052
Hf3 -0.00047 0.00003 0.00304

S18 moved by 0.00403 0.01445 0.00001
S1 0.00146 0.00034 0.00055
S2 -0.00230 -0.00097 -0.00196
S3 0.00588 0.00518 -0.00888
S4 -0.00027 -0.00098 0.00025
S5 -0.00003 0.00042 0.00004
S6 0.00041 0.00032 0.00063
S7 -0.00037 0.00055 0.00207
S8 -0.00274 -0.00359 -0.00203
S9 -0.00053 -0.00053 -0.00039
S10 0.00071 -0.00022 0.00104
S11 -0.00036 -0.00054 -0.00010
S12 -0.00145 0.00059 -0.00101
S13 0.00195 0.03083 0.00443
S14 -0.04744 0.13896 0.03145
S15 -0.00092 -0.00176 0.00186
S16 -0.00102 -0.00109 -0.00038
S17 -0.00261 -0.00041 0.00321
S18 0.05126 -0.19201 -0.01614
S19 -0.00704 0.01224 -0.01054
S20 -0.00278 0.00553 0.00136
S21 -0.00130 -0.00044 -0.00031
S22 -0.00033 0.00033 0.00159
S23 0.00354 0.00059 0.00042
S24 -0.00182 0.00025 -0.00416
Ca1 0.00117 0.00152 0.00135
Ca2 0.00107 -0.00142 -0.00203
Se1 -0.00006 -0.00182 -0.00008
Se2 -0.00059 0.00022 -0.00028
Se3 0.00067 0.00055 -0.00007
Se4 -0.00065 0.00072 -0.00250
Se5 -0.00073 -0.00027 0.00148
Se6 0.00144 0.00012 0.00046
Se7 0.00302 0.00027 0.00035
Se8 0.00236 0.00082 -0.00125
Hf1 0.00043 0.00065 0.00072
Hf2 0.00005 0.00365 -0.00047
Hf3 -0.00009 0.00141 -0.00067

S18 moved by -0.00403 -0.01445 -0.00001
S1 0.00155 0.00063 0.00125
S2 -0.00109 -0.00029 -0.00208
S3 -0.00462 -0.00571 0.00751
S4 0.00023 -0.00065 0.00034
S5 -0.00004 0.00043 0.00004
S6 0.00067 0.00049 0.00015
S7 -0.00004 0.00088 -0.00082
S8 0.00247 0.00213 0.00073
S9 0.00021 -0.00050 0.00003
S10 0.00104 0.00026 0.00003
S11 -0.00024 -0.00079 0.00027
S12 -0.00083 0.00072 -0.00083
S13 -0.00050 -0.03036 -0.00488
S14 0.04324 -0.13081 -0.02784
S15 0.00046 0.00111 -0.00016
S16 -0.00045 -0.00032 -0.00001
S17 -0.00295 -0.00006 0.00290
S18 -0.04722 0.18194 0.01284
S19 0.00840 -0.01197 0.01147
S20 0.00050 -0.00444 -0.00221
S21 -0.00130 -0.00054 -0.00061
S22 -0.00016 -0.00031 0.00170
S23 -0.00258 0.00063 -0.00032
S24 0.00197 -0.00151 0.00371
Ca1 -0.00047 -0.00080 -0.00320
Ca2 -0.00303 0.00209 0.00177
Se1 0.00071 -0.00126 -0.00099
Se2 0.00005 -0.00025 -0.00014
Se3 0.00064 0.00082 -0.00011
Se4 -0.00061 0.00060 -0.00133
Se5 -0.00148 -0.00076 0.00161
Se6 0.00138 0.00131 0.00123
Se7 0.00069 -0.00061 -0.00330
Se8 0.00241 0.00150 -0.00061
Hf1 0.00041 -0.00036 -0.00089
Hf2 0.00079 -0.00228 0.00144
Hf3 -0.00021 -0.00099 0.00132

S18 moved by 0.00015 0.00327 0.01464
S1 0.00141 0.00057 0.00051
S2 -0.00184 -0.00084 -0.00208
S3 0.00212 -0.00036 -0.00136
S4 0.00055 -0.00062 -0.00052
S5 -0.00093 0.00070 -0.00030
S6 0.00110 0.00058 0.00097
S7 0.00453 0.00230 -0.00267
S8 -0.00034 -0.00185 -0.00208
S9 -0.00063 -0.00061 -0.00046
S10 0.00103 0.00010 0.00201
S11 -0.00014 -0.00098 -0.00024
S12 -0.00143 0.00025 -0.00119
S13 0.00319 0.00415 -0.00187
S14 -0.02710 0.05431 0.03541
S15 0.00134 -0.00020 0.00068
S16 -0.00096 -0.00011 -0.00047
S17 -0.00286 -0.00026 0.00302
S18 0.00514 -0.05832 -0.10904
S19 0.03785 0.00283 0.05119
S20 -0.00217 0.00307 0.00033
S21 -0.00139 -0.00045 -0.00029
S22 -0.00020 0.00007 0.00146
S23 0.00189 0.00093 0.00035
S24 -0.02946 -0.01409 0.02691
Ca1 0.00180 0.00585 0.00121
Ca2 0.00256 -0.00009 0.00075
Se1 0.00029 -0.00146 -0.00043
Se2 -0.00032 -0.00007 -0.00001
Se3 0.00055 0.00069 -0.00050
Se4 -0.00052 0.00063 -0.00202
Se5 -0.00125 -0.00075 0.00146
Se6 0.00184 0.00034 0.00128
Se7 0.00185 0.00043 -0.00004
Se8 0.00224 0.00112 -0.00100
Hf1 -0.00021 -0.00047 0.00141
Hf2 0.00005 0.00216 -0.00124
Hf3 0.00042 0.00044 -0.00113

S18 moved by -0.00015 -0.00327 -0.01464
S1 0.00161 0.00041 0.00129
S2 -0.00156 -0.00043 -0.00197
S3 -0.00104 -0.00034 0.00006
S4 -0.00058 -0.00103 0.00114
S5 0.00088 0.00013 0.00039
S6 0.00000 0.00021 -0.00020
S7 -0.00506 -0.00071 0.00389
S8 0.00002 0.00028 0.00071
S9 0.00031 -0.00042 0.00009
S10 0.00072 -0.00006 -0.00092
S11 -0.00046 -0.00035 0.00041
S12 -0.00084 0.00106 -0.00063
S13 -0.00156 -0.00465 0.00155
S14 0.02616 -0.05274 -0.03506
S15 -0.00171 -0.00042 0.00095
S16 -0.00049 -0.00130 0.00009
S17 -0.00268 -0.00020 0.00309
S18 -0.00246 0.05647 0.11766
S19 -0.03855 -0.00328 -0.05809
S20 -0.00017 -0.00188 -0.00112
S21 -0.00120 -0.00053 -0.00061
S22 -0.00029 -0.00005 0.00184
S23 -0.00096 0.00029 -0.00026
S24 0.03005 0.01302 -0.02835
Ca1 -0.00110 -0.00518 -0.00311
Ca2 -0.00459 0.00078 -0.00102
Se1 0.00036 -0.00161 -0.00064
Se2 -0.00024 0.00003 -0.00042
Se3 0.00075 0.00068 0.00033
Se4 -0.00075 0.00068 -0.00181
Se5 -0.00097 -0.00029 0.00163
Se6 0.00099 0.00108 0.00044
Se7 0.00183 -0.00077 -0.00289
Se8 0.00254 0.00120 -0.00086
Hf1 0.00108 0.00078 -0.00161
Hf2 0.00076 -0.00079 0.00213
Hf3 -0.00080 -0.00008 0.00187

S19 moved by 0.01500 0.00000 0.00000
S1 0.00116 0.00006 0.00057
S2 -0.00140 -0.00019 -0.00224
S3 0.00091 -0.00001 -0.00105
S4 0.00239 -0.00147 0.00000
S5 0.00045 -0.00083 0.00075
S6 0.00071 -0.00094 0.00037
S7 0.01431 -0.01241 -0.00628
S8 -0.00022 -0.00012 -0.00021
S9 0.00097 -0.00002 -0.00212
S10 0.00226 0.00034 0.00134
S11 0.00008 -0.00082 0.00061
S12 -0.00190 0.00082 -0.00061
S13 0.00274 -0.00036 0.00503
S14 -0.01076 0.01450 -0.01078
S15 -0.00098 -0.00060 0.00025
S16 0.00640 0.00147 0.00162
S17 -0.00286 -0.00034 0.00328
S18 0.04531 -0.02049 0.04383
S19 -0.18011 -0.00406 0.02923
S20 -0.00096 -0.00006 -0.00136
S21 -0.00130 -0.00048 -0.00069
S22 -0.00033 0.00000 0.00192
S23 0.00023 0.00059 -0.00081
S24 0.11029 0.02843 -0.05744
Ca1 -0.00049 0.00019 -0.00228
Ca2 0.00572 -0.00607 0.00000
Se1 0.00002 -0.00183 -0.00017
Se2 -0.00014 -0.00010 -0.00011
Se3 0.00068 0.00064 -0.00024
Se4 -0.00029 0.00071 -0.00232
Se5 -0.00109 -0.00042 0.00146
Se6 0.00142 0.00086 0.00078
Se7 0.00179 -0.00087 -0.00189
Se8 0.00228 0.00121 -0.00108
Hf1 -0.00011 0.00154 0.00000
Hf2 0.00066 0.00044 0.00134
Hf3 0.00216 0.00067 -0.00066

S19 moved by -0.01500 0.00000 0.00000
S1 0.00187 0.00094 0.00125
S2 -0.00197 -0.00105 -0.00180
S3 0.00018 -0.00076 -0.00021
S4 -0.00239 -0.00015 0.00062
S5 -0.00050 0.00167 -0.00066
S6 0.00043 0.00174 0.00045
S7 -0.01426 0.01391 0.00749
S8 -0.00005 -0.00143 -0.00115
S9 -0.00133 -0.00102 0.00177
S10 -0.00052 -0.00029 -0.00028
S11 -0.00069 -0.00052 -0.00044
S12 -0.00038 0.00050 -0.00124
S13 -0.00093 -0.00007 -0.00542
S14 0.01055 -0.01585 0.01082
S15 0.00056 -0.00001 0.00137
S16 -0.00804 -0.00286 -0.00209
S17 -0.00271 -0.00013 0.00285
S18 -0.04518 0.02085 -0.04269
S19 0.17427 0.00275 -0.02318
S20 -0.00139 0.00122 0.00052
S21 -0.00128 -0.00051 -0.00021
S22 -0.00016 0.00002 0.00138
S23 0.00070 0.00062 0.00089
S24 -0.10294 -0.02812 0.05102
Ca1 0.00119 0.00059 0.00047
Ca2 -0.00809 0.00711 -0.00023
Se1 0.00063 -0.00124 -0.00092
Se2 -0.00043 0.00007 -0.00033
Se3 0.00062 0.00074 0.00007
Se4 -0.00097 0.00061 -0.00149
Se5 -0.00112 -0.00060 0.00165
Se6 0.00139 0.00055 0.00093
Se7 0.00189 0.00050 -0.00109
Se8 0.00251 0.00109 -0.00078
Hf1 0.00095 -0.00136 -0.00030
Hf2 0.00014 0.00090 -0.00037
Hf3 -0.00258 -0.00043 0.00133

S19 moved by 0.00403 0.01445 0.00001
S1 0.00110 0.00033 0.00094
S2 -0.00130 -0.00043 -0.00202
S3 0.00131 0.00137 -0.00097
S4 0.00267 -0.00095 0.00056
S5 -0.00155 0.00263 -0.00168
S6 0.00088 0.00142 0.00052
S7 -0.01138 -0.00832 0.00710
S8 -0.00020 0.00047 0.00033
S9 0.00106 -0.00043 -0.00120
S10 0.00117 0.00012 0.00086
S11 -0.00073 -0.00086 0.00022
S12 -0.00132 0.00064 -0.00085
S13 0.00067 -0.00168 0.00397
S14 0.00284 0.01452 0.01266
S15 -0.00069 -0.00027 0.00078
S16 0.00286 -0.00010 0.00010
S17 -0.00292 -0.00003 0.00322
S18 0.00822 0.00771 0.01203
S19 -0.05020 -0.06650 -0.00827
S20 -0.00131 0.00010 -0.00159
S21 -0.00128 -0.00054 -0.00055
S22 -0.00014 0.00025 0.00176
S23 0.00055 0.00037 -0.00049
S24 0.04728 0.03466 -0.02257
Ca1 -0.00008 0.01004 -0.00117
Ca2 -0.00578 0.00311 -0.00186
Se1 0.00032 -0.00158 -0.00051
Se2 -0.00012 -0.00009 -0.00017
Se3 0.00068 0.00057 -0.00002
Se4 -0.00044 0.00062 -0.00192
Se5 -0.00115 -0.00059 0.00155
Se6 0.00129 0.00097 0.00092
Se7 0.00151 -0.00019 -0.00221
Se8 0.00234 0.00101 -0.00089
Hf1 0.00192 0.00116 0.00062
Hf2 0.00021 0.00033 0.00105
Hf3 0.00173 0.00017 -0.00024

S19 moved by -0.00403 -0.01445 -0.00001
S1 0.00192 0.00066 0.00087
S2 -0.00209 -0.00083 -0.00203
S3 -0.00028 -0.00218 -0.00025
S4 -0.00276 -0.00066 0.00003
S5 0.00143 -0.00172 0.00171
S6 0.00022 -0.00060 0.00029
S7 0.01091 0.00956 -0.00603
S8 -0.00006 -0.00205 -0.00169
S9 -0.00142 -0.00059 0.00087
S10 0.00054 -0.00007 0.00020
S11 0.00013 -0.00046 -0.00004
S12 -0.00094 0.00067 -0.00100
S13 0.00124 0.00136 -0.00445
S14 -0.00319 -0.01625 -0.01241
S15 0.00025 -0.00038 0.00090
S16 -0.00432 -0.00134 -0.00047
S17 -0.00264 -0.00044 0.00291
S18 -0.00820 -0.00756 -0.01151
S19 0.05136 0.06934 0.00950
S20 -0.00106 0.00110 0.00078
S21 -0.00130 -0.00044 -0.00036
S22 -0.00035 -0.00022 0.00153
S23 0.00040 0.00086 0.00058
S24 -0.04644 -0.03646 0.02178
Ca1 0.00067 -0.01022 -0.00098
Ca2 0.00378 -0.00255 0.00163
Se1 0.00033 -0.00150 -0.00056
Se2 -0.00045 0.00006 -0.00026
Se3 0.00062 0.00082 -0.00016
Se4 -0.00083 0.00069 -0.00190
Se5 -0.00105 -0.00043 0.00155
Se6 0.00154 0.00043 0.00078
Se7 0.00219 -0.00016 -0.00074
Se8 0.00244 0.00131 -0.00096
Hf1 -0.00110 -0.00091 -0.00087
Hf2 0.00063 0.00098 -0.00010
Hf3 -0.00213 0.00018 0.00089

S19 moved by 0.00015 0.00327 0.01464
S1 0.00111 0.00017 0.00109
S2 -0.00150 -0.00060 -0.00188
S3 -0.00016 -0.00299 0.00092
S4 -0.00134 -0.00077 -0.00130
S5 0.00014 0.00010 0.00007
S6 0.00047 0.00056 0.00012
S7 -0.02024 0.00770 0.01463
S8 0.00048 -0.00150 -0.00025
S9 0.00018 -0.00040 0.00111
S10 0.00114 -0.00010 0.00110
S11 -0.00105 -0.00037 0.00015
S12 -0.00126 0.00106 -0.00082
S13 0.00190 -0.00090 -0.00007
S14 -0.00710 0.04296 0.01942
S15 -0.00077 -0.00015 0.00118
S16 0.00174 -0.00125 -0.00185
S17 -0.00293 0.00023 0.00312
S18 0.03390 -0.01723 0.06334
S19 0.02080 -0.03170 -0.13369
S20 -0.00071 0.00003 -0.00035
S21 -0.00136 -0.00058 -0.00059
S22 -0.00030 0.00015 0.00180
S23 -0.00052 0.00011 0.00012
S24 -0.02880 -0.00072 0.03521
Ca1 0.00058 0.00308 -0.00106
Ca2 -0.00325 -0.00049 0.00043
Se1 0.00036 -0.00170 -0.00062
Se2 0.00008 -0.00003 0.00004
Se3 0.00075 0.00028 -0.00008
Se4 -0.00067 0.00064 -0.00146
Se5 -0.00113 -0.00054 0.00151
Se6 0.00093 0.00078 0.00114
Se7 0.00192 0.00009 -0.00242
Se8 0.00230 0.00106 -0.00067
Hf1 0.00365 0.00111 0.00013
Hf2 0.00064 0.00074 0.00102
Hf3 0.00001 0.00115 -0.00051

S19 moved by -0.00015 -0.00327 -0.01464
S1 0.00190 0.00082 0.00072
S2 -0.00188 -0.00065 -0.00217
S3 0.00124 0.00220 -0.00217
S4 0.00135 -0.00086 0.00192
S5 -0.00021 0.00073 0.00002
S6 0.00065 0.00022 0.00068
S7 0.02027 -0.00608 -0.01346
S8 -0.00075 -0.00009 -0.00111
S9 -0.00054 -0.00063 -0.00152
S10 0.00059 0.00014 -0.00004
S11 0.00046 -0.00098 0.00002
S12 -0.00100 0.00025 -0.00102
S13 -0.00026 0.00048 -0.00040
S14 0.00710 -0.04361 -0.01850
S15 0.00037 -0.00046 0.00046
S16 -0.00306 -0.00008 0.00148
S17 -0.00263 -0.00069 0.00300
S18 -0.03188 0.01816 -0.05533
S19 -0.02511 0.03067 0.12805
S20 -0.00164 0.00117 -0.00048
S21 -0.00123 -0.00040 -0.00032
S22 -0.00019 -0.00012 0.00150
S23 0.00142 0.00112 -0.00002
S24 0.03188 -0.00025 -0.03765
Ca1 0.00012 -0.00252 -0.00085
Ca2 0.00132 0.00117 -0.00062
Se1 0.00029 -0.00137 -0.00045
Se2 -0.00064 0.00000 -0.00048
Se3 0.00055 0.00110 -0.00010
Se4 -0.00060 0.00067 -0.00235
Se5 -0.00107 -0.00049 0.00159
Se6 0.00189 0.00063 0.00056
Se7 0.00176 -0.00045 -0.00055
Se8 0.00249 0.00124 -0.00119
Hf1 -0.00280 -0.00090 -0.00032
Hf2 0.00019 0.00060 -0.00006
Hf3 -0.00035 -0.00078 0.00115

S20 moved by 0.01500 0.00000 0.00000
S1 0.00125 0.00045 0.00059
S2 0.00034 0.00050 -0.00782
S3 0.00923 0.00061 0.00040
S4 0.00011 -0.00053 -0.00005
S5 -0.00095 0.00231 -0.00470
S6 0.00012 -0.00039 -0.00129
S7 -0.00049 0.00114 0.00020
S8 0.09089 -0.09893 0.00706
S9 -0.00028 -0.00030 -0.00036
S10 0.00105 -0.00087 0.00002
S11 -0.00003 -0.00076 0.00021
S12 -0.00169 0.00105 -0.00047
S13 0.00803 0.00037 0.00073
S14 0.00100 -0.00237 0.00200
S15 0.00462 -0.00183 0.00620
S16 -0.00015 0.00229 -0.00604
S17 -0.00286 -0.00022 0.00306
S18 0.00137 -0.00197 -0.00049
S19 0.00087 0.00013 0.00101
S20 -0.18966 0.08936 -0.02318
S21 -0.00121 -0.00053 -0.00066
S22 -0.00034 0.00002 0.00146
S23 -0.00068 0.00139 0.00011
S24 0.00067 -0.00083 -0.00036
Ca1 -0.00164 0.00103 -0.00218
Ca2 -0.00101 -0.00028 -0.00019
Se1 0.00043 -0.00147 -0.00051
Se2 -0.00015 0.00007 -0.00005
Se3 0.00078 0.00063 0.00010
Se4 -0.00052 0.00063 -0.00192
Se5 -0.00118 -0.00021 0.00161
Se6 0.00140 0.00069 0.00092
Se7 0.00279 0.00084 -0.00275
Se8 0.00237 0.00114 -0.00094
Hf1 0.00135 0.00034 0.00213
Hf2 0.05564 0.01540 -0.00523
Hf3 0.01850 -0.00891 0.03138

S20 moved by -0.01500 0.00000 0.00000
S1 0.00177 0.00053 0.00121
S2 -0.00368 -0.00175 0.00381
S3 -0.00794 -0.00143 -0.00166
S4 -0.00016 -0.00109 0.00066
S5 0.00085 -0.00147 0.00477
S6 0.00094 0.00122 0.00207
S7 0.00012 0.00022 0.00111
S8 -0.09426 0.10236 -0.00871
S9 -0.00004 -0.00074 0.00001
S10 0.00067 0.00095 0.00104
S11 -0.00057 -0.00056 -0.00002
S12 -0.00057 0.00026 -0.00135
S13 -0.00623 -0.00083 -0.00121
S14 -0.00140 0.00094 -0.00190
S15 -0.00514 0.00124 -0.00467
S16 -0.00132 -0.00365 0.00562
S17 -0.00270 -0.00024 0.00307
S18 -0.00121 0.00216 0.00066
S19 0.00044 0.00051 -0.00003
S20 0.19418 -0.09175 0.02206
S21 -0.00137 -0.00045 -0.00025
S22 -0.00015 0.00001 0.00185
S23 0.00170 -0.00006 -0.00003
S24 -0.00046 -0.00034 -0.00029
Ca1 0.00233 -0.00037 0.00030
Ca2 -0.00096 0.00099 -0.00005
Se1 0.00022 -0.00161 -0.00056
Se2 -0.00041 -0.00010 -0.00038
Se3 0.00053 0.00074 -0.00027
Se4 -0.00075 0.00069 -0.00190
Se5 -0.00103 -0.00082 0.00148
Se6 0.00143 0.00072 0.00079
Se7 0.00088 -0.00125 -0.00016
Se8 0.00241 0.00116 -0.00092
Hf1 -0.00048 -0.00005 -0.00237
Hf2 -0.05914 -0.01545 0.00679
Hf3 -0.01846 0.00934 -0.03058

S20 moved by 0.00403 0.01445 0.00001
S1 0.00144 0.00034 0.00066
S2 0.00364 0.00111 -0.00687
S3 0.00660 -0.00083 0.00101
S4 0.00003 -0.00048 -0.00017
S5 0.00160 -0.00056 0.00323
S6 0.00045 -0.00031 0.00069
S7 0.00020 0.00165 0.00164
S8 -0.08191 0.08164 -0.00596
S9 -0.00022 -0.00039 -0.00029
S10 0.00075 -0.00027 0.00027
S11 -0.00023 -0.00070 0.00004
S12 -0.00113 0.00032 -0.00011
S13 0.00239 -0.00168 0.00165
S14 -0.00241 -0.00184 -0.00138
S15 0.00552 -0.00013 0.00852
S16 0.00019 0.00217 -0.00358
S17 -0.00281 -0.00019 0.00300
S18 0.00053 0.00447 0.00126
S19 0.00011 -0.00006 0.00015
S20 0.03696 -0.11653 0.01971
S21 -0.00127 -0.00050 -0.00053
S22 -0.00021 0.00003 0.00133
S23 0.00214 0.00431 -0.00021
S24 -0.00019 -0.00056 -0.00059
Ca1 -0.00075 0.00157 -0.00112
Ca2 -0.00015 -0.00054 -0.00034
Se1 0.00019 -0.00163 -0.00018
Se2 -0.00044 0.00020 0.00008
Se3 0.00096 0.00059 0.00010
Se4 -0.00052 0.00065 -0.00195
Se5 -0.00099 -0.00044 0.00167
Se6 0.00162 0.00068 0.00068
Se7 0.00263 0.00083 -0.00421
Se8 0.00228 0.00119 -0.00085
Hf1 0.00014 0.00044 0.00215
Hf2 0.02629 0.01670 -0.00653
Hf3 -0.00342 0.00874 -0.01298

S20 moved by -0.00403 -0.01445 -0.00001
S1 0.00157 0.00064 0.00115
S2 -0.00705 -0.00235 0.00287
S3 -0.00558 0.00011 -0.00229
S4 -0.00007 -0.00113 0.00077
S5 -0.00164 0.00144 -0.00316
S6 0.00065 0.00114 0.00007
S7 -0.00058 -0.00029 -0.00031
S8 0.07824 -0.08149 0.00432
S9 -0.00010 -0.00064 -0.00006
S10 0.00095 0.00033 0.00081
S11 -0.00037 -0.00063 0.00015
S12 -0.00113 0.00098 -0.00178
S13 -0.00057 0.00126 -0.00207
S14 0.00203 0.00056 0.00149
S15 -0.00600 -0.00052 -0.00692
S16 -0.00165 -0.00346 0.00304
S17 -0.00276 -0.00027 0.00313
S18 -0.00041 -0.00432 -0.00111
S19 0.00124 0.00070 0.00084
S20 -0.03446 0.11623 -0.02079
S21 -0.00131 -0.00048 -0.00038
S22 -0.00028 0.00000 0.00198
S23 -0.00121 -0.00322 0.00031
S24 0.00040 -0.00062 -0.00006
Ca1 0.00144 -0.00091 -0.00077
Ca2 -0.00184 0.00125 0.00009
Se1 0.00046 -0.00145 -0.00089
Se2 -0.00011 -0.00023 -0.00051
Se3 0.00035 0.00078 -0.00027
Se4 -0.00074 0.00067 -0.00187
Se5 -0.00122 -0.00058 0.00143
Se6 0.00120 0.00073 0.00103
Se7 0.00104 -0.00119 0.00127
Se8 0.00251 0.00111 -0.00102
Hf1 0.00075 -0.00016 -0.00234
Hf2 -0.02682 -0.01554 0.00778
Hf3 0.00309 -0.00843 0.01411

S20 moved by 0.00015 0.00327 0.01464
S1 0.00168 0.00054 0.00147
S2 -0.01064 -0.00427 0.00116
S3 0.00128 -0.00159 -0.00214
S4 -0.00017 -0.00090 0.00057
S5 -0.00115 0.00214 0.00457
S6 -0.00135 0.00153 0.00223
S7 0.00399 -0.00499 0.00200
S8 -0.02104 0.02044 -0.00131
S9 -0.00030 -0.00083 0.00007
S10 0.00113 0.00098 0.00026
S11 -0.00048 -0.00044 0.00041
S12 -0.00118 0.00029 -0.00091
S13 -0.00319 -0.00079 -0.00056
S14 0.00078 -0.00065 -0.00072
S15 0.01230 0.00219 0.00464
S16 -0.00323 -0.00391 0.00205
S17 -0.00275 -0.00026 0.00303
S18 -0.00056 0.00323 0.00071
S19 -0.00041 -0.00071 0.00066
S20 -0.00506 -0.00385 -0.11891
S21 -0.00104 -0.00040 -0.00051
S22 -0.00015 0.00013 0.00192
S23 0.00073 0.00029 -0.00064
S24 0.00150 -0.00067 0.00048
Ca1 -0.00111 0.00028 -0.00001
Ca2 -0.00055 0.00060 0.00096
Se1 0.00043 -0.00136 -0.00043
Se2 -0.00024 -0.00019 -0.00064
Se3 0.00078 0.00059 0.00039
Se4 -0.00073 0.00072 -0.00191
Se5 -0.00099 -0.00036 0.00181
Se6 0.00164 0.00088 0.00137
Se7 -0.00230 -0.00052 0.00141
Se8 0.00268 0.00092 -0.00107
Hf1 0.00078 0.00043 -0.00183
Hf2 0.00995 0.00214 0.01781
Hf3 0.01898 -0.01162 0.08165

S20 moved by -0.00015 -0.00327 -0.01464
S1 0.00133 0.00043 0.00034
S2 0.00711 0.00292 -0.00523
S3 -0.00022 0.00076 0.00092
S4 0.00013 -0.00073 0.00004
S5 0.00111 -0.00133 -0.00457
S6 0.00246 -0.00078 -0.00150
S7 -0.00451 0.00653 -0.00073
S8 0.02141 -0.02289 -0.00039
S9 -0.00001 -0.00020 -0.00042
S10 0.00058 -0.00089 0.00080
S11 -0.00013 -0.00089 -0.00022
S12 -0.00106 0.00102 -0.00091
S13 0.00501 0.00036 0.00015
S14 -0.00107 -0.00084 0.00074
S15 -0.01295 -0.00291 -0.00310
S16 0.00183 0.00257 -0.00250
S17 -0.00280 -0.00020 0.00310
S18 0.00070 -0.00296 -0.00045
S19 0.00170 0.00134 0.00030
S20 0.00356 0.00437 0.12310
S21 -0.00154 -0.00058 -0.00040
S22 -0.00035 -0.00011 0.00139
S23 0.00021 0.00099 0.00071
S24 -0.00129 -0.00051 -0.00115
Ca1 0.00183 0.00040 -0.00189
Ca2 -0.00147 0.00006 -0.00120
Se1 0.00023 -0.00173 -0.00064
Se2 -0.00032 0.00016 0.00022
Se3 0.00052 0.00079 -0.00057
Se4 -0.00053 0.00059 -0.00191
Se5 -0.00122 -0.00063 0.00131
Se6 0.00120 0.00053 0.00035
Se7 0.00582 0.00007 -0.00430
Se8 0.00210 0.00139 -0.00079
Hf1 0.00010 -0.00012 0.00164
Hf2 -0.00895 -0.00074 -0.01665
Hf3 -0.02053 0.01373 -0.08556

S21 moved by 0.01500 0.00000 0.00000
S1 0.00332 0.00385 -0.00257
S2 -0.00176 -0.00181 -0.00375
S3 0.00036 -0.00033 -0.00055
S4 -0.00036 -0.00258 0.00090
S5 -0.00038 -0.00032 0.00081
S6 0.00143 0.00027 0.00036
S7 0.00008 0.00091 0.00050
S8 -0.00009 -0.00072 -0.00065
S9 -0.00087 -0.00045 -0.00070
S10 0.00077 -0.00047 0.00066
S11 0.00798 -0.01088 -0.00031
S12 -0.00127 0.00088 -0.00086
S13 0.00094 -0.00013 -0.00017
S14 -0.00021 -0.00070 0.00014
S15 0.00051 -0.00034 0.00154
S16 -0.00125 -0.00052 0.00014
S17 -0.00314 -0.00043 0.00266
S18 0.00014 0.00011 -0.00001
S19 0.00065 0.00033 0.00042
S20 -0.00110 0.00059 -0.00016
S21 -0.13561 -0.03862 0.03842
S22 0.00278 0.00284 0.00075
S23 0.00050 0.00049 0.00017
S24 0.00011 -0.00054 -0.00036
Ca1 -0.00074 -0.00190 -0.00582
Ca2 -0.00121 0.00039 -0.00022
Se1 -0.00196 -0.00221 -0.00200
Se2 0.02273 0.00730 0.01401
Se3 0.09563 0.03394 -0.05381
Se4 -0.00034 0.00063 -0.00134
Se5 -0.00157 -0.00156 0.00690
Se6 0.00530 0.00930 0.00397
Se7 0.00236 0.00029 -0.00158
Se8 0.00253 0.00209 -0.00048
Hf1 0.00303 -0.00021 0.00217
Hf2 0.00085 0.00059 0.00063
Hf3 -0.00013 -0.00010 0.00019

S21 moved by -0.01500 0.00000 0.00000
S1 -0.00040 -0.00283 0.00429
S2 -0.00162 0.00055 -0.00029
S3 0.00069 -0.00046 -0.00069
S4 0.00032 0.00096 -0.00030
S5 0.00023 0.00119 -0.00069
S6 -0.00029 0.00054 0.00048
S7 -0.00051 0.00052 0.00081
S8 -0.00016 -0.00086 -0.00069
S9 0.00052 -0.00055 0.00034
S10 0.00095 0.00051 0.00042
S11 -0.00896 0.00968 0.00052
S12 -0.00100 0.00044 -0.00100
S13 0.00091 -0.00030 -0.00026
S14 -0.00011 -0.00072 -0.00003
S15 -0.00096 -0.00028 0.00009
S16 -0.00017 -0.00086 -0.00054
S17 -0.00241 -0.00005 0.00347
S18 -0.00008 0.00017 0.00018
S19 0.00068 0.00030 0.00056
S20 -0.00127 0.00060 -0.00067
S21 0.13784 0.03778 -0.04438
S22 -0.00314 -0.00272 0.00253
S23 0.00045 0.00073 -0.00009
S24 0.00009 -0.00063 -0.00030
Ca1 0.00142 0.00253 0.00396
Ca2 -0.00077 0.00034 0.00001
Se1 0.00261 -0.00086 0.00096
Se2 -0.02319 -0.00678 -0.01395
Se3 -0.09888 -0.03351 0.05819
Se4 -0.00091 0.00069 -0.00246
Se5 -0.00066 0.00054 -0.00384
Se6 -0.00245 -0.00797 -0.00233
Se7 0.00135 -0.00064 -0.00140
Se8 0.00224 0.00022 -0.00139
Hf1 -0.00210 0.00055 -0.00234
Hf2 -0.00002 0.00073 0.00033
Hf3 -0.00020 0.00043 0.00051

S21 moved by 0.00403 0.01445 0.00001
S1 0.00632 0.00366 -0.00049
S2 -0.00164 -0.00075 -0.00159
S3 0.00044 -0.00039 -0.00063
S4 -0.00099 0.00400 -0.00299
S5 0.00156 -0.00001 0.00033
S6 0.00035 0.00027 0.00015
S7 -0.00032 0.00058 0.00060
S8 -0.00004 -0.00080 -0.00067
S9 -0.00023 -0.00052 -0.00029
S10 0.00070 -0.00046 0.00073
S11 -0.01388 0.00076 0.00872
S12 -0.00126 0.00109 -0.00092
S13 0.00103 -0.00016 -0.00011
S14 -0.00022 -0.00066 0.00017
S15 0.00023 -0.00033 0.00107
S16 -0.00156 -0.00030 0.00030
S17 -0.00391 0.00014 0.00234
S18 0.00015 0.00016 0.00009
S19 0.00067 0.00026 0.00040
S20 -0.00120 0.00060 -0.00026
S21 -0.07451 -0.12924 -0.05707
S22 0.00168 0.00196 -0.00013
S23 0.00048 0.00060 -0.00005
S24 -0.00011 -0.00049 -0.00029
Ca1 -0.00029 -0.00050 -0.00314
Ca2 -0.00109 0.00043 -0.00002
Se1 -0.00016 -0.00155 -0.00182
Se2 0.01460 0.09759 0.07070
Se3 0.05721 0.03213 -0.03257
Se4 0.00012 0.00110 -0.00216
Se5 -0.00540 -0.00124 0.00339
Se6 0.01263 -0.01014 0.01583
Se7 0.00170 -0.00037 -0.00170
Se8 0.00283 0.00251 -0.00027
Hf1 0.00379 -0.00052 0.00197
Hf2 0.00049 0.00059 0.00044
Hf3 -0.00016 0.00000 -0.00001

S21 moved by -0.00403 -0.01445 -0.00001
S1 -0.00321 -0.00274 0.00237
S2 -0.00175 -0.00051 -0.00247
S3 0.00061 -0.00040 -0.00061
S4 0.00100 -0.00570 0.00368
S5 -0.00163 0.00088 -0.00025
S6 0.00071 0.00052 0.00066
S7 -0.00010 0.00086 0.00070
S8 -0.00021 -0.00078 -0.00068
S9 -0.00009 -0.00053 -0.00007
S10 0.00102 0.00050 0.00034
S11 0.01334 -0.00193 -0.00851
S12 -0.00100 0.00023 -0.00094
S13 0.00082 -0.00027 -0.00031
S14 -0.00011 -0.00076 -0.00006
S15 -0.00067 -0.00029 0.00059
S16 0.00014 -0.00108 -0.00069
S17 -0.00168 -0.00060 0.00377
S18 -0.00008 0.00012 0.00007
S19 0.00065 0.00037 0.00059
S20 -0.00117 0.00060 -0.00057
S21 0.07236 0.13102 0.06071
S22 -0.00212 -0.00181 0.00334
S23 0.00046 0.00061 0.00014
S24 0.00032 -0.00068 -0.00036
Ca1 0.00098 0.00115 0.00124
Ca2 -0.00090 0.00029 -0.00019
Se1 0.00080 -0.00155 0.00073
Se2 -0.01536 -0.10077 -0.07612
Se3 -0.05652 -0.03056 0.03278
Se4 -0.00139 0.00023 -0.00166
Se5 0.00321 0.00021 -0.00019
Se6 -0.00963 0.01172 -0.01418
Se7 0.00202 0.00003 -0.00127
Se8 0.00196 -0.00019 -0.00160
Hf1 -0.00294 0.00073 -0.00217
Hf2 0.00034 0.00073 0.00052
Hf3 -0.00017 0.00033 0.00067

S21 moved by 0.00015 0.00327 0.01464
S1 0.00039 0.00075 0.00149
S2 -0.00197 0.00025 -0.00042
S3 0.00051 -0.00019 -0.00093
S4 0.00114 -0.00319 0.00075
S5 -0.00023 0.00065 0.00230
S6 0.00216 -0.00046 -0.00025
S7 -0.00045 0.00080 0.00070
S8 -0.00003 -0.00083 -0.00070
S9 -0.00021 0.00013 0.00000
S10 0.00082 0.00005 0.00068
S11 -0.01583 0.01434 0.00357
S12 -0.00126 0.00095 -0.00071
S13 0.00082 -0.00024 0.00017
S14 -0.00023 -0.00066 0.00011
S15 -0.00075 -0.00024 -0.00034
S16 -0.00124 -0.00107 0.00070
S17 -0.00273 -0.00089 0.00441
S18 0.00031 0.00023 0.00023
S19 0.00043 0.00027 0.00035
S20 -0.00139 0.00057 -0.00044
S21 0.03083 -0.09532 -0.14043
S22 0.00009 -0.00196 0.00082
S23 0.00054 0.00076 -0.00032
S24 0.00005 -0.00084 -0.00022
Ca1 -0.00129 0.00123 0.00018
Ca2 -0.00100 0.00007 -0.00029
Se1 0.00088 -0.00162 -0.00137
Se2 -0.00656 0.09813 0.07282
Se3 -0.02948 -0.00686 0.02819
Se4 0.00041 0.00054 -0.00288
Se5 -0.00566 -0.00204 0.00376
Se6 0.02583 -0.00817 0.02806
Se7 0.00172 -0.00081 -0.00169
Se8 -0.00006 0.00387 -0.00037
Hf1 0.00222 0.00086 0.00033
Hf2 0.00050 0.00016 0.00119
Hf3 0.00075 0.00082 0.00055

S21 moved by -0.00015 -0.00327 -0.01464
S1 0.00260 0.00027 0.00033
S2 -0.00141 -0.00153 -0.00364
S3 0.00055 -0.00060 -0.00030
S4 -0.00120 0.00160 -0.00019
S5 0.00004 0.00023 -0.00218
S6 -0.00100 0.00124 0.00110
S7 0.00001 0.00064 0.00062
S8 -0.00023 -0.00074 -0.00064
S9 -0.00012 -0.00114 -0.00034
S10 0.00091 -0.00001 0.00039
S11 0.01468 -0.01552 -0.00330
S12 -0.00101 0.00037 -0.00116
S13 0.00103 -0.00019 -0.00060
S14 -0.00009 -0.00075 0.00000
S15 0.00029 -0.00040 0.00199
S16 -0.00020 -0.00030 -0.00108
S17 -0.00282 0.00044 0.00168
S18 -0.00025 0.00005 -0.00007
S19 0.00090 0.00036 0.00064
S20 -0.00098 0.00062 -0.00038
S21 -0.03046 0.10132 0.14589
S22 -0.00065 0.00195 0.00247
S23 0.00041 0.00045 0.00042
S24 0.00014 -0.00033 -0.00044
Ca1 0.00193 -0.00059 -0.00211
Ca2 -0.00098 0.00067 0.00006
Se1 -0.00019 -0.00147 0.00035
Se2 0.00588 -0.10529 -0.08064
Se3 0.02884 0.00837 -0.02700
Se4 -0.00166 0.00079 -0.00088
Se5 0.00346 0.00112 -0.00079
Se6 -0.02338 0.00927 -0.02677
Se7 0.00200 0.00048 -0.00129
Se8 0.00489 -0.00156 -0.00147
Hf1 -0.00119 -0.00053 -0.00049
Hf2 0.00033 0.00117 -0.00026
Hf3 -0.00106 -0.00049 0.00012

S22 moved by 0.01500 0.00000 0.00000
S1 0.12350 0.09475 -0.05334
S2 -0.00170 -0.00020 -0.00234
S3 0.00056 -0.00049 -0.00055
S4 0.00004 -0.00256 -0.00417
S5 -0.00047 0.00081 -0.00011
S6 0.00113 -0.00066 0.00144
S7 -0.00002 0.00040 0.00079
S8 -0.00014 -0.00080 -0.00067
S9 0.00391 0.00282 0.00847
S10 0.00184 -0.00004 0.00064
S11 0.00346 -0.00279 0.00389
S12 -0.00227 0.00055 -0.00130
S13 0.00091 -0.00017 -0.00025
S14 -0.00016 -0.00066 -0.00006
S15 -0.00017 -0.00035 0.00063
S16 -0.00101 -0.00133 0.00036
S17 0.00831 0.00572 -0.00222
S18 0.00014 0.00002 0.00016
S19 0.00057 0.00045 0.00041
S20 -0.00128 0.00066 -0.00033
S21 0.00170 0.00069 -0.00036
S22 -0.17283 -0.05445 0.06163
S23 0.00091 0.00068 -0.00024
S24 -0.00005 -0.00065 -0.00052
Ca1 0.00049 0.00026 -0.00149
Ca2 -0.00059 0.00060 -0.00043
Se1 -0.00011 -0.00016 -0.00004
Se2 -0.00075 0.00161 -0.00110
Se3 0.00128 0.00088 0.00055
Se4 -0.00052 0.00027 -0.00300
Se5 -0.00097 0.00004 0.00190
Se6 0.00481 -0.00199 -0.00331
Se7 0.00259 -0.00062 -0.00071
Se8 0.02320 -0.04162 -0.00442
Hf1 0.00360 -0.00193 -0.00189
Hf2 0.00025 0.00051 0.00105
Hf3 -0.00014 -0.00026 0.00093

S22 moved by -0.01500 0.00000 0.00000
S1 -0.12624 -0.09993 0.05866
S2 -0.00169 -0.00107 -0.00169
S3 0.00050 -0.00030 -0.00070
S4 -0.00013 0.00096 0.00487
S5 0.00042 0.00004 0.00020
S6 -0.00006 0.00152 -0.00071
S7 -0.00039 0.00104 0.00048
S8 -0.00011 -0.00077 -0.00068
S9 -0.00426 -0.00388 -0.00887
S10 -0.00013 0.00008 0.00043
S11 -0.00404 0.00140 -0.00361
S12 0.00003 0.00076 -0.00052
S13 0.00093 -0.00026 -0.00018
S14 -0.00016 -0.00076 0.00017
S15 -0.00025 -0.00026 0.00101
S16 -0.00043 -0.00003 -0.00083
S17 -0.01366 -0.00640 0.00817
S18 -0.00008 0.00026 0.00001
S19 0.00074 0.00018 0.00058
S20 -0.00109 0.00054 -0.00051
S21 -0.00422 -0.00160 -0.00054
S22 0.17677 0.06212 -0.06070
S23 0.00002 0.00055 0.00030
S24 0.00027 -0.00052 -0.00014
Ca1 0.00021 0.00038 -0.00040
Ca2 -0.00142 0.00013 0.00023
Se1 0.00080 -0.00289 -0.00104
Se2 0.00015 -0.00165 0.00057
Se3 0.00002 0.00050 -0.00068
Se4 -0.00078 0.00109 -0.00077
Se5 -0.00120 -0.00103 0.00122
Se6 -0.00185 0.00321 0.00495
Se7 0.00111 0.00028 -0.00230
Se8 -0.01747 0.04269 0.00160
Hf1 -0.00265 0.00222 0.00172
Hf2 0.00058 0.00079 -0.00007
Hf3 -0.00022 0.00060 -0.00023

S22 moved by 0.00403 0.01445 0.00001
S1 0.12137 0.11409 -0.04955
S2 -0.00207 0.00070 -0.00392
S3 0.00029 -0.00008 -0.00087
S4 0.00245 0.00200 0.00218
S5 -0.00049 0.00147 -0.00213
S6 0.00060 -0.00140 0.00291
S7 -0.00038 0.00130 0.00268
S8 -0.00007 -0.00066 -0.00065
S9 0.00142 0.00518 0.00981
S10 0.00147 0.00063 0.00014
S11 -0.00092 -0.00075 -0.00004
S12 -0.00226 0.00108 -0.00032
S13 0.00069 -0.00024 0.00004
S14 -0.00029 -0.00072 0.00005
S15 -0.00028 -0.00020 0.00068
S16 -0.00149 -0.00151 0.00029
S17 0.00569 -0.00886 -0.00331
S18 0.00019 0.00040 0.00010
S19 0.00063 0.00059 0.00055
S20 -0.00120 0.00063 -0.00028
S21 0.00220 0.00098 -0.00265
S22 -0.10002 -0.19724 0.04034
S23 0.00069 0.00078 -0.00074
S24 -0.00004 -0.00162 -0.00023
Ca1 0.00077 0.00077 -0.00050
Ca2 -0.00079 0.00063 0.00077
Se1 -0.00049 -0.00197 -0.00009
Se2 0.00157 -0.00073 0.00408
Se3 0.00107 0.00199 -0.00072
Se4 0.00069 -0.00046 -0.00082
Se5 -0.00281 -0.00231 0.00013
Se6 -0.00863 0.01266 0.00706
Se7 0.00207 -0.00143 -0.00081
Se8 -0.02107 0.06901 0.01205
Hf1 -0.00060 0.00486 -0.01751
Hf2 0.00094 -0.00002 0.00028
Hf3 -0.00090 0.00047 0.00100

S22 moved by -0.00403 -0.01445 -0.00001
S1 -0.12620 -0.11825 0.05520
S2 -0.00134 -0.00196 -0.00016
S3 0.00077 -0.00071 -0.00037
S4 -0.00248 -0.00366 -0.00159
S5 0.00047 -0.00066 0.00230
S6 0.00042 0.00234 -0.00225
S7 -0.00003 0.00013 -0.00141
S8 -0.00018 -0.00092 -0.00070
S9 -0.00166 -0.00613 -0.01001
S10 0.00024 -0.00059 0.00094
S11 0.00033 -0.00055 0.00022
S12 0.00001 0.00023 -0.00153
S13 0.00116 -0.00019 -0.00046
S14 -0.00003 -0.00070 0.00006
S15 -0.00016 -0.00042 0.00096
S16 0.00009 0.00015 -0.00071
S17 -0.01127 0.00857 0.00957
S18 -0.00012 -0.00011 0.00007
S19 0.00070 0.00005 0.00044
S20 -0.00116 0.00056 -0.00055
S21 -0.00473 -0.00192 0.00174
S22 0.10595 0.20368 -0.03993
S23 0.00025 0.00044 0.00083
S24 0.00023 0.00045 -0.00043
Ca1 -0.00008 -0.00012 -0.00138
Ca2 -0.00118 0.00011 -0.00096
Se1 0.00113 -0.00107 -0.00101
Se2 -0.00215 0.00067 -0.00454
Se3 0.00020 -0.00061 0.00054
Se4 -0.00195 0.00167 -0.00306
Se5 0.00061 0.00129 0.00296
Se6 0.01145 -0.01129 -0.00537
Se7 0.00167 0.00110 -0.00215
Se8 0.02725 -0.06826 -0.01478
Hf1 0.00135 -0.00455 0.01721
Hf2 -0.00011 0.00134 0.00070
Hf3 0.00056 -0.00013 -0.00035

S22 moved by 0.00015 0.00327 0.01464
S1 -0.03213 -0.01335 0.01547
S2 -0.00017 -0.00133 0.00106
S3 0.00066 -0.00043 -0.00039
S4 0.00182 0.00232 0.00119
S5 0.00008 0.00015 0.00016
S6 0.00039 -0.00044 0.00011
S7 -0.00106 0.00126 0.00200
S8 -0.00032 -0.00083 -0.00037
S9 0.00279 0.00778 0.00582
S10 0.00055 0.00027 0.00038
S11 0.00513 -0.00452 0.00457
S12 -0.00186 0.00137 -0.00161
S13 0.00107 -0.00026 0.00010
S14 -0.00020 -0.00052 0.00020
S15 -0.00054 -0.00097 0.00147
S16 0.00180 0.00078 0.00520
S17 -0.00222 -0.00110 0.00256
S18 0.00005 0.00016 -0.00010
S19 0.00092 0.00041 0.00065
S20 -0.00138 0.00033 -0.00007
S21 -0.00150 -0.00173 -0.00145
S22 0.04404 -0.01758 -0.08939
S23 0.00056 0.00036 0.00074
S24 -0.00021 -0.00127 0.00000
Ca1 -0.00025 0.00117 -0.00147
Ca2 -0.00023 -0.00028 0.00078
Se1 -0.00011 -0.00167 -0.00056
Se2 0.00021 0.00083 0.00353
Se3 0.00134 0.00174 -0.00046
Se4 0.00078 -0.00171 -0.00189
Se5 -0.00246 -0.00161 0.00089
Se6 -0.00669 0.00889 0.00148
Se7 0.00123 -0.00167 0.00001
Se8 -0.00887 0.03764 0.02193
Hf1 -0.00508 -0.01695 0.02785
Hf2 0.00045 0.00089 0.00012
Hf3 0.00144 0.00190 -0.00053

S22 moved by -0.00015 -0.00327 -0.01464
S1 0.03586 0.01476 -0.01417
S2 -0.00323 0.00013 -0.00517
S3 0.00040 -0.00035 -0.00087
S4 -0.00186 -0.00382 -0.00052
S5 -0.00016 0.00072 -0.00011
S6 0.00069 0.00121 0.00068
S7 0.00063 0.00017 -0.00068
S8 0.00007 -0.00075 -0.00098
S9 -0.00310 -0.00875 -0.00622
S10 0.00118 -0.00024 0.00063
S11 -0.00569 0.00314 -0.00441
S12 -0.00040 -0.00008 -0.00017
S13 0.00078 -0.00016 -0.00052
S14 -0.00012 -0.00090 -0.00009
S15 0.00010 0.00035 0.00015
S16 -0.00318 -0.00213 -0.00543
S17 -0.00328 0.00056 0.00360
S18 0.00001 0.00013 0.00026
S19 0.00041 0.00022 0.00035
S20 -0.00100 0.00087 -0.00077
S21 -0.00104 0.00076 0.00051
S22 -0.04633 0.01905 0.09050
S23 0.00038 0.00089 -0.00071
S24 0.00041 0.00009 -0.00066
Ca1 0.00094 -0.00051 -0.00041
Ca2 -0.00176 0.00100 -0.00090
Se1 0.00078 -0.00137 -0.00060
Se2 -0.00075 -0.00091 -0.00396
Se3 -0.00006 -0.00035 0.00029
Se4 -0.00205 0.00303 -0.00193
Se5 0.00025 0.00056 0.00225
Se6 0.00950 -0.00748 0.00025
Se7 0.00243 0.00134 -0.00305
Se8 0.01493 -0.03644 -0.02409
Hf1 0.00562 0.01634 -0.02514
Hf2 0.00039 0.00041 0.00085
Hf3 -0.00177 -0.00153 0.00126

S23 moved by 0.01500 0.00000 0.00000
S1 0.00129 0.00026 0.00075
S2 -0.00036 0.00029 -0.00221
S3 -0.00012 -0.00225 0.00038
S4 -0.00014 -0.00091 -0.00001
S5 -0.00029 0.00051 0.00005
S6 0.00058 0.00041 0.00059
S7 -0.00010 0.00053 0.00066
S8 -0.00280 -0.00394 0.00238
S9 -0.00036 -0.00037 0.00023
S10 -0.00710 0.00180 -0.01821
S11 -0.00029 -0.00066 0.00038
S12 0.03941 -0.02237 0.04750
S13 0.00805 -0.00616 0.00150
S14 0.00264 -0.00078 0.00050
S15 0.00176 -0.00200 0.00400
S16 -0.00124 -0.00164 -0.00068
S17 -0.00344 -0.00059 0.00297
S18 0.00128 0.00295 0.00090
S19 0.00042 0.00046 -0.00053
S20 -0.00238 0.00268 -0.00058
S21 -0.00127 -0.00049 -0.00039
S22 0.00020 0.00012 0.00171
S23 -0.06070 0.03797 -0.01415
S24 0.00024 -0.00073 0.00052
Ca1 0.00012 0.00066 -0.00151
Ca2 0.00393 -0.00181 -0.01446
Se1 0.00035 -0.00148 -0.00064
Se2 -0.00032 0.00001 -0.00031
Se3 0.00069 0.00078 -0.00002
Se4 -0.00047 0.00064 -0.00176
Se5 -0.00114 -0.00048 0.00171
Se6 0.00132 0.00090 0.00086
Se7 0.00119 0.00112 -0.00399
Se8 0.00281 0.00138 0.00062
Hf1 0.00036 0.00011 -0.00015
Hf2 0.01445 -0.00684 -0.00697
Hf3 0.00143 -0.00008 -0.00161

S23 moved by -0.01500 0.00000 0.00000
S1 0.00173 0.00072 0.00106
S2 -0.00303 -0.00155 -0.00186
S3 0.00124 0.00147 -0.00165
S4 0.00008 -0.00072 0.00061
S5 0.00022 0.00034 0.00003
S6 0.00052 0.00039 0.00020
S7 -0.00031 0.00094 0.00065
S8 0.00255 0.00232 -0.00370
S9 0.00005 -0.00066 -0.00056
S10 0.00878 -0.00169 0.01927
S11 -0.00031 -0.00066 -0.00020
S12 -0.04214 0.02344 -0.04903
S13 -0.00633 0.00584 -0.00193
S14 -0.00280 -0.00060 -0.00039
S15 -0.00220 0.00170 -0.00249
S16 -0.00020 0.00026 0.00029
S17 -0.00212 0.00014 0.00316
S18 -0.00129 -0.00268 -0.00073
S19 0.00089 0.00017 0.00151
S20 0.00000 -0.00146 -0.00022
S21 -0.00132 -0.00049 -0.00052
S22 -0.00069 -0.00009 0.00159
S23 0.06235 -0.03674 0.01430
S24 -0.00002 -0.00044 -0.00120
Ca1 0.00061 -0.00001 -0.00040
Ca2 -0.00618 0.00253 0.01414
Se1 0.00030 -0.00161 -0.00044
Se2 -0.00024 -0.00004 -0.00012
Se3 0.00062 0.00059 -0.00016
Se4 -0.00080 0.00067 -0.00206
Se5 -0.00107 -0.00053 0.00139
Se6 0.00149 0.00051 0.00085
Se7 0.00246 -0.00146 0.00112
Se8 0.00196 0.00093 -0.00250
Hf1 0.00049 0.00017 -0.00006
Hf2 -0.01344 0.00793 0.00780
Hf3 -0.00187 0.00038 0.00224

S23 moved by 0.00403 0.01445 0.00001
S1 0.00124 0.00036 0.00071
S2 -0.00287 0.00177 0.00140
S3 -0.00635 0.00143 -0.00130
S4 -0.00005 -0.00101 0.00005
S5 0.00006 0.00053 0.00024
S6 0.00053 0.00077 0.00024
S7 -0.00032 0.00044 0.00045
S8 0.00192 0.00475 -0.00287
S9 -0.00015 -0.00073 -0.00067
S10 -0.00117 0.00319 -0.01578
S11 -0.00044 -0.00057 0.00000
S12 -0.01048 0.02676 -0.03054
S13 -0.00360 -0.00010 -0.00077
S14 0.00033 0.00006 -0.00024
S15 -0.00011 0.00011 -0.00315
S16 -0.00012 0.00278 0.00224
S17 -0.00296 -0.00037 0.00280
S18 0.00131 0.00062 0.00067
S19 0.00057 0.00011 -0.00021
S20 -0.00079 0.00481 -0.00161
S21 -0.00140 -0.00046 -0.00029
S22 -0.00006 0.00019 0.00137
S23 0.02056 -0.11615 0.02168
S24 0.00005 -0.00039 0.00021
Ca1 -0.00002 0.00025 0.00034
Ca2 -0.00089 -0.00051 -0.00519
Se1 0.00010 -0.00155 0.00007
Se2 -0.00012 -0.00002 -0.00035
Se3 0.00075 0.00065 0.00002
Se4 -0.00086 0.00086 -0.00207
Se5 -0.00086 -0.00042 0.00068
Se6 0.00168 0.00074 0.00091
Se7 0.00508 -0.00194 0.00420
Se8 0.00303 0.00064 0.00009
Hf1 0.00037 0.00045 -0.00038
Hf2 -0.00397 0.07182 0.02274
Hf3 -0.00001 0.00011 0.00429

S23 moved by -0.00403 -0.01445 -0.00001
S1 0.00177 0.00062 0.00110
S2 -0.00051 -0.00301 -0.00543
S3 0.00726 -0.00217 0.00004
S4 0.00000 -0.00061 0.00056
S5 -0.00014 0.00032 -0.00015
S6 0.00055 0.00004 0.00053
S7 -0.00010 0.00099 0.00087
S8 -0.00219 -0.00627 0.00148
S9 -0.00016 -0.00030 0.00032
S10 0.00318 -0.00312 0.01690
S11 -0.00016 -0.00075 0.00018
S12 0.00816 -0.02518 0.02935
S13 0.00534 -0.00032 0.00033
S14 -0.00068 -0.00149 0.00033
S15 -0.00024 -0.00067 0.00471
S16 -0.00132 -0.00420 -0.00270
S17 -0.00261 -0.00009 0.00333
S18 -0.00124 -0.00034 -0.00050
S19 0.00074 0.00052 0.00122
S20 -0.00155 -0.00344 0.00079
S21 -0.00118 -0.00052 -0.00062
S22 -0.00043 -0.00017 0.00193
S23 -0.01840 0.11280 -0.02340
S24 0.00018 -0.00076 -0.00086
Ca1 0.00070 0.00042 -0.00221
Ca2 -0.00121 0.00123 0.00512
Se1 0.00055 -0.00153 -0.00115
Se2 -0.00044 -0.00001 -0.00009
Se3 0.00056 0.00072 -0.00019
Se4 -0.00040 0.00045 -0.00175
Se5 -0.00134 -0.00060 0.00243
Se6 0.00114 0.00067 0.00080
Se7 -0.00141 0.00166 -0.00719
Se8 0.00176 0.00167 -0.00195
Hf1 0.00049 -0.00018 0.00016
Hf2 0.00366 -0.06667 -0.02070
Hf3 -0.00030 0.00029 -0.00357

S23 moved by 0.00015 0.00327 0.01464
S1 0.00232 0.00108 0.00200
S2 0.00090 0.00346 0.00121
S3 -0.00255 -0.00019 -0.00109
S4 0.00005 -0.00003 0.00192
S5 -0.00036 -0.00036 0.00068
S6 0.00029 0.00100 0.00003
S7 -0.00021 0.00060 0.00085
S8 0.00236 0.00329 -0.00233
S9 -0.00013 0.00063 0.00199
S10 -0.02699 -0.00850 0.03438
S11 -0.00047 -0.00066 0.00085
S12 0.04758 -0.03143 0.10928
S13 -0.00070 -0.00073 -0.00083
S14 -0.00004 -0.00048 0.00018
S15 0.00284 -0.00928 0.00747
S16 -0.00028 0.00412 0.00322
S17 -0.00397 -0.00106 0.00298
S18 0.00102 0.00026 0.00044
S19 -0.00016 -0.00005 0.00052
S20 -0.00098 0.00113 -0.00129
S21 -0.00119 -0.00062 -0.00076
S22 -0.00049 -0.00067 0.00247
S23 -0.00738 0.00147 -0.20658
S24 0.00109 0.00004 -0.00009
Ca1 0.00045 0.00021 -0.00085
Ca2 -0.01464 -0.00127 0.02529
Se1 0.00025 -0.00121 -0.00065
Se2 -0.00009 -0.00005 -0.00049
Se3 0.00058 0.00090 0.00006
Se4 -0.00048 0.00090 -0.00198
Se5 -0.00096 -0.00042 0.00126
Se6 0.00177 0.00085 0.00125
Se7 0.00498 -0.00524 -0.00336
Se8 0.00273 0.00131 0.00121
Hf1 0.00017 -0.00060 -0.00349
Hf2 -0.00654 0.04195 0.02130
Hf3 -0.00076 -0.00037 0.00296

S23 moved by -0.00015 -0.00327 -0.01464
S1 0.00068 -0.00011 -0.00019
S2 -0.00421 -0.00465 -0.00512
S3 0.00358 -0.00061 -0.00013
S4 -0.00009 -0.00161 -0.00134
S5 0.00029 0.00123 -0.00060
S6 0.00080 -0.00019 0.00076
S7 -0.00021 0.00083 0.00046
S8 -0.00263 -0.00488 0.00104
S9 -0.00019 -0.00168 -0.00238
S10 0.02858 0.00821 -0.03267
S11 -0.00013 -0.00066 -0.00067
S12 -0.04753 0.02897 -0.10407
S13 0.00266 0.00028 0.00039
S14 -0.00031 -0.00094 -0.00005
S15 -0.00332 0.00882 -0.00592
S16 -0.00114 -0.00560 -0.00365
S17 -0.00159 0.00060 0.00315
S18 -0.00093 0.00001 -0.00026
S19 0.00150 0.00068 0.00045
S20 -0.00141 0.00003 0.00047
S21 -0.00139 -0.00037 -0.00015
S22 0.00000 0.00070 0.00082
S23 0.00546 0.00308 0.20097
S24 -0.00092 -0.00123 -0.00058
Ca1 0.00024 0.00046 -0.00106
Ca2 0.01342 0.00215 -0.02713
Se1 0.00039 -0.00188 -0.00042
Se2 -0.00047 0.00002 0.00006
Se3 0.00072 0.00046 -0.00023
Se4 -0.00079 0.00040 -0.00184
Se5 -0.00125 -0.00060 0.00183
Se6 0.00106 0.00057 0.00045
Se7 -0.00134 0.00493 0.00039
Se8 0.00206 0.00102 -0.00307
Hf1 0.00069 0.00090 0.00330
Hf2 0.00726 -0.04006 -0.02066
Hf3 0.00044 0.00072 -0.00234

S24 moved by 0.01500 0.00000 0.00000
S1 0.00228 0.00110 0.00098
S2 -0.00180 -0.00072 -0.00188
S3 0.00034 -0.00165 -0.00094
S4 -0.00196 0.00210 -0.00256
S5 -0.00056 0.00032 -0.00008
S6 0.00234 -0.00092 0.00163
S7 0.01343 -0.00201 -0.00756
S8 -0.00103 -0.00141 -0.00129
S9 -0.00143 -0.00138 0.00134
S10 0.00061 -0.00015 0.00032
S11 -0.00028 -0.00134 -0.00061
S12 -0.00079 0.00107 -0.00115
S13 0.00073 -0.00061 0.00014
S14 0.00044 0.00073 0.00415
S15 -0.00026 0.00072 -0.00076
S16 0.00026 0.00173 -0.00107
S17 -0.00293 -0.00030 0.00292
S18 -0.01389 0.00207 -0.03057
S19 0.10404 0.01862 -0.03318
S20 -0.00061 0.00012 0.00110
S21 -0.00127 -0.00072 -0.00045
S22 -0.00041 -0.00009 0.00135
S23 0.00060 0.00050 0.00109
S24 -0.10870 -0.01186 0.06920
Ca1 0.00059 0.00282 0.00130
Ca2 0.00172 0.00100 0.00296
Se1 0.00074 -0.00108 -0.00120
Se2 -0.00014 -0.00002 -0.00056
Se3 0.00050 0.00092 0.00052
Se4 -0.00093 0.00075 -0.00123
Se5 -0.00123 -0.00058 0.00159
Se6 0.00116 0.00082 0.00091
Se7 0.00181 -0.00001 -0.00136
Se8 0.00267 0.00130 -0.00076
Hf1 0.00030 -0.00731 -0.00277
Hf2 0.00104 0.00155 0.00088
Hf3 0.00261 -0.00607 -0.00240

S24 moved by -0.01500 0.00000 0.00000
S1 0.00076 -0.00010 0.00085
S2 -0.00157 -0.00052 -0.00215
S3 0.00075 0.00090 -0.00030
S4 0.00176 -0.00363 0.00317
S5 0.00053 0.00050 0.00015
S6 -0.00119 0.00169 -0.00083
S7 -0.01358 0.00382 0.00893
S8 0.00076 -0.00015 -0.00005
S9 0.00096 0.00036 -0.00161
S10 0.00112 0.00020 0.00076
S11 -0.00033 -0.00003 0.00077
S12 -0.00148 0.00026 -0.00071
S13 0.00108 0.00019 -0.00058
S14 -0.00080 -0.00204 -0.00400
S15 -0.00016 -0.00139 0.00239
S16 -0.00157 -0.00316 0.00059
S17 -0.00266 -0.00017 0.00321
S18 0.01405 -0.00184 0.03100
S19 -0.10921 -0.01941 0.03979
S20 -0.00174 0.00106 -0.00195
S21 -0.00130 -0.00027 -0.00045
S22 -0.00009 0.00011 0.00194
S23 0.00034 0.00071 -0.00101
S24 0.11542 0.01199 -0.07597
Ca1 0.00010 -0.00220 -0.00312
Ca2 -0.00368 -0.00027 -0.00297
Se1 -0.00007 -0.00198 0.00008
Se2 -0.00043 -0.00001 0.00010
Se3 0.00081 0.00047 -0.00068
Se4 -0.00034 0.00058 -0.00256
Se5 -0.00097 -0.00044 0.00152
Se6 0.00165 0.00058 0.00081
Se7 0.00188 -0.00035 -0.00162
Se8 0.00214 0.00101 -0.00111
Hf1 0.00046 0.00732 0.00256
Hf2 -0.00025 -0.00023 0.00009
Hf3 -0.00313 0.00644 0.00300

S24 moved by 0.00403 0.01445 0.00001
S1 0.00261 0.00097 0.00005
S2 -0.00183 -0.00085 -0.00199
S3 -0.00008 -0.00100 -0.00006
S4 -0.00247 0.00074 -0.00297
S5 0.00021 -0.00120 -0.00036
S6 -0.00001 -0.00025 -0.00005
S7 0.00161 0.13890 0.03741
S8 0.00065 -0.00221 -0.00103
S9 -0.00021 -0.00004 0.00178
S10 0.00068 -0.00010 0.00048
S11 -0.00004 -0.00238 -0.00008
S12 -0.00086 0.00095 -0.00101
S13 0.00101 -0.00078 -0.00064
S14 -0.00189 0.00165 0.00465
S15 -0.00054 -0.00029 0.00067
S16 0.00408 -0.00010 0.00171
S17 -0.00266 -0.00033 0.00278
S18 -0.00637 0.00226 -0.02175
S19 0.05582 0.03346 -0.01562
S20 -0.00126 0.00056 -0.00010
S21 -0.00125 -0.00046 -0.00072
S22 -0.00035 -0.00102 0.00113
S23 0.00036 0.00080 0.00091
S24 -0.04168 -0.18292 -0.00433
Ca1 0.00399 0.00357 -0.00233
Ca2 0.00092 -0.00052 0.00243
Se1 0.00053 -0.00134 -0.00085
Se2 -0.00006 -0.00005 -0.00015
Se3 0.00000 0.00057 0.00014
Se4 -0.00088 0.00054 -0.00129
Se5 -0.00121 -0.00052 0.00151
Se6 0.00138 0.00075 0.00086
Se7 0.00196 0.00002 -0.00138
Se8 0.00229 0.00185 -0.00080
Hf1 -0.00997 -0.00322 0.00030
Hf2 0.00132 0.00047 0.00038
Hf3 -0.00580 0.01150 0.00032

S24 moved by -0.00403 -0.01445 -0.00001
S1 0.00036 0.00001 0.00180
S2 -0.00155 -0.00039 -0.00205
S3 0.00115 0.00026 -0.00119
S4 0.00231 -0.00242 0.00353
S5 -0.00030 0.00208 0.00042
S6 0.00115 0.00107 0.00080
S7 -0.00011 -0.14554 -0.03953
S8 -0.00090 0.00065 -0.00034
S9 -0.00016 -0.00100 -0.00210
S10 0.00105 0.00014 0.00059
S11 -0.00052 0.00108 0.00028
S12 -0.00141 0.00039 -0.00085
S13 0.00083 0.00035 0.00020
S14 0.00159 -0.00308 -0.00456
S15 0.00014 -0.00022 0.00094
S16 -0.00563 -0.00130 -0.00219
S17 -0.00292 -0.00014 0.00335
S18 0.00643 -0.00204 0.02217
S19 -0.05571 -0.03268 0.01738
S20 -0.00110 0.00061 -0.00072
S21 -0.00134 -0.00051 -0.00018
S22 -0.00015 0.00107 0.00218
S23 0.00057 0.00041 -0.00081
S24 0.04114 0.18980 0.00613
Ca1 -0.00339 -0.00295 0.00053
Ca2 -0.00290 0.00118 -0.00255
Se1 0.00012 -0.00173 -0.00024
Se2 -0.00051 0.00001 -0.00030
Se3 0.00130 0.00079 -0.00030
Se4 -0.00039 0.00078 -0.00252
Se5 -0.00100 -0.00050 0.00160
Se6 0.00144 0.00066 0.00086
Se7 0.00173 -0.00038 -0.00160
Se8 0.00252 0.00044 -0.00107
Hf1 0.01115 0.00346 -0.00055
Hf2 -0.00055 0.00083 0.00058
Hf3 0.00552 -0.01123 0.00035

S24 moved by 0.00015 0.00327 0.01464
S1 0.00112 0.00004 0.00043
S2 -0.00172 -0.00074 -0.00201
S3 0.00031 0.00090 -0.00083
S4 -0.00100 -0.00300 0.00531
S5 -0.00029 0.00021 0.00008
S6 0.00047 -0.00018 -0.00070
S7 -0.00521 0.07419 0.04168
S8 -0.00008 -0.00103 -0.00021
S9 0.00050 0.00031 -0.00084
S10 0.00063 -0.00003 0.00036
S11 -0.00071 -0.00149 -0.00005
S12 -0.00070 0.00046 -0.00059
S13 0.00068 0.00016 -0.00155
S14 0.00101 -0.00655 -0.00130
S15 0.00006 -0.00275 0.00249
S16 0.00138 -0.00107 0.00122
S17 -0.00272 -0.00019 0.00315
S18 -0.00816 -0.00144 0.02497
S19 -0.04638 -0.00110 0.03806
S20 -0.00126 0.00035 0.00045
S21 -0.00131 -0.00043 -0.00041
S22 -0.00044 -0.00006 0.00185
S23 0.00129 0.00097 0.00035
S24 0.06818 -0.06530 -0.10269
Ca1 0.00131 -0.00129 -0.00259
Ca2 -0.00206 0.00187 -0.00089
Se1 0.00022 -0.00162 -0.00048
Se2 -0.00035 0.00005 -0.00030
Se3 0.00070 0.00062 0.00022
Se4 -0.00060 0.00062 -0.00225
Se5 -0.00107 -0.00044 0.00164
Se6 0.00156 0.00045 0.00087
Se7 0.00185 -0.00001 -0.00144
Se8 0.00241 0.00103 -0.00109
Hf1 -0.00451 0.00295 0.00255
Hf2 0.00082 0.00009 0.00003
Hf3 -0.00592 0.00343 -0.00548

S24 moved by -0.00015 -0.00327 -0.01464
S1 0.00186 0.00094 0.00139
S2 -0.00166 -0.00052 -0.00203
S3 0.00075 -0.00169 -0.00042
S4 0.00106 0.00142 -0.00477
S5 0.00023 0.00063 -0.00002
S6 0.00067 0.00095 0.00150
S7 0.00572 -0.07592 -0.04095
S8 -0.00017 -0.00056 -0.00115
S9 -0.00076 -0.00136 0.00046
S10 0.00108 0.00008 0.00071
S11 0.00012 0.00016 0.00023
S12 -0.00157 0.00086 -0.00126
S13 0.00117 -0.00056 0.00109
S14 -0.00132 0.00500 0.00148
S15 -0.00049 0.00217 -0.00086
S16 -0.00280 -0.00028 -0.00162
S17 -0.00284 -0.00026 0.00298
S18 0.00775 0.00179 -0.02450
S19 0.04488 0.00142 -0.03557
S20 -0.00110 0.00084 -0.00128
S21 -0.00127 -0.00055 -0.00049
S22 -0.00005 0.00010 0.00146
S23 -0.00034 0.00026 -0.00027
S24 -0.06595 0.06760 0.10093
Ca1 -0.00061 0.00194 0.00069
Ca2 0.00015 -0.00118 0.00067
Se1 0.00042 -0.00146 -0.00059
Se2 -0.00022 -0.00008 -0.00013
Se3 0.00060 0.00074 -0.00040
Se4 -0.00067 0.00069 -0.00156
Se5 -0.00113 -0.00058 0.00147
Se6 0.00126 0.00096 0.00084
Se7 0.00184 -0.00034 -0.00153
Se8 0.00237 0.00127 -0.00077
Hf1 0.00544 -0.00272 -0.00274
Hf2 0.00000 0.00123 0.00094
Hf3 0.00558 -0.00300 0.00611

Ca1 moved by 0.01500 0.00000 0.00000
S1 0.00093 0.00062 0.00044
S2 -0.00235 -0.00065 -0.00294
S3 0.00247 -0.00087 -0.00321
S4 -0.00068 0.00050 -0.00040
S5 0.00159 0.00458 -0.00033
S6 0.00069 -0.00078 0.00323
S7 -0.00163 -0.00090 0.00075
S8 -0.00149 -0.00103 -0.00001
S9 -0.00094 -0.00084 -0.00033
S10 0.00093 0.00006 0.00040
S11 0.00234 -0.00361 0.00705
S12 -0.00136 0.00130 -0.00115
S13 -0.00009 -0.00110 0.00083
S14 0.00056 -0.00119 -0.00015
S15 0.00997 -0.01422 0.00241
S16 0.01009 -0.01211 -0.00363
S17 -0.00288 -0.00028 0.00322
S18 0.00039 0.00089 0.00138
S19 -0.00019 0.00016 0.00079
S20 -0.00316 0.00002 -0.00178
S21 -0.00238 -0.00085 -0.00201
S22 -0.00011 0.00042 0.00096
S23 0.00023 0.00030 0.00021
S24 0.00033 0.00318 -0.00018
Ca1 -0.05325 0.02191 -0.01689
Ca2 0.00086 -0.00293 -0.00165
Se1 0.00025 -0.00166 -0.00031
Se2 0.00019 -0.00039 -0.00059
Se3 0.00232 0.00318 0.00433
Se4 -0.00056 0.00075 -0.00197
Se5 -0.00105 -0.00030 0.00145
Se6 0.00150 0.00075 0.00068
Se7 0.00214 -0.00012 -0.00153
Se8 0.00224 0.00111 -0.00081
Hf1 0.00693 -0.00326 0.00583
Hf2 -0.00012 0.00015 0.00842
Hf3 0.02527 0.00722 -0.00252

Ca1 moved by -0.01500 0.00000 0.00000
S1 0.00208 0.00035 0.00137
S2 -0.00104 -0.00060 -0.00111
S3 -0.00135 0.00005 0.00187
S4 0.00062 -0.00211 0.00101
S5 -0.00214 -0.00408 0.00042
S6 0.00039 0.00162 -0.00250
S7 0.00151 0.00241 0.00045
S8 0.00123 -0.00053 -0.00136
S9 0.00063 -0.00019 -0.00001
S10 0.00079 -0.00002 0.00067
S11 -0.00285 0.00229 -0.00674
S12 -0.00091 0.00002 -0.00069
S13 0.00189 0.00073 -0.00129
S14 -0.00084 -0.00021 0.00027
S15 -0.00957 0.01284 -0.00056
S16 -0.01262 0.01146 0.00336
S17 -0.00269 -0.00018 0.00291
S18 -0.00034 -0.00061 -0.00125
S19 0.00150 0.00046 0.00023
S20 0.00080 0.00118 0.00093
S21 -0.00023 -0.00013 0.00111
S22 -0.00039 -0.00038 0.00236
S23 0.00072 0.00092 -0.00014
S24 -0.00016 -0.00434 -0.00046
Ca1 0.05437 -0.02102 0.01481
Ca2 -0.00284 0.00366 0.00144
Se1 0.00040 -0.00142 -0.00077
Se2 -0.00075 0.00036 0.00015
Se3 -0.00097 -0.00179 -0.00447
Se4 -0.00071 0.00056 -0.00184
Se5 -0.00115 -0.00072 0.00165
Se6 0.00132 0.00067 0.00103
Se7 0.00157 -0.00023 -0.00145
Se8 0.00255 0.00119 -0.00106
Hf1 -0.00604 0.00357 -0.00616
Hf2 0.00090 0.00114 -0.00740
Hf3 -0.02566 -0.00689 0.00324

Ca1 moved by 0.00403 0.01445 0.00001
S1 0.00163 0.00078 0.00132
S2 -0.00157 -0.00083 -0.00166
S3 -0.00064 -0.00037 -0.00091
S4 -0.00027 -0.00081 0.00060
S5 0.00443 0.00955 0.00116
S6 0.00041 0.00108 0.00174
S7 -0.00044 0.00139 0.00069
S8 0.00033 0.00029 -0.00006
S9 -0.00091 -0.00104 0.00012
S10 0.00063 -0.00010 0.00053
S11 -0.00287 0.00192 -0.00942
S12 -0.00110 0.00045 -0.00095
S13 0.00145 0.00230 -0.00653
S14 0.00063 -0.00301 0.00128
S15 -0.00830 0.00987 -0.00029
S16 -0.00422 0.00898 -0.00020
S17 -0.00286 -0.00027 0.00315
S18 0.00042 0.00143 0.00567
S19 0.00030 0.01083 0.00117
S20 -0.00104 0.00150 -0.00108
S21 -0.00373 -0.00083 0.00010
S22 -0.00027 0.00058 0.00219
S23 0.00073 0.00036 0.00000
S24 0.00259 0.00303 -0.00249
Ca1 0.00661 -0.04021 0.00512
Ca2 -0.00171 0.00486 0.00027
Se1 0.00063 -0.00127 -0.00077
Se2 -0.00034 0.00028 -0.00070
Se3 0.00462 0.00369 0.00687
Se4 -0.00062 0.00081 -0.00204
Se5 -0.00120 -0.00056 0.00154
Se6 0.00117 0.00074 0.00042
Se7 0.00207 0.00017 -0.00110
Se8 0.00270 0.00077 -0.00074
Hf1 0.00235 -0.00160 -0.00508
Hf2 -0.00111 0.00001 -0.00190
Hf3 -0.00047 -0.01477 0.00198

Ca1 moved by -0.00403 -0.01445 -0.00001
S1 0.00138 0.00019 0.00048
S2 -0.00181 -0.00043 -0.00238
S3 0.00171 -0.00047 -0.00040
S4 0.00023 -0.00081 0.00001
S5 -0.00508 -0.00914 -0.00113
S6 0.00071 -0.00025 -0.00097
S7 0.00018 0.00008 0.00053
S8 -0.00059 -0.00187 -0.00129
S9 0.00059 0.00000 -0.00047
S10 0.00109 0.00014 0.00054
S11 0.00227 -0.00337 0.00968
S12 -0.00117 0.00087 -0.00090
S13 0.00040 -0.00273 0.00624
S14 -0.00095 0.00155 -0.00120
S15 0.00812 -0.01053 0.00197
S16 0.00267 -0.01039 -0.00018
S17 -0.00271 -0.00019 0.00298
S18 -0.00035 -0.00113 -0.00544
S19 0.00114 -0.00946 0.00003
S20 -0.00132 -0.00030 0.00025
S21 0.00113 -0.00017 -0.00100
S22 -0.00023 -0.00055 0.00112
S23 0.00022 0.00087 0.00008
S24 -0.00237 -0.00416 0.00182
Ca1 -0.00581 0.04081 -0.00707
Ca2 -0.00030 -0.00413 -0.00048
Se1 0.00002 -0.00181 -0.00031
Se2 -0.00021 -0.00030 0.00027
Se3 -0.00333 -0.00238 -0.00728
Se4 -0.00064 0.00050 -0.00178
Se5 -0.00101 -0.00046 0.00156
Se6 0.00165 0.00067 0.00128
Se7 0.00164 -0.00052 -0.00187
Se8 0.00209 0.00154 -0.00112
Hf1 -0.00142 0.00184 0.00488
Hf2 0.00193 0.00132 0.00284
Hf3 0.00014 0.01514 -0.00128

Ca1 moved by 0.00015 0.00327 0.01464
S1 0.00142 0.00027 0.00069
S2 -0.00235 -0.00115 -0.00388
S3 -0.00217 0.00393 0.01332
S4 -0.00095 0.00062 0.00113
S5 -0.00074 0.00314 0.00168
S6 0.00104 0.00073 0.00361
S7 -0.00155 0.00060 0.00255
S8 -0.00025 -0.00024 0.00070
S9 -0.00064 -0.00093 0.00116
S10 0.00077 0.00008 0.00007
S11 0.00740 -0.00982 0.03812
S12 -0.00078 0.00035 0.00023
S13 0.00262 -0.00798 -0.00039
S14 -0.00297 -0.00061 -0.00011
S15 -0.00261 -0.00015 0.00474
S16 -0.00633 0.00358 0.00719
S17 -0.00278 -0.00011 0.00309
S18 0.00147 0.00234 0.00298
S19 -0.00072 0.00296 0.00048
S20 -0.00226 0.00099 0.00042
S21 -0.00656 -0.00145 0.00114
S22 -0.00079 0.00071 0.00115
S23 0.00000 0.00202 -0.00019
S24 0.00280 -0.00203 -0.00203
Ca1 -0.01070 0.00052 -0.07467
Ca2 -0.00124 0.00078 -0.00264
Se1 0.00076 -0.00208 -0.00057
Se2 0.00100 -0.00002 0.00001
Se3 0.00523 0.00686 0.00883
Se4 -0.00092 0.00085 -0.00220
Se5 -0.00178 -0.00019 0.00130
Se6 0.00101 0.00102 -0.00040
Se7 0.00225 0.00074 -0.00082
Se8 0.00249 0.00106 0.00020
Hf1 0.00882 -0.00336 -0.00359
Hf2 0.00775 -0.00367 0.00271
Hf3 0.00225 -0.00039 -0.00599

Ca1 moved by -0.00015 -0.00327 -0.01464
S1 0.00159 0.00071 0.00111
S2 -0.00103 -0.00010 -0.00015
S3 0.00324 -0.00490 -0.01347
S4 0.00091 -0.00225 -0.00054
S5 0.00064 -0.00232 -0.00158
S6 0.00005 0.00009 -0.00284
S7 0.00117 0.00085 -0.00126
S8 -0.00001 -0.00132 -0.00203
S9 0.00033 -0.00009 -0.00152
S10 0.00095 -0.00004 0.00101
S11 -0.00851 0.00913 -0.04003
S12 -0.00149 0.00097 -0.00208
S13 -0.00072 0.00751 -0.00004
S14 0.00260 -0.00079 0.00027
S15 0.00206 -0.00039 -0.00313
S16 0.00495 -0.00500 -0.00768
S17 -0.00280 -0.00037 0.00303
S18 -0.00140 -0.00201 -0.00283
S19 0.00207 -0.00220 0.00056
S20 -0.00011 0.00020 -0.00124
S21 0.00397 0.00045 -0.00205
S22 0.00030 -0.00069 0.00215
S23 0.00094 -0.00078 0.00027
S24 -0.00260 0.00082 0.00136
Ca1 0.01200 -0.00012 0.07469
Ca2 -0.00075 -0.00005 0.00243
Se1 -0.00011 -0.00101 -0.00050
Se2 -0.00156 -0.00002 -0.00045
Se3 -0.00399 -0.00581 -0.00978
Se4 -0.00034 0.00046 -0.00161
Se5 -0.00042 -0.00084 0.00180
Se6 0.00181 0.00039 0.00210
Se7 0.00145 -0.00110 -0.00215
Se8 0.00228 0.00126 -0.00209
Hf1 -0.00799 0.00366 0.00341
Hf2 -0.00690 0.00494 -0.00176
Hf3 -0.00259 0.00073 0.00663

Ca2 moved by 0.01500 0.00000 0.00000
S1 0.00159 -0.00014 0.00117
S2 -0.00138 -0.00043 -0.00137
S3 -0.00053 -0.00029 -0.00045
S4 0.00864 -0.00090 0.01527
S5 0.01506 0.00910 -0.00234
S6 -0.00108 -0.00163 -0.00182
S7 -0.00209 0.00191 0.00143
S8 0.00120 -0.00027 -0.00044
S9 0.00405 -0.00339 -0.01308
S10 0.00035 -0.00047 0.00089
S11 0.00015 -0.00106 -0.00010
S12 -0.00081 0.00199 -0.00110
S13 0.00270 0.00022 -0.00164
S14 -0.00113 -0.00170 0.00083
S15 0.01499 -0.01336 -0.00050
S16 0.00059 0.00083 -0.00016
S17 -0.00290 -0.00027 0.00317
S18 -0.00077 0.00249 0.00325
S19 0.00781 -0.00671 -0.00028
S20 -0.00121 0.00148 -0.00014
S21 -0.00151 -0.00053 -0.00045
S22 0.00016 0.00010 0.00242
S23 0.00559 -0.00062 -0.01400
S24 0.00284 0.00064 -0.00181
Ca1 0.00218 -0.00092 -0.00094
Ca2 -0.05313 0.00559 0.01183
Se1 0.00055 -0.00154 -0.00085
Se2 -0.00016 -0.00022 -0.00010
Se3 0.00102 0.00113 -0.00052
Se4 -0.00054 0.00060 -0.00202
Se5 -0.00121 -0.00045 0.00170
Se6 0.00137 0.00079 0.00091
Se7 0.00178 0.00002 -0.00135
Se8 0.00225 0.00114 -0.00076
Hf1 0.00040 0.00499 0.00184
Hf2 0.00160 -0.00046 -0.00272
Hf3 -0.00843 0.00234 0.00426

Ca2 moved by -0.01500 0.00000 0.00000
S1 0.00142 0.00110 0.00064
S2 -0.00201 -0.00083 -0.00268
S3 0.00157 -0.00051 -0.00078
S4 -0.00889 -0.00087 -0.01527
S5 -0.01464 -0.00764 0.00231
S6 0.00216 0.00241 0.00259
S7 0.00165 -0.00047 -0.00013
S8 -0.00145 -0.00129 -0.00090
S9 -0.00449 0.00239 0.01276
S10 0.00136 0.00051 0.00020
S11 -0.00074 -0.00026 0.00028
S12 -0.00151 -0.00064 -0.00078
S13 -0.00084 -0.00063 0.00121
S14 0.00080 0.00029 -0.00071
S15 -0.01575 0.01342 0.00228
S16 -0.00202 -0.00215 -0.00024
S17 -0.00267 -0.00020 0.00296
S18 0.00083 -0.00221 -0.00305
S19 -0.00600 0.00707 0.00147
S20 -0.00117 -0.00028 -0.00069
S21 -0.00107 -0.00045 -0.00046
S22 -0.00066 -0.00007 0.00089
S23 -0.00453 0.00184 0.01430
S24 -0.00255 -0.00182 0.00106
Ca1 -0.00152 0.00157 -0.00096
Ca2 0.05064 -0.00583 -0.01186
Se1 0.00010 -0.00155 -0.00023
Se2 -0.00040 0.00018 -0.00033
Se3 0.00029 0.00025 0.00034
Se4 -0.00073 0.00071 -0.00180
Se5 -0.00099 -0.00057 0.00140
Se6 0.00145 0.00062 0.00080
Se7 0.00192 -0.00037 -0.00162
Se8 0.00252 0.00117 -0.00110
Hf1 0.00049 -0.00465 -0.00204
Hf2 -0.00076 0.00174 0.00368
Hf3 0.00815 -0.00199 -0.00357

Ca2 moved by 0.00403 0.01445 0.00001
S1 0.00120 -0.00051 0.00065
S2 -0.00208 -0.00055 -0.00276
S3 0.00157 -0.00059 -0.00150
S4 0.00310 0.00060 0.00467
S5 0.01367 0.00953 -0.00116
S6 -0.00232 -0.00488 -0.00322
S7 -0.00188 0.00050 0.00123
S8 -0.00041 -0.00223 -0.00173
S9 -0.00131 0.00229 0.00512
S10 0.00141 0.00004 -0.00044
S11 0.00003 -0.00119 0.00060
S12 0.00005 0.00168 -0.00058
S13 -0.00033 -0.00018 0.00110
S14 -0.00013 -0.00037 -0.00125
S15 -0.01024 0.01144 0.00138
S16 -0.00130 0.02124 -0.00272
S17 -0.00268 -0.00011 0.00309
S18 0.00130 -0.00141 0.00096
S19 -0.00383 0.00310 -0.00151
S20 -0.00179 0.00011 0.00008
S21 -0.00133 -0.00044 -0.00076
S22 0.00008 0.00024 0.00120
S23 -0.00024 0.00001 -0.00540
S24 0.00144 -0.00128 0.00101
Ca1 -0.00231 0.00536 -0.00170
Ca2 -0.00949 -0.07747 -0.01341
Se1 -0.00035 -0.00217 0.00027
Se2 -0.00015 -0.00026 0.00008
Se3 0.00098 0.00067 -0.00074
Se4 -0.00064 0.00064 -0.00200
Se5 -0.00084 -0.00032 0.00137
Se6 0.00169 0.00080 0.00078
Se7 0.00187 0.00016 -0.00164
Se8 0.00221 0.00110 -0.00094
Hf1 0.00211 0.00814 0.01203
Hf2 0.00049 -0.00044 0.00681
Hf3 0.01045 0.02674 0.00105

Ca2 moved by -0.00403 -0.01445 -0.00001
S1 0.00182 0.00147 0.00115
S2 -0.00130 -0.00069 -0.00129
S3 -0.00053 -0.00019 0.00025
S4 -0.00313 -0.00229 -0.00407
S5 -0.01283 -0.00778 0.00111
S6 0.00340 0.00562 0.00403
S7 0.00148 0.00091 0.00009
S8 0.00017 0.00066 0.00036
S9 0.00098 -0.00323 -0.00532
S10 0.00030 0.00000 0.00153
S11 -0.00064 -0.00012 -0.00040
S12 -0.00232 -0.00032 -0.00128
S13 0.00218 -0.00024 -0.00152
S14 -0.00019 -0.00105 0.00135
S15 0.00934 -0.01154 0.00041
S16 -0.00038 -0.02495 0.00243
S17 -0.00288 -0.00035 0.00304
S18 -0.00123 0.00167 -0.00081
S19 0.00516 -0.00240 0.00252
S20 -0.00056 0.00108 -0.00093
S21 -0.00125 -0.00054 -0.00014
S22 -0.00059 -0.00020 0.00215
S23 0.00126 0.00124 0.00534
S24 -0.00123 0.00010 -0.00167
Ca1 0.00304 -0.00473 -0.00018
Ca2 0.00734 0.07886 0.01319
Se1 0.00099 -0.00092 -0.00134
Se2 -0.00042 0.00022 -0.00051
Se3 0.00032 0.00069 0.00059
Se4 -0.00063 0.00067 -0.00181
Se5 -0.00136 -0.00070 0.00174
Se6 0.00114 0.00061 0.00092
Se7 0.00183 -0.00051 -0.00133
Se8 0.00257 0.00120 -0.00092
Hf1 -0.00130 -0.00781 -0.01250
Hf2 0.00032 0.00171 -0.00585
Hf3 -0.01088 -0.02616 -0.00029

Ca2 moved by 0.00015 0.00327 0.01464
S1 0.00088 -0.00139 -0.00072
S2 -0.00245 -0.00151 -0.00319
S3 0.00188 -0.00143 -0.00016
S4 0.01145 -0.00152 0.02304
S5 -0.00182 0.00119 0.00106
S6 -0.00070 -0.00062 0.00258
S7 -0.00172 -0.00018 0.00187
S8 -0.00077 -0.00260 0.00061
S9 -0.00901 0.00818 0.04115
S10 0.00193 0.00109 -0.00179
S11 -0.00075 0.00108 0.00108
S12 0.00086 -0.00289 0.00514
S13 0.00155 0.00052 -0.00038
S14 -0.00090 0.00029 0.00004
S15 -0.00609 0.00365 0.00369
S16 -0.00103 0.00186 0.00433
S17 -0.00204 0.00029 0.00303
S18 0.00122 -0.00252 0.00149
S19 -0.00059 -0.00050 0.00100
S20 -0.00139 0.00024 0.00081
S21 -0.00140 -0.00036 -0.00073
S22 -0.00052 0.00102 0.00213
S23 -0.01425 -0.00093 0.02706
S24 0.00316 0.00091 -0.00115
Ca1 -0.00187 0.00234 -0.00381
Ca2 0.01186 -0.03365 -0.10466
Se1 -0.00116 -0.00284 0.00179
Se2 -0.00022 0.00010 0.00132
Se3 0.00125 -0.00100 -0.00008
Se4 -0.00064 0.00068 -0.00246
Se5 -0.00065 -0.00037 0.00074
Se6 0.00216 0.00073 -0.00011
Se7 0.00247 0.00020 -0.00119
Se8 0.00129 0.00099 -0.00088
Hf1 0.00311 0.01328 0.00140
Hf2 -0.00278 0.00733 0.00243
Hf3 0.00770 0.00832 -0.00649

Ca2 moved by -0.00015 -0.00327 -0.01464
S1 0.00213 0.00237 0.00252
S2 -0.00093 0.00026 -0.00086
S3 -0.00082 0.00063 -0.00107
S4 -0.01220 -0.00039 -0.02389
S5 0.00169 -0.00038 -0.00099
S6 0.00181 0.00146 -0.00178
S7 0.00132 0.00161 -0.00058
S8 0.00052 0.00101 -0.00194
S9 0.00922 -0.00990 -0.04409
S10 -0.00023 -0.00106 0.00293
S11 0.00017 -0.00242 -0.00092
S12 -0.00323 0.00425 -0.00696
S13 0.00033 -0.00093 -0.00007
S14 0.00054 -0.00168 0.00007
S15 0.00558 -0.00419 -0.00209
S16 -0.00041 -0.00304 -0.00474
S17 -0.00352 -0.00076 0.00310
S18 -0.00112 0.00274 -0.00131
S19 0.00192 0.00115 -0.00003
S20 -0.00097 0.00095 -0.00164
S21 -0.00118 -0.00063 -0.00018
S22 0.00002 -0.00101 0.00117
S23 0.01451 0.00195 -0.02525
S24 -0.00295 -0.00209 0.00049
Ca1 0.00255 -0.00168 0.00193
Ca2 -0.01269 0.03547 0.10693
Se1 0.00180 -0.00026 -0.00286
Se2 -0.00035 -0.00013 -0.00176
Se3 0.00005 0.00239 -0.00009
Se4 -0.00062 0.00063 -0.00136
Se5 -0.00155 -0.00065 0.00236
Se6 0.00067 0.00068 0.00181
Se7 0.00123 -0.00057 -0.00177
Se8 0.00349 0.00132 -0.00099
Hf1 -0.00230 -0.01317 -0.00169
Hf2 0.00354 -0.00596 -0.00152
Hf3 -0.00801 -0.00800 0.00712

Se1 moved by 0.01500 0.00000 0.00000
S1 0.00436 -0.00059 0.00221
S2 -0.00133 -0.00059 -0.00190
S3 0.00097 -0.00022 -0.00080
S4 -0.00014 -0.00075 -0.00009
S5 0.00006 0.00030 0.00042
S6 0.00072 0.00031 0.00004
S7 -0.00032 0.00067 0.00074
S8 -0.00037 -0.00076 -0.00067
S9 -0.00008 -0.00238 0.00298
S10 0.00044 -0.00008 0.00075
S11 0.00041 0.00029 -0.00004
S12 -0.00100 0.00094 -0.00042
S13 0.00081 -0.00020 -0.00012
S14 -0.00009 -0.00063 0.00011
S15 -0.00037 -0.00033 0.00114
S16 -0.00113 -0.00143 0.00035
S17 -0.01331 -0.00559 -0.00355
S18 -0.00002 -0.00024 0.00013
S19 0.00036 0.00039 0.00051
S20 -0.00108 0.00043 -0.00027
S21 -0.00358 -0.00034 0.00009
S22 -0.00071 -0.00070 0.00137
S23 0.00050 0.00037 0.00002
S24 0.00050 -0.00048 -0.00046
Ca1 0.00028 0.00067 -0.00056
Ca2 -0.00077 -0.00040 -0.00145
Se1 -0.07279 0.03577 0.03329
Se2 -0.00330 0.00047 -0.00311
Se3 0.00241 0.00166 0.00151
Se4 0.04923 -0.04343 0.00952
Se5 0.01656 0.00471 -0.02880
Se6 0.01827 0.00736 -0.00898
Se7 0.00234 -0.00039 -0.00135
Se8 0.00136 0.00176 -0.00239
Hf1 0.00018 0.00160 -0.00027
Hf2 0.00018 0.00114 0.00016
Hf3 0.00045 0.00067 -0.00012

Se1 moved by -0.01500 0.00000 0.00000
S1 -0.00134 0.00159 -0.00040
S2 -0.00207 -0.00067 -0.00215
S3 0.00008 -0.00058 -0.00045
S4 0.00009 -0.00089 0.00073
S5 -0.00014 0.00056 -0.00034
S6 0.00038 0.00052 0.00075
S7 -0.00010 0.00076 0.00057
S8 0.00012 -0.00082 -0.00068
S9 -0.00031 0.00136 -0.00343
S10 0.00128 0.00011 0.00032
S11 -0.00101 -0.00160 0.00021
S12 -0.00127 0.00038 -0.00143
S13 0.00105 -0.00023 -0.00030
S14 -0.00023 -0.00079 0.00000
S15 -0.00007 -0.00029 0.00050
S16 -0.00030 0.00005 -0.00074
S17 0.00770 0.00524 0.00979
S18 0.00009 0.00052 0.00003
S19 0.00097 0.00024 0.00048
S20 -0.00129 0.00077 -0.00056
S21 0.00099 -0.00063 -0.00099
S22 0.00019 0.00073 0.00195
S23 0.00045 0.00085 0.00006
S24 -0.00030 -0.00069 -0.00020
Ca1 0.00042 0.00000 -0.00131
Ca2 -0.00122 0.00112 0.00125
Se1 0.07330 -0.03717 -0.03408
Se2 0.00280 -0.00049 0.00260
Se3 -0.00112 -0.00029 -0.00168
Se4 -0.04991 0.04287 -0.01317
Se5 -0.01906 -0.00573 0.03161
Se6 -0.01540 -0.00590 0.01054
Se7 0.00135 0.00005 -0.00163
Se8 0.00338 0.00053 0.00050
Hf1 0.00065 -0.00135 0.00005
Hf2 0.00064 0.00018 0.00080
Hf3 -0.00078 -0.00032 0.00081

Se1 moved by 0.00403 0.01445 0.00001
S1 0.00025 0.00165 -0.00044
S2 -0.00178 -0.00057 -0.00189
S3 0.00020 0.00025 0.00025
S4 -0.00103 -0.00114 0.00070
S5 0.00002 0.00044 -0.00005
S6 0.00044 0.00013 0.00044
S7 -0.00040 0.00062 0.00076
S8 -0.00019 -0.00075 -0.00050
S9 0.00036 -0.00091 0.00094
S10 0.00084 0.00001 0.00033
S11 -0.00035 -0.00066 0.00020
S12 -0.00142 0.00087 -0.00103
S13 0.00085 -0.00108 -0.00042
S14 0.00000 -0.00062 -0.00054
S15 -0.00059 -0.00024 0.00130
S16 -0.00119 -0.00145 0.00019
S17 0.00895 0.02953 0.01944
S18 0.00007 -0.00025 0.00024
S19 0.00029 0.00038 0.00033
S20 -0.00109 0.00044 -0.00017
S21 -0.00256 -0.00027 -0.00041
S22 0.00092 -0.00098 0.00163
S23 0.00054 0.00051 0.00038
S24 0.00064 -0.00049 -0.00046
Ca1 0.00021 0.00072 -0.00143
Ca2 -0.00093 -0.00047 -0.00159
Se1 0.01490 -0.08782 0.01328
Se2 -0.00249 0.00016 -0.00041
Se3 0.00258 0.00148 0.00187
Se4 -0.03219 0.04089 -0.01495
Se5 0.00153 0.01329 -0.00996
Se6 0.01282 0.00409 -0.00919
Se7 0.00278 -0.00002 -0.00189
Se8 -0.00612 -0.00165 0.00125
Hf1 0.00216 0.00259 0.00156
Hf2 0.00073 0.00047 0.00041
Hf3 0.00024 0.00083 -0.00013

Se1 moved by -0.00403 -0.01445 -0.00001
S1 0.00276 -0.00069 0.00223
S2 -0.00159 -0.00067 -0.00216
S3 0.00086 -0.00106 -0.00150
S4 0.00102 -0.00051 -0.00010
S5 -0.00009 0.00042 0.00013
S6 0.00066 0.00067 0.00034
S7 -0.00002 0.00081 0.00055
S8 -0.00006 -0.00083 -0.00085
S9 -0.00077 -0.00019 -0.00128
S10 0.00089 0.00002 0.00074
S11 -0.00027 -0.00064 -0.00003
S12 -0.00086 0.00044 -0.00083
S13 0.00101 0.00067 0.00000
S14 -0.00033 -0.00080 0.00066
S15 0.00016 -0.00038 0.00034
S16 -0.00025 0.00006 -0.00059
S17 -0.01443 -0.03049 -0.01355
S18 0.00000 0.00053 -0.00007
S19 0.00103 0.00025 0.00066
S20 -0.00128 0.00075 -0.00066
S21 -0.00003 -0.00072 -0.00048
S22 -0.00147 0.00104 0.00175
S23 0.00040 0.00071 -0.00029
S24 -0.00044 -0.00069 -0.00020
Ca1 0.00049 -0.00006 -0.00044
Ca2 -0.00106 0.00119 0.00140
Se1 -0.01626 0.08764 -0.01430
Se2 0.00196 -0.00018 0.00000
Se3 -0.00125 -0.00011 -0.00201
Se4 0.03281 -0.04192 0.01174
Se5 -0.00367 -0.01417 0.01274
Se6 -0.01007 -0.00282 0.01071
Se7 0.00090 -0.00032 -0.00107
Se8 0.01106 0.00394 -0.00321
Hf1 -0.00131 -0.00231 -0.00174
Hf2 0.00009 0.00087 0.00054
Hf3 -0.00058 -0.00048 0.00084

Se1 moved by 0.00015 0.00327 0.01464
S1 0.00166 0.00055 0.00066
S2 -0.00134 -0.00005 -0.00207
S3 -0.00035 -0.00020 -0.00006
S4 0.00148 0.00034 -0.00053
S5 0.00004 0.00026 0.00004
S6 0.00064 0.00040 -0.00020
S7 -0.00028 0.00093 0.00045
S8 0.00021 -0.00084 -0.00107
S9 0.00021 0.00100 0.00190
S10 0.00109 0.00020 0.00030
S11 -0.00007 -0.00145 0.00072
S12 -0.00106 0.00001 -0.00129
S13 0.00099 -0.00036 -0.00032
S14 -0.00015 -0.00087 0.00010
S15 0.00006 -0.00008 0.00021
S16 -0.00038 -0.00008 -0.00070
S17 -0.00623 0.01649 0.00777
S18 0.00006 0.00053 0.00012
S19 0.00097 0.00025 0.00038
S20 -0.00114 0.00092 -0.00035
S21 -0.00290 -0.00133 -0.00111
S22 0.00054 0.00014 0.00160
S23 0.00039 0.00124 -0.00015
S24 -0.00043 -0.00071 -0.00026
Ca1 0.00055 0.00010 -0.00105
Ca2 -0.00130 0.00112 0.00177
Se1 0.03898 -0.01938 -0.14152
Se2 0.00521 -0.00146 0.00089
Se3 0.00275 0.00410 0.00299
Se4 -0.00598 0.01644 0.00590
Se5 -0.01397 -0.00094 0.12551
Se6 -0.02243 -0.01193 -0.00049
Se7 0.00172 -0.00005 -0.00105
Se8 -0.00032 -0.00321 -0.00035
Hf1 0.00087 -0.00186 -0.00175
Hf2 0.00092 -0.00010 0.00143
Hf3 -0.00103 -0.00013 0.00158

Se1 moved by -0.00015 -0.00327 -0.01464
S1 0.00138 0.00046 0.00117
S2 -0.00206 -0.00121 -0.00199
S3 0.00141 -0.00062 -0.00120
S4 -0.00144 -0.00192 0.00111
S5 -0.00012 0.00059 0.00005
S6 0.00046 0.00043 0.00096
S7 -0.00014 0.00051 0.00086
S8 -0.00046 -0.00073 -0.00028
S9 -0.00052 -0.00195 -0.00216
S10 0.00063 -0.00016 0.00076
S11 -0.00052 0.00012 -0.00054
S12 -0.00121 0.00131 -0.00055
S13 0.00086 -0.00004 -0.00011
S14 -0.00017 -0.00055 0.00002
S15 -0.00048 -0.00055 0.00142
S16 -0.00104 -0.00128 0.00031
S17 0.00064 -0.01710 -0.00167
S18 0.00000 -0.00025 0.00005
S19 0.00037 0.00038 0.00061
S20 -0.00123 0.00027 -0.00050
S21 0.00034 0.00036 0.00022
S22 -0.00103 -0.00013 0.00172
S23 0.00056 -0.00003 0.00022
S24 0.00062 -0.00047 -0.00040
Ca1 0.00015 0.00055 -0.00084
Ca2 -0.00070 -0.00038 -0.00194
Se1 -0.04120 0.01404 0.14823
Se2 -0.00584 0.00142 -0.00131
Se3 -0.00139 -0.00264 -0.00309
Se4 0.00455 -0.01499 -0.00957
Se5 0.01444 0.00183 -0.13031
Se6 0.02547 0.01359 0.00209
Se7 0.00197 -0.00029 -0.00192
Se8 0.00515 0.00547 -0.00153
Hf1 -0.00001 0.00206 0.00146
Hf2 -0.00011 0.00142 -0.00047
Hf3 0.00068 0.00047 -0.00086

Se2 moved by 0.01500 0.00000 0.00000
S1 0.00110 0.00003 0.00167
S2 -0.00088 -0.00005 0.00048
S3 0.00099 -0.00060 0.00009
S4 0.00027 -0.00118 0.00121
S5 0.00018 0.00071 0.00000
S6 0.00019 0.00034 0.00075
S7 -0.00005 0.00068 0.00049
S8 -0.00033 -0.00077 -0.00055
S9 0.00023 -0.00094 -0.00002
S10 0.00100 0.00085 0.00073
S11 0.00635 -0.00456 -0.00363
S12 -0.00087 0.00027 -0.00146
S13 0.00106 -0.00044 -0.00066
S14 0.00011 -0.00079 -0.00007
S15 -0.00025 -0.00026 0.00095
S16 -0.00022 -0.00071 -0.00072
S17 -0.00258 -0.00073 0.00214
S18 -0.00049 -0.00004 0.00009
S19 0.00081 0.00045 0.00083
S20 -0.00106 0.00039 -0.00033
S21 0.02170 0.00842 -0.00948
S22 -0.00071 0.00207 0.00168
S23 0.00044 0.00079 0.00020
S24 0.00025 -0.00039 -0.00044
Ca1 0.00082 0.00013 0.00041
Ca2 -0.00088 0.00047 -0.00007
Se1 -0.00274 -0.00298 0.00546
Se2 -0.06534 0.03346 -0.02894
Se3 -0.00915 -0.01152 0.00036
Se4 -0.00076 0.00310 -0.00259
Se5 0.02270 0.00282 0.00142
Se6 0.02432 -0.02540 0.03554
Se7 0.00089 -0.00112 -0.00114
Se8 0.00693 -0.00380 -0.00060
Hf1 -0.00275 0.00017 -0.00182
Hf2 -0.00101 0.00134 -0.00196
Hf3 -0.00029 -0.00019 -0.00002

Se2 moved by -0.01500 0.00000 0.00000
S1 0.00191 0.00097 0.00015
S2 -0.00252 -0.00119 -0.00452
S3 0.00006 -0.00019 -0.00133
S4 -0.00031 -0.00047 -0.00057
S5 -0.00025 0.00015 0.00009
S6 0.00090 0.00048 0.00002
S7 -0.00037 0.00075 0.00082
S8 0.00007 -0.00081 -0.00080
S9 -0.00055 -0.00009 -0.00035
S10 0.00073 -0.00081 0.00035
S11 -0.00694 0.00324 0.00381
S12 -0.00141 0.00104 -0.00040
S13 0.00079 0.00001 0.00023
S14 -0.00043 -0.00063 0.00018
S15 -0.00019 -0.00036 0.00069
S16 -0.00120 -0.00067 0.00033
S17 -0.00298 0.00025 0.00397
S18 0.00055 0.00033 0.00007
S19 0.00052 0.00018 0.00016
S20 -0.00131 0.00081 -0.00051
S21 -0.02421 -0.00991 0.00785
S22 0.00019 -0.00204 0.00161
S23 0.00051 0.00043 -0.00011
S24 -0.00004 -0.00078 -0.00022
Ca1 -0.00012 0.00053 -0.00229
Ca2 -0.00111 0.00025 -0.00015
Se1 0.00336 -0.00005 -0.00659
Se2 0.06575 -0.03414 0.03116
Se3 0.01054 0.01290 -0.00049
Se4 -0.00052 -0.00185 -0.00120
Se5 -0.02519 -0.00379 0.00150
Se6 -0.02238 0.02790 -0.03564
Se7 0.00286 0.00081 -0.00183
Se8 -0.00209 0.00610 -0.00123
Hf1 0.00359 0.00013 0.00160
Hf2 0.00185 -0.00001 0.00293
Hf3 -0.00005 0.00054 0.00071

Se2 moved by 0.00403 0.01445 0.00001
S1 0.00101 0.00056 0.00051
S2 -0.00326 0.00079 -0.00129
S3 0.00055 -0.00007 -0.00084
S4 -0.00032 -0.00058 0.00127
S5 -0.00057 0.00010 -0.00006
S6 0.00084 0.00066 0.00003
S7 -0.00010 0.00090 0.00062
S8 -0.00008 -0.00067 -0.00084
S9 0.00033 -0.00050 -0.00025
S10 0.00071 0.00080 0.00040
S11 0.00246 -0.00165 0.00068
S12 -0.00064 -0.00001 -0.00085
S13 0.00071 -0.00027 0.00012
S14 -0.00017 -0.00085 -0.00004
S15 -0.00022 -0.00008 0.00043
S16 -0.00071 -0.00080 -0.00022
S17 -0.00173 -0.00038 0.00225
S18 0.00011 0.00026 0.00000
S19 0.00062 0.00030 0.00059
S20 -0.00107 0.00074 -0.00061
S21 0.01155 0.10083 0.07816
S22 0.00119 -0.00054 0.00277
S23 0.00049 0.00065 0.00004
S24 0.00013 -0.00056 -0.00029
Ca1 0.00012 0.00066 -0.00067
Ca2 -0.00116 0.00021 0.00007
Se1 -0.00007 -0.00190 -0.00037
Se2 0.01506 -0.13656 -0.06058
Se3 -0.01226 -0.00583 0.00843
Se4 -0.00043 0.00120 -0.00036
Se5 0.00040 -0.00600 0.00849
Se6 -0.01674 0.04405 -0.03669
Se7 0.00305 0.00113 -0.00070
Se8 0.00031 0.00280 -0.00224
Hf1 -0.00054 0.00014 -0.00052
Hf2 0.00073 0.00005 0.00153
Hf3 -0.00031 0.00042 0.00105

Se2 moved by -0.00403 -0.01445 -0.00001
S1 0.00197 0.00040 0.00135
S2 -0.00008 -0.00211 -0.00288
S3 0.00050 -0.00071 -0.00040
S4 0.00027 -0.00101 -0.00071
S5 0.00049 0.00076 0.00015
S6 0.00025 0.00015 0.00074
S7 -0.00032 0.00053 0.00069
S8 -0.00017 -0.00090 -0.00051
S9 -0.00066 -0.00053 -0.00010
S10 0.00102 -0.00077 0.00066
S11 -0.00299 0.00032 -0.00054
S12 -0.00163 0.00134 -0.00100
S13 0.00113 -0.00015 -0.00055
S14 -0.00015 -0.00057 0.00015
S15 -0.00021 -0.00054 0.00121
S16 -0.00072 -0.00058 -0.00018
S17 -0.00384 -0.00012 0.00390
S18 -0.00005 0.00002 0.00017
S19 0.00071 0.00033 0.00040
S20 -0.00130 0.00046 -0.00022
S21 -0.01437 -0.09864 -0.07444
S22 -0.00171 0.00063 0.00055
S23 0.00045 0.00057 0.00003
S24 0.00007 -0.00061 -0.00037
Ca1 0.00058 -0.00001 -0.00122
Ca2 -0.00083 0.00052 -0.00027
Se1 0.00066 -0.00120 -0.00074
Se2 -0.01482 0.13379 0.05594
Se3 0.01350 0.00699 -0.00850
Se4 -0.00087 0.00007 -0.00347
Se5 -0.00257 0.00498 -0.00532
Se6 0.01909 -0.04265 0.03806
Se7 0.00063 -0.00146 -0.00227
Se8 0.00450 -0.00060 0.00030
Hf1 0.00138 0.00012 0.00028
Hf2 0.00011 0.00126 -0.00053
Hf3 -0.00003 -0.00008 -0.00035

Se2 moved by 0.00015 0.00327 0.01464
S1 0.00227 0.00011 0.00075
S2 -0.00401 0.00066 -0.00205
S3 0.00031 -0.00021 -0.00061
S4 -0.00058 0.00045 0.00063
S5 -0.00072 -0.00001 0.00025
S6 0.00124 0.00078 -0.00056
S7 0.00018 0.00100 0.00049
S8 0.00006 -0.00077 -0.00145
S9 0.00032 -0.00077 -0.00057
S10 0.00077 -0.00016 -0.00001
S11 0.00423 -0.00159 0.00129
S12 -0.00077 0.00009 -0.00081
S13 0.00065 -0.00033 -0.00034
S14 -0.00008 -0.00089 -0.00013
S15 0.00015 -0.00001 -0.00033
S16 -0.00097 -0.00026 -0.00081
S17 -0.00166 0.00032 0.00247
S18 -0.00011 0.00015 0.00027
S19 0.00076 0.00032 0.00076
S20 -0.00101 0.00089 -0.00095
S21 0.01421 0.09568 0.08185
S22 -0.00073 0.00438 0.00463
S23 0.00038 0.00051 -0.00021
S24 -0.00022 -0.00042 -0.00044
Ca1 -0.00010 0.00003 -0.00062
Ca2 -0.00093 0.00059 0.00141
Se1 -0.00237 -0.00101 0.00021
Se2 -0.02201 -0.08730 -0.14015
Se3 -0.02214 0.00204 0.02100
Se4 -0.00097 0.00179 -0.00205
Se5 0.01294 0.00360 0.00346
Se6 0.01150 -0.01314 0.03375
Se7 0.00360 0.00248 -0.00062
Se8 0.00609 -0.00757 -0.00615
Hf1 -0.00028 -0.00131 -0.00068
Hf2 0.00100 0.00002 0.00379
Hf3 -0.00100 -0.00017 0.00256

Se2 moved by -0.00015 -0.00327 -0.01464
S1 0.00069 0.00085 0.00109
S2 0.00071 -0.00195 -0.00198
S3 0.00076 -0.00058 -0.00062
S4 0.00054 -0.00206 -0.00002
S5 0.00061 0.00087 -0.00015
S6 -0.00013 0.00002 0.00133
S7 -0.00061 0.00043 0.00081
S8 -0.00031 -0.00081 0.00012
S9 -0.00064 -0.00027 0.00023
S10 0.00095 0.00022 0.00107
S11 -0.00493 0.00031 -0.00102
S12 -0.00148 0.00122 -0.00104
S13 0.00120 -0.00009 -0.00009
S14 -0.00024 -0.00053 0.00024
S15 -0.00059 -0.00061 0.00197
S16 -0.00047 -0.00112 0.00042
S17 -0.00388 -0.00080 0.00362
S18 0.00016 0.00013 -0.00011
S19 0.00058 0.00031 0.00024
S20 -0.00137 0.00030 0.00012
S21 -0.01663 -0.08961 -0.07522
S22 0.00020 -0.00433 -0.00132
S23 0.00056 0.00072 0.00031
S24 0.00042 -0.00075 -0.00022
Ca1 0.00077 0.00064 -0.00125
Ca2 -0.00106 0.00013 -0.00162
Se1 0.00305 -0.00213 -0.00126
Se2 0.02326 0.07882 0.13376
Se3 0.02347 -0.00025 -0.02099
Se4 -0.00029 -0.00047 -0.00169
Se5 -0.01531 -0.00443 -0.00053
Se6 -0.01044 0.01554 -0.03376
Se7 0.00004 -0.00293 -0.00238
Se8 -0.00122 0.00982 0.00425
Hf1 0.00119 0.00157 0.00049
Hf2 -0.00021 0.00131 -0.00291
Hf3 0.00067 0.00052 -0.00186

Se3 moved by 0.01500 0.00000 0.00000
S1 0.00315 0.00176 0.00003
S2 -0.00172 -0.00052 -0.00171
S3 0.00049 -0.00040 -0.00074
S4 -0.00047 0.00015 0.00035
S5 0.00495 0.00174 -0.00706
S6 0.00469 -0.00071 0.00104
S7 -0.00001 0.00129 0.00039
S8 -0.00016 -0.00081 -0.00068
S9 0.00098 -0.00229 -0.00029
S10 0.00086 0.00010 0.00048
S11 0.01124 -0.00603 -0.00372
S12 -0.00112 0.00058 -0.00088
S13 0.00100 -0.00024 -0.00006
S14 -0.00022 -0.00058 0.00003
S15 0.00018 -0.00055 0.00266
S16 -0.00024 -0.00033 -0.00105
S17 -0.00200 0.00017 0.00364
S18 0.00005 0.00015 -0.00002
S19 0.00069 0.00034 0.00059
S20 -0.00106 0.00087 -0.00035
S21 0.09794 0.03182 -0.04035
S22 0.00040 0.00029 0.00230
S23 0.00051 0.00070 -0.00005
S24 -0.00006 -0.00122 -0.00014
Ca1 0.00194 0.00402 0.00294
Ca2 -0.00063 0.00059 0.00044
Se1 0.00209 -0.00007 0.00124
Se2 -0.01014 -0.01068 -0.02136
Se3 -0.11384 -0.01023 0.06515
Se4 -0.00045 0.00146 -0.00274
Se5 -0.00118 0.00008 0.00085
Se6 0.00258 -0.00285 0.00180
Se7 0.00181 -0.00026 -0.00149
Se8 0.00103 0.00051 -0.00070
Hf1 -0.00363 -0.00893 -0.00101
Hf2 0.00047 0.00054 0.00044
Hf3 -0.00010 -0.00046 0.00004

Se3 moved by -0.01500 0.00000 0.00000
S1 -0.00016 -0.00083 0.00177
S2 -0.00167 -0.00074 -0.00235
S3 0.00057 -0.00039 -0.00051
S4 0.00041 -0.00175 0.00025
S5 -0.00521 -0.00093 0.00748
S6 -0.00375 0.00154 -0.00029
S7 -0.00042 0.00014 0.00093
S8 -0.00009 -0.00076 -0.00067
S9 -0.00131 0.00132 -0.00004
S10 0.00086 -0.00006 0.00059
S11 -0.01211 0.00445 0.00391
S12 -0.00115 0.00074 -0.00098
S13 0.00084 -0.00019 -0.00036
S14 -0.00010 -0.00083 0.00008
S15 -0.00065 -0.00009 -0.00104
S16 -0.00120 -0.00107 0.00068
S17 -0.00356 -0.00063 0.00248
S18 0.00002 0.00013 0.00019
S19 0.00064 0.00029 0.00039
S20 -0.00131 0.00031 -0.00049
S21 -0.09657 -0.03217 0.03577
S22 -0.00086 -0.00026 0.00100
S23 0.00044 0.00052 0.00013
S24 0.00025 0.00005 -0.00052
Ca1 -0.00135 -0.00330 -0.00484
Ca2 -0.00135 0.00012 -0.00066
Se1 -0.00144 -0.00306 -0.00230
Se2 0.00955 0.01054 0.02044
Se3 0.11173 0.01128 -0.06150
Se4 -0.00081 -0.00015 -0.00107
Se5 -0.00101 -0.00108 0.00222
Se6 0.00025 0.00420 -0.00010
Se7 0.00191 -0.00008 -0.00148
Se8 0.00375 0.00180 -0.00116
Hf1 0.00469 0.00933 0.00080
Hf2 0.00036 0.00078 0.00056
Hf3 -0.00020 0.00083 0.00067

Se3 moved by 0.00403 0.01445 0.00001
S1 0.00197 0.00098 0.00013
S2 -0.00166 -0.00034 -0.00147
S3 0.00055 -0.00033 -0.00073
S4 -0.00241 -0.00113 -0.00027
S5 0.00101 0.00156 -0.00124
S6 0.00245 -0.00058 -0.00001
S7 -0.00095 0.00027 0.00028
S8 -0.00007 -0.00064 -0.00068
S9 -0.00460 -0.00062 0.00193
S10 0.00090 0.00018 0.00064
S11 -0.00098 0.13609 0.00447
S12 -0.00125 0.00055 -0.00112
S13 0.00082 -0.00026 -0.00005
S14 -0.00002 -0.00063 -0.00006
S15 -0.00051 -0.00020 0.00093
S16 0.00124 -0.00106 -0.00209
S17 -0.00136 0.00050 0.00329
S18 0.00008 0.00000 0.00010
S19 0.00062 0.00021 0.00014
S20 -0.00121 0.00059 -0.00048
S21 0.05743 0.03017 -0.02367
S22 0.00010 0.00137 0.00258
S23 0.00057 0.00057 0.00024
S24 0.00027 -0.00091 -0.00030
Ca1 0.00320 0.00366 0.00587
Ca2 -0.00048 0.00031 -0.00160
Se1 0.00172 -0.00061 0.00309
Se2 -0.01469 -0.00600 -0.00397
Se3 -0.03904 -0.17523 0.02120
Se4 -0.00058 0.00052 -0.00378
Se5 0.00036 -0.00013 0.00108
Se6 0.00313 -0.00032 -0.00054
Se7 0.00176 -0.00034 -0.00149
Se8 0.00099 0.00164 0.00017
Hf1 -0.00917 0.01052 -0.00330
Hf2 0.00017 0.00058 0.00028
Hf3 -0.00038 -0.00096 0.00045

Se3 moved by -0.00403 -0.01445 -0.00001
S1 0.00102 -0.00003 0.00170
S2 -0.00173 -0.00092 -0.00259
S3 0.00051 -0.00046 -0.00052
S4 0.00242 -0.00047 0.00088
S5 -0.00112 -0.00070 0.00132
S6 -0.00130 0.00142 0.00080
S7 0.00047 0.00115 0.00101
S8 -0.00018 -0.00093 -0.00067
S9 0.00426 -0.00037 -0.00230
S10 0.00082 -0.00014 0.00043
S11 -0.00156 -0.12848 -0.00375
S12 -0.00102 0.00077 -0.00073
S13 0.00103 -0.00017 -0.00038
S14 -0.00030 -0.00079 0.00018
S15 0.00005 -0.00041 0.00070
S16 -0.00262 -0.00032 0.00163
S17 -0.00421 -0.00097 0.00282
S18 -0.00002 0.00029 0.00008
S19 0.00071 0.00042 0.00084
S20 -0.00116 0.00060 -0.00036
S21 -0.05959 -0.03157 0.02234
S22 -0.00060 -0.00128 0.00073
S23 0.00037 0.00065 -0.00017
S24 -0.00007 -0.00024 -0.00036
Ca1 -0.00249 -0.00303 -0.00763
Ca2 -0.00152 0.00043 0.00141
Se1 -0.00112 -0.00247 -0.00425
Se2 0.01412 0.00595 0.00332
Se3 0.04196 0.16816 -0.02115
Se4 -0.00067 0.00078 0.00001
Se5 -0.00261 -0.00093 0.00204
Se6 -0.00026 0.00172 0.00225
Se7 0.00195 -0.00001 -0.00148
Se8 0.00380 0.00063 -0.00201
Hf1 0.00998 -0.01023 0.00296
Hf2 0.00066 0.00073 0.00070
Hf3 0.00000 0.00123 0.00027

Se3 moved by 0.00015 0.00327 0.01464
S1 0.00073 -0.00052 0.00130
S2 -0.00145 -0.00032 -0.00134
S3 0.00056 -0.00064 -0.00034
S4 -0.00034 -0.00147 -0.00096
S5 -0.00228 0.00012 0.00038
S6 -0.00234 0.00081 0.00178
S7 -0.00049 0.00043 0.00017
S8 -0.00007 -0.00084 -0.00062
S9 -0.00147 -0.00037 -0.00018
S10 0.00090 0.00010 0.00067
S11 -0.00589 0.02972 0.00940
S12 -0.00121 0.00057 -0.00109
S13 0.00107 0.00002 -0.00041
S14 -0.00031 -0.00060 0.00015
S15 0.00224 -0.00059 0.00415
S16 -0.00132 -0.00070 -0.00007
S17 -0.00334 -0.00071 0.00268
S18 0.00014 0.00010 -0.00032
S19 0.00051 0.00041 0.00039
S20 -0.00101 0.00072 0.00001
S21 -0.04629 -0.01294 0.02775
S22 0.00040 -0.00051 0.00162
S23 0.00056 0.00069 0.00022
S24 0.00073 -0.00058 -0.00004
Ca1 0.00526 0.00713 0.00870
Ca2 -0.00132 -0.00023 -0.00035
Se1 0.00208 0.00009 0.00286
Se2 -0.00246 0.00764 0.01909
Se3 0.05760 -0.03363 -0.07787
Se4 -0.00090 0.00060 -0.00090
Se5 -0.00058 -0.00026 0.00017
Se6 -0.00125 0.00092 0.00233
Se7 0.00174 -0.00043 -0.00141
Se8 0.00340 0.00000 -0.00018
Hf1 -0.00239 0.00328 0.00328
Hf2 0.00055 0.00085 -0.00141
Hf3 -0.00177 0.00113 0.00039

Se3 moved by -0.00015 -0.00327 -0.01464
S1 0.00225 0.00148 0.00051
S2 -0.00193 -0.00094 -0.00271
S3 0.00050 -0.00017 -0.00089
S4 0.00027 -0.00010 0.00153
S5 0.00212 0.00076 -0.00036
S6 0.00341 -0.00005 -0.00095
S7 0.00006 0.00102 0.00115
S8 -0.00019 -0.00073 -0.00072
S9 0.00114 -0.00065 -0.00017
S10 0.00082 -0.00006 0.00041
S11 0.00513 -0.03119 -0.00944
S12 -0.00106 0.00075 -0.00076
S13 0.00078 -0.00044 -0.00002
S14 -0.00002 -0.00081 -0.00003
S15 -0.00264 -0.00005 -0.00245
S16 -0.00012 -0.00068 -0.00033
S17 -0.00223 0.00025 0.00341
S18 -0.00007 0.00018 0.00049
S19 0.00083 0.00023 0.00059
S20 -0.00136 0.00047 -0.00084
S21 0.04628 0.01218 -0.02999
S22 -0.00090 0.00053 0.00167
S23 0.00039 0.00053 -0.00013
S24 -0.00054 -0.00061 -0.00062
Ca1 -0.00445 -0.00596 -0.00982
Ca2 -0.00068 0.00093 0.00012
Se1 -0.00150 -0.00324 -0.00398
Se2 0.00222 -0.00761 -0.01958
Se3 -0.05897 0.03430 0.07858
Se4 -0.00037 0.00069 -0.00290
Se5 -0.00164 -0.00077 0.00294
Se6 0.00404 0.00050 -0.00060
Se7 0.00197 0.00008 -0.00157
Se8 0.00138 0.00241 -0.00173
Hf1 0.00334 -0.00298 -0.00345
Hf2 0.00027 0.00047 0.00236
Hf3 0.00144 -0.00074 0.00030

Se4 moved by 0.01500 0.00000 0.00000
S1 -0.00191 -0.00050 -0.00076
S2 -0.00203 -0.00081 -0.00240
S3 0.00058 -0.00049 -0.00071
S4 -0.00019 -0.00125 -0.00102
S5 0.00004 0.00067 -0.00065
S6 0.00037 0.00015 0.00076
S7 -0.00008 0.00085 0.00060
S8 -0.00001 -0.00073 -0.00072
S9 0.00268 -0.00175 -0.00264
S10 0.00131 -0.00032 0.00072
S11 -0.00035 0.00026 -0.00096
S12 -0.00108 0.00076 -0.00215
S13 0.00080 -0.00020 -0.00024
S14 -0.00022 -0.00055 0.00006
S15 -0.00008 -0.00039 0.00058
S16 -0.00065 -0.00056 -0.00061
S17 0.01943 0.01977 0.04885
S18 -0.00003 0.00014 0.00020
S19 0.00100 0.00042 0.00042
S20 -0.00107 0.00068 -0.00054
S21 -0.00100 0.00022 0.00044
S22 -0.00009 0.00135 0.00281
S23 0.00064 0.00032 0.00026
S24 -0.00019 -0.00077 -0.00025
Ca1 0.00043 0.00032 -0.00124
Ca2 -0.00090 0.00033 -0.00011
Se1 0.04958 -0.04808 0.00389
Se2 -0.00040 0.00025 -0.00061
Se3 0.00083 0.00067 -0.00037
Se4 -0.09171 0.01438 -0.05496
Se5 -0.00708 -0.00447 0.00910
Se6 0.00046 0.00091 0.00177
Se7 0.00314 0.00034 -0.00420
Se8 0.02611 0.01670 0.00028
Hf1 0.00197 0.00080 0.00263
Hf2 0.00038 0.00043 0.00098
Hf3 -0.00067 0.00013 0.00081

Se4 moved by -0.01500 0.00000 0.00000
S1 0.00486 0.00153 0.00248
S2 -0.00136 -0.00044 -0.00163
S3 0.00048 -0.00030 -0.00053
S4 0.00013 -0.00039 0.00161
S5 -0.00011 0.00019 0.00071
S6 0.00072 0.00066 0.00002
S7 -0.00034 0.00058 0.00072
S8 -0.00024 -0.00085 -0.00063
S9 -0.00308 0.00073 0.00240
S10 0.00041 0.00036 0.00035
S11 -0.00024 -0.00157 0.00114
S12 -0.00118 0.00056 0.00029
S13 0.00105 -0.00022 -0.00019
S14 -0.00010 -0.00086 0.00005
S15 -0.00036 -0.00023 0.00106
S16 -0.00078 -0.00083 0.00020
S17 -0.02522 -0.02121 -0.04399
S18 0.00010 0.00015 -0.00003
S19 0.00033 0.00021 0.00056
S20 -0.00130 0.00052 -0.00029
S21 -0.00157 -0.00119 -0.00135
S22 -0.00035 -0.00132 0.00051
S23 0.00031 0.00089 -0.00018
S24 0.00039 -0.00041 -0.00042
Ca1 0.00028 0.00034 -0.00064
Ca2 -0.00109 0.00039 -0.00010
Se1 -0.04957 0.04700 -0.00555
Se2 -0.00016 -0.00027 0.00020
Se3 0.00047 0.00069 0.00017
Se4 0.09126 -0.01408 0.05317
Se5 0.00491 0.00337 -0.00590
Se6 0.00240 0.00055 -0.00009
Se7 0.00058 -0.00070 0.00117
Se8 -0.02130 -0.01450 -0.00242
Hf1 -0.00109 -0.00046 -0.00274
Hf2 0.00045 0.00088 -0.00002
Hf3 0.00032 0.00023 -0.00010

Se4 moved by 0.00403 0.01445 0.00001
S1 -0.00071 0.00224 0.00061
S2 -0.00165 -0.00061 -0.00243
S3 0.00034 -0.00033 -0.00048
S4 -0.00109 -0.00117 0.00093
S5 0.00003 0.00032 -0.00001
S6 0.00066 0.00032 0.00038
S7 -0.00023 0.00082 0.00083
S8 -0.00004 -0.00080 -0.00073
S9 -0.00021 -0.00036 -0.00110
S10 0.00150 -0.00018 0.00095
S11 0.00155 0.00219 -0.00258
S12 -0.00141 0.00082 -0.00198
S13 0.00089 -0.00032 -0.00031
S14 -0.00025 -0.00056 0.00068
S15 -0.00018 -0.00028 0.00071
S16 -0.00065 -0.00070 -0.00035
S17 0.00700 0.03523 0.05711
S18 0.00005 0.00019 0.00008
S19 0.00081 0.00030 0.00047
S20 -0.00118 0.00062 -0.00038
S21 -0.00123 0.00015 -0.00044
S22 -0.00061 -0.00060 -0.00014
S23 0.00050 0.00075 0.00031
S24 0.00010 -0.00078 -0.00031
Ca1 0.00046 0.00046 -0.00086
Ca2 -0.00102 0.00035 -0.00009
Se1 -0.02882 0.03986 0.00478
Se2 0.00210 -0.00003 0.00079
Se3 0.00146 0.00033 -0.00014
Se4 -0.00957 -0.11083 -0.03570
Se5 0.00724 0.01319 -0.02400
Se6 -0.00460 -0.00071 0.00166
Se7 0.00181 -0.00044 -0.00112
Se8 0.02649 0.01928 0.00217
Hf1 0.00017 0.00039 -0.00030
Hf2 0.00074 0.00053 0.00049
Hf3 -0.00047 0.00040 0.00050

Se4 moved by -0.00403 -0.01445 -0.00001
S1 0.00378 -0.00127 0.00122
S2 -0.00172 -0.00064 -0.00160
S3 0.00072 -0.00046 -0.00076
S4 0.00105 -0.00047 -0.00033
S5 -0.00011 0.00054 0.00009
S6 0.00044 0.00050 0.00039
S7 -0.00019 0.00062 0.00048
S8 -0.00021 -0.00078 -0.00062
S9 -0.00010 -0.00067 0.00074
S10 0.00022 0.00022 0.00011
S11 -0.00222 -0.00358 0.00285
S12 -0.00086 0.00050 0.00014
S13 0.00095 -0.00010 -0.00012
S14 -0.00007 -0.00085 -0.00056
S15 -0.00026 -0.00034 0.00095
S16 -0.00078 -0.00068 -0.00003
S17 -0.01438 -0.03790 -0.05432
S18 0.00001 0.00010 0.00009
S19 0.00053 0.00033 0.00052
S20 -0.00119 0.00058 -0.00045
S21 -0.00132 -0.00112 -0.00047
S22 0.00012 0.00059 0.00349
S23 0.00044 0.00048 -0.00022
S24 0.00009 -0.00040 -0.00034
Ca1 0.00024 0.00020 -0.00102
Ca2 -0.00097 0.00037 -0.00013
Se1 0.02770 -0.04055 -0.00599
Se2 -0.00260 0.00003 -0.00122
Se3 -0.00018 0.00103 -0.00004
Se4 0.01222 0.11211 0.03591
Se5 -0.00950 -0.01409 0.02676
Se6 0.00735 0.00204 0.00005
Se7 0.00185 0.00008 -0.00182
Se8 -0.02193 -0.01706 -0.00445
Hf1 0.00065 -0.00011 0.00008
Hf2 0.00009 0.00080 0.00044
Hf3 0.00014 -0.00005 0.00018

Se4 moved by 0.00015 0.00327 0.01464
S1 0.00143 -0.00021 0.00183
S2 -0.00192 -0.00077 -0.00196
S3 0.00067 -0.00051 -0.00075
S4 -0.00285 -0.00097 0.00291
S5 -0.00020 0.00043 0.00014
S6 0.00054 0.00052 0.00054
S7 -0.00061 0.00063 0.00056
S8 -0.00023 -0.00081 -0.00060
S9 -0.00265 0.00022 -0.00040
S10 0.00102 -0.00016 0.00139
S11 -0.00045 -0.00251 -0.00095
S12 -0.00157 0.00093 -0.00153
S13 0.00117 0.00002 -0.00006
S14 -0.00079 -0.00050 0.00067
S15 -0.00033 -0.00036 0.00104
S16 -0.00089 -0.00094 0.00001
S17 0.01678 0.03984 0.11720
S18 0.00008 -0.00045 0.00011
S19 0.00027 0.00040 0.00092
S20 -0.00120 0.00056 -0.00039
S21 -0.00075 -0.00080 -0.00141
S22 -0.00142 0.00124 0.00091
S23 0.00062 0.00045 0.00007
S24 0.00078 -0.00017 -0.00079
Ca1 0.00031 0.00024 -0.00118
Ca2 -0.00112 0.00029 -0.00065
Se1 0.00255 -0.00667 0.01187
Se2 -0.00043 0.00173 -0.00055
Se3 0.00001 -0.00111 0.00130
Se4 -0.04937 -0.04429 -0.12740
Se5 0.00384 -0.01270 0.00794
Se6 0.00393 0.00202 0.00125
Se7 -0.00023 0.00003 0.00205
Se8 0.03107 0.02191 -0.01403
Hf1 0.00156 0.00136 -0.00051
Hf2 0.00022 0.00095 0.00054
Hf3 0.00017 0.00014 -0.00010

Se4 moved by -0.00015 -0.00327 -0.01464
S1 0.00166 0.00119 0.00001
S2 -0.00146 -0.00048 -0.00209
S3 0.00040 -0.00028 -0.00049
S4 0.00272 -0.00066 -0.00224
S5 0.00012 0.00043 -0.00005
S6 0.00056 0.00030 0.00024
S7 0.00018 0.00079 0.00076
S8 -0.00003 -0.00076 -0.00074
S9 0.00231 -0.00126 0.00003
S10 0.00072 0.00018 -0.00032
S11 -0.00010 0.00121 0.00104
S12 -0.00070 0.00039 -0.00035
S13 0.00068 -0.00045 -0.00037
S14 0.00047 -0.00090 -0.00055
S15 -0.00011 -0.00027 0.00062
S16 -0.00055 -0.00045 -0.00040
S17 -0.02628 -0.04506 -0.11715
S18 -0.00001 0.00073 0.00006
S19 0.00105 0.00022 0.00007
S20 -0.00117 0.00064 -0.00044
S21 -0.00183 -0.00020 0.00050
S22 0.00093 -0.00124 0.00243
S23 0.00033 0.00076 0.00003
S24 -0.00056 -0.00099 0.00012
Ca1 0.00039 0.00041 -0.00071
Ca2 -0.00088 0.00043 0.00041
Se1 -0.00179 0.00354 -0.01275
Se2 -0.00014 -0.00176 0.00009
Se3 0.00128 0.00243 -0.00147
Se4 0.05191 0.05053 0.12960
Se5 -0.00605 0.01172 -0.00488
Se6 -0.00108 -0.00058 0.00043
Se7 0.00403 -0.00037 -0.00511
Se8 -0.02639 -0.01977 0.01226
Hf1 -0.00072 -0.00103 0.00027
Hf2 0.00061 0.00039 0.00039
Hf3 -0.00049 0.00021 0.00078

Se5 moved by 0.01500 0.00000 0.00000
S1 0.00123 0.00099 0.00066
S2 -0.00243 -0.00008 -0.00196
S3 0.00037 0.00017 -0.00149
S4 0.00009 -0.00109 0.00035
S5 -0.00022 0.00055 -0.00019
S6 0.00056 0.00039 0.00073
S7 -0.00028 0.00078 0.00070
S8 0.00007 -0.00086 -0.00065
S9 -0.00033 0.00110 -0.00256
S10 0.00157 -0.00084 0.00000
S11 -0.00120 -0.00021 0.00053
S12 -0.00115 0.00014 -0.00115
S13 0.00105 -0.00036 -0.00009
S14 -0.00035 -0.00077 -0.00014
S15 -0.00043 -0.00028 0.00087
S16 -0.00058 -0.00043 -0.00030
S17 -0.00343 -0.00084 0.00103
S18 0.00032 0.00045 -0.00013
S19 0.00068 0.00026 0.00048
S20 -0.00126 0.00074 -0.00034
S21 -0.00172 -0.00483 -0.00416
S22 -0.00014 -0.00179 0.00067
S23 0.00044 0.00087 0.00013
S24 -0.00003 -0.00066 -0.00028
Ca1 0.00040 0.00021 -0.00161
Ca2 -0.00111 0.00066 0.00028
Se1 0.01812 -0.00376 -0.01459
Se2 0.02387 -0.00520 0.01528
Se3 0.00055 0.00225 0.00009
Se4 -0.00669 0.01111 0.00081
Se5 -0.08705 -0.05056 -0.00178
Se6 0.05238 0.04908 0.00697
Se7 0.00190 -0.00078 -0.00081
Se8 0.00265 0.00424 0.00146
Hf1 0.00100 -0.00041 0.00024
Hf2 0.00137 -0.00010 0.00039
Hf3 -0.00021 -0.00014 0.00056

Se5 moved by -0.01500 0.00000 0.00000
S1 0.00178 -0.00001 0.00115
S2 -0.00096 -0.00115 -0.00209
S3 0.00069 -0.00099 0.00022
S4 -0.00012 -0.00053 0.00025
S5 0.00015 0.00031 0.00027
S6 0.00053 0.00043 0.00005
S7 -0.00014 0.00066 0.00061
S8 -0.00033 -0.00071 -0.00070
S9 -0.00002 -0.00214 0.00222
S10 0.00015 0.00088 0.00108
S11 0.00059 -0.00111 -0.00035
S12 -0.00109 0.00117 -0.00071
S13 0.00082 -0.00006 -0.00034
S14 0.00002 -0.00065 0.00024
S15 -0.00001 -0.00034 0.00078
S16 -0.00086 -0.00096 -0.00009
S17 -0.00214 0.00032 0.00506
S18 -0.00025 -0.00017 0.00030
S19 0.00065 0.00037 0.00051
S20 -0.00112 0.00045 -0.00051
S21 -0.00081 0.00385 0.00323
S22 -0.00037 0.00182 0.00265
S23 0.00051 0.00035 -0.00005
S24 0.00023 -0.00051 -0.00038
Ca1 0.00030 0.00044 -0.00027
Ca2 -0.00089 0.00006 -0.00050
Se1 -0.01751 0.00073 0.01387
Se2 -0.02403 0.00510 -0.01547
Se3 0.00073 -0.00087 -0.00030
Se4 0.00531 -0.00963 -0.00481
Se5 0.08112 0.04629 0.00437
Se6 -0.04610 -0.04441 -0.00506
Se7 0.00179 0.00036 -0.00215
Se8 0.00217 -0.00195 -0.00334
Hf1 -0.00014 0.00070 -0.00045
Hf2 -0.00053 0.00142 0.00056
Hf3 -0.00012 0.00049 0.00012

Se5 moved by 0.00403 0.01445 0.00001
S1 0.00156 0.00073 0.00118
S2 -0.00197 -0.00113 -0.00155
S3 0.00124 -0.00122 -0.00177
S4 0.00030 -0.00122 0.00047
S5 -0.00011 0.00045 -0.00008
S6 0.00068 0.00053 0.00050
S7 -0.00018 0.00075 0.00062
S8 -0.00040 -0.00048 -0.00073
S9 -0.00048 0.00053 -0.00209
S10 0.00054 0.00035 0.00084
S11 0.00018 -0.00008 -0.00007
S12 -0.00198 0.00195 -0.00186
S13 0.00092 0.00075 0.00015
S14 -0.00019 -0.00084 0.00027
S15 0.00005 -0.00036 0.00068
S16 -0.00060 -0.00051 -0.00021
S17 -0.00423 -0.00225 0.00160
S18 0.00001 0.00050 -0.00026
S19 0.00075 0.00020 0.00049
S20 -0.00092 0.00062 -0.00028
S21 -0.00243 -0.00210 -0.00291
S22 0.00029 -0.00241 0.00075
S23 0.00049 0.00076 0.00014
S24 0.00000 -0.00059 -0.00025
Ca1 0.00057 0.00019 -0.00077
Ca2 -0.00097 0.00061 0.00010
Se1 0.01014 0.01018 -0.00829
Se2 0.00937 -0.00782 0.00929
Se3 0.00118 0.00135 0.00015
Se4 -0.00600 0.01815 -0.01633
Se5 -0.07228 -0.08322 0.01796
Se6 0.05699 0.05785 0.00482
Se7 0.00130 0.00093 -0.00211
Se8 0.00655 0.00687 -0.00058
Hf1 0.00000 -0.00035 -0.00018
Hf2 -0.00013 0.00049 0.00003
Hf3 -0.00026 -0.00018 0.00029

Se5 moved by -0.00403 -0.01445 -0.00001
S1 0.00145 0.00025 0.00063
S2 -0.00139 -0.00011 -0.00248
S3 -0.00019 0.00039 0.00054
S4 -0.00033 -0.00040 0.00013
S5 0.00003 0.00040 0.00016
S6 0.00042 0.00028 0.00027
S7 -0.00024 0.00069 0.00069
S8 0.00015 -0.00110 -0.00062
S9 0.00014 -0.00154 0.00173
S10 0.00117 -0.00032 0.00022
S11 -0.00077 -0.00125 0.00024
S12 -0.00030 -0.00061 -0.00003
S13 0.00094 -0.00116 -0.00058
S14 -0.00014 -0.00058 -0.00017
S15 -0.00049 -0.00027 0.00096
S16 -0.00083 -0.00087 -0.00019
S17 -0.00136 0.00167 0.00460
S18 0.00006 -0.00022 0.00043
S19 0.00057 0.00044 0.00050
S20 -0.00146 0.00057 -0.00059
S21 -0.00018 0.00111 0.00198
S22 -0.00080 0.00245 0.00256
S23 0.00046 0.00046 -0.00005
S24 0.00020 -0.00058 -0.00041
Ca1 0.00013 0.00047 -0.00110
Ca2 -0.00102 0.00011 -0.00030
Se1 -0.00942 -0.01327 0.00738
Se2 -0.00985 0.00769 -0.00967
Se3 0.00011 0.00003 -0.00034
Se4 0.00476 -0.01677 0.01273
Se5 0.06612 0.08033 -0.01541
Se6 -0.05047 -0.05450 -0.00297
Se7 0.00241 -0.00129 -0.00085
Se8 -0.00162 -0.00448 -0.00130
Hf1 0.00084 0.00062 -0.00004
Hf2 0.00096 0.00085 0.00093
Hf3 -0.00008 0.00052 0.00043

Se5 moved by 0.00015 0.00327 0.01464
S1 0.00164 0.00079 0.00054
S2 -0.00186 -0.00133 -0.00196
S3 -0.00005 -0.00144 0.00126
S4 -0.00077 -0.00109 0.00014
S5 -0.00001 0.00053 -0.00008
S6 0.00038 0.00026 0.00088
S7 -0.00022 0.00065 0.00073
S8 -0.00042 -0.00083 -0.00056
S9 -0.00084 -0.00285 0.00102
S10 0.00059 0.00010 0.00109
S11 -0.00120 -0.00053 0.00044
S12 -0.00150 0.00064 -0.00001
S13 0.00110 -0.00020 -0.00040
S14 0.00004 -0.00043 -0.00055
S15 -0.00041 -0.00068 0.00115
S16 -0.00086 -0.00076 -0.00011
S17 0.00108 0.00592 0.00440
S18 0.00021 0.00009 -0.00004
S19 0.00059 0.00032 0.00045
S20 -0.00106 0.00069 -0.00016
S21 0.00374 -0.00028 0.00133
S22 0.00020 -0.00197 0.00116
S23 0.00063 -0.00029 -0.00002
S24 0.00012 -0.00065 -0.00022
Ca1 0.00030 0.00032 -0.00112
Ca2 -0.00084 0.00018 -0.00084
Se1 -0.02900 -0.00324 0.13139
Se2 0.00066 0.00553 0.00158
Se3 0.00009 0.00045 -0.00136
Se4 0.00583 -0.02386 0.00731
Se5 -0.01455 0.00254 -0.16532
Se6 0.03003 0.01505 0.01930
Se7 0.00217 0.00041 -0.00201
Se8 0.00307 0.00400 -0.00058
Hf1 0.00088 0.00027 0.00129
Hf2 0.00011 0.00157 -0.00035
Hf3 0.00012 0.00011 0.00026

Se5 moved by -0.00015 -0.00327 -0.01464
S1 0.00140 0.00018 0.00129
S2 -0.00152 0.00009 -0.00209
S3 0.00113 0.00066 -0.00257
S4 0.00076 -0.00053 0.00047
S5 -0.00007 0.00033 0.00017
S6 0.00071 0.00056 -0.00010
S7 -0.00020 0.00078 0.00058
S8 0.00018 -0.00075 -0.00078
S9 0.00048 0.00182 -0.00137
S10 0.00114 -0.00007 -0.00003
S11 0.00060 -0.00080 -0.00027
S12 -0.00077 0.00069 -0.00183
S13 0.00076 -0.00022 -0.00003
S14 -0.00037 -0.00100 0.00069
S15 -0.00002 0.00007 0.00050
S16 -0.00057 -0.00062 -0.00027
S17 -0.00668 -0.00631 0.00170
S18 -0.00015 0.00021 0.00021
S19 0.00074 0.00031 0.00054
S20 -0.00132 0.00050 -0.00067
S21 -0.00628 -0.00069 -0.00222
S22 -0.00069 0.00199 0.00215
S23 0.00031 0.00152 0.00010
S24 0.00008 -0.00053 -0.00044
Ca1 0.00040 0.00034 -0.00077
Ca2 -0.00115 0.00055 0.00064
Se1 0.02732 -0.00188 -0.12440
Se2 -0.00118 -0.00549 -0.00202
Se3 0.00118 0.00091 0.00118
Se4 -0.00698 0.02481 -0.01090
Se5 0.01425 -0.00126 0.16037
Se6 -0.02690 -0.01374 -0.01777
Se7 0.00152 -0.00074 -0.00096
Se8 0.00170 -0.00164 -0.00127
Hf1 -0.00004 -0.00001 -0.00153
Hf2 0.00072 -0.00028 0.00133
Hf3 -0.00046 0.00025 0.00042

Se6 moved by 0.01500 0.00000 0.00000
S1 0.00115 0.00222 0.00077
S2 -0.00058 -0.00241 -0.00287
S3 0.00071 -0.00045 -0.00118
S4 -0.00049 -0.00072 -0.00102
S5 0.00020 0.00068 -0.00023
S6 0.00043 0.00017 0.00089
S7 -0.00020 0.00067 0.00047
S8 0.00006 -0.00089 -0.00082
S9 -0.00021 -0.00038 -0.00081
S10 0.00102 0.00018 0.00048
S11 -0.00297 0.00011 0.00037
S12 -0.00020 -0.00083 -0.00114
S13 0.00067 0.00020 0.00034
S14 -0.00029 -0.00065 0.00044
S15 -0.00004 -0.00023 0.00053
S16 -0.00078 -0.00034 -0.00071
S17 -0.00361 0.00182 0.00571
S18 0.00034 0.00009 0.00053
S19 0.00068 0.00018 0.00003
S20 -0.00120 0.00082 -0.00025
S21 0.00259 0.01000 0.02241
S22 0.00303 -0.01124 -0.00408
S23 0.00039 0.00091 0.00034
S24 -0.00014 -0.00055 -0.00018
Ca1 0.00044 0.00006 -0.00130
Ca2 -0.00104 0.00065 0.00058
Se1 0.01704 0.00566 -0.02667
Se2 0.02367 -0.02572 0.01725
Se3 0.00180 0.00213 -0.00314
Se4 -0.00158 -0.00527 0.00195
Se5 0.04635 0.04009 0.02051
Se6 -0.09862 -0.02538 -0.03160
Se7 0.00136 0.00051 -0.00136
Se8 0.00757 0.00880 -0.00117
Hf1 0.00223 -0.00123 0.00291
Hf2 0.00082 0.00046 0.00128
Hf3 -0.00063 -0.00011 0.00075

Se6 moved by -0.01500 0.00000 0.00000
S1 0.00186 -0.00125 0.00102
S2 -0.00280 0.00109 -0.00120
S3 0.00033 -0.00035 -0.00007
S4 0.00045 -0.00091 0.00164
S5 -0.00027 0.00018 0.00032
S6 0.00066 0.00065 -0.00011
S7 -0.00022 0.00077 0.00084
S8 -0.00031 -0.00069 -0.00053
S9 -0.00013 -0.00067 0.00048
S10 0.00071 -0.00016 0.00059
S11 0.00237 -0.00142 -0.00017
S12 -0.00209 0.00217 -0.00073
S13 0.00120 -0.00062 -0.00076
S14 -0.00004 -0.00076 -0.00032
S15 -0.00040 -0.00039 0.00112
S16 -0.00066 -0.00105 0.00033
S17 -0.00198 -0.00233 0.00036
S18 -0.00026 0.00020 -0.00036
S19 0.00064 0.00045 0.00095
S20 -0.00117 0.00038 -0.00059
S21 -0.00517 -0.01089 -0.02325
S22 -0.00363 0.01145 0.00751
S23 0.00056 0.00031 -0.00025
S24 0.00034 -0.00062 -0.00048
Ca1 0.00026 0.00060 -0.00059
Ca2 -0.00096 0.00006 -0.00081
Se1 -0.01663 -0.00878 0.02599
Se2 -0.02303 0.02452 -0.01595
Se3 -0.00052 -0.00074 0.00295
Se4 0.00035 0.00660 -0.00585
Se5 -0.05214 -0.04401 -0.01804
Se6 0.10433 0.03067 0.03168
Se7 0.00237 -0.00083 -0.00162
Se8 -0.00298 -0.00645 -0.00058
Hf1 -0.00137 0.00154 -0.00314
Hf2 0.00002 0.00085 -0.00031
Hf3 0.00030 0.00047 -0.00006

Se6 moved by 0.00403 0.01445 0.00001
S1 0.00176 -0.00157 0.00114
S2 -0.00260 0.00104 -0.00144
S3 0.00061 0.00004 -0.00034
S4 0.00002 -0.00028 0.00034
S5 0.00015 0.00046 0.00014
S6 0.00037 0.00045 0.00031
S7 -0.00018 0.00070 0.00076
S8 -0.00006 -0.00100 -0.00065
S9 -0.00062 -0.00026 -0.00079
S10 0.00115 0.00004 0.00085
S11 -0.00034 -0.00127 -0.00016
S12 -0.00115 0.00042 -0.00181
S13 0.00113 0.00046 0.00043
S14 -0.00024 -0.00068 -0.00022
S15 -0.00023 -0.00048 0.00090
S16 -0.00059 -0.00051 -0.00021
S17 0.00091 0.00987 0.00467
S18 -0.00032 -0.00036 -0.00005
S19 0.00082 0.00051 0.00039
S20 -0.00120 0.00063 -0.00019
S21 0.00805 -0.01089 -0.00002
S22 -0.00191 0.00972 0.00540
S23 0.00064 0.00067 0.00027
S24 0.00015 -0.00056 -0.00055
Ca1 0.00041 0.00028 -0.00074
Ca2 -0.00093 0.00051 0.00009
Se1 0.01114 0.00212 -0.02066
Se2 -0.01950 0.04372 -0.02070
Se3 -0.00242 0.00099 -0.00065
Se4 -0.00071 -0.00238 0.00074
Se5 0.05511 0.05335 0.01077
Se6 -0.05097 -0.09899 0.02611
Se7 0.00100 -0.00027 -0.00099
Se8 0.00095 -0.00780 -0.00185
Hf1 -0.00055 -0.00013 -0.00178
Hf2 0.00035 0.00127 0.00020
Hf3 -0.00019 0.00018 0.00030

Se6 moved by -0.00403 -0.01445 -0.00001
S1 0.00126 0.00253 0.00066
S2 -0.00075 -0.00233 -0.00263
S3 0.00044 -0.00084 -0.00093
S4 -0.00005 -0.00135 0.00028
S5 -0.00022 0.00040 -0.00005
S6 0.00073 0.00037 0.00046
S7 -0.00024 0.00074 0.00055
S8 -0.00019 -0.00057 -0.00070
S9 0.00029 -0.00078 0.00043
S10 0.00058 0.00001 0.00021
S11 -0.00025 -0.00006 0.00033
S12 -0.00112 0.00089 -0.00005
S13 0.00071 -0.00089 -0.00085
S14 -0.00009 -0.00073 0.00033
S15 -0.00021 -0.00014 0.00074
S16 -0.00085 -0.00087 -0.00018
S17 -0.00641 -0.01010 0.00153
S18 0.00037 0.00063 0.00021
S19 0.00051 0.00013 0.00060
S20 -0.00117 0.00056 -0.00064
S21 -0.01068 0.00995 -0.00085
S22 0.00132 -0.00954 -0.00203
S23 0.00031 0.00055 -0.00018
S24 0.00005 -0.00060 -0.00012
Ca1 0.00029 0.00038 -0.00114
Ca2 -0.00106 0.00021 -0.00030
Se1 -0.01065 -0.00512 0.01955
Se2 0.01924 -0.04374 0.02063
Se3 0.00375 0.00037 0.00047
Se4 -0.00054 0.00366 -0.00456
Se5 -0.06138 -0.05647 -0.00761
Se6 0.05753 0.10238 -0.02480
Se7 0.00272 -0.00009 -0.00198
Se8 0.00400 0.00983 -0.00010
Hf1 0.00140 0.00042 0.00155
Hf2 0.00049 0.00004 0.00077
Hf3 -0.00014 0.00018 0.00039

Se6 moved by 0.00015 0.00327 0.01464
S1 0.00175 -0.00094 0.00116
S2 -0.00212 0.00055 -0.00200
S3 0.00047 0.00049 -0.00076
S4 -0.00014 -0.00033 0.00081
S5 -0.00019 0.00059 0.00060
S6 0.00040 0.00047 0.00068
S7 -0.00027 0.00054 0.00089
S8 -0.00031 -0.00071 -0.00033
S9 -0.00007 -0.00082 0.00074
S10 0.00135 0.00045 0.00031
S11 -0.00025 -0.00118 -0.00132
S12 -0.00136 0.00064 -0.00128
S13 0.00125 0.00084 0.00153
S14 -0.00030 -0.00099 -0.00026
S15 -0.00038 -0.00043 0.00163
S16 -0.00072 -0.00076 0.00029
S17 -0.00233 0.00161 0.00295
S18 0.00005 -0.00038 0.00054
S19 0.00062 0.00046 0.00077
S20 -0.00112 0.00040 0.00018
S21 0.00379 0.01090 0.02282
S22 -0.00489 0.01023 0.00174
S23 0.00051 0.00066 0.00047
S24 0.00017 -0.00059 -0.00037
Ca1 0.00019 -0.00005 -0.00202
Ca2 -0.00092 0.00030 -0.00103
Se1 -0.00757 -0.00856 -0.00328
Se2 0.02977 -0.03712 0.03911
Se3 0.00081 -0.00099 0.00176
Se4 0.00031 0.00084 -0.00119
Se5 0.01549 0.01220 0.02066
Se6 -0.03747 0.01439 -0.08871
Se7 0.00166 -0.00069 -0.00115
Se8 0.00000 -0.00316 0.00786
Hf1 0.00044 0.00024 -0.00199
Hf2 0.00092 0.00071 -0.00067
Hf3 0.00044 0.00019 -0.00113

Se6 moved by -0.00015 -0.00327 -0.01464
S1 0.00128 0.00195 0.00066
S2 -0.00124 -0.00180 -0.00203
S3 0.00059 -0.00132 -0.00049
S4 0.00009 -0.00130 -0.00022
S5 0.00013 0.00027 -0.00052
S6 0.00070 0.00034 0.00009
S7 -0.00015 0.00090 0.00041
S8 0.00006 -0.00086 -0.00103
S9 -0.00025 -0.00022 -0.00110
S10 0.00036 -0.00040 0.00074
S11 -0.00030 -0.00016 0.00149
S12 -0.00090 0.00067 -0.00058
S13 0.00059 -0.00132 -0.00204
S14 -0.00001 -0.00043 0.00038
S15 -0.00006 -0.00018 -0.00001
S16 -0.00071 -0.00062 -0.00070
S17 -0.00325 -0.00218 0.00316
S18 0.00001 0.00068 -0.00038
S19 0.00071 0.00018 0.00022
S20 -0.00125 0.00080 -0.00102
S21 -0.00621 -0.01195 -0.02341
S22 0.00424 -0.01012 0.00148
S23 0.00043 0.00056 -0.00038
S24 0.00002 -0.00058 -0.00029
Ca1 0.00051 0.00072 0.00018
Ca2 -0.00107 0.00043 0.00084
Se1 0.00824 0.00538 0.00221
Se2 -0.02858 0.03572 -0.03788
Se3 0.00047 0.00236 -0.00196
Se4 -0.00156 0.00049 -0.00255
Se5 -0.01762 -0.01297 -0.01747
Se6 0.03857 -0.01186 0.08804
Se7 0.00202 0.00034 -0.00182
Se8 0.00464 0.00575 -0.00929
Hf1 0.00040 0.00002 0.00178
Hf2 -0.00013 0.00061 0.00163
Hf3 -0.00079 0.00016 0.00185

Se7 moved by 0.01500 0.00000 0.00000
S1 0.00086 0.00014 0.00124
S2 0.18742 0.07695 0.00401
S3 0.00229 -0.00094 0.00274
S4 -0.00004 -0.00099 0.00010
S5 0.00004 0.00048 -0.00022
S6 0.00079 0.00026 0.00047
S7 -0.00013 0.00093 0.00058
S8 0.00028 0.00015 0.00320
S9 -0.00016 -0.00067 -0.00021
S10 0.02111 -0.00674 0.00038
S11 -0.00029 -0.00076 -0.00030
S12 0.01843 -0.02020 -0.01265
S13 0.00269 -0.00260 0.00465
S14 0.00191 -0.00092 0.00092
S15 -0.00046 0.00039 0.00093
S16 -0.00076 -0.00056 -0.00085
S17 -0.00111 0.00028 0.00186
S18 -0.00027 0.00143 -0.00019
S19 0.00061 -0.00002 0.00066
S20 -0.00024 0.00117 -0.00471
S21 -0.00078 -0.00080 -0.00054
S22 0.00049 0.00001 0.00102
S23 -0.00015 0.00419 0.00248
S24 0.00007 -0.00046 -0.00035
Ca1 0.00064 0.00047 -0.00056
Ca2 -0.00107 0.00040 0.00053
Se1 0.00082 -0.00072 -0.00086
Se2 -0.00128 0.00151 0.00128
Se3 0.00060 0.00060 -0.00019
Se4 0.00063 0.00028 -0.00399
Se5 -0.00104 -0.00110 0.00201
Se6 0.00093 -0.00005 0.00083
Se7 -0.24251 -0.05334 0.02036
Se8 0.00304 0.00177 -0.00066
Hf1 0.00020 0.00054 0.00127
Hf2 0.00667 0.00009 -0.02677
Hf3 -0.00021 -0.00116 0.00155

Se7 moved by -0.01500 0.00000 0.00000
S1 0.00216 0.00084 0.00055
S2 -0.17990 -0.07182 -0.00838
S3 -0.00120 0.00016 -0.00399
S4 0.00000 -0.00064 0.00050
S5 -0.00012 0.00038 0.00030
S6 0.00031 0.00055 0.00031
S7 -0.00029 0.00051 0.00073
S8 -0.00050 -0.00173 -0.00449
S9 -0.00015 -0.00036 -0.00015
S10 -0.01928 0.00655 0.00069
S11 -0.00031 -0.00057 0.00047
S12 -0.02037 0.02109 0.01057
S13 -0.00085 0.00215 -0.00510
S14 -0.00229 -0.00051 -0.00085
S15 0.00001 -0.00100 0.00074
S16 -0.00067 -0.00082 0.00046
S17 -0.00448 -0.00074 0.00430
S18 0.00034 -0.00115 0.00037
S19 0.00071 0.00066 0.00033
S20 -0.00214 0.00004 0.00388
S21 -0.00179 -0.00018 -0.00037
S22 -0.00100 0.00002 0.00227
S23 0.00112 -0.00290 -0.00242
S24 0.00013 -0.00071 -0.00031
Ca1 0.00006 0.00018 -0.00131
Ca2 -0.00093 0.00032 -0.00072
Se1 -0.00017 -0.00239 -0.00021
Se2 0.00069 -0.00155 -0.00171
Se3 0.00070 0.00077 0.00001
Se4 -0.00193 0.00104 0.00023
Se5 -0.00115 0.00009 0.00107
Se6 0.00193 0.00146 0.00086
Se7 0.23488 0.04719 -0.02253
Se8 0.00171 0.00053 -0.00120
Hf1 0.00067 -0.00025 -0.00147
Hf2 -0.00576 0.00129 0.02743
Hf3 -0.00014 0.00150 -0.00085

Se7 moved by 0.00403 0.01445 0.00001
S1 0.00180 0.00091 0.00124
S2 0.12695 0.06030 -0.00531
S3 -0.00127 0.00342 -0.00657
S4 -0.00002 -0.00093 0.00007
S5 -0.00003 0.00043 -0.00033
S6 0.00076 0.00028 0.00036
S7 -0.00015 0.00071 0.00054
S8 0.00059 -0.00173 0.00012
S9 -0.00003 -0.00055 -0.00048
S10 0.00419 0.04434 -0.01287
S11 -0.00009 -0.00086 -0.00034
S12 -0.02563 0.01357 0.02154
S13 0.00273 0.00062 0.00503
S14 0.00040 -0.00070 0.00007
S15 -0.00143 -0.00161 0.00161
S16 -0.00080 -0.00057 -0.00064
S17 -0.00229 -0.00025 0.00287
S18 0.00115 0.00060 0.00057
S19 0.00000 0.00039 0.00077
S20 0.00008 0.00148 -0.00203
S21 -0.00070 -0.00090 -0.00105
S22 -0.00049 -0.00113 0.00025
S23 0.00158 -0.00053 -0.00382
S24 0.00026 -0.00040 -0.00021
Ca1 0.00048 0.00070 -0.00001
Ca2 -0.00083 0.00066 0.00037
Se1 0.00025 -0.00110 -0.00055
Se2 -0.00148 0.00195 0.00253
Se3 0.00055 0.00052 -0.00033
Se4 0.00022 0.00016 -0.00221
Se5 -0.00166 0.00060 0.00196
Se6 0.00192 0.00024 0.00040
Se7 -0.11453 -0.13284 0.01327
Se8 0.00253 0.00272 -0.00121
Hf1 0.00003 0.00032 0.00057
Hf2 0.00491 0.00940 -0.01732
Hf3 0.00008 -0.00021 0.00117

Se7 moved by -0.00403 -0.01445 -0.00001
S1 0.00121 0.00007 0.00058
S2 -0.12333 -0.05930 0.00118
S3 0.00226 -0.00413 0.00520
S4 -0.00002 -0.00069 0.00054
S5 -0.00004 0.00042 0.00042
S6 0.00034 0.00054 0.00042
S7 -0.00027 0.00072 0.00078
S8 -0.00085 0.00014 -0.00146
S9 -0.00028 -0.00048 0.00014
S10 -0.00186 -0.04777 0.01466
S11 -0.00051 -0.00047 0.00052
S12 0.02356 -0.01217 -0.02390
S13 -0.00088 -0.00104 -0.00535
S14 -0.00075 -0.00073 -0.00001
S15 0.00096 0.00098 0.00004
S16 -0.00064 -0.00081 0.00026
S17 -0.00333 -0.00026 0.00327
S18 -0.00110 -0.00029 -0.00039
S19 0.00134 0.00024 0.00021
S20 -0.00245 -0.00029 0.00120
S21 -0.00187 -0.00008 0.00013
S22 -0.00002 0.00115 0.00304
S23 -0.00057 0.00184 0.00398
S24 -0.00006 -0.00077 -0.00045
Ca1 0.00022 -0.00004 -0.00188
Ca2 -0.00116 0.00007 -0.00060
Se1 0.00040 -0.00197 -0.00053
Se2 0.00091 -0.00197 -0.00294
Se3 0.00075 0.00085 0.00016
Se4 -0.00146 0.00116 -0.00165
Se5 -0.00058 -0.00161 0.00114
Se6 0.00090 0.00119 0.00131
Se7 0.11025 0.13329 -0.01598
Se8 0.00224 -0.00038 -0.00064
Hf1 0.00083 -0.00005 -0.00081
Hf2 -0.00372 -0.00789 0.01790
Hf3 -0.00040 0.00056 -0.00049

Se7 moved by 0.00015 0.00327 0.01464
S1 0.00177 0.00068 0.00023
S2 0.02443 0.00737 -0.00179
S3 0.00241 0.00104 -0.00355
S4 -0.00012 -0.00083 0.00027
S5 -0.00011 0.00036 0.00002
S6 0.00063 0.00041 0.00071
S7 -0.00005 0.00050 0.00056
S8 -0.00217 -0.00215 -0.00084
S9 -0.00009 -0.00056 -0.00021
S10 0.00718 0.00144 0.00720
S11 -0.00035 -0.00061 -0.00005
S12 -0.02211 0.01130 0.01242
S13 0.00181 -0.00245 0.00880
S14 0.00145 -0.00223 -0.00088
S15 0.00073 0.00073 0.00262
S16 -0.00119 -0.00111 -0.00009
S17 -0.00397 -0.00041 0.00423
S18 -0.00027 0.00219 0.00119
S19 0.00013 -0.00028 -0.00025
S20 -0.00223 -0.00165 0.00286
S21 -0.00127 -0.00075 -0.00073
S22 0.00046 0.00020 0.00283
S23 -0.00169 0.00657 -0.00427
S24 0.00026 -0.00048 -0.00027
Ca1 0.00033 0.00080 -0.00019
Ca2 -0.00082 0.00023 0.00029
Se1 0.00041 -0.00193 0.00001
Se2 -0.00016 0.00104 0.00104
Se3 0.00063 0.00065 -0.00006
Se4 -0.00315 0.00165 0.00151
Se5 -0.00057 -0.00105 0.00128
Se6 0.00167 0.00110 0.00098
Se7 0.00948 -0.01883 -0.06502
Se8 0.00337 0.00099 -0.00154
Hf1 0.00047 0.00046 0.00011
Hf2 -0.01666 -0.00478 0.03144
Hf3 -0.00062 0.00037 -0.00087

Se7 moved by -0.00015 -0.00327 -0.01464
S1 0.00128 0.00031 0.00157
S2 -0.02903 -0.00915 -0.00276
S3 -0.00133 -0.00187 0.00242
S4 0.00008 -0.00080 0.00034
S5 0.00003 0.00049 0.00007
S6 0.00047 0.00041 0.00006
S7 -0.00037 0.00093 0.00074
S8 0.00196 0.00059 -0.00053
S9 -0.00023 -0.00047 -0.00012
S10 -0.00553 -0.00120 -0.00636
S11 -0.00025 -0.00071 0.00024
S12 0.01993 -0.01006 -0.01418
S13 -0.00004 0.00203 -0.00948
S14 -0.00181 0.00075 0.00104
S15 -0.00117 -0.00137 -0.00100
S16 -0.00024 -0.00027 -0.00028
S17 -0.00164 -0.00006 0.00187
S18 0.00033 -0.00188 -0.00102
S19 0.00120 0.00091 0.00121
S20 -0.00017 0.00286 -0.00367
S21 -0.00131 -0.00021 -0.00017
S22 -0.00091 -0.00020 0.00056
S23 0.00274 -0.00547 0.00432
S24 -0.00006 -0.00070 -0.00039
Ca1 0.00037 -0.00014 -0.00174
Ca2 -0.00117 0.00049 -0.00053
Se1 0.00022 -0.00113 -0.00109
Se2 -0.00039 -0.00109 -0.00148
Se3 0.00068 0.00072 -0.00012
Se4 0.00183 -0.00033 -0.00530
Se5 -0.00163 0.00003 0.00184
Se6 0.00113 0.00032 0.00072
Se7 -0.00568 0.01819 0.06454
Se8 0.00141 0.00129 -0.00032
Hf1 0.00039 -0.00018 -0.00037
Hf2 0.01860 0.00695 -0.03220
Hf3 0.00029 0.00000 0.00155

Se8 moved by 0.01500 0.00000 0.00000
S1 0.01300 0.00187 -0.00388
S2 -0.00218 -0.00042 -0.00191
S3 0.00047 -0.00029 -0.00076
S4 0.00007 0.00063 0.00360
S5 0.00001 0.00009 0.00033
S6 0.00024 0.00074 -0.00013
S7 -0.00052 0.00071 0.00101
S8 -0.00020 -0.00073 -0.00035
S9 -0.00029 -0.00011 -0.00057
S10 0.00498 -0.00034 0.00287
S11 0.00153 -0.00174 0.00290
S12 -0.00187 0.00011 -0.00094
S13 0.00110 -0.00014 0.00002
S14 -0.00029 -0.00076 -0.00033
S15 -0.00053 -0.00026 0.00128
S16 -0.00063 -0.00109 0.00073
S17 0.05217 0.05324 -0.04985
S18 0.00002 0.00012 -0.00006
S19 0.00055 0.00030 0.00040
S20 -0.00120 0.00048 -0.00010
S21 -0.00112 -0.00007 -0.00309
S22 0.01960 -0.02993 -0.00338
S23 0.00091 0.00115 0.00028
S24 0.00037 -0.00078 -0.00026
Ca1 0.00019 0.00069 -0.00092
Ca2 -0.00113 0.00021 -0.00121
Se1 -0.00068 -0.01023 -0.00141
Se2 0.00426 -0.00352 0.00424
Se3 -0.00072 -0.00042 0.00120
Se4 0.02326 0.01929 0.02326
Se5 -0.00084 0.00374 0.00133
Se6 0.00687 -0.00255 -0.00098
Se7 0.00252 -0.00022 -0.00048
Se8 -0.11893 -0.03465 0.03787
Hf1 -0.00195 0.00367 -0.00954
Hf2 0.00058 0.00038 -0.00046
Hf3 0.00039 0.00080 -0.00069

Se8 moved by -0.01500 0.00000 0.00000
S1 -0.01045 -0.00093 0.00589
S2 -0.00120 -0.00084 -0.00215
S3 0.00059 -0.00050 -0.00048
S4 -0.00011 -0.00227 -0.00297
S5 -0.00008 0.00076 -0.00024
S6 0.00084 0.00009 0.00090
S7 0.00010 0.00073 0.00030
S8 -0.00005 -0.00084 -0.00099
S9 -0.00002 -0.00090 0.00023
S10 -0.00343 0.00040 -0.00190
S11 -0.00214 0.00043 -0.00279
S12 -0.00041 0.00120 -0.00092
S13 0.00075 -0.00029 -0.00045
S14 -0.00003 -0.00066 0.00044
S15 0.00008 -0.00037 0.00037
S16 -0.00078 -0.00029 -0.00109
S17 -0.05434 -0.04984 0.05401
S18 0.00005 0.00016 0.00024
S19 0.00077 0.00034 0.00058
S20 -0.00117 0.00071 -0.00074
S21 -0.00141 -0.00090 0.00217
S22 -0.02107 0.03155 0.00771
S23 0.00006 0.00007 -0.00015
S24 -0.00016 -0.00040 -0.00039
Ca1 0.00050 -0.00003 -0.00098
Ca2 -0.00086 0.00051 0.00097
Se1 0.00133 0.00705 0.00032
Se2 -0.00476 0.00336 -0.00469
Se3 0.00201 0.00175 -0.00138
Se4 -0.02417 -0.01771 -0.02688
Se5 -0.00132 -0.00461 0.00179
Se6 -0.00369 0.00356 0.00253
Se7 0.00120 -0.00015 -0.00248
Se8 0.12106 0.03174 -0.03879
Hf1 0.00278 -0.00339 0.00921
Hf2 0.00024 0.00095 0.00143
Hf3 -0.00070 -0.00043 0.00136

Se8 moved by 0.00403 0.01445 0.00001
S1 0.01421 -0.00816 -0.00872
S2 -0.00154 -0.00169 -0.00130
S3 0.00093 -0.00077 -0.00020
S4 -0.00068 -0.00133 0.00098
S5 -0.00023 0.00070 -0.00004
S6 0.00054 0.00005 0.00125
S7 -0.00027 0.00023 -0.00009
S8 -0.00021 -0.00104 -0.00074
S9 -0.00047 -0.00177 -0.00055
S10 0.00296 -0.00111 0.00148
S11 -0.00227 0.00040 0.00021
S12 -0.00198 0.00062 -0.00320
S13 0.00094 -0.00019 -0.00073
S14 0.00015 -0.00095 -0.00007
S15 -0.00017 -0.00052 0.00095
S16 -0.00097 -0.00081 -0.00085
S17 0.05459 0.07999 -0.04481
S18 -0.00035 -0.00010 0.00006
S19 0.00069 0.00014 0.00042
S20 -0.00120 0.00061 -0.00057
S21 -0.00035 0.00073 0.00126
S22 -0.03616 0.07259 0.01973
S23 0.00081 0.00018 0.00038
S24 0.00031 0.00003 -0.00058
Ca1 0.00026 0.00005 -0.00096
Ca2 -0.00105 0.00028 -0.00056
Se1 0.00064 -0.00682 -0.00442
Se2 -0.00381 0.00207 -0.00819
Se3 -0.00032 0.00107 -0.00106
Se4 0.02101 0.01965 0.02218
Se5 0.00191 0.00535 0.00311
Se6 0.01004 -0.01090 -0.00157
Se7 0.00261 0.00119 -0.00168
Se8 -0.06367 -0.15331 0.02070
Hf1 0.00337 0.00187 0.00735
Hf2 -0.00021 0.00187 0.00020
Hf3 -0.00008 -0.00021 0.00067

Se8 moved by -0.00403 -0.01445 -0.00001
S1 -0.01122 0.00895 0.01047
S2 -0.00183 0.00046 -0.00273
S3 0.00013 -0.00002 -0.00104
S4 0.00065 -0.00027 -0.00032
S5 0.00016 0.00015 0.00014
S6 0.00055 0.00078 -0.00050
S7 -0.00015 0.00120 0.00140
S8 -0.00005 -0.00054 -0.00060
S9 0.00015 0.00073 0.00018
S10 -0.00124 0.00118 -0.00041
S11 0.00167 -0.00176 -0.00009
S12 -0.00029 0.00066 0.00137
S13 0.00091 -0.00024 0.00031
S14 -0.00047 -0.00047 0.00020
S15 -0.00028 -0.00010 0.00072
S16 -0.00045 -0.00057 0.00049
S17 -0.05504 -0.07621 0.04870
S18 0.00042 0.00038 0.00011
S19 0.00063 0.00048 0.00056
S20 -0.00117 0.00058 -0.00025
S21 -0.00222 -0.00169 -0.00218
S22 0.03415 -0.07081 -0.01559
S23 0.00014 0.00104 -0.00028
S24 -0.00011 -0.00121 -0.00008
Ca1 0.00043 0.00061 -0.00095
Ca2 -0.00094 0.00044 0.00033
Se1 0.00000 0.00372 0.00330
Se2 0.00331 -0.00216 0.00783
Se3 0.00165 0.00029 0.00092
Se4 -0.02178 -0.01821 -0.02584
Se5 -0.00418 -0.00657 -0.00011
Se6 -0.00749 0.01246 0.00344
Se7 0.00107 -0.00156 -0.00128
Se8 0.06461 0.14981 -0.02122
Hf1 -0.00253 -0.00158 -0.00771
Hf2 0.00104 -0.00055 0.00073
Hf3 -0.00023 0.00057 -0.00001

Se8 moved by 0.00015 0.00327 0.01464
S1 0.00061 -0.00688 -0.00136
S2 -0.00167 -0.00080 -0.00190
S3 0.00077 -0.00068 -0.00049
S4 0.00055 -0.00093 0.00001
S5 -0.00027 0.00087 -0.00082
S6 0.00073 -0.00051 0.00140
S7 -0.00027 0.00070 0.00043
S8 -0.00006 -0.00102 -0.00094
S9 -0.00071 -0.00084 0.00056
S10 0.00209 0.00030 0.00084
S11 0.00088 0.00155 0.01061
S12 -0.00170 -0.00164 0.00239
S13 0.00078 -0.00015 -0.00052
S14 0.00005 -0.00059 0.00009
S15 -0.00006 -0.00059 0.00053
S16 -0.00083 -0.00089 -0.00081
S17 -0.02844 -0.01510 0.03537
S18 -0.00006 -0.00024 0.00009
S19 0.00052 0.00035 0.00073
S20 -0.00119 0.00069 -0.00063
S21 -0.00063 0.00033 0.00049
S22 -0.01270 0.03279 0.02589
S23 0.00202 0.00109 0.00205
S24 0.00031 -0.00035 -0.00057
Ca1 0.00046 0.00041 0.00017
Ca2 -0.00084 0.00029 -0.00009
Se1 -0.00095 0.00038 -0.00133
Se2 -0.00103 -0.00071 -0.00713
Se3 0.00071 0.00187 0.00016
Se4 0.00430 0.00704 -0.01160
Se5 0.00191 0.00034 0.00231
Se6 0.00289 -0.00267 0.00892
Se7 0.00225 -0.00021 -0.00210
Se8 0.03200 -0.02115 -0.07378
Hf1 -0.00202 0.00518 0.00877
Hf2 -0.00004 0.00146 0.00116
Hf3 -0.00035 0.00028 0.00111

Se8 moved by -0.00015 -0.00327 -0.01464
S1 0.00231 0.00783 0.00321
S2 -0.00172 -0.00045 -0.00215
S3 0.00029 -0.00011 -0.00075
S4 -0.00059 -0.00066 0.00066
S5 0.00020 -0.00002 0.00091
S6 0.00036 0.00133 -0.00063
S7 -0.00016 0.00074 0.00089
S8 -0.00019 -0.00055 -0.00040
S9 0.00038 -0.00021 -0.00094
S10 -0.00034 -0.00029 0.00029
S11 -0.00131 -0.00282 -0.00983
S12 -0.00057 0.00303 -0.00442
S13 0.00107 -0.00028 0.00010
S14 -0.00037 -0.00083 0.00003
S15 -0.00038 -0.00003 0.00112
S16 -0.00060 -0.00050 0.00043
S17 0.02267 0.01429 -0.02889
S18 0.00012 0.00052 0.00008
S19 0.00080 0.00028 0.00026
S20 -0.00117 0.00050 -0.00020
S21 -0.00193 -0.00127 -0.00139
S22 0.01113 -0.03156 -0.02231
S23 -0.00113 0.00013 -0.00206
S24 -0.00010 -0.00083 -0.00009
Ca1 0.00024 0.00026 -0.00203
Ca2 -0.00116 0.00043 -0.00013
Se1 0.00163 -0.00342 0.00030
Se2 0.00042 0.00071 0.00675
Se3 0.00057 -0.00049 -0.00034
Se4 -0.00560 -0.00566 0.00773
Se5 -0.00413 -0.00136 0.00079
Se6 0.00003 0.00394 -0.00764
Se7 0.00143 -0.00012 -0.00085
Se8 -0.02585 0.02235 0.07116
Hf1 0.00276 -0.00482 -0.00898
Hf2 0.00087 -0.00015 -0.00023
Hf3 0.00002 0.00009 -0.00044

Hf1 moved by 0.01500 0.00000 0.00000
S1 0.04051 0.01756 0.04075
S2 -0.00153 -0.00017 -0.00194
S3 0.00065 0.00007 -0.00138
S4 0.01718 -0.02220 -0.00113
S5 0.00003 -0.00773 0.00364
S6 0.01629 0.02012 -0.00137
S7 0.00284 0.00595 0.00516
S8 -0.00001 0.00020 -0.00089
S9 0.03254 0.03115 -0.00268
S10 0.00113 0.00029 0.00070
S11 0.08585 -0.01232 -0.01794
S12 -0.00118 0.00061 -0.00090
S13 0.00041 -0.00061 -0.00004
S14 0.00041 -0.00016 0.00082
S15 0.00077 -0.00111 0.00012
S16 0.01439 0.00653 0.00371
S17 -0.00195 -0.00230 0.00082
S18 -0.00167 0.00063 -0.00068
S19 0.00008 0.00204 0.00346
S20 -0.00027 0.00002 0.00006
S21 0.00132 0.00229 0.00062
S22 0.00288 -0.00178 -0.00338
S23 0.00041 0.00057 -0.00021
S24 0.00002 -0.01153 -0.00299
Ca1 0.00685 0.00046 0.00768
Ca2 -0.00106 0.00215 0.00224
Se1 0.00008 0.00034 -0.00050
Se2 -0.00346 -0.00013 -0.00090
Se3 -0.00348 -0.00809 -0.00105
Se4 0.00092 -0.00003 -0.00060
Se5 -0.00053 -0.00111 0.00215
Se6 0.00322 -0.00081 0.00120
Se7 0.00162 -0.00053 -0.00137
Se8 0.00002 0.00484 -0.00420
Hf1 -0.20595 -0.02604 -0.02002
Hf2 0.00020 0.00053 0.00016
Hf3 -0.00949 0.00027 -0.00909

Hf1 moved by -0.01500 0.00000 0.00000
S1 -0.03851 -0.01745 -0.04059
S2 -0.00185 -0.00108 -0.00210
S3 0.00041 -0.00086 0.00013
S4 -0.01721 0.02100 0.00176
S5 -0.00015 0.00857 -0.00350
S6 -0.01507 -0.01959 0.00213
S7 -0.00461 -0.00454 -0.00325
S8 -0.00023 -0.00176 -0.00046
S9 -0.03195 -0.03088 0.00230
S10 0.00060 -0.00024 0.00038
S11 -0.08134 0.00925 0.01738
S12 -0.00110 0.00071 -0.00096
S13 0.00144 0.00018 -0.00039
S14 -0.00073 -0.00125 -0.00071
S15 -0.00122 0.00051 0.00150
S16 -0.01582 -0.00794 -0.00408
S17 -0.00363 0.00183 0.00533
S18 0.00173 -0.00034 0.00082
S19 0.00113 -0.00139 -0.00240
S20 -0.00211 0.00117 -0.00088
S21 -0.00381 -0.00327 -0.00157
S22 -0.00337 0.00198 0.00681
S23 0.00054 0.00066 0.00030
S24 0.00018 0.01034 0.00232
Ca1 -0.00612 0.00017 -0.00935
Ca2 -0.00096 -0.00141 -0.00251
Se1 0.00056 -0.00339 -0.00057
Se2 0.00289 0.00009 0.00049
Se3 0.00484 0.00946 0.00082
Se4 -0.00214 0.00133 -0.00321
Se5 -0.00167 0.00008 0.00095
Se6 -0.00039 0.00222 0.00051
Se7 0.00209 0.00017 -0.00160
Se8 0.00473 -0.00260 0.00232
Hf1 0.20296 0.02738 0.02129
Hf2 0.00063 0.00078 0.00080
Hf3 0.00929 0.00010 0.00977

Hf1 moved by 0.00403 0.01445 0.00001
S1 0.02542 0.02364 0.03236
S2 -0.00187 -0.00044 -0.00234
S3 0.00041 -0.00048 -0.00056
S4 -0.01702 0.08658 0.00024
S5 -0.00410 -0.00141 -0.00051
S6 0.01247 0.04049 0.00563
S7 0.01087 0.01190 -0.00335
S8 -0.00102 -0.00033 0.00015
S9 0.03557 0.04860 -0.00654
S10 0.00105 0.00013 0.00045
S11 0.01823 0.00184 -0.00009
S12 -0.00115 0.00056 -0.00089
S13 0.00174 -0.00039 0.00009
S14 -0.00011 -0.00046 0.00075
S15 -0.00198 -0.00204 0.00160
S16 0.00996 0.01732 0.00202
S17 -0.00321 -0.00179 0.00148
S18 -0.00093 0.00093 -0.00087
S19 0.00189 0.00143 0.00213
S20 -0.00075 0.00069 -0.00007
S21 -0.00096 -0.00030 0.00063
S22 -0.00133 0.00468 -0.01727
S23 0.00043 0.00092 -0.00086
S24 -0.00694 -0.00495 0.00211
Ca1 -0.00118 -0.00041 -0.00196
Ca2 0.00366 0.00759 0.01219
Se1 0.00169 0.00105 -0.00295
Se2 -0.00110 -0.00004 -0.00182
Se3 -0.00918 0.01114 -0.00005
Se4 0.00040 0.00054 -0.00037
Se5 -0.00149 -0.00100 0.00192
Se6 0.00055 0.00039 0.00105
Se7 0.00217 -0.00019 -0.00116
Se8 0.00514 0.00297 0.00292
Hf1 -0.07986 -0.24455 -0.00667
Hf2 -0.00028 0.00089 0.00098
Hf3 0.00282 -0.00549 -0.02037

Hf1 moved by -0.00403 -0.01445 -0.00001
S1 -0.02332 -0.02276 -0.03150
S2 -0.00152 -0.00081 -0.00171
S3 0.00065 -0.00032 -0.00068
S4 0.01573 -0.08276 0.00040
S5 0.00409 0.00203 0.00074
S6 -0.01227 -0.04302 -0.00446
S7 -0.01154 -0.01044 0.00483
S8 0.00078 -0.00127 -0.00153
S9 -0.03356 -0.04641 0.00592
S10 0.00068 -0.00008 0.00062
S11 -0.01891 -0.00319 0.00039
S12 -0.00112 0.00076 -0.00095
S13 0.00009 -0.00002 -0.00053
S14 -0.00020 -0.00096 -0.00062
S15 0.00159 0.00139 -0.00003
S16 -0.01149 -0.01876 -0.00250
S17 -0.00239 0.00130 0.00464
S18 0.00098 -0.00063 0.00104
S19 -0.00062 -0.00079 -0.00110
S20 -0.00162 0.00050 -0.00075
S21 -0.00161 -0.00075 -0.00156
S22 0.00100 -0.00484 0.02055
S23 0.00052 0.00030 0.00090
S24 0.00719 0.00369 -0.00282
Ca1 0.00191 0.00113 -0.00001
Ca2 -0.00560 -0.00672 -0.01212
Se1 -0.00103 -0.00408 0.00185
Se2 0.00058 0.00000 0.00140
Se3 0.01065 -0.00979 -0.00019
Se4 -0.00164 0.00075 -0.00339
Se5 -0.00072 -0.00002 0.00116
Se6 0.00224 0.00102 0.00067
Se7 0.00154 -0.00016 -0.00181
Se8 -0.00037 -0.00059 -0.00480
Hf1 0.08138 0.23983 0.00661
Hf2 0.00112 0.00042 0.00002
Hf3 -0.00320 0.00604 0.02134

Hf1 moved by 0.00015 0.00327 0.01464
S1 0.04211 0.02309 0.06509
S2 -0.00265 -0.00065 -0.00416
S3 -0.00042 0.00045 -0.00133
S4 -0.00676 0.02248 0.00868
S5 -0.00114 -0.00476 0.01001
S6 0.00489 0.01501 0.00435
S7 0.00522 0.00570 0.00209
S8 0.00106 0.00084 -0.00232
S9 0.00216 0.00406 0.01467
S10 0.00105 0.00076 0.00034
S11 -0.01061 0.00305 0.00438
S12 -0.00040 -0.00021 0.00200
S13 0.00112 -0.00051 -0.00027
S14 0.00039 -0.00145 -0.00001
S15 0.00268 0.00320 -0.00057
S16 0.01114 0.00916 0.03705
S17 -0.00252 -0.00236 0.00177
S18 -0.00067 0.00127 0.00121
S19 0.00107 0.00120 0.00079
S20 0.00107 0.00232 -0.00249
S21 0.00088 0.00089 -0.00024
S22 -0.00248 -0.01567 0.02649
S23 0.00043 0.00041 -0.00350
S24 -0.00411 0.00012 0.00277
Ca1 0.00557 -0.00656 -0.00369
Ca2 0.00200 0.01393 0.00141
Se1 0.00048 0.00066 -0.00305
Se2 -0.00195 0.00004 -0.00109
Se3 -0.00224 0.00061 0.00401
Se4 0.00215 -0.00026 -0.00184
Se5 -0.00089 -0.00076 0.00303
Se6 0.00405 -0.00177 -0.00048
Se7 0.00327 0.00016 -0.00127
Se8 -0.00598 0.01148 0.00672
Hf1 -0.02631 -0.05380 -0.18401
Hf2 -0.00075 -0.00194 0.00468
Hf3 -0.02289 -0.03021 0.00876

Hf1 moved by -0.00015 -0.00327 -0.01464
S1 -0.04191 -0.02333 -0.06719
S2 -0.00073 -0.00060 0.00012
S3 0.00148 -0.00123 0.00008
S4 0.00662 -0.02445 -0.00838
S5 0.00122 0.00556 -0.00982
S6 -0.00400 -0.01370 -0.00370
S7 -0.00570 -0.00426 -0.00074
S8 -0.00129 -0.00240 0.00097
S9 -0.00248 -0.00519 -0.01510
S10 0.00067 -0.00072 0.00072
S11 0.00968 -0.00440 -0.00408
S12 -0.00186 0.00152 -0.00384
S13 0.00074 0.00009 -0.00016
S14 -0.00071 0.00004 0.00013
S15 -0.00309 -0.00379 0.00222
S16 -0.01180 -0.01045 -0.03395
S17 -0.00306 0.00190 0.00437
S18 0.00072 -0.00098 -0.00103
S19 0.00015 -0.00056 0.00023
S20 -0.00343 -0.00111 0.00167
S21 -0.00341 -0.00189 -0.00073
S22 0.00186 0.01625 -0.02612
S23 0.00053 0.00079 0.00355
S24 0.00428 -0.00133 -0.00344
Ca1 -0.00477 0.00714 0.00176
Ca2 -0.00389 -0.01292 -0.00159
Se1 0.00015 -0.00375 0.00201
Se2 0.00144 -0.00008 0.00072
Se3 0.00360 0.00084 -0.00417
Se4 -0.00339 0.00157 -0.00197
Se5 -0.00133 -0.00026 0.00004
Se6 -0.00128 0.00323 0.00218
Se7 0.00043 -0.00051 -0.00170
Se8 0.01084 -0.00929 -0.00875
Hf1 0.02992 0.05491 0.18741
Hf2 0.00157 0.00326 -0.00373
Hf3 0.02223 0.03015 -0.00799

Hf2 moved by 0.01500 0.00000 0.00000
S1 0.00170 0.00051 0.00099
S2 0.02776 0.00098 0.03759
S3 0.06779 -0.03646 0.00530
S4 -0.00012 -0.00082 0.00062
S5 0.00013 0.00122 0.00198
S6 0.00007 0.00194 0.00101
S7 0.00005 -0.00060 0.00076
S8 0.01926 0.02284 -0.00761
S9 -0.00015 -0.00065 0.00023
S10 0.00011 0.00637 0.00347
S11 -0.00056 -0.00036 -0.00058
S12 0.00295 -0.00512 0.00127
S13 0.02657 0.00514 0.00635
S14 0.00231 0.00322 -0.00187
S15 0.01734 0.00350 -0.00406
S16 -0.00287 -0.00184 0.00181
S17 -0.00263 -0.00002 0.00298
S18 -0.00261 0.00053 -0.00031
S19 0.00091 0.00002 0.00076
S20 0.05836 0.01300 0.00589
S21 -0.00087 -0.00053 -0.00036
S22 -0.00042 0.00061 0.00155
S23 0.01433 -0.00720 -0.00549
S24 0.00075 0.00020 -0.00008
Ca1 -0.00015 -0.00112 0.00685
Ca2 0.00016 0.00012 -0.00332
Se1 0.00010 -0.00115 -0.00010
Se2 -0.00170 0.00069 0.00025
Se3 0.00071 0.00042 0.00011
Se4 -0.00067 0.00101 -0.00218
Se5 -0.00015 -0.00134 0.00141
Se6 0.00181 0.00052 0.00142
Se7 0.00794 0.00241 -0.01996
Se8 0.00255 0.00046 -0.00124
Hf1 0.00022 -0.00051 -0.00116
Hf2 -0.23713 -0.00953 -0.01011
Hf3 -0.00387 0.00157 -0.02414

Hf2 moved by -0.01500 0.00000 0.00000
S1 0.00132 0.00047 0.00082
S2 -0.03146 -0.00210 -0.04088
S3 -0.07046 0.03805 -0.00691
S4 0.00008 -0.00082 -0.00002
S5 -0.00015 -0.00038 -0.00184
S6 0.00097 -0.00112 -0.00019
S7 -0.00046 0.00200 0.00055
S8 -0.01949 -0.02398 0.00605
S9 -0.00017 -0.00038 -0.00058
S10 0.00171 -0.00637 -0.00243
S11 -0.00004 -0.00096 0.00078
S12 -0.00533 0.00644 -0.00311
S13 -0.02747 -0.00645 -0.00765
S14 -0.00282 -0.00469 0.00191
S15 -0.01801 -0.00417 0.00588
S16 0.00144 0.00044 -0.00220
S17 -0.00292 -0.00043 0.00314
S18 0.00271 -0.00019 0.00053
S19 0.00039 0.00059 0.00017
S20 -0.05643 -0.01019 -0.00710
S21 -0.00173 -0.00045 -0.00054
S22 -0.00009 -0.00058 0.00175
S23 -0.01355 0.00844 0.00544
S24 -0.00054 -0.00138 -0.00056
Ca1 0.00087 0.00176 -0.00882
Ca2 -0.00219 0.00059 0.00307
Se1 0.00056 -0.00195 -0.00097
Se2 0.00117 -0.00075 -0.00070
Se3 0.00060 0.00096 -0.00029
Se4 -0.00060 0.00032 -0.00163
Se5 -0.00206 0.00033 0.00168
Se6 0.00101 0.00088 0.00027
Se7 -0.00449 -0.00312 0.01754
Se8 0.00222 0.00186 -0.00062
Hf1 0.00065 0.00081 0.00092
Hf2 0.24124 0.00755 0.01197
Hf3 0.00352 -0.00103 0.02458

Hf2 moved by 0.00403 0.01445 0.00001
S1 0.00205 0.00069 0.00180
S2 0.01507 0.00386 0.01544
S3 -0.01369 0.02679 -0.00242
S4 -0.00029 -0.00066 0.00058
S5 -0.00038 0.00199 0.00196
S6 -0.00031 0.00119 0.00236
S7 -0.00055 0.00026 0.00160
S8 0.02055 0.05710 0.00068
S9 -0.00012 -0.00079 -0.00022
S10 -0.00129 0.00867 -0.00086
S11 -0.00056 -0.00039 0.00079
S12 0.00128 0.00285 -0.01793
S13 0.01678 0.00059 0.00016
S14 0.00433 0.00127 0.00073
S15 0.00596 0.01437 0.00418
S16 -0.00401 -0.00362 0.00270
S17 -0.00286 -0.00042 0.00331
S18 -0.00183 0.00353 0.00072
S19 0.00052 -0.00003 0.00070
S20 0.02971 0.01578 -0.00019
S21 -0.00125 -0.00056 -0.00091
S22 -0.00043 -0.00047 0.00199
S23 -0.00243 0.06784 0.02266
S24 0.00114 -0.00079 -0.00075
Ca1 -0.00027 -0.00059 -0.00293
Ca2 -0.00174 -0.00048 0.00573
Se1 0.00072 -0.00176 -0.00110
Se2 -0.00001 -0.00061 -0.00056
Se3 0.00056 0.00057 0.00016
Se4 -0.00086 0.00067 -0.00169
Se5 -0.00158 -0.00071 0.00242
Se6 0.00134 0.00132 0.00091
Se7 0.00265 0.00926 -0.01375
Se8 0.00216 0.00225 -0.00051
Hf1 0.00026 0.00024 -0.00300
Hf2 -0.07290 -0.20536 0.00307
Hf3 0.00230 -0.00385 -0.02782

Hf2 moved by -0.00403 -0.01445 -0.00001
S1 0.00096 0.00029 0.00001
S2 -0.01891 -0.00543 -0.02013
S3 0.01416 -0.02728 0.00107
S4 0.00025 -0.00097 0.00003
S5 0.00033 -0.00114 -0.00183
S6 0.00136 -0.00036 -0.00153
S7 0.00013 0.00116 -0.00028
S8 -0.01902 -0.05420 -0.00274
S9 -0.00020 -0.00024 -0.00012
S10 0.00303 -0.00873 0.00206
S11 -0.00005 -0.00093 -0.00061
S12 -0.00351 -0.00169 0.01640
S13 -0.01551 -0.00114 -0.00080
S14 -0.00483 -0.00272 -0.00062
S15 -0.00652 -0.01506 -0.00203
S16 0.00256 0.00227 -0.00311
S17 -0.00269 -0.00004 0.00282
S18 0.00190 -0.00323 -0.00052
S19 0.00082 0.00066 0.00028
S20 -0.03078 -0.01440 -0.00089
S21 -0.00135 -0.00042 0.00001
S22 -0.00007 0.00050 0.00128
S23 0.00436 -0.07041 -0.02376
S24 -0.00093 -0.00037 0.00009
Ca1 0.00094 0.00122 0.00111
Ca2 -0.00025 0.00121 -0.00605
Se1 -0.00007 -0.00132 0.00003
Se2 -0.00054 0.00056 0.00012
Se3 0.00075 0.00081 -0.00034
Se4 -0.00042 0.00064 -0.00213
Se5 -0.00062 -0.00031 0.00066
Se6 0.00149 0.00009 0.00079
Se7 0.00053 -0.00984 0.01174
Se8 0.00262 0.00006 -0.00137
Hf1 0.00062 0.00005 0.00279
Hf2 0.07192 0.20652 -0.00075
Hf3 -0.00247 0.00418 0.02834

Hf2 moved by 0.00015 0.00327 0.01464
S1 0.00090 0.00050 -0.00084
S2 0.03976 0.00616 0.09080
S3 -0.00330 0.00356 0.00906
S4 0.00032 -0.00236 -0.00133
S5 0.00173 0.00109 -0.00168
S6 0.00314 0.00094 0.00040
S7 0.00031 0.00248 -0.00029
S8 0.00077 0.00838 0.00951
S9 -0.00007 -0.00067 -0.00134
S10 0.00549 -0.00253 -0.00101
S11 0.00011 -0.00086 -0.00159
S12 -0.00338 -0.00415 -0.00650
S13 0.02979 0.00074 0.01074
S14 -0.00488 0.00237 0.00127
S15 0.00434 0.00842 0.04579
S16 0.00022 0.00132 0.00026
S17 -0.00294 0.00022 0.00260
S18 0.00071 -0.00036 -0.00116
S19 0.00145 0.00061 0.00098
S20 -0.00318 -0.00220 0.01789
S21 -0.00115 -0.00058 0.00019
S22 0.00026 -0.00049 0.00146
S23 -0.00815 0.04047 0.02150
S24 0.00068 -0.00087 -0.00084
Ca1 0.00789 -0.00432 0.00140
Ca2 -0.00431 0.00740 0.00174
Se1 0.00012 -0.00159 0.00026
Se2 -0.00253 0.00150 0.00266
Se3 0.00057 0.00048 -0.00187
Se4 -0.00020 0.00053 -0.00174
Se5 -0.00134 -0.00095 0.00101
Se6 0.00216 0.00035 -0.00022
Se7 -0.02511 -0.00901 0.03191
Se8 0.00141 0.00143 -0.00011
Hf1 0.00009 0.00074 0.00337
Hf2 -0.01521 -0.03936 -0.23347
Hf3 -0.02643 -0.01938 -0.00080

Hf2 moved by -0.00015 -0.00327 -0.01464
S1 0.00212 0.00049 0.00265
S2 -0.04083 -0.00756 -0.08842
S3 0.00455 -0.00463 -0.01015
S4 -0.00037 0.00077 0.00196
S5 -0.00181 -0.00025 0.00181
S6 -0.00208 -0.00011 0.00033
S7 -0.00073 -0.00111 0.00162
S8 -0.00102 -0.01015 -0.01081
S9 -0.00024 -0.00036 0.00101
S10 -0.00358 0.00251 0.00198
S11 -0.00071 -0.00046 0.00178
S12 0.00102 0.00534 0.00476
S13 -0.02861 -0.00109 -0.01126
S14 0.00460 -0.00384 -0.00117
S15 -0.00497 -0.00929 -0.04824
S16 -0.00166 -0.00271 -0.00066
S17 -0.00260 -0.00067 0.00352
S18 -0.00067 0.00062 0.00135
S19 -0.00012 0.00003 0.00001
S20 0.00065 0.00340 -0.01870
S21 -0.00142 -0.00039 -0.00108
S22 -0.00076 0.00052 0.00186
S23 0.00920 -0.03957 -0.02095
S24 -0.00050 -0.00028 0.00019
Ca1 -0.00733 0.00506 -0.00324
Ca2 0.00240 -0.00681 -0.00200
Se1 0.00054 -0.00149 -0.00134
Se2 0.00198 -0.00157 -0.00313
Se3 0.00074 0.00089 0.00172
Se4 -0.00107 0.00078 -0.00207
Se5 -0.00087 -0.00009 0.00208
Se6 0.00069 0.00105 0.00191
Se7 0.02791 0.00797 -0.03308
Se8 0.00337 0.00089 -0.00175
Hf1 0.00078 -0.00050 -0.00359
Hf2 0.01498 0.04259 0.22941
Hf3 0.02643 0.02001 0.00169

Hf3 moved by 0.01500 0.00000 0.00000
S1 0.00483 0.00050 0.00341
S2 0.00124 -0.00118 0.00240
S3 -0.00234 0.00107 0.00116
S4 0.00048 -0.00503 0.00294
S5 0.05391 -0.04634 -0.01680
S6 0.00580 -0.00216 -0.00794
S7 0.02294 -0.01735 0.02174
S8 0.01263 -0.01016 -0.01320
S9 0.00097 -0.00132 0.00113
S10 0.00053 -0.00040 0.00096
S11 -0.00316 0.00009 0.00174
S12 -0.00075 -0.00112 -0.00061
S13 0.00522 -0.00072 -0.00436
S14 -0.00328 -0.00123 0.00193
S15 0.04114 0.02833 0.00824
S16 0.04430 0.04403 0.00351
S17 -0.00264 -0.00011 0.00307
S18 0.00035 0.00011 0.00072
S19 0.00301 0.00165 0.00036
S20 0.01718 -0.00800 0.02157
S21 -0.00124 -0.00050 0.00048
S22 -0.00020 -0.00076 0.00347
S23 0.00210 0.00030 -0.00057
S24 0.00290 -0.00717 -0.00478
Ca1 0.02578 -0.00707 0.00289
Ca2 -0.00924 0.01374 0.00503
Se1 0.00094 -0.00128 -0.00148
Se2 -0.00040 -0.00013 -0.00105
Se3 0.00069 0.00048 -0.00166
Se4 -0.00113 0.00048 -0.00152
Se5 -0.00115 -0.00059 0.00186
Se6 0.00095 0.00081 0.00147
Se7 0.00181 0.00008 -0.00200
Se8 0.00294 0.00108 -0.00111
Hf1 -0.00896 0.00584 -0.02445
Hf2 -0.00319 0.00420 -0.02717
Hf3 -0.21495 0.00980 0.01861

Hf3 moved by -0.01500 0.00000 0.00000
S1 -0.00181 0.00047 -0.00159
S2 -0.00468 -0.00005 -0.00648
S3 0.00340 -0.00188 -0.00242
S4 -0.00053 0.00342 -0.00231
S5 -0.05227 0.04494 0.01586
S6 -0.00483 0.00310 0.00874
S7 -0.02341 0.01937 -0.02100
S8 -0.01286 0.00867 0.01204
S9 -0.00129 0.00029 -0.00148
S10 0.00119 0.00044 0.00009
S11 0.00261 -0.00138 -0.00156
S12 -0.00151 0.00245 -0.00120
S13 -0.00334 0.00032 0.00392
S14 0.00291 -0.00020 -0.00180
S15 -0.04379 -0.03129 -0.00658
S16 -0.04341 -0.04274 -0.00431
S17 -0.00293 -0.00035 0.00306
S18 -0.00028 0.00017 -0.00053
S19 -0.00174 -0.00103 0.00064
S20 -0.01978 0.00909 -0.02230
S21 -0.00132 -0.00048 -0.00139
S22 -0.00029 0.00079 -0.00016
S23 -0.00120 0.00092 0.00055
S24 -0.00284 0.00617 0.00409
Ca1 -0.02516 0.00778 -0.00487
Ca2 0.00734 -0.01302 -0.00526
Se1 -0.00029 -0.00180 0.00040
Se2 -0.00016 0.00009 0.00061
Se3 0.00059 0.00090 0.00153
Se4 -0.00013 0.00083 -0.00229
Se5 -0.00106 -0.00043 0.00123
Se6 0.00187 0.00060 0.00024
Se7 0.00188 -0.00044 -0.00095
Se8 0.00185 0.00122 -0.00076
Hf1 0.00982 -0.00570 0.02418
Hf2 0.00420 -0.00288 0.02851
Hf3 0.21325 -0.00835 -0.01641

Hf3 moved by 0.00403 0.01445 0.00001
S1 0.00361 0.00231 0.00369
S2 0.00106 -0.00015 0.00124
S3 -0.00292 0.00067 0.00138
S4 -0.00076 -0.00472 0.00349
S5 -0.02812 0.04190 0.00991
S6 -0.00313 0.01560 0.01692
S7 -0.00762 0.01377 -0.01234
S8 -0.00372 0.01588 0.01139
S9 -0.00047 -0.00294 0.00149
S10 0.00050 -0.00002 0.00104
S11 -0.00223 0.00296 0.00220
S12 -0.00050 -0.00100 -0.00048
S13 0.00759 -0.00111 -0.00559
S14 -0.00413 -0.00119 0.00276
S15 0.03437 0.03378 0.00947
S16 0.05474 0.06275 0.00242
S17 -0.00294 -0.00029 0.00317
S18 0.00025 0.00131 0.00026
S19 0.00178 0.00051 0.00142
S20 -0.00506 0.00932 -0.00934
S21 -0.00152 -0.00058 0.00046
S22 -0.00065 0.00022 0.00375
S23 0.00070 0.00049 -0.00066
S24 -0.00518 0.01074 -0.00119
Ca1 0.01401 -0.01854 0.00324
Ca2 -0.00111 0.02968 0.00350
Se1 0.00097 -0.00095 -0.00121
Se2 -0.00067 0.00030 -0.00085
Se3 0.00003 -0.00029 0.00064
Se4 -0.00082 0.00084 -0.00189
Se5 -0.00142 -0.00080 0.00163
Se6 0.00101 0.00081 0.00102
Se7 0.00056 -0.00014 -0.00142
Se8 0.00313 0.00057 -0.00077
Hf1 -0.00205 -0.00412 -0.03529
Hf2 0.00071 -0.00272 -0.02535
Hf3 -0.05000 -0.20488 0.00993

Hf3 moved by -0.00403 -0.01445 -0.00001
S1 -0.00058 -0.00132 -0.00185
S2 -0.00447 -0.00111 -0.00533
S3 0.00398 -0.00145 -0.00266
S4 0.00070 0.00310 -0.00284
S5 0.02916 -0.04146 -0.01027
S6 0.00429 -0.01464 -0.01615
S7 0.00700 -0.01247 0.01332
S8 0.00350 -0.01762 -0.01290
S9 0.00018 0.00192 -0.00182
S10 0.00122 0.00006 0.00003
S11 0.00162 -0.00427 -0.00199
S12 -0.00178 0.00231 -0.00136
S13 -0.00565 0.00069 0.00507
S14 0.00372 -0.00027 -0.00256
S15 -0.03800 -0.03684 -0.00774
S16 -0.05169 -0.06025 -0.00351
S17 -0.00262 -0.00017 0.00296
S18 -0.00017 -0.00099 -0.00007
S19 -0.00055 0.00010 -0.00045
S20 0.00255 -0.00815 0.00844
S21 -0.00103 -0.00039 -0.00138
S22 0.00015 -0.00019 -0.00043
S23 0.00026 0.00070 0.00069
S24 0.00534 -0.01177 0.00056
Ca1 -0.01326 0.01915 -0.00511
Ca2 -0.00083 -0.02923 -0.00376
Se1 -0.00032 -0.00213 0.00013
Se2 0.00010 -0.00033 0.00042
Se3 0.00125 0.00166 -0.00077
Se4 -0.00045 0.00047 -0.00192
Se5 -0.00079 -0.00022 0.00147
Se6 0.00181 0.00060 0.00070
Se7 0.00314 -0.00022 -0.00154
Se8 0.00166 0.00173 -0.00110
Hf1 0.00285 0.00434 0.03474
Hf2 0.00025 0.00412 0.02655
Hf3 0.04744 0.20456 -0.00752

Hf3 moved by 0.00015 0.00327 0.01464
S1 0.00041 0.00108 0.00024
S2 -0.00098 0.00037 -0.00359
S3 0.00033 0.00157 0.00272
S4 0.00085 0.00028 0.00062
S5 -0.02968 0.03261 0.02339
S6 -0.00749 0.02148 0.05434
S7 0.01603 -0.01173 0.04086
S8 -0.01221 0.02711 0.04596
S9 -0.00018 -0.00055 0.00100
S10 0.00055 0.00073 0.00095
S11 0.00100 0.00087 -0.00037
S12 0.00027 -0.00009 0.00042
S13 0.00728 -0.00147 -0.00205
S14 0.00164 0.00063 0.00332
S15 0.01125 0.01173 0.01113
S16 0.00422 0.00330 0.00635
S17 -0.00261 -0.00027 0.00272
S18 -0.00259 0.00012 -0.00131
S19 -0.00010 0.00000 -0.00007
S20 0.02784 -0.01998 0.08695
S21 -0.00150 -0.00080 -0.00001
S22 0.00021 0.00061 0.00101
S23 -0.00145 0.00515 0.00160
S24 -0.00391 0.00310 -0.00621
Ca1 -0.00069 -0.00110 -0.00704
Ca2 0.00320 0.00595 -0.00630
Se1 -0.00001 -0.00179 0.00068
Se2 -0.00071 0.00086 0.00171
Se3 0.00020 0.00065 0.00016
Se4 -0.00021 0.00074 -0.00238
Se5 -0.00096 -0.00070 0.00149
Se6 0.00174 0.00057 -0.00060
Se7 0.00273 0.00033 -0.00278
Se8 0.00153 0.00165 -0.00024
Hf1 -0.00876 -0.01948 0.00578
Hf2 -0.02329 -0.02230 -0.00005
Hf3 0.01606 -0.04124 -0.26041

Hf3 moved by -0.00015 -0.00327 -0.01464
S1 0.00261 -0.00012 0.00154
S2 -0.00240 -0.00163 -0.00046
S3 0.00073 -0.00234 -0.00391
S4 -0.00090 -0.00191 -0.00004
S5 0.03059 -0.03269 -0.02351
S6 0.00981 -0.02236 -0.05781
S7 -0.01709 0.01382 -0.04044
S8 0.01074 -0.02731 -0.04371
S9 -0.00013 -0.00047 -0.00135
S10 0.00115 -0.00069 0.00013
S11 -0.00159 -0.00223 0.00051
S12 -0.00253 0.00140 -0.00226
S13 -0.00541 0.00108 0.00156
S14 -0.00193 -0.00202 -0.00317
S15 -0.01098 -0.01185 -0.00924
S16 -0.00630 -0.00541 -0.00679
S17 -0.00294 -0.00019 0.00340
S18 0.00261 0.00014 0.00150
S19 0.00156 0.00064 0.00100
S20 -0.02908 0.01971 -0.08329
S21 -0.00107 -0.00016 -0.00089
S22 -0.00074 -0.00062 0.00230
S23 0.00238 -0.00384 -0.00147
S24 0.00403 -0.00412 0.00560
Ca1 0.00134 0.00179 0.00511
Ca2 -0.00521 -0.00527 0.00610
Se1 0.00066 -0.00129 -0.00174
Se2 0.00016 -0.00091 -0.00215
Se3 0.00109 0.00072 -0.00033
Se4 -0.00106 0.00056 -0.00144
Se5 -0.00125 -0.00032 0.00160
Se6 0.00109 0.00084 0.00230
Se7 0.00098 -0.00068 -0.00019
Se8 0.00325 0.00066 -0.00162
Hf1 0.00979 0.02016 -0.00606
Hf2 0.02375 0.02325 0.00113
Hf3 -0.01771 0.04366 0.25813
```

### The modes' shifts

Each relaxed mode's eigenvector was applied to the two cells' dynamical matrices, which gives its frequency in each to first order and keeps the modes paired. The bulk modulus from the two cells is 0.3950/0.02400 = 16.5 GPa. For the highest mode the slope is (529.27 − 530.77)/0.3950 = -3.80 cm⁻¹ per GPa, and its Grüneisen parameter, the modulus times the slope over the frequency, is 16.5 × -3.80/530.1 = -0.12. An error bar is half the difference between the slopes from squeezing and from stretching, so it holds both the noise and the curvature.

| cm⁻¹ | Symmetry | Squeezed | Stretched | Slope (cm⁻¹ per GPa) | Grüneisen parameter | Kinetic energy and motion |
| --- | --- | --- | --- | --- | --- | --- |
| 23.42 | A | 24.72 | 22.27 | 6.20 ± 0.20 | 4.36 | Se 69%, S 19% |
| 28.70 | A | 29.44 | 28.05 | 3.53 ± 0.13 | 2.03 | Se 56%, S 27% |
| 34.64 | A | 35.88 | 33.53 | 5.94 ± 0.20 | 2.82 | Se 67%, S 21% |
| 38.89 | A | 39.74 | 38.15 | 4.03 ± 0.15 | 1.70 | S 38%, Se 37%, Hf 23% |
| 42.73 | A | 43.72 | 41.83 | 4.78 ± 0.12 | 1.84 | Se 41%, S 41% |
| 45.49 | A | 46.81 | 44.30 | 6.36 ± 0.17 | 2.30 | Se 65%, S 24% |
| 46.56 | A | 47.46 | 45.81 | 4.17 ± 0.31 | 1.47 | Se 41%, S 37%, Hf 21% |
| 49.40 | A | 50.57 | 48.43 | 5.41 ± 0.38 | 1.80 | S 49%, Se 35% |
| 53.13 | A | 54.42 | 52.05 | 6.01 ± 0.41 | 1.86 | Se 46%, S 46% |
| 54.58 | A | 56.14 | 53.22 | 7.41 ± 0.32 | 2.23 | S 46%, Se 45% |
| 57.18 | A | 58.30 | 56.19 | 5.35 ± 0.24 | 1.54 | S 71%, Se 18% |
| 58.68 | A | 59.67 | 57.80 | 4.73 ± 0.16 | 1.33 | Se 50%, S 35% |
| 61.88 | A | 63.19 | 60.72 | 6.26 ± 0.22 | 1.67 | S 58%, Se 27% |
| 65.99 | A | 67.02 | 65.06 | 4.96 ± 0.11 | 1.24 | Se 50%, S 41% |
| 69.37 | A | 70.27 | 68.55 | 4.36 ± 0.12 | 1.04 | Se 60%, S 28% |
| 70.77 | A | 71.56 | 70.06 | 3.81 ± 0.11 | 0.89 | Se 44%, S 42% |
| 73.58 | A | 74.64 | 72.61 | 5.16 ± 0.10 | 1.15 | Se 41%, S 31%, Hf 27% |
| 74.52 | A | 75.72 | 73.43 | 5.80 ± 0.15 | 1.28 | S 46%, Se 41% |
| 77.04 | A | 78.48 | 75.72 | 6.98 ± 0.13 | 1.49 | S 66%, Se 23% |
| 78.63 | A | 79.99 | 77.38 | 6.60 ± 0.10 | 1.38 | S 51%, Se 29%, Hf 17% |
| 82.13 | A | 83.11 | 81.24 | 4.73 ± 0.13 | 0.95 | S 55%, Se 24%, Hf 19% |
| 83.66 | A | 84.81 | 82.62 | 5.56 ± 0.16 | 1.09 | S 42%, Hf 31%, Se 26% |
| 84.44 | A | 85.48 | 83.49 | 5.05 ± 0.11 | 0.98 | Se 60%, S 26% |
| 88.28 | A | 89.16 | 87.46 | 4.30 ± 0.08 | 0.80 | S 46%, Se 24%, Hf 17% |
| 92.20 | A | 93.74 | 90.81 | 7.42 ± 0.21 | 1.32 | S 59%, Hf 16%, Se 15% |
| 94.12 | A | 95.31 | 93.04 | 5.76 ± 0.16 | 1.01 | S 63% |
| 95.81 | A | 96.88 | 94.85 | 5.14 ± 0.14 | 0.88 | S 44%, Se 33%, Hf 15% |
| 101.44 | A | 102.57 | 100.41 | 5.49 ± 0.11 | 0.89 | S 44%, Hf 24%, Se 18% |
| 104.26 | A | 105.20 | 103.40 | 4.54 ± 0.12 | 0.72 | S 47%, Se 30% |
| 105.58 | A | 106.91 | 104.35 | 6.49 ± 0.12 | 1.01 | S 57%, Hf 18% |
| 107.90 | A | 109.07 | 106.78 | 5.78 ± 0.02 | 0.88 | Se 43%, S 27%, Hf 21% |
| 110.15 | A | 110.90 | 109.45 | 3.66 ± 0.05 | 0.55 | S 49%, Se 21%, Ca 16% |
| 114.48 | A | 115.26 | 113.78 | 3.75 ± 0.10 | 0.54 | S 66%, Se 21% |
| 116.14 | A | 117.21 | 115.14 | 5.24 ± 0.06 | 0.74 | S 47%, Ca 20%, Se 17% |
| 119.02 | A | 120.43 | 117.70 | 6.92 ± 0.07 | 0.96 | S 74% |
| 120.37 | A | 121.43 | 119.37 | 5.20 ± 0.03 | 0.71 | S 47%, Hf 27% |
| 122.65 | A | 123.33 | 122.03 | 3.30 ± 0.06 | 0.44 | Se 56%, S 33% |
| 125.98 | A | 126.60 | 125.41 | 3.02 ± 0.08 | 0.39 | S 49%, Se 36% |
| 131.15 | A | 132.91 | 129.47 | 8.72 ± 0.02 | 1.09 | S 61%, Ca 25% |
| 135.93 | A | 136.56 | 135.36 | 3.04 ± 0.09 | 0.37 | S 54%, Se 39% |
| 137.10 | A | 137.65 | 136.57 | 2.74 ± 0.03 | 0.33 | Se 45%, S 41% |
| 141.43 | A | 142.33 | 140.58 | 4.42 ± 0.05 | 0.51 | S 68%, Se 25% |
| 146.61 | A | 147.37 | 145.89 | 3.75 ± 0.03 | 0.42 | Se 67%, S 31% |
| 147.63 | A | 148.48 | 146.83 | 4.17 ± 0.03 | 0.46 | S 53%, Se 34% |
| 150.70 | A | 151.48 | 149.96 | 3.86 ± 0.01 | 0.42 | S 64% |
| 152.22 | A | 153.15 | 151.32 | 4.63 ± 0.02 | 0.50 | S 43%, Se 25%, Hf 20% |
| 156.83 | A | 158.10 | 155.61 | 6.30 ± 0.03 | 0.66 | S 67% |
| 158.61 | A | 159.42 | 157.85 | 3.96 ± 0.05 | 0.41 | S 85% |
| 163.53 | A | 165.00 | 162.11 | 7.31 ± 0.05 | 0.74 | S 66%, Ca 19% |
| 176.34 | A | 177.33 | 175.41 | 4.86 ± 0.03 | 0.45 | S 81% |
| 177.33 | A | 178.44 | 176.26 | 5.51 ± 0.01 | 0.51 | S 74%, Se 21% |
| 187.11 | A | 188.97 | 185.31 | 9.28 ± 0.09 | 0.82 | S 94% |
| 189.11 | A | 191.14 | 187.13 | 10.15 ± 0.12 | 0.88 | S 84% |
| 197.38 | A | 199.10 | 195.72 | 8.56 ± 0.04 | 0.71 | S 83% |
| 200.91 | A | 203.81 | 198.06 | 14.56 ± 0.22 | 1.19 | Ca 49%, S 38% |
| 202.89 | A | 204.28 | 201.56 | 6.89 ± 0.04 | 0.56 | S 80% |
| 207.99 | A | 208.68 | 207.32 | 3.46 ± 0.04 | 0.27 | S 85% |
| 210.00 | A | 209.77 | 210.18 | -1.02 ± 0.11 | -0.08 | Se 89% |
| 214.58 | A | 215.06 | 214.10 | 2.43 ± 0.04 | 0.19 | S 86% |
| 215.02 | A | 215.21 | 214.84 | 0.92 ± 0.02 | 0.07 | S 79%, Se 18% |
| 222.00 | A | 223.15 | 220.88 | 5.75 ± 0.05 | 0.43 | S 88% |
| 224.07 | A | 225.62 | 222.56 | 7.76 ± 0.08 | 0.57 | S 63%, Se 27% |
| 224.71 | A | 224.99 | 224.41 | 1.47 ± 0.10 | 0.11 | Se 67%, S 28% |
| 227.63 | A | 228.87 | 226.43 | 6.17 ± 0.05 | 0.45 | S 95% |
| 231.00 | A | 232.95 | 229.08 | 9.80 ± 0.13 | 0.70 | S 85% |
| 232.50 | A | 233.36 | 231.65 | 4.33 ± 0.05 | 0.31 | S 83% |
| 235.23 | A | 234.74 | 235.69 | -2.41 ± 0.01 | -0.17 | Se 93% |
| 236.44 | A | 237.19 | 235.69 | 3.80 ± 0.06 | 0.26 | S 77%, Hf 17% |
| 242.11 | A | 243.74 | 240.51 | 8.16 ± 0.11 | 0.55 | S 92% |
| 243.64 | A | 244.83 | 242.48 | 5.94 ± 0.08 | 0.40 | S 88% |
| 252.22 | A | 253.61 | 250.84 | 7.01 ± 0.16 | 0.46 | S 76%, Ca 20% |
| 256.99 | A | 257.82 | 256.18 | 4.17 ± 0.03 | 0.27 | S 91% |
| 258.55 | A | 259.84 | 257.24 | 6.58 ± 0.17 | 0.42 | S 85% |
| 262.82 | A | 264.47 | 261.18 | 8.33 ± 0.14 | 0.52 | S 88% |
| 265.11 | A | 266.63 | 263.62 | 7.61 ± 0.11 | 0.47 | S 84% |
| 269.07 | A | 270.17 | 267.98 | 5.55 ± 0.13 | 0.34 | S 80% |
| 269.96 | A | 270.69 | 269.16 | 3.86 ± 0.27 | 0.24 | Se 46%, S 45% |
| 271.71 | A | 272.73 | 270.63 | 5.30 ± 0.27 | 0.32 | Se 46%, S 41% |
| 276.43 | A | 278.73 | 274.15 | 11.60 ± 0.19 | 0.69 | S 80% |
| 278.05 | A | 279.39 | 276.73 | 6.74 ± 0.15 | 0.40 | S 79% |
| 280.67 | A | 281.93 | 279.46 | 6.24 ± 0.02 | 0.37 | S 84% |
| 282.88 | A | 284.29 | 281.47 | 7.14 ± 0.15 | 0.42 | S 84% |
| 285.50 | A | 286.54 | 284.47 | 5.23 ± 0.11 | 0.30 | S 84% |
| 285.74 | A | 286.80 | 284.67 | 5.42 ± 0.15 | 0.31 | S 89% |
| 289.39 | A | 290.47 | 288.31 | 5.46 ± 0.11 | 0.31 | S 89% |
| 295.46 | A | 296.75 | 294.18 | 6.51 ± 0.17 | 0.36 | S 83% |
| 303.18 | A | 304.43 | 301.92 | 6.35 ± 0.15 | 0.34 | S 90% |
| 311.82 | A | 311.86 | 311.74 | 0.30 ± 0.10 | 0.02 | S 81%, Se 18% |
| 314.01 | A | 315.09 | 312.91 | 5.52 ± 0.19 | 0.29 | S 84% |
| 330.50 | A | 331.02 | 329.85 | 2.96 ± 0.40 | 0.15 | S 100%; stretches S–S |
| 340.89 | A | 341.84 | 339.88 | 4.94 ± 0.27 | 0.24 | S 77%, Se 22% |
| 357.56 | A | 360.94 | 354.21 | 17.03 ± 0.32 | 0.78 | S 95% |
| 358.74 | A | 357.86 | 359.40 | -3.89 ± 0.44 | -0.18 | S 70%, Se 30% |
| 364.80 | A | 365.58 | 363.68 | 4.80 ± 0.99 | 0.22 | S 78%, Se 21% |
| 373.17 | A | 373.67 | 372.62 | 2.65 ± 0.22 | 0.12 | S 73%, Se 27% |
| 384.59 | A | 384.51 | 384.56 | -0.12 ± 0.27 | -0.01 | S 100%; stretches S–S |
| 392.30 | A | 393.40 | 391.08 | 5.86 ± 0.43 | 0.25 | S 79%, Se 20% |
| 430.63 | A | 429.78 | 431.42 | -4.15 ± 0.07 | -0.16 | S 100%; stretches S–S |
| 444.25 | A | 443.92 | 444.42 | -1.25 ± 0.36 | -0.05 | S 77%, Se 22% |
| 458.25 | A | 458.51 | 457.89 | 1.57 ± 0.32 | 0.06 | S 100%; stretches S–S |
| 459.18 | A | 460.81 | 457.38 | 8.67 ± 0.63 | 0.31 | S 99%; stretches S–S |
| 465.67 | A | 465.69 | 465.57 | 0.30 ± 0.25 | 0.01 | S 99%; stretches S–S |
| 500.67 | A | 500.25 | 500.99 | -1.89 ± 0.22 | -0.06 | S 100%; stretches S–S |
| 506.31 | A | 506.02 | 506.54 | -1.32 ± 0.09 | -0.04 | S 100%; stretches S–S |
| 514.00 | A | 514.15 | 513.79 | 0.91 ± 0.19 | 0.03 | S 100%; stretches S–S |
| 517.05 | A | 516.80 | 517.18 | -0.94 ± 0.28 | -0.03 | S 100%; stretches S–S |
| 519.72 | A | 520.06 | 519.32 | 1.87 ± 0.19 | 0.06 | S 100%; stretches S–S |
| 530.11 | A | 529.27 | 530.77 | -3.80 ± 0.37 | -0.12 | S 100%; stretches S–S |

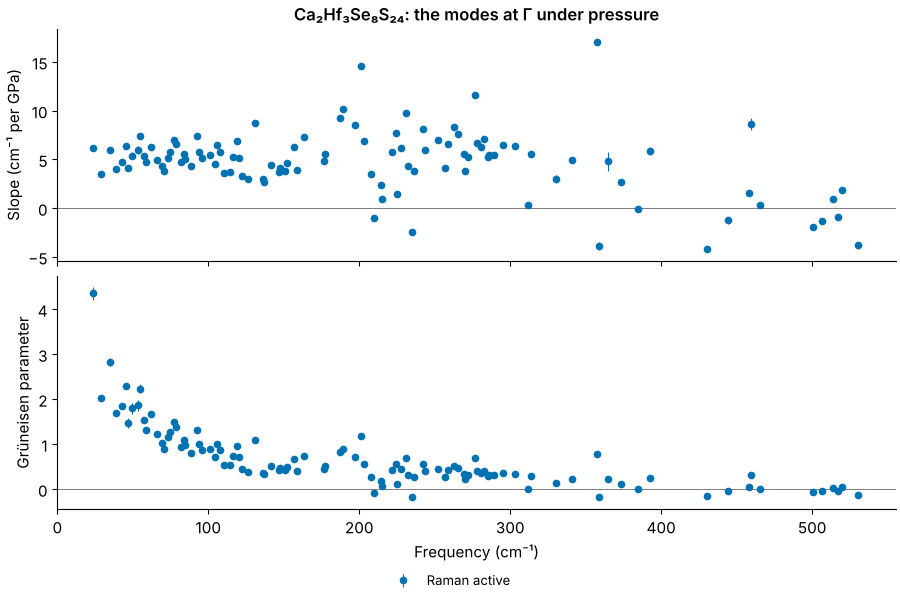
The slope with pressure (top) and the Grüneisen parameter (bottom) of each mode at Γ of polymorph S2 of Ca2Hf3Se8S24. An error bar is half the difference between the slopes from squeezing and from stretching.

The error bars are numerical, and rounded up. They leave out the functional's own error, which is usually the larger, and all effects of temperature.


```
Our DFT code, r²SCAN+rVV10, the forces in the squeezed cell: 37 atoms (P1 at rest), 4×4×2 k-points, 500 eV, 5 s (median of 223 runs) on one NVIDIA H100 GPU
Our DFT code, r²SCAN+rVV10, the forces in the stretched cell: 37 atoms (P1 at rest), 4×4×2 k-points, 500 eV, 5 s (median of 223 runs) on one NVIDIA H100 GPU
```

## Optical properties of Ca2Hf3Se8S24 in polymorph S2

It is one ordered structure, in space group P1.

#### Set-up

The cell has 37 atoms, and these vectors in Å, which fix the axes x, y and z and all fractional coordinates: a₁ = (8.1189, 0.0051, 0.0053); a₂ = (2.3169, 8.3507, -0.0107); a₃ = (0.1329, 3.0734, 13.6927). The ground state is that of r²SCAN+rVV10 in VASP, at 600 eV on a 2×2×2 mesh, with 248 valence electrons.

```
       N       E                     dE             d eps       ncg     rms          rms(c)
DAV:   1    -0.489786205897E+03   -0.48979E+03   -0.95179E+00  2912   0.946E+00    0.509E+01
DAV:   2    -0.489766866838E+03    0.19339E-01   -0.78123E-01  4344   0.399E+00    0.455E+01
DAV:   3    -0.490412112524E+03   -0.64525E+00   -0.38206E+00  3816   0.518E+00    0.100E+02
DAV:   4    -0.489709419151E+03    0.70269E+00   -0.24918E+00  3752   0.464E+00    0.365E+00
DAV:   5    -0.489743731967E+03   -0.34313E-01   -0.35171E-01  3720   0.152E+00    0.630E+00
DAV:   6    -0.489743510146E+03    0.22182E-03   -0.14719E-02  3936   0.482E-01    0.310E+00
DAV:   7    -0.489743006888E+03    0.50326E-03   -0.27594E-03  3664   0.143E-01    0.858E-01
DAV:   8    -0.489743015673E+03   -0.87851E-05   -0.50911E-04  3992   0.690E-02    0.414E-01
DAV:   9    -0.489743012431E+03    0.32416E-05   -0.21339E-05  2128   0.196E-02
   1 F= -.48974301E+03 E0= -.48974301E+03  d E =-.267788E-47
```

Its density was then held while many empty bands were found on other meshes. ε₂ is the sum of the squared dipoles of all the vertical transitions at each energy, integrated by tetrahedra, and ε₁ follows from it by the Kramers–Kronig relation. This treats electrons and holes as independent, so it has no excitons, no local fields and no transitions that need a phonon. These are the optical run's main settings.

```
ENCUT = 600
NBANDS = 385
ISMEAR = -5
SIGMA = 0.03
METAGGA = R2SCAN
LUSE_VDW = True
BPARAM = 11.95
CPARAM = 0.0093
ICHARG = 11
LOPTICS = True
OMEGAMAX = 120
NEDOS = 12001
CSHIFT = 1e-06
```

#### Convergence

On the 3×3×1 mesh VASP's real part begins with the static tensor:

```
  frequency dependent      REAL DIELECTRIC FUNCTION (independent particle, no local field effects) density-density
     E(ev)        X           Y           Z          XY          YZ          ZX
    0.000000    7.033810    7.307739    7.109899    0.014593    0.148943   -0.600453
```

On the 4×4×2 mesh VASP's real part begins with the static tensor:

```
  frequency dependent      REAL DIELECTRIC FUNCTION (independent particle, no local field effects) density-density
     E(ev)        X           Y           Z          XY          YZ          ZX
    0.000000    6.896448    7.191511    7.003813   -0.000204    0.149154   -0.608040
```

| Mesh | Distinct points | Bands | Complete to (eV) | Least direct gap (eV) | ε₁(0) along x | Along y | Along z | Mean |
| --- | --- | --- | --- | --- | --- | --- | --- | --- |
| 3×3×1 | 5 | 400 | 21.91 | 1.453 | 7.034 | 7.308 | 7.110 | 7.150 |
| 4×4×2 | 20 | 400 | 21.82 | 1.453 | 6.896 | 7.191 | 7.004 | 7.031 |

A run is complete up to its top band's lowest level, measured from the valence top. VASP rounds the number of bands up to suit its processors, so two meshes can have unlike numbers. The finer mesh is the one used from here on. As a check, the static limit was also summed directly from the dipoles at the mesh's points, as ε = 1 + (8π e²/V) Σ w r²/ΔE, where r² is the squared dipole as a mean over x, y and z, with e² = 14.400 eV Å, V = 928.47 Å³ and w each point's weight with its spins. That gives 7.032, against 7.031 from VASP. Up to 19 eV, where both runs are complete, this sum is 6.952 on the coarser mesh and 6.963 on the finer. The table shows how this sum and the oscillator strengths build up with the transitions' energy.

| Up to (eV) | ε₁(0) so far | Electrons' worth of strength |
| --- | --- | --- |
| 2 | 1.145 | 0.31 |
| 3 | 1.986 | 4.04 |
| 4 | 3.077 | 13.02 |
| 5 | 3.874 | 23.80 |
| 6 | 4.504 | 36.68 |
| 7 | 5.106 | 53.77 |
| 8 | 5.571 | 71.36 |
| 9 | 5.966 | 90.52 |
| 10 | 6.274 | 109.15 |
| 12 | 6.630 | 137.69 |
| 14 | 6.818 | 158.72 |
| 16 | 6.908 | 172.16 |
| 18 | 6.950 | 180.30 |
| 20 | 6.973 | 185.76 |
| 22 | 6.985 | 189.43 |
| 24 | 6.992 | 191.68 |
| 26 | 6.996 | 193.31 |
| 28 | 7.007 | 198.90 |
| 30 | 7.011 | 201.31 |
| all | 7.032 | 220.47 |

A complete set of bands would give about the cell's 248 electrons, so 28 are missing, all in transitions above 21.82 eV. One electron's strength at the energy ΔE adds (4π e² ħ²/mV)/ΔE² = 1.49 eV²/ΔE² to the static permittivity. So the permittivity here is too low, by at most 28 × 1.49/21.82² = 0.09, and by less as far as those transitions lie higher.

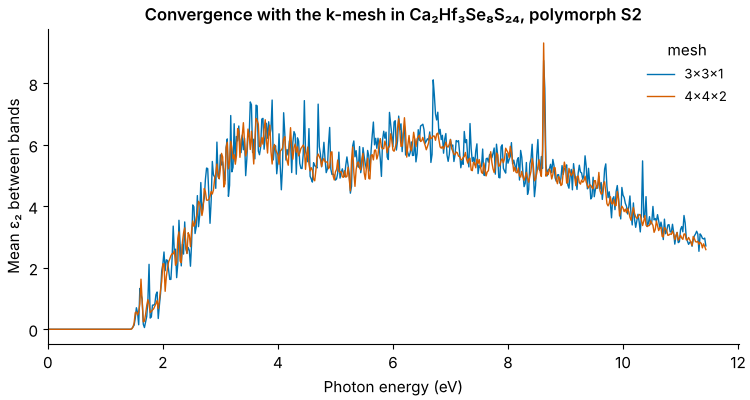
The mean ε₂ of transitions between bands on each k-mesh, as calculated, with no shift and no further smoothing.

#### The gap

The band edges were sought on the finer mesh and in a further run at the held density, at Γ and at the band edges' own points. These are VASP's levels in eV round the gap, where the edges and the least direct gap lie.

```
 k-point     3 :       0.5000    0.0000    0.0000
  band No.  band energies     occupation
    123       3.1107      2.00000
    124       3.2118      2.00000
    125       4.7530      0.00000
    126       5.0987      0.00000
 k-point     3 :       0.0000    0.0000    0.5000
  band No.  band energies     occupation
    123       3.0971      2.00000
    124       3.1692      2.00000
    125       4.6291      0.00000
    126       5.0899      0.00000
 k-point     1 :       0.0000    0.0000    0.0000
  band No.  band energies     occupation
    123       3.0813      2.00000
    124       3.2017      2.00000
    125       4.6544      0.00000
    126       5.1052      0.00000
```

So r²SCAN+rVV10 has the valence top at (0.5, 0, 0) and the conduction bottom at (0, 0, 0.5), and its gap is 4.6291 − 3.2118 = 1.417 eV. The least direct gap is 1.453 eV, at Γ.

A semilocal functional tends to make gaps too narrow, so the levels were calculated again in the hybrid HSE06. A gap needs fewer k-points than a spectrum does. It was run at 500 eV on a 2×2×2 mesh, with the band edges' own points added at no weight where the mesh lacks them. r²SCAN was run first with the same settings and no rVV10, to give the starting orbitals and a gap to compare with.

```
 k-point     2 :       0.5000    0.0000    0.0000
  band No.  band energies     occupation
    123       3.1228      2.00000
    124       3.2257      2.00000
    125       4.7734      0.00000
    126       5.1266      0.00000
 k-point     5 :       0.0000    0.0000    0.5000
  band No.  band energies     occupation
    123       3.1097      2.00000
    124       3.1839      2.00000
    125       4.6501      0.00000
    126       5.1138      0.00000
 k-point     1 :       0.0000    0.0000    0.0000
  band No.  band energies     occupation
    123       3.0945      2.00000
    124       3.2150      2.00000
    125       4.6748      0.00000
    126       5.1297      0.00000
```

Its gap is 4.6501 − 3.2257 = 1.424 eV, and its least direct gap among these few points 1.460 eV. The hybrid then took these settings and cycles.

```
ENCUT = 500
NBANDS = 160
GGA = PE
LHFCALC = True
HFSCREEN = 0.20787
PRECFOCK = Fast
```

```
       N       E                     dE             d eps       ncg     rms          rms(c)
DAV:   1    -0.239236105157E+03   -0.23924E+03   -0.73171E+00  3424   0.920E+00    0.192E+02
DAV:   2    -0.239334056013E+03   -0.97951E-01   -0.58340E-01  4224   0.251E+00    0.182E+02
DAV:   3    -0.239323718248E+03    0.10338E-01   -0.36922E-02  4640   0.552E-01    0.148E+02
DAV:   4    -0.239319313890E+03    0.44044E-02   -0.14673E-02  4000   0.294E-01    0.116E+02
DAV:   5    -0.239318501000E+03    0.81289E-03   -0.53530E-03  4320   0.188E-01    0.910E+01
DAV:   6    -0.239318222988E+03    0.27801E-03   -0.10529E-03  2576   0.968E-02    0.689E+01
DAV:   7    -0.239318138977E+03    0.84012E-04   -0.60698E-04  1872   0.983E-02
   1 F= -.23931814E+03 E0= -.23931814E+03  d E =-.816225E-64
```

These are its levels at every point that was run.

```
 k-point     1 :       0.0000    0.0000    0.0000
  band No.  band energies     occupation
    123       2.7237      2.00000
    124       2.8386      2.00000
    125       5.0148      0.00000
    126       5.4570      0.00000
 k-point     2 :       0.5000    0.0000    0.0000
  band No.  band energies     occupation
    123       2.7675      2.00000
    124       2.8458      2.00000
    125       5.1007      0.00000
    126       5.4401      0.00000
 k-point     3 :       0.0000    0.5000    0.0000
  band No.  band energies     occupation
    123       2.7497      2.00000
    124       2.8315      2.00000
    125       5.1100      0.00000
    126       5.2927      0.00000
 k-point     4 :       0.5000    0.5000    0.0000
  band No.  band energies     occupation
    123       2.7713      2.00000
    124       2.8429      2.00000
    125       5.0946      0.00000
    126       5.1195      0.00000
 k-point     5 :       0.0000    0.0000    0.5000
  band No.  band energies     occupation
    123       2.7409      2.00000
    124       2.8060      2.00000
    125       4.9872      0.00000
    126       5.4304      0.00000
 k-point     6 :       0.5000    0.0000    0.5000
  band No.  band energies     occupation
    123       2.7463      2.00000
    124       2.8447      2.00000
    125       5.0631      0.00000
    126       5.4495      0.00000
 k-point     7 :       0.0000    0.5000    0.5000
  band No.  band energies     occupation
    123       2.7336      2.00000
    124       2.8309      2.00000
    125       5.1065      0.00000
    126       5.2970      0.00000
 k-point     8 :       0.5000    0.5000    0.5000
  band No.  band energies     occupation
    123       2.7610      2.00000
    124       2.8273      2.00000
    125       5.0785      0.00000
    126       5.1161      0.00000
 k-point     9 :       0.3333    0.0000    0.0000
  band No.  band energies     occupation
    123       2.7438      2.00000
    124       2.8415      2.00000
    125       5.0942      0.00000
    126       5.4487      0.00000
```

The valence top lies at (0.5, 0, 0) and the conduction bottom at (0, 0, 0.5), so the gap is 4.9872 − 2.8458 = 2.141 eV. Among these points the least direct gap is 2.176 eV, at Γ. At the same settings the hybrid thus changes the gap by +0.717 eV. Those settings, with no rVV10, a lower cutoff and fewer points, take the gap from r²SCAN+rVV10's 1.417 to 1.424 eV, which no error bar here covers. Against the gap of the spectrum's own bands, HSE06's lies 2.1414 − 1.4173 = 0.7241 eV higher. Moving all their empty levels up by that puts their least direct gap at 1.453 + 0.724 = 2.18 eV.

For an error bar both were run again on a 2×2×1 mesh. First r²SCAN, then HSE06:

```
 k-point     2 :       0.5000    0.0000    0.0000
  band No.  band energies     occupation
    123       3.1228      2.00000
    124       3.2269      2.00000
    125       4.7727      0.00000
    126       5.1264      0.00000
 k-point     6 :       0.0000    0.0000    0.5000
  band No.  band energies     occupation
    123       3.1100      2.00000
    124       3.1845      2.00000
    125       4.6495      0.00000
    126       5.1132      0.00000
```

```
 k-point     2 :       0.5000    0.0000    0.0000
  band No.  band energies     occupation
    123       2.7670      2.00000
    124       2.8456      2.00000
    125       5.1003      0.00000
    126       5.4401      0.00000
 k-point     6 :       0.0000    0.0000    0.5000
  band No.  band energies     occupation
    123       2.7415      2.00000
    124       2.8064      2.00000
    125       4.9864      0.00000
    126       5.4298      0.00000
```

Here the gaps are 4.6495 − 3.2269 = 1.423 eV and 4.9864 − 2.8456 = 2.141 eV, so the hybrid's change is +0.718 eV. HSE06's gaps on the two meshes differ by |2.1414 − 2.1408| = 0.0006 eV.

Heavy atoms' orbitals make up part of the band edges, so r²SCAN was also run with spinors and spin–orbit coupling, self-consistently on a 2×2×1 mesh with the band edges' own points added. Without the coupling it gave edges that are already printed above. These are the edges with it, where each level holds one electron.

```
 k-point     2 :       0.5000    0.0000    0.0000
  band No.  band energies     occupation
    245       3.1267      1.00000
    246       3.1267      1.00000
    247       3.2332      1.00000
    248       3.2332      1.00000
    249       4.7722      0.00000
    250       4.7722      0.00000
    251       5.1237      0.00000
    252       5.1237      0.00000
 k-point     6 :       0.0000    0.0000    0.5000
  band No.  band energies     occupation
    245       3.1131      1.00000
    246       3.1131      1.00000
    247       3.1888      1.00000
    248       3.1888      1.00000
    249       4.6487      0.00000
    250       4.6487      0.00000
    251       5.1097      0.00000
    252       5.1097      0.00000
```

The gap goes from 4.6495 − 3.2269 = 1.423 eV to 4.6487 − 3.2332 = 1.415 eV, a change of -0.007 eV. Added to HSE06's gap, that gives 2.13 eV. The spectrum below leaves the coupling out.

#### Which transitions are allowed

A transition's oscillator strength along an axis is f = ΔE |r|² / (ħ²/2m), with r the dipole between its two states, read from VASP's file WAVEDER. It is added up over degenerate levels, for one spin. ħ²/2m is 3.810 eV Å². Here and below, physical constants are CODATA's. V1 is the highest filled band and C1 the lowest empty one. Here a transition counts as allowed if f reaches 0.05 along some axis, as forbidden if it stays under 0.001, and as weak in between. These are the lowest at the points of the further run, among those from at most the 11 highest filled bands to at most the 7 lowest empty ones, with r²SCAN+rVV10's own energies.

At Γ:

| ΔE (eV) | From | To | r² along x, y, z (Å²) | f along x | f along y | f along z | Kind |
| --- | --- | --- | --- | --- | --- | --- | --- |
| 1.453 | V1 (Se p 55% and S p 36%) | C1 (S p 69% and S s 13%) | 0.0087, 0.0424, 0.0081 | 0.0033 | 0.0162 | 0.0031 | weak |
| 1.573 | V2 (Se p 59% and S p 31%) | C1 (S p 69% and S s 13%) | 0.0761, 0.0350, 0.0268 | 0.0314 | 0.0144 | 0.0111 | weak |
| 1.675 | V3 (Se p 63% and S p 28%) | C1 (S p 69% and S s 13%) | 0.0276, 0.0077, 0.0473 | 0.0121 | 0.0034 | 0.0208 | weak |
| 1.786 | V4 (S p 46% and Se p 43%) | C1 (S p 69% and S s 13%) | 0.0660, 0.0479, 0.0261 | 0.0309 | 0.0225 | 0.0122 | weak |
| 1.887 | V5 (Se p 62% and S p 30%) | C1 (S p 69% and S s 13%) | 0.0048, 0.0000, 0.0636 | 0.0024 | 0.0000 | 0.0315 | weak |
| 1.903 | V1 (Se p 55% and S p 36%) | C2 (S p 49%, Hf d 20% and Se p 14%) | 0.0047, 0.0018, 0.0353 | 0.0023 | 0.0009 | 0.0177 | weak |
| 1.969 | V1 (Se p 55% and S p 36%) | C3 (S p 35%, Se p 26% and Hf d 24%) | 0.1157, 0.0086, 0.1349 | 0.0598 | 0.0044 | 0.0697 | allowed |
| 2.024 | V2 (Se p 59% and S p 31%) | C2 (S p 49%, Hf d 20% and Se p 14%) | 0.0161, 0.0176, 0.0025 | 0.0086 | 0.0093 | 0.0013 | weak |
| 2.064 | V6 (Se p 50% and S p 38%) | C1 (S p 69% and S s 13%) | 0.0474, 0.0084, 0.0000 | 0.0256 | 0.0046 | 0.0000 | weak |
| 2.086 | V1 (Se p 55% and S p 36%) | C4 (S p 50%, Se p 26% and S s 11%) | 0.0119, 0.0247, 0.0552 | 0.0065 | 0.0135 | 0.0302 | weak |
| 2.090 | V2 (Se p 59% and S p 31%) | C3 (S p 35%, Se p 26% and Hf d 24%) | 0.0086, 0.0592, 0.1549 | 0.0047 | 0.0325 | 0.0850 | allowed |
| 2.094 | V1 (Se p 55% and S p 36%) | C5 (Se p 36%, S p 34% and Hf d 13%) | 0.0011, 0.0014, 0.0319 | 0.0006 | 0.0008 | 0.0175 | weak |

At (0.333, 0, 0):

| ΔE (eV) | From | To | r² along x, y, z (Å²) | f along x | f along y | f along z | Kind |
| --- | --- | --- | --- | --- | --- | --- | --- |
| 1.536 | V1 (Se p 63% and S p 28%) | C1 (S p 69% and S s 12%) | 0.0313, 0.0140, 0.0176 | 0.0126 | 0.0056 | 0.0071 | weak |
| 1.654 | V2 (Se p 64% and S p 26%) | C1 (S p 69% and S s 12%) | 0.1032, 0.0356, 0.0255 | 0.0448 | 0.0155 | 0.0111 | weak |
| 1.744 | V3 (Se p 63% and S p 27%) | C1 (S p 69% and S s 12%) | 0.1668, 0.0443, 0.0760 | 0.0763 | 0.0203 | 0.0348 | allowed |
| 1.893 | V4 (S p 61% and Se p 27%) | C1 (S p 69% and S s 12%) | 0.0221, 0.0321, 0.0853 | 0.0110 | 0.0160 | 0.0424 | weak |
| 1.902 | V1 (Se p 63% and S p 28%) | C2 (Se p 44% and S p 32%) | 0.1255, 0.0364, 0.0312 | 0.0627 | 0.0182 | 0.0155 | allowed |
| 1.981 | V5 (S p 46% and Se p 45%) | C1 (S p 69% and S s 12%) | 0.0157, 0.0525, 0.0283 | 0.0082 | 0.0273 | 0.0147 | weak |
| 2.016 | V1 (Se p 63% and S p 28%) | C3 (S p 36%, Se p 29% and Hf d 19%) | 0.0100, 0.0154, 0.0156 | 0.0053 | 0.0081 | 0.0083 | weak |
| 2.020 | V2 (Se p 64% and S p 26%) | C2 (Se p 44% and S p 32%) | 0.0075, 0.0272, 0.1589 | 0.0040 | 0.0144 | 0.0842 | allowed |
| 2.026 | V6 (Se p 52% and S p 37%) | C1 (S p 69% and S s 12%) | 0.0179, 0.0223, 0.0034 | 0.0095 | 0.0118 | 0.0018 | weak |
| 2.039 | V1 (Se p 63% and S p 28%) | C4 (S p 44%, Hf d 24% and Se p 17%) | 0.0400, 0.0007, 0.0243 | 0.0214 | 0.0004 | 0.0130 | weak |
| 2.110 | V3 (Se p 63% and S p 27%) | C2 (Se p 44% and S p 32%) | 0.0190, 0.0221, 0.0606 | 0.0105 | 0.0123 | 0.0336 | weak |
| 2.133 | V2 (Se p 64% and S p 26%) | C3 (S p 36%, Se p 29% and Hf d 19%) | 0.0106, 0.0705, 0.1010 | 0.0059 | 0.0395 | 0.0565 | allowed |

At (0, 0, 0.5):

| ΔE (eV) | From | To | r² along x, y, z (Å²) | f along x | f along y | f along z | Kind |
| --- | --- | --- | --- | --- | --- | --- | --- |
| 1.460 | V1 (Se p 54% and S p 35%) | C1 (S p 68% and S s 14%) | 0.0106, 0.0003, 0.0392 | 0.0041 | 0.0001 | 0.0150 | weak |
| 1.532 | V2 (Se p 58% and S p 32%) | C1 (S p 68% and S s 14%) | 0.0350, 0.0397, 0.0066 | 0.0141 | 0.0160 | 0.0027 | weak |
| 1.624 | V3 (Se p 56% and S p 37%) | C1 (S p 68% and S s 14%) | 0.0046, 0.0452, 0.1133 | 0.0019 | 0.0192 | 0.0483 | weak |
| 1.696 | V4 (Se p 58% and S p 33%) | C1 (S p 68% and S s 14%) | 0.1071, 0.0250, 0.2302 | 0.0476 | 0.0111 | 0.1025 | allowed |
| 1.910 | V5 (Se p 56% and S p 33%) | C1 (S p 68% and S s 14%) | 0.0005, 0.0570, 0.0132 | 0.0002 | 0.0286 | 0.0066 | weak |
| 1.921 | V1 (Se p 54% and S p 35%) | C2 (S p 44%, Hf d 20% and Se p 19%) | 0.0317, 0.0044, 0.0244 | 0.0160 | 0.0022 | 0.0123 | weak |
| 1.993 | V2 (Se p 58% and S p 32%) | C2 (S p 44%, Hf d 20% and Se p 19%) | 0.0107, 0.0245, 0.1955 | 0.0056 | 0.0128 | 0.1022 | allowed |
| 2.046 | V1 (Se p 54% and S p 35%) | C3 (S p 42%, Hf d 29% and Se p 18%) | 0.0085, 0.0276, 0.0402 | 0.0046 | 0.0148 | 0.0216 | weak |
| 2.059 | V6 (S p 49% and Se p 37%) | C1 (S p 68% and S s 14%) | 0.0417, 0.0422, 0.0750 | 0.0225 | 0.0228 | 0.0405 | weak |
| 2.076 | V7 (Se p 55% and S p 33%) | C1 (S p 68% and S s 14%) | 0.0100, 0.0004, 0.0156 | 0.0055 | 0.0002 | 0.0085 | weak |
| 2.084 | V3 (Se p 56% and S p 37%) | C2 (S p 44%, Hf d 20% and Se p 19%) | 0.0330, 0.0015, 0.0000 | 0.0180 | 0.0008 | 0.0000 | weak |
| 2.113 | V1 (Se p 54% and S p 35%) | C4 (S p 65% and S s 15%) | 0.0000, 0.0072, 0.0166 | 0.0000 | 0.0040 | 0.0092 | weak |

The lowest transition, at Γ, goes from Se p 55% and S p 36% to S p 69% and S s 13%. It is weak, with f = 0.016 along y. The lowest allowed one at the points listed lies 0.243 eV higher, at (0, 0, 0.5).

#### The spectrum

These are rows of VASP's imaginary part, every 0.1 eV and then every 0.5, on the 4×4×2 mesh, from just under the gap, before any shift.

```
  frequency dependent IMAGINARY DIELECTRIC FUNCTION (independent particle, no local field effects) density-density
     E(ev)      X         Y         Z        XY        YZ        ZX
    1.200000    0.000000    0.000000    0.000000    0.000000    0.000000    0.000000
    1.300000    0.000000    0.000000    0.000000    0.000000    0.000000    0.000000
    1.400000    0.000000    0.000000    0.000000    0.000000    0.000000    0.000000
    1.500000    0.190969    0.103376    0.173354    0.059012   -0.018968   -0.011825
    1.600000    0.352123    0.514164    1.666484    0.079770    0.079059    0.122929
    1.700000    0.440241    0.368560    0.647978    0.179119    0.132220   -0.112229
    1.800000    0.436505    0.338957    0.962554    0.134670   -0.023638   -0.294848
    1.900000    1.116598    0.480625    1.224390   -0.330026    0.170415   -0.471439
    2.000000    1.419464    1.341564    3.578512   -0.064897    0.283391   -0.425015
    2.100000    1.748153    1.877243    2.880334   -0.136682    0.794599   -0.319168
    2.200000    1.946204    3.435430    2.718769   -0.061032    0.926464   -0.663205
    2.300000    1.925957    2.434663    1.904944    0.316288    0.531592   -0.189181
    2.400000    2.312682    3.062399    2.268693    0.522787    0.303310   -0.170140
    2.500000    3.393209    3.586365    2.661080   -0.237765    0.109812   -0.372332
    2.600000    3.513007    4.529888    3.249019    0.062372    0.381758   -0.948538
    2.700000    3.314333    4.502778    3.899923    0.454706    0.190466   -1.238339
    2.800000    3.773192    4.422882    4.463567    0.155423   -0.305426   -1.257372
    2.900000    4.629513    5.208010    4.876124    0.057034   -0.462136   -1.094673
    3.000000    4.733968    5.730777    5.010418    0.082019    0.060567   -1.130248
    3.100000    6.497774    6.073851    5.605654    0.000021    1.184433   -0.924806
    3.200000    6.427184    5.695796    5.827927   -0.238684    0.935274   -0.792861
    3.300000    7.240116    6.544446    6.174978    0.154768    0.493479   -0.878657
    3.400000    6.764921    7.799532    5.952019   -0.889431    0.354995   -1.277160
    3.500000    6.263647    7.510960    5.339676   -0.829002    0.632933   -1.368452
    3.600000    6.043032    7.506024    4.926336   -0.831534    0.117422   -1.349835
    3.700000    5.938207    6.290582    5.511224   -0.690194    0.400739   -1.448937
    3.800000    5.842410    6.365795    6.038392   -0.875919    0.367103   -1.445365
    3.900000    5.494573    5.211902    4.974756    0.004049    0.226102   -1.333610
    4.000000    5.807464    6.131985    5.339011   -0.175141   -0.087682   -0.963846
    4.100000    6.306065    6.296167    5.757200   -0.107782   -0.313713   -1.112141
    4.200000    5.665671    6.190070    6.305307    0.024685   -0.011333   -0.724434
    4.300000    5.790794    6.475651    5.774000    0.113252   -0.345234   -0.810068
    4.400000    5.295759    6.324269    5.986225    0.260829   -0.183685   -1.444037
    4.500000    4.578853    6.990065    5.562113    0.293175   -0.017393   -0.940030
    4.600000    4.425458    6.041444    4.984103    0.591776   -0.355640   -0.881744
    4.700000    4.680035    6.272395    6.061470    0.726648   -0.070185   -1.069528
    4.800000    4.767035    6.115463    5.601534    0.477359   -0.128870   -1.069067
    4.900000    4.323516    5.607278    5.587981   -0.117435    0.039624   -0.619662
    5.000000    4.660802    5.333768    5.471127   -0.572877   -0.230831   -0.286211
    5.100000    4.773413    4.755486    5.826554   -0.184880    0.044191   -0.893576
    5.200000    4.335815    4.927952    5.445626   -0.277091    0.085856   -0.581660
    5.300000    5.671010    6.020854    6.107969   -0.661739   -0.003453   -0.730657
    5.400000    5.261327    5.510603    5.569408   -0.075016    0.332800   -1.051343
    5.500000    5.208207    4.881985    5.041578    0.422044    0.146556   -0.891582
    5.600000    5.306352    4.787587    4.587784    0.492359    0.067467   -0.829954
    5.700000    6.037698    5.681327    5.952596    0.132682   -0.054040   -0.928111
    5.800000    5.608323    6.099757    6.114258    0.144848   -0.049093   -0.584948
    5.900000    5.770064    5.508702    5.868704    0.434872   -0.489838   -0.489280
    6.000000    5.487651    5.770735    6.178223    0.001571   -0.341660   -0.492068
    6.100000    6.624204    7.080406    6.915630   -0.119624    0.115263   -0.769437
    6.200000    7.206915    6.799707    6.728490   -0.097915   -0.080149   -0.582982
    6.300000    6.143204    6.135556    5.304604   -0.045548    0.078050   -0.526034
    6.400000    5.999159    6.459305    5.270112   -0.222428    0.189040   -0.530859
    6.500000    5.761933    6.696615    5.929395   -0.038675   -0.085687   -0.447231
    6.600000    6.232907    6.219767    5.343023   -0.292817   -0.256139   -0.180502
    6.700000    6.519630    6.097616    5.938828   -0.044318   -0.103621    0.376093
    6.800000    6.290800    6.137039    6.085066   -0.395731   -0.379500    0.324496
    6.900000    5.869497    5.967742    6.000316   -0.350031   -0.316434    0.160436
    7.000000    5.997968    6.340287    6.336041   -0.104796   -0.452775   -0.129211
    7.100000    5.287261    5.704213    6.050670   -0.177838   -0.294473   -0.233652
    7.200000    5.324910    5.745074    5.503615   -0.211536   -0.256985   -0.079564
    7.300000    5.627123    5.280305    5.183245   -0.094934   -0.277048   -0.086324
    7.400000    5.721091    5.428806    5.279592   -0.001637   -0.354809    0.137974
    7.500000    5.677207    5.483797    5.691781    0.166146   -0.254812   -0.082968
    7.600000    5.195934    5.562873    4.840213   -0.053934   -0.211102    0.045257
    7.700000    5.606993    6.552847    5.168993    0.141771   -0.191925   -0.095932
    7.800000    5.581260    6.259667    5.530631    0.205332    0.187589   -0.070921
    7.900000    5.318638    6.078714    5.386033    0.151388    0.062001    0.033389
    8.000000    6.040381    6.552755    5.222648   -0.186903    0.170088   -0.119377
    8.100000    5.028239    5.480550    4.736097    0.139799    0.335690    0.055835
    8.200000    4.948434    5.179699    4.603720    0.000695    0.049593    0.077935
    8.300000    5.301248    5.051895    4.494911    0.134993    0.267696   -0.153109
    8.400000    5.512334    4.876539    4.787537    0.340320    0.119998   -0.250438
    8.500000    5.354228    4.888979    5.117292    0.423237    0.267986   -0.407386
    8.600000    5.908001    4.843862    6.019551    0.515749    0.281822   -0.333823
    8.700000    5.244010    4.723758    4.915373    0.282464    0.339874    0.056872
    8.800000    5.496414    5.107613    5.208824    0.379963    0.412001   -0.045985
    8.900000    5.240586    4.888902    4.570350    0.234854    0.101895    0.045163
    9.000000    5.803229    5.194568    5.054258    0.490695    0.214258    0.091850
    9.100000    5.038260    4.980243    4.809977    0.518599    0.071009    0.205004
    9.200000    5.497190    4.796262    4.848968    0.272939   -0.033939    0.103891
    9.300000    4.964762    4.993086    4.397095    0.069898    0.244874    0.268233
    9.400000    4.770978    4.726550    4.163649    0.033959    0.085012   -0.068455
    9.500000    4.801273    5.024826    4.744090    0.013409    0.110461    0.234259
    9.600000    4.282478    4.564418    4.422838   -0.185447    0.230855    0.038002
    9.700000    4.427512    4.600520    4.557735   -0.019308    0.174936    0.165634
    9.800000    3.980264    4.119750    4.047178    0.212142    0.219376    0.212331
    9.900000    4.729150    4.576349    4.346729    0.252006    0.213036    0.122880
   10.000000    4.161331    4.162946    3.646156    0.123569    0.126034    0.356922
   10.100000    3.946607    3.800381    3.689368   -0.148027    0.089879    0.356630
   10.200000    3.651750    3.879540    3.734731   -0.045985    0.182844    0.267124
   10.300000    3.612166    3.823360    3.746368    0.308884    0.182483    0.298482
   10.400000    3.365981    3.231271    3.429648    0.088849    0.095997    0.352581
   10.500000    3.565140    3.327987    3.515087   -0.002413   -0.097510    0.322429
   10.600000    3.380447    3.081177    3.594071    0.075761   -0.103155    0.170368
   10.700000    2.867009    3.062181    2.964548   -0.011361   -0.050735    0.060218
   10.800000    3.038483    2.999946    3.085540    0.082102    0.002451    0.122090
   10.900000    3.036863    2.756806    2.837405    0.012070    0.013232    0.327081
   11.000000    2.904851    3.176773    3.133181    0.016781   -0.071608    0.162081
   11.100000    2.926004    2.874856    2.906635   -0.114826   -0.124913    0.129712
   11.200000    2.787828    2.633831    2.588582   -0.036002    0.075482    0.116631
   11.300000    2.962692    2.967741    2.813540   -0.051867   -0.084136    0.179504
   11.400000    2.999863    2.826869    2.647125   -0.112637   -0.124560    0.319595
   11.500000    2.599174    2.514735    2.409567   -0.012433   -0.087169    0.040973
   12.000000    2.290403    2.333815    2.450870   -0.112385    0.004618    0.253932
   12.500000    2.197034    1.979381    2.219165   -0.070670   -0.066585    0.195117
   13.000000    1.892408    1.761866    1.828801   -0.038432   -0.067613    0.146373
   13.500000    1.660464    1.607637    1.740193   -0.006175    0.025547    0.145969
   14.000000    1.516881    1.352313    1.528743   -0.045491    0.028661    0.155532
   14.500000    1.167535    1.176421    1.286309   -0.025532   -0.026830    0.106333
   15.000000    1.026747    0.897816    1.086455   -0.056449   -0.013219    0.108084
   15.500000    0.854460    0.805784    0.940799   -0.001311   -0.008575    0.078323
   16.000000    0.695493    0.665870    0.782480   -0.025227   -0.014684    0.086137
   16.500000    0.605684    0.580528    0.637300   -0.013491   -0.008866    0.051588
   17.000000    0.558167    0.553242    0.638992    0.021407   -0.029147    0.037001
   17.500000    0.491970    0.466944    0.533583    0.008547   -0.000126    0.037813
   18.000000    0.402202    0.379428    0.450549    0.001508    0.000673    0.036842
   18.500000    0.376224    0.366655    0.367397   -0.009072   -0.010139    0.020827
   19.000000    0.297553    0.318776    0.328325    0.004828    0.005971    0.020478
   19.500000    0.287243    0.296249    0.290086   -0.008547   -0.003326    0.014942
   20.000000    0.279407    0.268106    0.281185    0.009448    0.008256    0.003936
   20.500000    0.229272    0.212918    0.250842    0.006461    0.004079    0.002914
   21.000000    0.207481    0.185510    0.207651    0.000672   -0.003250    0.007449
   21.500000    0.181219    0.179005    0.184433   -0.002069    0.002983    0.001406
```

Every transition under 30 eV was moved up by the 0.724 eV that brings the gap to HSE06's, with its dipole kept, and ε₁ was found again. That takes the mean static permittivity from 7.03 to 6.23, with principal values from 5.66 to 6.68.

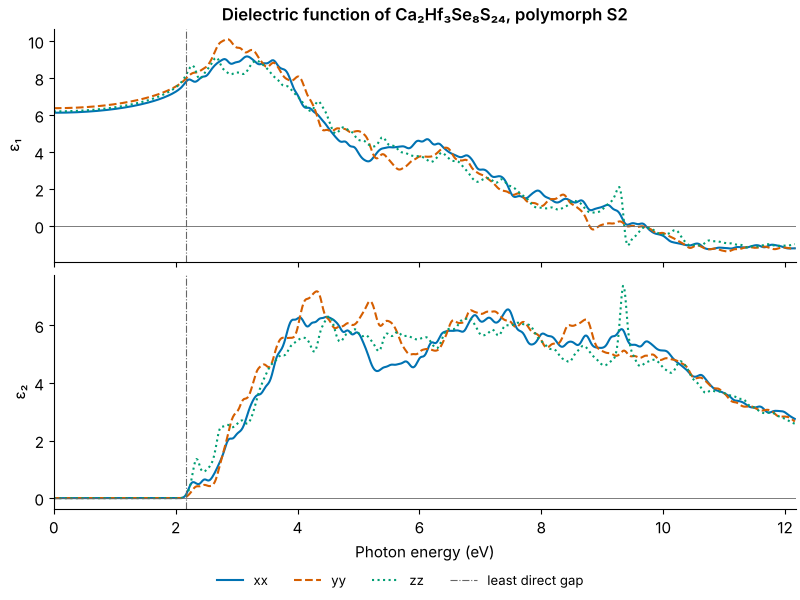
The real (top) and imaginary (bottom) diagonal parts of the dielectric tensor from independent transitions in r²SCAN+rVV10, moved up by 0.72 eV to HSE06's gap, smoothed by 0.05 eV.

The table gives the tensor that results, in the axes above, each value as a mean over 0.02 eV. The complex index is n + ik = √ε, the absorption coefficient is α = 4πk/λ, and the reflectance face on is |(√ε − 1)/(√ε + 1)|². In the table n, k and α are those of the mean of the tensor's diagonal, and R is the mean over its three principal polarisations.

| Energy (eV) | ε₁ xx | ε₁ yy | ε₁ zz | ε₁ xy | ε₁ xz | ε₁ yz | ε₂ xx | ε₂ yy | ε₂ zz | ε₂ xy | ε₂ xz | ε₂ yz | n | k | α (1/µm) | R (%) |
| --- | --- | --- | --- | --- | --- | --- | --- | --- | --- | --- | --- | --- | --- | --- | --- | --- |
| 0.0 | 6.13 | 6.37 | 6.20 | 0.00 | -0.50 | 0.11 | 0.00 | 0.00 | 0.00 | 0.00 | 0.00 | 0.00 | 2.497 | 0.000 | 0.00 | 18.3 |
| 0.5 | 6.18 | 6.42 | 6.25 | 0.00 | -0.50 | 0.12 | 0.00 | 0.00 | 0.00 | 0.00 | 0.00 | 0.00 | 2.507 | 0.000 | 0.00 | 18.4 |
| 1.0 | 6.33 | 6.59 | 6.42 | 0.00 | -0.53 | 0.13 | 0.00 | 0.00 | 0.00 | 0.00 | 0.00 | 0.00 | 2.539 | 0.000 | 0.00 | 18.9 |
| 1.2 | 6.43 | 6.70 | 6.53 | 0.00 | -0.55 | 0.13 | 0.00 | 0.00 | 0.00 | 0.00 | 0.00 | 0.00 | 2.560 | 0.000 | 0.00 | 19.2 |
| 1.3 | 6.49 | 6.76 | 6.59 | 0.00 | -0.56 | 0.14 | 0.00 | 0.00 | 0.00 | 0.00 | 0.00 | 0.00 | 2.572 | 0.000 | 0.00 | 19.3 |
| 1.4 | 6.56 | 6.83 | 6.67 | 0.00 | -0.57 | 0.14 | 0.00 | 0.00 | 0.00 | 0.00 | 0.00 | 0.00 | 2.586 | 0.000 | 0.00 | 19.5 |
| 1.5 | 6.64 | 6.91 | 6.76 | 0.00 | -0.58 | 0.15 | 0.00 | 0.00 | 0.00 | 0.00 | 0.00 | 0.00 | 2.602 | 0.000 | 0.00 | 19.7 |
| 1.6 | 6.72 | 7.00 | 6.86 | 0.01 | -0.60 | 0.16 | 0.00 | 0.00 | 0.00 | 0.00 | 0.00 | 0.00 | 2.619 | 0.000 | 0.00 | 20.0 |
| 1.7 | 6.82 | 7.11 | 6.97 | 0.01 | -0.62 | 0.17 | 0.00 | 0.00 | 0.00 | 0.00 | 0.00 | 0.00 | 2.640 | 0.000 | 0.00 | 20.3 |
| 1.8 | 6.94 | 7.23 | 7.11 | 0.01 | -0.64 | 0.18 | 0.00 | 0.00 | 0.00 | 0.00 | 0.00 | 0.00 | 2.663 | 0.000 | 0.00 | 20.6 |
| 1.9 | 7.08 | 7.37 | 7.27 | 0.02 | -0.66 | 0.19 | 0.00 | 0.00 | 0.00 | 0.00 | 0.00 | 0.00 | 2.691 | 0.000 | 0.00 | 20.9 |
| 2.0 | 7.26 | 7.54 | 7.48 | 0.03 | -0.69 | 0.21 | 0.00 | 0.00 | 0.00 | 0.00 | 0.00 | 0.00 | 2.725 | 0.000 | 0.00 | 21.4 |
| 2.1 | 7.49 | 7.75 | 7.78 | 0.05 | -0.71 | 0.23 | 0.00 | 0.00 | 0.00 | 0.00 | 0.00 | 0.00 | 2.770 | 0.000 | 0.00 | 22.0 |
| 2.2 | 8.03 | 8.10 | 8.37 | 0.13 | -0.73 | 0.28 | 0.07 | 0.05 | 0.06 | 0.02 | -0.01 | -0.02 | 2.857 | 0.010 | 0.23 | 23.1 |
| 2.3 | 7.63 | 8.41 | 9.14 | 0.01 | -0.87 | 0.24 | 0.41 | 0.31 | 0.92 | 0.07 | 0.11 | 0.09 | 2.899 | 0.094 | 2.19 | 23.7 |
| 2.4 | 8.05 | 8.42 | 7.73 | 0.03 | -1.17 | 0.36 | 0.20 | 0.18 | 0.40 | 0.08 | -0.03 | 0.10 | 2.841 | 0.046 | 1.11 | 22.9 |
| 2.5 | 7.83 | 8.45 | 8.32 | -0.08 | -0.95 | 0.22 | 0.54 | 0.40 | 0.87 | 0.12 | -0.25 | 0.02 | 2.865 | 0.105 | 2.65 | 23.3 |
| 2.6 | 8.68 | 9.05 | 8.74 | -0.23 | -0.92 | 0.38 | 0.75 | 0.46 | 1.24 | -0.12 | -0.44 | 0.21 | 2.974 | 0.137 | 3.62 | 24.7 |
| 2.7 | 8.96 | 10.06 | 9.61 | 0.07 | -1.03 | 0.71 | 1.18 | 0.91 | 2.42 | -0.05 | -0.25 | -0.04 | 3.099 | 0.242 | 6.63 | 26.4 |
| 2.8 | 9.16 | 10.09 | 8.84 | -0.05 | -1.25 | 0.57 | 1.67 | 1.84 | 2.27 | 0.02 | -0.17 | 0.63 | 3.076 | 0.313 | 8.87 | 26.3 |
| 2.9 | 8.44 | 10.26 | 8.09 | 0.10 | -0.80 | 0.31 | 2.18 | 2.74 | 2.44 | 0.19 | -0.77 | 0.50 | 3.016 | 0.407 | 11.97 | 25.8 |
| 3.0 | 8.73 | 9.37 | 8.10 | 0.13 | -0.86 | -0.13 | 2.73 | 3.48 | 3.17 | 0.41 | -0.23 | 0.99 | 3.001 | 0.521 | 15.83 | 26.3 |
| 3.1 | 8.97 | 9.33 | 8.01 | -0.05 | -0.89 | -0.43 | 2.36 | 4.21 | 3.23 | 0.56 | -0.61 | 0.71 | 3.011 | 0.542 | 17.04 | 26.5 |
| 3.2 | 9.16 | 9.43 | 8.50 | -0.62 | -1.12 | -0.33 | 2.84 | 3.16 | 2.29 | 0.06 | -0.44 | 0.22 | 3.039 | 0.455 | 14.75 | 26.3 |
| 3.3 | 8.97 | 9.65 | 8.96 | -0.03 | -1.32 | 0.10 | 3.55 | 4.18 | 3.00 | 0.25 | -0.80 | 0.23 | 3.087 | 0.580 | 19.39 | 27.4 |
| 3.4 | 8.64 | 8.90 | 8.70 | 0.18 | -1.13 | -0.15 | 3.28 | 4.21 | 3.76 | 0.08 | -1.23 | 0.16 | 3.022 | 0.621 | 21.39 | 26.9 |
| 3.5 | 8.56 | 8.42 | 8.60 | -0.57 | -0.76 | -0.14 | 3.90 | 4.36 | 4.34 | 0.28 | -1.20 | -0.31 | 3.003 | 0.699 | 24.81 | 27.2 |
| 3.6 | 9.16 | 9.08 | 8.10 | -0.31 | -0.50 | -0.10 | 4.27 | 4.65 | 4.60 | -0.09 | -0.94 | -0.05 | 3.053 | 0.738 | 26.93 | 28.0 |
| 3.7 | 8.34 | 8.58 | 7.99 | -0.49 | -0.52 | 0.61 | 4.74 | 5.25 | 4.75 | 0.02 | -1.22 | 0.22 | 2.996 | 0.820 | 30.75 | 27.9 |
| 3.8 | 8.85 | 8.12 | 7.92 | -0.35 | -0.44 | 0.64 | 5.09 | 4.99 | 4.06 | 0.13 | -0.60 | 0.42 | 2.987 | 0.789 | 30.40 | 27.6 |
| 3.9 | 7.86 | 7.93 | 7.65 | -0.44 | -0.41 | 0.22 | 6.73 | 5.67 | 5.56 | -0.56 | -1.00 | 0.83 | 2.971 | 1.007 | 39.80 | 29.1 |
| 4.0 | 7.61 | 8.48 | 7.26 | -0.34 | -0.63 | -0.51 | 5.93 | 5.43 | 5.43 | -0.02 | -0.91 | 0.73 | 2.947 | 0.950 | 38.51 | 28.5 |
| 4.1 | 6.61 | 8.00 | 6.77 | -0.63 | -0.57 | -0.24 | 6.22 | 6.91 | 5.68 | -0.86 | -1.41 | 0.46 | 2.882 | 1.088 | 45.20 | 28.8 |
| 4.2 | 6.73 | 7.27 | 6.21 | -0.25 | -0.50 | -0.45 | 6.33 | 6.94 | 5.85 | -0.62 | -1.68 | 0.66 | 2.830 | 1.126 | 47.95 | 28.8 |
| 4.3 | 6.04 | 6.24 | 6.59 | -0.45 | -0.52 | -0.28 | 5.41 | 6.72 | 4.36 | -0.23 | -0.94 | -0.01 | 2.706 | 1.015 | 44.26 | 26.6 |
| 4.4 | 5.52 | 4.78 | 6.05 | 0.33 | -0.38 | -0.21 | 5.80 | 6.48 | 5.99 | -0.72 | -1.55 | 0.26 | 2.610 | 1.167 | 52.06 | 27.4 |
| 4.5 | 5.15 | 5.42 | 5.68 | 0.54 | -0.03 | -0.66 | 6.73 | 6.74 | 6.80 | -1.09 | -1.56 | 0.62 | 2.653 | 1.273 | 58.07 | 29.1 |
| 4.6 | 4.50 | 4.96 | 4.39 | 0.90 | 0.37 | -0.50 | 6.26 | 5.56 | 6.06 | -0.21 | -1.56 | 0.10 | 2.466 | 1.209 | 56.36 | 27.0 |
| 4.7 | 4.35 | 5.21 | 5.18 | 0.45 | 0.46 | -0.68 | 6.08 | 5.99 | 5.27 | -0.22 | -1.05 | 0.03 | 2.500 | 1.156 | 55.07 | 26.6 |
| 4.8 | 4.93 | 5.38 | 5.25 | 0.52 | 0.27 | -0.60 | 5.84 | 6.00 | 5.80 | -0.14 | -0.94 | -0.21 | 2.552 | 1.153 | 56.07 | 26.9 |
| 4.9 | 4.42 | 5.19 | 5.43 | 0.58 | 0.09 | -0.23 | 5.01 | 5.61 | 5.49 | 0.04 | -0.55 | -0.20 | 2.485 | 1.080 | 53.63 | 25.3 |
| 5.0 | 3.95 | 5.42 | 4.76 | 0.18 | -0.16 | -0.20 | 5.65 | 6.07 | 5.78 | 0.26 | -0.68 | -0.30 | 2.471 | 1.181 | 59.83 | 26.4 |
| 5.1 | 3.61 | 4.83 | 4.92 | 0.38 | -0.21 | 0.07 | 5.11 | 6.22 | 5.83 | 0.10 | -1.20 | -0.23 | 2.419 | 1.182 | 61.12 | 25.9 |
| 5.2 | 3.38 | 4.10 | 4.33 | 0.21 | 0.34 | 0.14 | 4.28 | 6.66 | 5.12 | 0.26 | -0.94 | -0.12 | 2.300 | 1.163 | 61.31 | 24.7 |
| 5.3 | 4.06 | 3.55 | 4.26 | 0.09 | 0.38 | -0.14 | 4.40 | 6.18 | 5.13 | 0.53 | -1.07 | -0.33 | 2.293 | 1.142 | 61.34 | 24.6 |
| 5.4 | 4.29 | 4.16 | 5.35 | -0.07 | 0.35 | 0.08 | 4.74 | 6.22 | 5.55 | 0.60 | -1.10 | 0.05 | 2.427 | 1.134 | 62.07 | 25.6 |
| 5.5 | 4.40 | 3.64 | 4.40 | -0.36 | 0.28 | -0.09 | 4.59 | 6.07 | 5.66 | 0.36 | -0.95 | 0.09 | 2.344 | 1.161 | 64.72 | 25.3 |
| 5.6 | 4.18 | 3.11 | 4.42 | -0.38 | 0.61 | 0.16 | 4.46 | 5.78 | 5.57 | -0.13 | -0.70 | 0.00 | 2.287 | 1.152 | 65.41 | 24.9 |
| 5.7 | 4.23 | 3.09 | 3.86 | -0.52 | 0.49 | -0.03 | 4.36 | 5.06 | 5.24 | -0.26 | -0.49 | -0.01 | 2.222 | 1.100 | 63.55 | 23.5 |
| 5.8 | 4.15 | 3.13 | 3.96 | -0.08 | 0.14 | 0.18 | 4.81 | 4.94 | 5.58 | -0.22 | -0.83 | 0.00 | 2.245 | 1.139 | 66.93 | 24.1 |
| 5.9 | 4.35 | 3.49 | 3.79 | 0.04 | 0.34 | 0.11 | 4.36 | 5.07 | 5.55 | -0.35 | -0.52 | -0.01 | 2.258 | 1.106 | 66.12 | 23.8 |
| 6.0 | 5.10 | 4.35 | 4.18 | 0.03 | 0.15 | -0.17 | 5.20 | 5.17 | 5.50 | -0.65 | -0.71 | 0.39 | 2.400 | 1.102 | 67.02 | 24.9 |
| 6.1 | 4.91 | 3.92 | 3.74 | 0.58 | 0.24 | -0.05 | 5.04 | 5.40 | 5.68 | -0.23 | -1.06 | 0.39 | 2.346 | 1.145 | 70.79 | 25.1 |
| 6.2 | 4.35 | 3.66 | 3.34 | 0.27 | 0.38 | -0.26 | 6.08 | 5.56 | 5.42 | 0.37 | -0.83 | -0.06 | 2.304 | 1.234 | 77.55 | 25.9 |
| 6.3 | 4.38 | 3.71 | 3.41 | 0.16 | 0.65 | -0.26 | 5.04 | 5.09 | 5.00 | 0.29 | -1.00 | 0.14 | 2.255 | 1.118 | 71.41 | 24.1 |
| 6.4 | 4.23 | 4.29 | 3.97 | -0.12 | 0.65 | -0.34 | 5.45 | 5.73 | 6.10 | 0.04 | -0.69 | 0.09 | 2.374 | 1.213 | 78.70 | 26.3 |
| 6.5 | 3.87 | 4.20 | 3.61 | 0.02 | 0.74 | -0.25 | 5.92 | 6.34 | 6.26 | 0.30 | -0.46 | -0.25 | 2.365 | 1.305 | 85.97 | 27.5 |
| 6.6 | 3.76 | 3.24 | 3.57 | 0.11 | 0.75 | -0.41 | 5.80 | 6.07 | 6.16 | 0.42 | -0.50 | -0.51 | 2.290 | 1.312 | 87.74 | 27.1 |
| 6.7 | 3.58 | 3.22 | 3.17 | -0.31 | 0.66 | -0.04 | 5.77 | 6.22 | 6.60 | 0.15 | -0.54 | -0.22 | 2.276 | 1.362 | 92.50 | 27.8 |
| 6.8 | 4.09 | 3.87 | 3.23 | -0.40 | 0.72 | 0.13 | 6.15 | 6.92 | 6.30 | -0.18 | -0.67 | -0.13 | 2.365 | 1.365 | 94.08 | 28.4 |
| 6.9 | 3.84 | 3.26 | 2.88 | -0.22 | 0.72 | -0.13 | 6.46 | 6.45 | 6.04 | -0.20 | -0.43 | 0.00 | 2.287 | 1.381 | 96.56 | 28.2 |
| 7.0 | 3.23 | 2.73 | 2.44 | -0.01 | 0.64 | 0.08 | 6.27 | 6.65 | 5.81 | -0.32 | -0.47 | 0.01 | 2.196 | 1.422 | 100.87 | 28.3 |
| 7.1 | 2.92 | 2.57 | 2.35 | -0.08 | 0.89 | -0.19 | 6.32 | 6.61 | 5.74 | -0.18 | -0.72 | 0.29 | 2.163 | 1.438 | 103.47 | 28.5 |
| 7.2 | 2.36 | 2.50 | 2.43 | 0.14 | 0.90 | -0.36 | 6.05 | 6.35 | 6.07 | -0.15 | -0.26 | 0.01 | 2.127 | 1.447 | 105.56 | 28.6 |
| 7.3 | 2.75 | 1.93 | 2.35 | -0.11 | 1.00 | -0.42 | 6.06 | 6.28 | 5.27 | -0.27 | -0.23 | -0.09 | 2.081 | 1.411 | 104.36 | 27.8 |
| 7.4 | 2.59 | 1.91 | 2.34 | 0.07 | 0.96 | -0.07 | 6.52 | 5.96 | 6.19 | -0.16 | 0.34 | -0.27 | 2.110 | 1.475 | 110.62 | 29.0 |
| 7.5 | 1.62 | 1.71 | 2.22 | -0.02 | 0.47 | -0.36 | 6.72 | 6.36 | 6.05 | -0.48 | 0.37 | -0.24 | 2.060 | 1.548 | 117.67 | 29.9 |
| 7.6 | 1.65 | 1.86 | 1.88 | 0.17 | 0.33 | -0.14 | 5.72 | 5.80 | 6.13 | -0.36 | 0.22 | -0.31 | 1.994 | 1.476 | 113.66 | 28.4 |
| 7.7 | 1.63 | 1.72 | 1.73 | 0.32 | 0.46 | -0.14 | 5.88 | 6.25 | 5.89 | -0.16 | -0.26 | -0.42 | 1.992 | 1.508 | 117.67 | 29.1 |
| 7.8 | 1.70 | 1.23 | 1.41 | 0.27 | 0.41 | 0.23 | 5.20 | 5.78 | 6.07 | -0.20 | -0.08 | -0.39 | 1.913 | 1.486 | 117.51 | 28.5 |
| 7.9 | 1.86 | 1.29 | 0.90 | 0.47 | 0.57 | 0.23 | 5.36 | 5.65 | 5.62 | -0.45 | -0.08 | -0.42 | 1.878 | 1.476 | 118.15 | 28.4 |
| 8.0 | 1.79 | 0.91 | 0.89 | 0.48 | 0.31 | 0.24 | 5.99 | 5.43 | 5.31 | -0.11 | 0.10 | -0.28 | 1.857 | 1.502 | 121.79 | 28.9 |
| 8.1 | 1.59 | 1.49 | 0.91 | 0.41 | 0.56 | 0.39 | 5.45 | 4.99 | 5.05 | 0.05 | -0.02 | -0.37 | 1.825 | 1.415 | 116.18 | 27.1 |
| 8.2 | 1.32 | 1.39 | 1.14 | 0.20 | 0.20 | 0.27 | 5.61 | 5.42 | 5.25 | 0.23 | 0.20 | -0.11 | 1.852 | 1.465 | 121.78 | 28.0 |
| 8.3 | 1.33 | 1.75 | 0.90 | 0.23 | 0.33 | 0.32 | 5.46 | 5.49 | 5.09 | 0.13 | -0.10 | -0.17 | 1.848 | 1.446 | 121.62 | 27.7 |
| 8.4 | 1.66 | 2.01 | 1.23 | 0.31 | 0.22 | 0.50 | 5.33 | 6.08 | 4.97 | 0.15 | -0.09 | -0.32 | 1.916 | 1.426 | 121.38 | 27.3 |
| 8.5 | 1.44 | 1.32 | 1.79 | 0.28 | 0.43 | 0.59 | 5.43 | 5.80 | 4.56 | 0.16 | -0.12 | 0.07 | 1.870 | 1.407 | 121.21 | 26.9 |
| 8.6 | 1.35 | 0.99 | 1.44 | 0.09 | 0.51 | 0.40 | 5.22 | 6.24 | 4.93 | 0.16 | -0.07 | 0.08 | 1.853 | 1.473 | 128.43 | 28.2 |
| 8.7 | 1.43 | 0.61 | 0.88 | 0.12 | 0.31 | 0.15 | 5.76 | 6.25 | 5.49 | -0.17 | -0.02 | 0.47 | 1.856 | 1.571 | 138.55 | 30.2 |
| 8.8 | 0.59 | -0.41 | 0.61 | 0.42 | 0.27 | 0.25 | 5.29 | 6.16 | 5.11 | 0.10 | 0.09 | 0.30 | 1.702 | 1.622 | 144.69 | 31.5 |
| 8.9 | 0.92 | -0.01 | 0.72 | 0.36 | 0.24 | 0.03 | 5.33 | 5.32 | 5.00 | 0.05 | -0.01 | 0.09 | 1.701 | 1.534 | 138.36 | 29.6 |
| 9.0 | 1.07 | 0.09 | 0.79 | 0.45 | 0.12 | 0.14 | 5.11 | 5.05 | 4.45 | 0.14 | -0.06 | 0.31 | 1.668 | 1.460 | 133.22 | 28.1 |
| 9.1 | 1.37 | 0.25 | 1.34 | 0.55 | 0.11 | 0.09 | 5.30 | 4.93 | 4.57 | 0.27 | -0.26 | 0.17 | 1.735 | 1.423 | 131.21 | 27.3 |
| 9.2 | 0.71 | 0.12 | 1.69 | 0.30 | 0.25 | 0.19 | 5.27 | 4.73 | 4.63 | 0.49 | -0.28 | 0.16 | 1.702 | 1.433 | 133.64 | 27.6 |
| 9.3 | 0.67 | 0.26 | 3.25 | 0.08 | -0.16 | 0.19 | 5.60 | 4.67 | 4.74 | 0.63 | -0.11 | 0.20 | 1.815 | 1.378 | 129.92 | 27.2 |
| 9.4 | 0.03 | -0.16 | -1.73 | -0.05 | 1.28 | 0.00 | 5.38 | 4.95 | 4.93 | 0.30 | -0.08 | 0.33 | 1.501 | 1.694 | 161.44 | 34.9 |
| 9.5 | 0.33 | 0.19 | -0.46 | 0.00 | 0.83 | 0.05 | 5.21 | 4.81 | 5.00 | 0.40 | 0.09 | 0.32 | 1.585 | 1.580 | 152.09 | 31.3 |
| 9.6 | 0.11 | -0.02 | -0.23 | -0.10 | 0.64 | -0.13 | 5.34 | 4.88 | 4.54 | 0.28 | 0.11 | 0.19 | 1.562 | 1.576 | 153.34 | 31.1 |
| 9.7 | 0.22 | -0.01 | 0.06 | -0.10 | 0.63 | -0.12 | 5.91 | 5.31 | 4.90 | 0.65 | 0.10 | 0.26 | 1.653 | 1.626 | 159.83 | 31.7 |
| 9.8 | -0.39 | -0.13 | -0.07 | -0.12 | 0.51 | -0.06 | 5.47 | 5.09 | 4.83 | 0.46 | 0.22 | 0.05 | 1.571 | 1.633 | 162.16 | 32.3 |
| 9.9 | -0.41 | -0.48 | -0.38 | -0.31 | 0.54 | -0.15 | 4.87 | 4.70 | 4.62 | 0.29 | 0.01 | 0.11 | 1.470 | 1.608 | 161.35 | 32.4 |
| 10.0 | -0.53 | -0.24 | -0.46 | -0.44 | 0.48 | 0.13 | 5.19 | 4.85 | 4.43 | 0.19 | 0.26 | 0.17 | 1.489 | 1.620 | 164.25 | 32.6 |
| 10.1 | -0.93 | -0.57 | -0.51 | -0.18 | 0.37 | 0.02 | 5.03 | 4.75 | 4.30 | -0.11 | -0.03 | 0.13 | 1.427 | 1.645 | 168.40 | 33.6 |
| 10.2 | -0.90 | -0.64 | -0.02 | -0.13 | 0.45 | -0.11 | 4.70 | 4.69 | 4.34 | 0.03 | 0.18 | 0.32 | 1.429 | 1.602 | 165.62 | 32.6 |
| 10.3 | -1.00 | -0.80 | -0.72 | -0.13 | 0.32 | 0.00 | 4.93 | 4.96 | 5.17 | -0.10 | 0.09 | 0.25 | 1.457 | 1.721 | 179.69 | 35.3 |
| 10.4 | -1.11 | -1.12 | -0.99 | -0.06 | 0.51 | -0.11 | 4.65 | 4.79 | 4.92 | 0.22 | 0.15 | 0.27 | 1.384 | 1.729 | 182.28 | 36.3 |
| 10.5 | -1.03 | -1.01 | -0.89 | -0.07 | 0.50 | -0.21 | 4.32 | 4.20 | 4.29 | 0.28 | 0.15 | 0.24 | 1.305 | 1.636 | 174.12 | 34.8 |
| 10.6 | -0.79 | -0.94 | -0.88 | -0.20 | 0.23 | -0.15 | 4.17 | 4.10 | 3.81 | 0.19 | 0.44 | 0.21 | 1.274 | 1.580 | 169.71 | 33.6 |
| 10.7 | -1.16 | -1.17 | -0.74 | -0.19 | 0.42 | -0.19 | 4.19 | 4.16 | 3.59 | 0.03 | 0.34 | 0.09 | 1.242 | 1.602 | 173.69 | 34.7 |
| 10.8 | -1.15 | -1.22 | -0.88 | -0.19 | 0.32 | -0.17 | 3.92 | 3.94 | 3.87 | -0.12 | 0.37 | 0.05 | 1.219 | 1.604 | 175.52 | 35.2 |
| 10.9 | -1.12 | -1.17 | -0.77 | -0.06 | 0.18 | -0.12 | 3.84 | 4.09 | 3.86 | 0.07 | 0.23 | 0.12 | 1.233 | 1.594 | 176.05 | 34.5 |
| 11.0 | -1.22 | -1.19 | -0.86 | 0.00 | 0.31 | -0.11 | 3.69 | 3.75 | 3.72 | 0.24 | 0.25 | 0.06 | 1.180 | 1.576 | 175.69 | 35.0 |
| 11.1 | -1.26 | -1.33 | -0.88 | -0.10 | 0.24 | -0.29 | 3.80 | 3.52 | 3.67 | 0.06 | 0.38 | 0.08 | 1.158 | 1.581 | 177.84 | 35.4 |
| 11.2 | -0.99 | -1.20 | -1.01 | -0.21 | 0.16 | -0.28 | 3.42 | 3.51 | 3.57 | 0.11 | 0.38 | 0.04 | 1.138 | 1.538 | 174.57 | 34.5 |
| 11.3 | -1.05 | -1.18 | -0.89 | -0.08 | 0.08 | -0.12 | 3.47 | 3.26 | 3.67 | 0.06 | 0.21 | -0.20 | 1.135 | 1.526 | 174.82 | 34.3 |
| 11.4 | -1.27 | -1.17 | -1.27 | -0.14 | 0.09 | -0.06 | 3.09 | 3.13 | 3.03 | -0.01 | 0.08 | -0.09 | 1.021 | 1.510 | 174.44 | 35.9 |
| 11.5 | -1.09 | -1.26 | -1.17 | -0.15 | 0.20 | -0.04 | 3.05 | 3.06 | 3.15 | 0.08 | 0.11 | -0.09 | 1.031 | 1.496 | 174.33 | 35.2 |
| 11.6 | -1.14 | -1.28 | -1.11 | -0.20 | 0.37 | -0.07 | 3.31 | 3.03 | 3.02 | 0.02 | 0.26 | 0.06 | 1.038 | 1.502 | 176.62 | 35.5 |
| 11.7 | -1.16 | -1.11 | -0.86 | -0.18 | 0.06 | -0.17 | 2.86 | 3.11 | 2.89 | 0.00 | 0.21 | -0.05 | 1.021 | 1.445 | 171.35 | 33.9 |
| 11.8 | -1.03 | -1.31 | -1.04 | -0.21 | 0.12 | -0.08 | 3.10 | 3.14 | 3.07 | -0.11 | 0.21 | -0.09 | 1.042 | 1.488 | 177.97 | 34.9 |
| 11.9 | -1.14 | -1.22 | -1.13 | -0.10 | 0.15 | -0.03 | 2.99 | 2.77 | 2.79 | -0.07 | 0.12 | 0.03 | 0.978 | 1.457 | 175.69 | 35.3 |
| 12.0 | -1.22 | -1.14 | -1.06 | -0.15 | 0.18 | -0.19 | 2.99 | 2.80 | 2.74 | 0.00 | 0.17 | -0.08 | 0.980 | 1.449 | 176.28 | 35.0 |
| 12.1 | -1.16 | -1.26 | -1.06 | -0.10 | 0.18 | -0.15 | 2.72 | 2.77 | 2.55 | -0.08 | 0.27 | -0.04 | 0.938 | 1.428 | 175.15 | 35.5 |
| 12.5 | -1.08 | -1.22 | -0.97 | -0.07 | 0.20 | -0.07 | 2.53 | 2.65 | 2.68 | -0.04 | 0.28 | -0.09 | 0.935 | 1.401 | 177.54 | 34.8 |
| 13.0 | -1.03 | -1.17 | -0.91 | 0.03 | 0.11 | -0.07 | 2.26 | 2.24 | 2.26 | -0.02 | 0.21 | -0.07 | 0.850 | 1.325 | 174.58 | 34.5 |
| 13.5 | -1.13 | -1.11 | -0.95 | 0.08 | 0.00 | -0.08 | 2.07 | 1.93 | 1.92 | -0.13 | 0.17 | -0.05 | 0.767 | 1.285 | 175.80 | 35.8 |
| 14.0 | -1.11 | -1.24 | -0.90 | 0.02 | 0.07 | 0.01 | 1.85 | 1.68 | 1.88 | 0.03 | 0.19 | -0.06 | 0.714 | 1.263 | 179.14 | 37.2 |
| 14.5 | -1.08 | -1.05 | -0.95 | -0.02 | 0.06 | -0.02 | 1.55 | 1.43 | 1.72 | -0.05 | 0.16 | -0.07 | 0.651 | 1.204 | 177.00 | 38.0 |
| 15.0 | -1.00 | -0.98 | -0.90 | -0.02 | 0.01 | -0.01 | 1.37 | 1.27 | 1.42 | 0.00 | 0.18 | -0.03 | 0.591 | 1.146 | 174.20 | 38.8 |
| 15.5 | -0.89 | -0.95 | -0.85 | -0.01 | 0.00 | 0.02 | 1.05 | 1.01 | 1.15 | 0.00 | 0.10 | -0.02 | 0.499 | 1.071 | 168.25 | 41.4 |
| 16.0 | -0.75 | -0.74 | -0.75 | 0.02 | -0.03 | 0.02 | 0.93 | 0.83 | 1.02 | -0.02 | 0.14 | -0.01 | 0.470 | 0.984 | 159.53 | 40.2 |
| 16.5 | -0.70 | -0.67 | -0.67 | 0.03 | -0.06 | 0.00 | 0.78 | 0.76 | 0.86 | -0.02 | 0.08 | 0.00 | 0.430 | 0.929 | 155.30 | 40.9 |
| 17.0 | -0.61 | -0.56 | -0.61 | 0.02 | -0.06 | 0.02 | 0.70 | 0.67 | 0.75 | 0.00 | 0.08 | -0.02 | 0.405 | 0.871 | 150.15 | 40.8 |
| 17.5 | -0.49 | -0.47 | -0.46 | 0.01 | -0.05 | 0.00 | 0.56 | 0.56 | 0.62 | 0.02 | 0.04 | -0.01 | 0.373 | 0.780 | 138.41 | 40.2 |
| 18.0 | -0.37 | -0.37 | -0.40 | 0.01 | -0.03 | 0.01 | 0.51 | 0.47 | 0.55 | 0.01 | 0.02 | 0.01 | 0.358 | 0.714 | 130.17 | 39.2 |
| 18.5 | -0.30 | -0.27 | -0.30 | 0.01 | -0.03 | 0.01 | 0.44 | 0.42 | 0.47 | 0.00 | 0.02 | -0.01 | 0.346 | 0.639 | 119.83 | 37.7 |
| 19.0 | -0.22 | -0.18 | -0.22 | 0.00 | -0.04 | 0.00 | 0.37 | 0.39 | 0.39 | -0.01 | 0.03 | 0.00 | 0.339 | 0.567 | 109.18 | 35.9 |
| 19.5 | -0.15 | -0.13 | -0.15 | 0.00 | -0.03 | 0.01 | 0.34 | 0.35 | 0.36 | 0.00 | 0.02 | 0.00 | 0.343 | 0.513 | 101.42 | 33.6 |
| 20.0 | -0.08 | -0.07 | -0.09 | 0.00 | -0.01 | 0.00 | 0.31 | 0.31 | 0.31 | 0.00 | 0.02 | -0.01 | 0.346 | 0.448 | 90.80 | 31.2 |
| 20.5 | -0.02 | -0.02 | -0.02 | 0.00 | -0.02 | 0.01 | 0.27 | 0.27 | 0.30 | -0.01 | 0.01 | 0.00 | 0.360 | 0.390 | 81.08 | 28.1 |
| 21.0 | 0.05 | 0.05 | 0.02 | 0.00 | -0.02 | 0.00 | 0.24 | 0.24 | 0.25 | 0.00 | 0.01 | 0.01 | 0.377 | 0.321 | 68.25 | 24.5 |
| 21.5 | 0.10 | 0.10 | 0.08 | 0.00 | -0.02 | 0.00 | 0.21 | 0.21 | 0.22 | 0.00 | 0.01 | 0.01 | 0.403 | 0.266 | 57.91 | 20.9 |
| 22.0 | 0.14 | 0.15 | 0.12 | 0.00 | -0.02 | 0.00 | 0.19 | 0.19 | 0.20 | -0.01 | 0.01 | 0.00 | 0.433 | 0.224 | 49.90 | 17.7 |
| 22.5 | 0.19 | 0.19 | 0.17 | 0.01 | -0.02 | 0.00 | 0.16 | 0.16 | 0.16 | 0.00 | 0.01 | 0.00 | 0.462 | 0.174 | 39.58 | 14.8 |

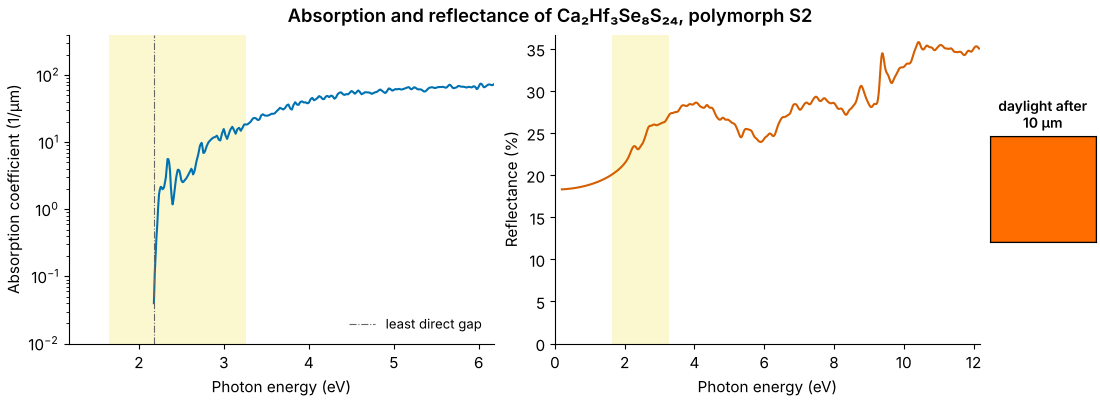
The absorption coefficient of the mean permittivity (left), and the reflectance face on as a mean over polarisations, smoothed by 0.05 eV (middle), moved up by 0.72 eV to HSE06's gap. Yellow marks the visible range. The square is the colour of daylight after 10 µm of the crystal, with no loss to reflection.

Daylight that has passed 10 µm of the crystal has the CIELAB coordinates L* 69, a* 64, b* 118, which is orange. With no shift it has L* 0, a* 0, b* 0, which is black. Daylight and the eye are the CIE's standards, D65 and the observer of 1931.

These are the most prominent peaks of the mean ε₂ between bands below 12 eV, after smoothing by 0.1 eV. The shares are those of the transitions within 0.25 eV of each, by the shells on which they start and end.

| Energy (eV) | ε₂ | Largest shares |
| --- | --- | --- |
| 4.42 | 6.25 | S p → S p 18%, S p → Se p 16% and Se p → S p 11% |
| 6.88 | 6.22 | S p → Hf d 15%, S p → S p 14% and S p → Se p 10% |
| 9.34 | 5.63 | S p → S p 13%, S p → Hf d 10% and S p → Ca d 9% |

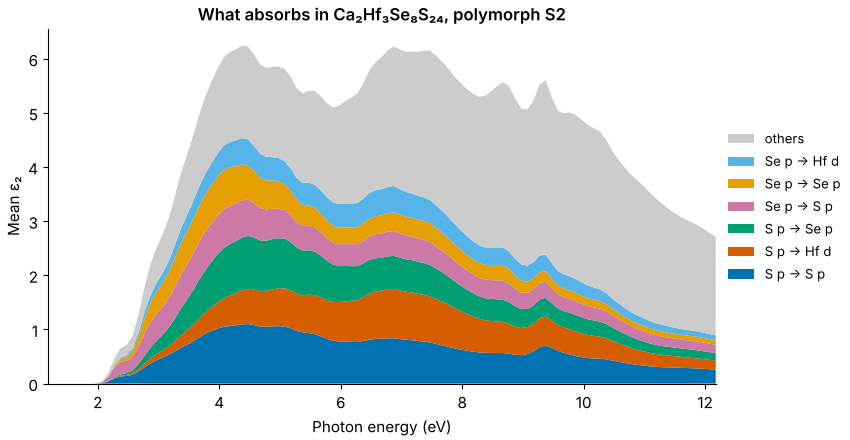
The mean ε₂, moved up by 0.72 eV to HSE06's gap, smoothed by 0.1 eV and split by the shells on which its transitions start and end. The shares are those at the coarser mesh's points, by the states' weights in the atoms' spheres.

#### Energy loss and films

A fast electron loses energy in proportion to −Im(1/ε), which peaks at a plasmon, where ε₁ passes through zero. A peak at which ε₁ stays far from zero comes from transitions between bands, and the main plasmon can lie above the range shown. Local fields, which are left out, move such peaks, and transitions above 30 eV count here only by their static part. The curve is highest near the end of its range, and isn't reliable there, since local fields can damp such a rise strongly and the calculated bands are running out.

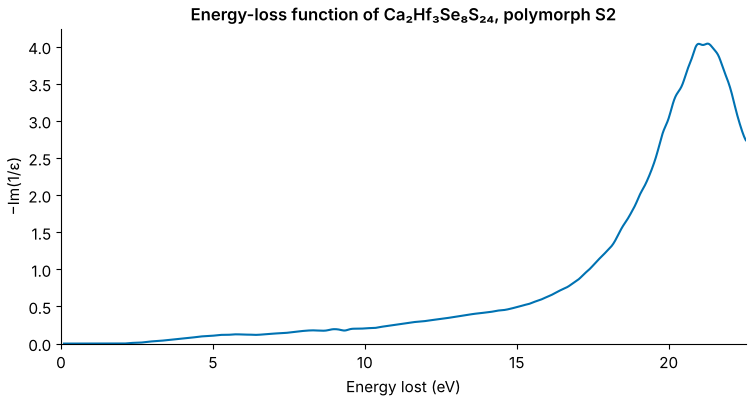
The loss function of the mean permittivity, as fast electrons would see it at small angles, moved up by 0.72 eV to HSE06's gap, smoothed by 0.1 eV.

| Peak (eV) | −Im(1/ε) | ε₁ there | ε₂ there |
| --- | --- | --- | --- |
| 21.28 | 4.04 | 0.06 | 0.23 |

A free-standing film of thickness d passes the share |(1 − r²) e^(iδ) / (1 − r² e^(2iδ))|² of the light, with r = (√ε − 1)/(√ε + 1) and δ = 2π √ε d/λ. The table gives it in %, for the mean permittivity.

| Wavelength (nm) | 50 nm | 200 nm | 1000 nm |
| --- | --- | --- | --- |
| 193 | 1.2 | 0.0 | 0.0 |
| 248 | 3.4 | 0.0 | 0.0 |
| 355 | 18.2 | 0.4 | 0.0 |
| 405 | 29.1 | 3.7 | 0.0 |
| 486 | 36.6 | 25.9 | 3.5 |
| 589 | 40.9 | 84.2 | 42.4 |
| 656 | 44.7 | 47.6 | 69.2 |
| 1064 | 64.5 | 98.3 | 71.9 |
| 1550 | 78.7 | 52.8 | 63.1 |
| 2500 | 90.4 | 49.8 | 100.0 |

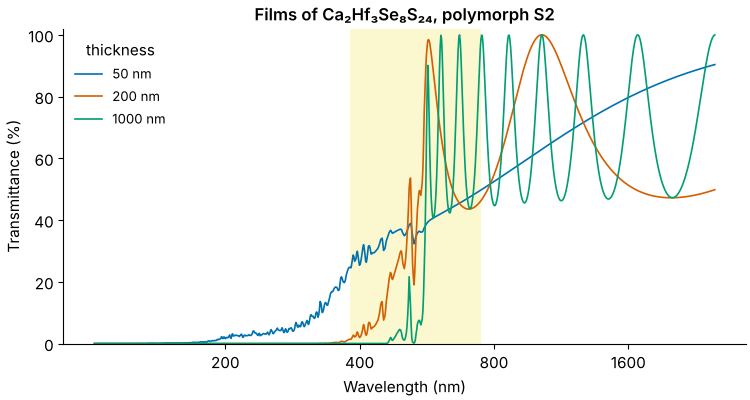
The transmittance of free-standing films of fine grains, with their interference fringes, moved up by 0.72 eV to HSE06's gap. Yellow marks the visible range.

#### Refractive index

Under the gap the principal indices are the roots of the tensor's eigenvalues, and the birefringence is the greatest less the least. The lattice's part, which lowers the index in the infrared, is left out.

| Wavelength (nm) | Least | Middle | Greatest | Mean | Birefringence |
| --- | --- | --- | --- | --- | --- |
| 656 | 2.545 | 2.709 | 2.804 | 2.686 | 0.259 |
| 1064 | 2.429 | 2.580 | 2.652 | 2.554 | 0.223 |
| 1550 | 2.401 | 2.548 | 2.615 | 2.522 | 0.214 |
| 2500 | 2.387 | 2.531 | 2.597 | 2.505 | 0.209 |
| 5000 | 2.381 | 2.524 | 2.588 | 2.498 | 0.207 |

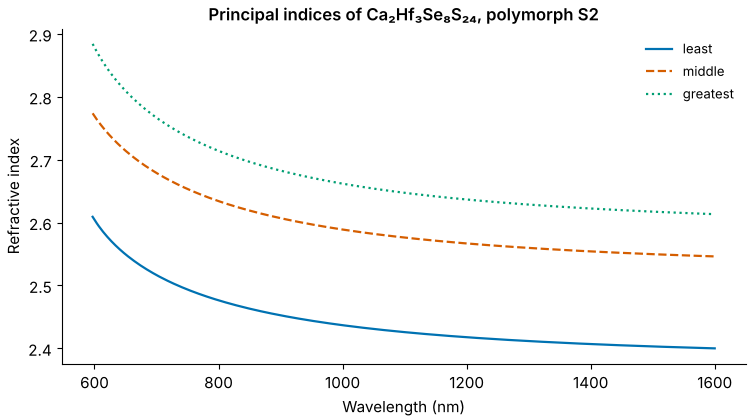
The three principal refractive indices where the crystal doesn't absorb by direct transitions, moved up by 0.72 eV to HSE06's gap. The lattice's part is left out.

Up to 1.63 eV the mean permittivity fits Sellmeier's form n² = 3.7466 + 2.4875 λ²/(λ² − 0.12079), with λ in µm, and misses by 3.6e-04 as a root mean square. From it come the group index, n − λ dn/dλ, and the dispersion of the group velocity, λ³/(2πc²) d²n/dλ². The lattice's part, which turns the dispersion negative in the infrared, is left out.

| Wavelength (nm) | Index | Group index | Dispersion (fs²/mm) |
| --- | --- | --- | --- |
| 1064 | 2.556 | 2.686 | 840 |
| 1550 | 2.523 | 2.578 | 481 |
| 2500 | 2.507 | 2.527 | 271 |

#### Excitons

The gap is indirect, so this is the exciton between the two band edges, and not the one that light makes directly. The band structure's run gave the edges' curvatures along x, y and z, as inverse masses in units of the free electron's: 0.052, 0.047, 0.079 for holes and 0.619, 0.714, 0.294 for electrons. Their means are 0.059 and 0.542, so the reduced mass is μ = 1/(0.059 + 0.542) = 1.662. With the electronic permittivity ε = 6.23, the hydrogen model binds an exciton by 13.606 eV × μ/ε² = 582 meV, at a radius of 0.529 Å × ε/μ = 2.0 Å. That radius is under 8 Å, the least at which the model is trusted here, so the number only says that the exciton is tightly bound.

#### As a solar absorber

A film of thickness d with a mirror behind it absorbs the share 1 − exp(−2αd) of each energy in the standard spectrum AM1.5G (ASTM G173, 1000 W/m²), which gives its short-circuit current J. Its dark current is taken as the emission of a perfect absorber with its gap of 2.1414 eV, without spin–orbit coupling, at 300 K: J₀ = 2πq (kT)³ (x² + 2x + 2) exp(−x)/(h³c²) = 2.04e-30 mA/cm², with q the electron's charge and x the gap over kT. So a weak edge lowers the current, and isn't allowed to raise the open-circuit voltage, V = kT ln(J/J₀ + 1)/q. The efficiency is the greatest power on the diode's curve, J × V × the fill factor, over the sunlight's. All the sunlight above the gap would give 11.7 mA/cm² and 19.8%, which is Shockley and Queisser's limit. Defects, reflection and transport are left out.

| Thickness (nm) | J (mA/cm²) | Share of the light above the gap (%) | V (V) | Fill factor | Efficiency (%) |
| --- | --- | --- | --- | --- | --- |
| 50 | 4.54 | 39 | 1.806 | 0.926 | 7.6 |
| 100 | 6.43 | 55 | 1.815 | 0.926 | 10.8 |
| 200 | 8.23 | 70 | 1.822 | 0.926 | 13.9 |
| 500 | 9.91 | 85 | 1.827 | 0.926 | 16.8 |
| 1000 | 10.47 | 90 | 1.828 | 0.927 | 17.7 |
| 2000 | 10.70 | 92 | 1.829 | 0.927 | 18.1 |
| 5000 | 10.89 | 93 | 1.829 | 0.927 | 18.4 |

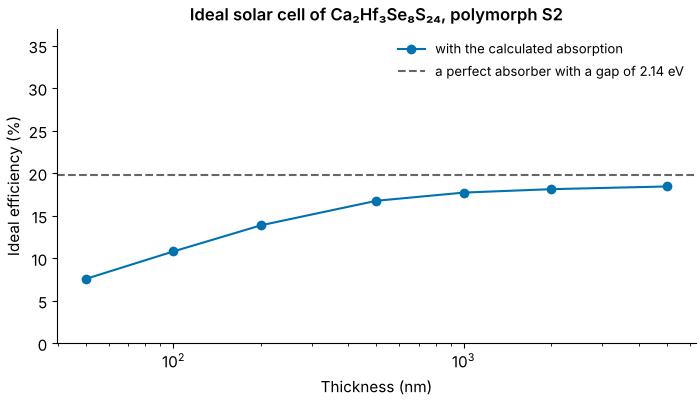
An ideal solar cell's efficiency against the film's thickness, with two passes of the light and a perfect absorber's dark current.

#### Error bars

Each value was found again from the coarser mesh's spectrum, and with the gap raised by its own error bar. Its error bar is the root of the sum of the two changes' squares. That covers the sampling of the Brillouin zone alone. The last column has each value with r²SCAN+rVV10's own gap, and so shows how much it hangs on the functional. Neither covers excitons, local fields or the lattice's motion.

|  | Finer mesh | Coarser mesh | Gap raised by its error bar | ± | With no shift |
| --- | --- | --- | --- | --- | --- |
| Mean electronic permittivity after the shift | 6.234 | 6.339 | 6.233 | 0.106 | 7.031 |
| Least principal permittivity | 5.658 | 5.770 | 5.658 | 0.112 | 6.328 |
| Greatest principal permittivity | 6.685 | 6.781 | 6.684 | 0.096 | 7.591 |
| Mean index at 1064 nm | 2.5539 | 2.5753 | 2.5538 | 0.0214 | 2.7669 |
| Birefringence at 1064 nm without local fields | 0.2228 | 0.2173 | 0.2227 | 0.0055 | 0.2721 |
| Energy at which absorption first reaches 1 per µm (eV) | 2.226 | 2.235 | 2.226 | 0.009 | 1.511 |
| Absorption 0.5 eV above the least direct gap (1/µm) | 5.11 | 4.44 | 5.11 | 0.67 | 3.66 |
| Absorption 1 eV above the least direct gap (1/µm) | 16.30 | 13.78 | 16.31 | 2.51 | 12.47 |
| Ideal solar efficiency of a 500 nm film (%) | 16.76 | 16.22 | 16.76 | 0.55 | 27.66 |
| Ideal solar efficiency of a 2 µm film (%) | 18.13 | 18.02 | 18.12 | 0.11 | 30.60 |
| Solar limit of a perfect absorber with the same gap (%) | 19.81 | 19.81 | 19.79 | 0.01 | 33.19 |
| Reflectance at 589 nm (%) | 22.03 | 22.30 | 22.03 | 0.27 | 26.88 |

The error bar of HSE06's gaps is the 0.0006 eV between its two meshes, and covers the mesh alone.

#### Limits

The shift rests on HSE06. Another hybrid can give another gap, which the error bars don't cover.

The exciton's radius is too small for the hydrogen model, so its binding is only a rough size.

Local fields differ between the axes, so they can change the birefringence by far more than its error bar here. A self-consistent response to a field includes them, and this spectrum doesn't.



Further known sources of error: the limited number of empty bands.

## The gap against temperature of Ca2Hf3Se8S24 in polymorph S2

Structure: S2 (P1), 37 atoms

Atoms move even at 0 K, and that moves the band edges. The shift is found here by freezing the motion. In a supercell every phonon is given its root mean square amplitude at a temperature, with a random sign, and DFT gives the levels of that one arrangement. Each pattern of signs is calculated forward and reversed, which cancels every term that is odd in the displacements, and several patterns show how much is left of the cross terms between modes. The same signs serve at every temperature. Freezing the atoms is sound between levels that lie far more than a phonon's energy apart, and is rough for closer ones.

The levels are from VASP with r²SCAN+rVV10 at a cutoff of 500 eV. The density is summed at the one wave vector (¼, ¼, ¼) of the supercell, which can split degenerate levels a little, and the wave vectors of the band edges are added with no weight. The weighted point alone sets the Fermi level, so the occupations that VASP prints at the others mean nothing, and the edges are found by counting bands. Only differences from the same supercell at rest are used. A single edge's shift is measured from the cell's mean electrostatic potential, and only the gap's is free of that reference.

### The supercells and their phonons

A displaced supercell samples only the phonons whose waves fit it, so it should be wide in every direction. Among the multiples of the cell of its size, the roundest was taken, and a smaller one to show how much the size matters.

| Supercell | Atoms | Rows, in the cell's vectors | Lengths (Å) | Volume (Å³) |
| --- | --- | --- | --- | --- |
| Main | 74 | 1 −1 0; 1 1 0; 0 0 1 | 10.16, 13.37, 14.03 | 1857 |
| Small | 37 | 1 0 0; 0 1 0; 0 0 1 | 8.12, 8.67, 14.03 | 928 |

The phonons come from PET-MAD, a potential learned from r²SCAN, which is the one meant here unless another is named, by displacements of 0.02 Å at DFT's lattice. Its atoms were first relaxed, and moved by at most 0.152 Å. The modes are then laid on DFT's own positions. The main supercell has 219 modes besides the translations, all real. Their frequencies in THz are:

```
0.67 0.71 0.81 0.83 0.86 0.88 1.08 1.08 1.15 1.17 1.27 1.28 1.32 1.33 1.39 1.40
1.45 1.49 1.52 1.61 1.61 1.63 1.64 1.72 1.73 1.80 1.81 1.85 1.89 1.93 1.98 2.04
2.06 2.10 2.13 2.13 2.17 2.20 2.23 2.25 2.27 2.35 2.37 2.42 2.43 2.45 2.52 2.57
2.58 2.61 2.65 2.71 2.73 2.79 2.81 2.83 2.85 2.90 3.01 3.08 3.10 3.14 3.20 3.20
3.27 3.30 3.35 3.39 3.40 3.43 3.47 3.53 3.56 3.59 3.66 3.66 3.75 3.75 3.86 3.89
3.92 3.93 4.01 4.12 4.13 4.14 4.21 4.26 4.26 4.32 4.35 4.36 4.45 4.49 4.52 4.60
4.66 4.69 4.73 4.83 4.86 5.09 5.11 5.23 5.27 5.34 5.43 5.51 5.53 5.63 5.63 5.76
5.78 5.82 5.88 5.96 6.04 6.06 6.09 6.12 6.13 6.19 6.29 6.31 6.34 6.43 6.50 6.55
6.57 6.60 6.64 6.72 6.76 6.79 6.89 6.90 6.95 7.04 7.05 7.07 7.09 7.17 7.17 7.42
7.42 7.44 7.49 7.53 7.53 7.67 7.68 7.75 7.76 7.82 7.86 7.88 7.93 8.06 8.09 8.15
8.18 8.23 8.25 8.26 8.29 8.36 8.36 8.40 8.44 8.44 8.49 8.68 8.73 8.76 8.77 8.95
9.03 9.09 9.09 9.29 9.30 9.81 9.82 10.11 10.11 10.55 10.69 10.89 10.91 10.97 10.98 11.16
11.18 11.62 11.62 11.64 11.64 12.54 12.57 12.87 12.88 13.03 13.03 13.29 13.32 13.86 13.86 14.80
14.85 15.08 15.08 15.32 15.33 15.42 15.42 15.54 15.54 15.71 15.73
```

A mode of angular frequency ω has the mean square amplitude σ² = (ħ/2ω) coth(ħω/2kT), in coordinates weighted by the square root of the mass. Summed over the modes, that gives each element's root mean square displacement along one axis, in pm:

| T (K) | S | Ca | Se | Hf |
| --- | --- | --- | --- | --- |
| 0 | 5.8 | 5.7 | 5.2 | 3.3 |
| 75 | 7.4 | 7.0 | 8.0 | 4.7 |
| 150 | 9.6 | 9.0 | 10.9 | 6.3 |
| 300 | 13.1 | 12.3 | 15.3 | 8.8 |
| 600 | 18.4 | 17.2 | 21.6 | 12.4 |

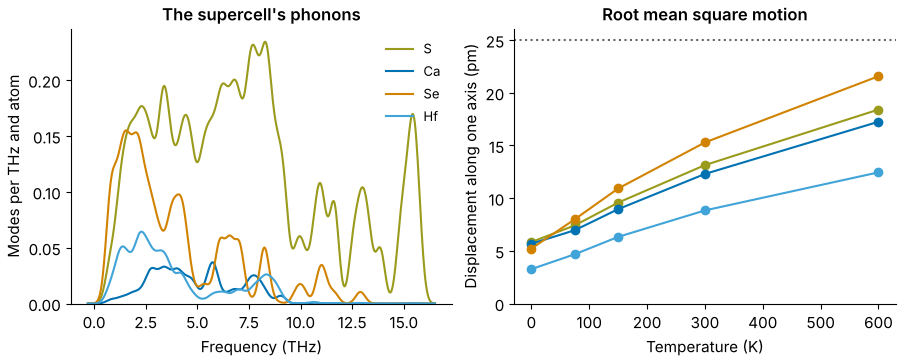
The phonons from which the supercell of 74 atoms is displaced, divided among the elements by their shares of each mode's kinetic energy (left), and each element's harmonic motion (right). Temperatures at which any element passes the dotted line aren't used.

Harmonic motion is taken as a guide only up to 25 pm, and the supercells are displaced as at 0, 300 and 600 K.

### The main supercell, of 74 atoms

At rest its 496 electrons fill 248 bands. VASP's settings, its cycles and its levels round the gap were:

```
ENCUT = 500
EDIFF = 2.2199999999999998e-05
NBANDS = 315
ISMEAR = 0
SIGMA = 0.02
METAGGA = R2SCAN
LUSE_VDW = True
BPARAM = 11.95
CPARAM = 0.0093
ISYM = -1
```

```
       N       E                     dE             d eps       ncg     rms          rms(c)
DAV:   1    -0.979818043046E+03   -0.97982E+03   -0.20502E+01  2145   0.992E+00    0.754E+01
DAV:   2    -0.979551102157E+03    0.26694E+00   -0.23938E+00  2985   0.487E+00    0.640E+01
DAV:   3    -0.981335048032E+03   -0.17839E+01   -0.11414E+01  2520   0.686E+00    0.835E+01
DAV:   4    -0.979265877232E+03    0.20692E+01   -0.63818E+00  2535   0.617E+00    0.816E+00
DAV:   5    -0.979433882725E+03   -0.16801E+00   -0.17747E+00  2610   0.198E+00    0.880E+00
DAV:   6    -0.979438037052E+03   -0.41543E-02   -0.11361E-01  2835   0.962E-01    0.306E+00
DAV:   7    -0.979440061420E+03   -0.20244E-02   -0.15088E-02  2775   0.228E-01    0.946E-01
DAV:   8    -0.979439596099E+03    0.46532E-03   -0.17667E-03  2925   0.106E-01    0.188E+00
DAV:   9    -0.979438248142E+03    0.13480E-02   -0.14880E-03  2625   0.639E-02    0.774E-01
DAV:  10    -0.979437885478E+03    0.36266E-03   -0.97522E-04  2805   0.504E-02    0.364E-01
DAV:  11    -0.979437686684E+03    0.19879E-03   -0.43600E-04  2580   0.352E-02    0.127E-01
DAV:  12    -0.979437670575E+03    0.16109E-04   -0.88461E-05  2070   0.201E-02
   1 F= -.97943767E+03 E0= -.97943767E+03  d E =-.948822E-16
```

```
 k-point     2 :       0.3333    0.3333    0.0000
  band No.  band energies     occupation
    243       2.9468      2.00000
    244       2.9997      2.00000
    245       3.0891      2.00000
    246       3.1208      2.00000
    247       3.1855      2.00000
    248       3.2062      2.00000
    249       4.7433      0.00000
    250       4.7593      0.00000
    251       4.9090      0.00000
    252       5.1093      0.00000
    253       5.1123      0.00000
    254       5.2224      0.00000
 k-point     3 :       0.0000    0.0000   -0.5000
  band No.  band energies     occupation
    243       3.0065      2.00000
    244       3.0078      2.00000
    245       3.0972      2.00000
    246       3.1211      2.00000
    247       3.1686      2.00000
    248       3.1787      2.00000
    249       4.6297      0.00000
    250       4.6865      0.00000
    251       4.7739      0.00000
    252       5.0903      0.00000
    253       5.1177      0.00000
    254       5.2154      0.00000
```

In the supercell's zone the valence edge lies at (0.333, 0.333, 0), and the conduction edge at (0, 0, −0.5). The gap at rest is 4.6297 − 3.2062 = 1.4235 eV, the energy is −979.4377 eV, and the root mean square force 0.011 eV/Å.

Vibrations mix levels that are closer than a phonon's energy, which here reaches 65 meV. So each edge is followed as the mean of a group of levels, cut off at the widest spacing that starts within 65 meV of the edge and ends beyond 35 meV. That is the mean of 2 levels within 0.021 eV for the valence edge, at 3.1959 eV, and the mean of 2 levels within 0.057 eV for the conduction edge, at 4.6581 eV. Their separation at rest is 1.4622 eV, and its change is taken as the gap's shift.

#### Main supercell at 0 K

Pattern 1, forward: 12 cycles, energy −977.9798 eV, root mean square force 0.441 eV/Å.

```
 k-point     2 :       0.3333    0.3333    0.0000
  band No.  band energies     occupation
    243       3.0009      2.00000
    244       3.0303      2.00000
    245       3.1179      2.00000
    246       3.1485      2.00000
    247       3.1849      2.00000
    248       3.2859      2.00000
    249       4.6526      0.00000
    250       4.6991      0.00000
    251       4.7673      0.00000
    252       5.0218      0.00000
    253       5.0617      0.00000
    254       5.1673      0.00000
 k-point     3 :       0.0000    0.0000   -0.5000
  band No.  band energies     occupation
    243       3.0063      2.00000
    244       3.0980      2.00000
    245       3.1284      2.00000
    246       3.1458      2.00000
    247       3.1715      2.00000
    248       3.2679      2.00000
    249       4.5150      0.00000
    250       4.5428      0.00000
    251       4.7107      0.00000
    252       4.9273      0.00000
    253       5.0109      0.00000
    254       5.1251      0.00000
```

Pattern 1, reversed: 12 cycles, energy −978.0237 eV, root mean square force 0.440 eV/Å.

```
 k-point     2 :       0.3333    0.3333    0.0000
  band No.  band energies     occupation
    243       2.9387      2.00000
    244       2.9812      2.00000
    245       3.1035      2.00000
    246       3.1951      2.00000
    247       3.2409      2.00000
    248       3.2523      2.00000
    249       4.6123      0.00000
    250       4.7553      0.00000
    251       4.9030      0.00000
    252       4.9143      0.00000
    253       5.0444      0.00000
    254       5.1521      0.00000
 k-point     3 :       0.0000    0.0000   -0.5000
  band No.  band energies     occupation
    243       2.9515      2.00000
    244       2.9983      2.00000
    245       3.1032      2.00000
    246       3.1537      2.00000
    247       3.2412      2.00000
    248       3.2685      2.00000
    249       4.5683      0.00000
    250       4.7140      0.00000
    251       4.7861      0.00000
    252       4.9269      0.00000
    253       5.0322      0.00000
    254       5.1355      0.00000
```

Pattern 2, forward: 13 cycles, energy −978.0271 eV, root mean square force 0.440 eV/Å.

```
 k-point     2 :       0.3333    0.3333    0.0000
  band No.  band energies     occupation
    243       2.9227      2.00000
    244       3.0185      2.00000
    245       3.1294      2.00000
    246       3.1821      2.00000
    247       3.2382      2.00000
    248       3.3249      2.00000
    249       4.5951      0.00000
    250       4.7313      0.00000
    251       4.9366      0.00000
    252       5.0549      0.00000
    253       5.0941      0.00000
    254       5.1652      0.00000
 k-point     3 :       0.0000    0.0000   -0.5000
  band No.  band energies     occupation
    243       2.9937      2.00000
    244       3.0426      2.00000
    245       3.0852      2.00000
    246       3.1907      2.00000
    247       3.2341      2.00000
    248       3.2849      2.00000
    249       4.4805      0.00000
    250       4.5969      0.00000
    251       4.8809      0.00000
    252       4.9737      0.00000
    253       5.0405      0.00000
    254       5.1279      0.00000
```

Pattern 2, reversed: 12 cycles, energy −977.9722 eV, root mean square force 0.445 eV/Å.

```
 k-point     2 :       0.3333    0.3333    0.0000
  band No.  band energies     occupation
    243       2.9913      2.00000
    244       3.0197      2.00000
    245       3.0522      2.00000
    246       3.0962      2.00000
    247       3.1526      2.00000
    248       3.2254      2.00000
    249       4.5207      0.00000
    250       4.7679      0.00000
    251       4.8669      0.00000
    252       4.9255      0.00000
    253       5.0100      0.00000
    254       5.0901      0.00000
 k-point     3 :       0.0000    0.0000   -0.5000
  band No.  band energies     occupation
    243       2.9989      2.00000
    244       3.0410      2.00000
    245       3.0939      2.00000
    246       3.1156      2.00000
    247       3.1459      2.00000
    248       3.2133      2.00000
    249       4.4220      0.00000
    250       4.7053      0.00000
    251       4.7690      0.00000
    252       4.8990      0.00000
    253       5.0062      0.00000
    254       5.1322      0.00000
```

Pattern 3, forward: 12 cycles, energy −978.0180 eV, root mean square force 0.431 eV/Å.

```
 k-point     2 :       0.3333    0.3333    0.0000
  band No.  band energies     occupation
    243       2.9287      2.00000
    244       3.0244      2.00000
    245       3.0428      2.00000
    246       3.1534      2.00000
    247       3.1969      2.00000
    248       3.2130      2.00000
    249       4.5488      0.00000
    250       4.7173      0.00000
    251       4.9353      0.00000
    252       5.0427      0.00000
    253       5.1146      0.00000
    254       5.1446      0.00000
 k-point     3 :       0.0000    0.0000   -0.5000
  band No.  band energies     occupation
    243       2.9857      2.00000
    244       3.0230      2.00000
    245       3.0837      2.00000
    246       3.1352      2.00000
    247       3.1705      2.00000
    248       3.1798      2.00000
    249       4.5017      0.00000
    250       4.6812      0.00000
    251       4.8361      0.00000
    252       4.9949      0.00000
    253       5.0591      0.00000
    254       5.1122      0.00000
```

Pattern 3, reversed: 12 cycles, energy −977.9919 eV, root mean square force 0.453 eV/Å.

```
 k-point     2 :       0.3333    0.3333    0.0000
  band No.  band energies     occupation
    243       2.9891      2.00000
    244       3.0051      2.00000
    245       3.0876      2.00000
    246       3.1626      2.00000
    247       3.2106      2.00000
    248       3.2489      2.00000
    249       4.4723      0.00000
    250       4.6857      0.00000
    251       4.7864      0.00000
    252       5.0193      0.00000
    253       5.1051      0.00000
    254       5.1852      0.00000
 k-point     3 :       0.0000    0.0000   -0.5000
  band No.  band energies     occupation
    243       3.0031      2.00000
    244       3.0351      2.00000
    245       3.0747      2.00000
    246       3.1391      2.00000
    247       3.2241      2.00000
    248       3.2440      2.00000
    249       4.3339      0.00000
    250       4.5819      0.00000
    251       4.7174      0.00000
    252       5.0267      0.00000
    253       5.0989      0.00000
    254       5.1503      0.00000
```

| Pattern | Separation, forward (eV) | Reversed (eV) | Their mean (eV) | Less that at rest (meV) | Valence edge's shift (meV) | Conduction edge's shift (meV) |
| --- | --- | --- | --- | --- | --- | --- |
| 1 | 1.2935 | 1.3945 | 1.3440 | −118.2 | +45.1 | −73.1 |
| 2 | 1.2572 | 1.3746 | 1.3159 | −146.3 | +39.4 | −106.9 |
| 3 | 1.3865 | 1.2282 | 1.3073 | −154.9 | +21.5 | −133.4 |

The mean shift of the gap is −139.8 meV, with a standard error of 11.1 meV over the 3 patterns.

#### Main supercell at 300 K

Pattern 1, forward: 12 cycles, energy −976.0297 eV, root mean square force 0.570 eV/Å.

```
 k-point     2 :       0.3333    0.3333    0.0000
  band No.  band energies     occupation
    243       3.0024      2.00000
    244       3.0933      2.00000
    245       3.1374      2.00000
    246       3.1943      2.00000
    247       3.2477      2.00000
    248       3.3870      2.00000
    249       4.5874      0.00000
    250       4.6392      0.00000
    251       4.7116      0.00000
    252       4.9603      0.00000
    253       5.0060      0.00000
    254       5.0586      0.00000
 k-point     3 :       0.0000    0.0000   -0.5000
  band No.  band energies     occupation
    243       2.9984      2.00000
    244       3.1245      2.00000
    245       3.1606      2.00000
    246       3.1827      2.00000
    247       3.2512      2.00000
    248       3.4033      2.00000
    249       4.4367      0.00000
    250       4.5050      0.00000
    251       4.6961      0.00000
    252       4.8419      0.00000
    253       4.9254      0.00000
    254       5.0796      0.00000
```

Pattern 1, reversed: 14 cycles, energy −976.2435 eV, root mean square force 0.558 eV/Å.

```
 k-point     2 :       0.3333    0.3333    0.0000
  band No.  band energies     occupation
    243       2.9586      2.00000
    244       3.0510      2.00000
    245       3.1392      2.00000
    246       3.2194      2.00000
    247       3.2972      2.00000
    248       3.3540      2.00000
    249       4.5036      0.00000
    250       4.6700      0.00000
    251       4.8045      0.00000
    252       4.8919      0.00000
    253       4.9530      0.00000
    254       5.0665      0.00000
 k-point     3 :       0.0000    0.0000   -0.5000
  band No.  band energies     occupation
    243       2.9573      2.00000
    244       3.0487      2.00000
    245       3.1362      2.00000
    246       3.1829      2.00000
    247       3.2929      2.00000
    248       3.3718      2.00000
    249       4.4676      0.00000
    250       4.6423      0.00000
    251       4.7962      0.00000
    252       4.8046      0.00000
    253       4.9133      0.00000
    254       5.0038      0.00000
```

Pattern 2, forward: 12 cycles, energy −976.2106 eV, root mean square force 0.543 eV/Å.

```
 k-point     2 :       0.3333    0.3333    0.0000
  band No.  band energies     occupation
    243       2.9431      2.00000
    244       3.0237      2.00000
    245       3.1608      2.00000
    246       3.2718      2.00000
    247       3.2901      2.00000
    248       3.4098      2.00000
    249       4.4380      0.00000
    250       4.7148      0.00000
    251       4.9104      0.00000
    252       4.9874      0.00000
    253       5.0623      0.00000
    254       5.1393      0.00000
 k-point     3 :       0.0000    0.0000   -0.5000
  band No.  band energies     occupation
    243       3.0286      2.00000
    244       3.0793      2.00000
    245       3.1152      2.00000
    246       3.2572      2.00000
    247       3.3078      2.00000
    248       3.3748      2.00000
    249       4.3806      0.00000
    250       4.5998      0.00000
    251       4.8891      0.00000
    252       4.9118      0.00000
    253       4.9769      0.00000
    254       5.0634      0.00000
```

Pattern 2, reversed: 12 cycles, energy −976.0298 eV, root mean square force 0.583 eV/Å.

```
 k-point     2 :       0.3333    0.3333    0.0000
  band No.  band energies     occupation
    243       2.9946      2.00000
    244       3.0749      2.00000
    245       3.1028      2.00000
    246       3.1520      2.00000
    247       3.2027      2.00000
    248       3.2955      2.00000
    249       4.3955      0.00000
    250       4.6759      0.00000
    251       4.7562      0.00000
    252       4.7907      0.00000
    253       4.8520      0.00000
    254       4.9715      0.00000
 k-point     3 :       0.0000    0.0000   -0.5000
  band No.  band energies     occupation
    243       3.0507      2.00000
    244       3.0755      2.00000
    245       3.1226      2.00000
    246       3.1662      2.00000
    247       3.2072      2.00000
    248       3.3048      2.00000
    249       4.2870      0.00000
    250       4.6051      0.00000
    251       4.7009      0.00000
    252       4.7671      0.00000
    253       4.8838      0.00000
    254       4.9754      0.00000
```

Pattern 3, forward: 12 cycles, energy −976.0683 eV, root mean square force 0.553 eV/Å.

```
 k-point     2 :       0.3333    0.3333    0.0000
  band No.  band energies     occupation
    243       2.9653      2.00000
    244       3.0135      2.00000
    245       3.0756      2.00000
    246       3.1959      2.00000
    247       3.2622      2.00000
    248       3.2801      2.00000
    249       4.4534      0.00000
    250       4.5650      0.00000
    251       4.8831      0.00000
    252       4.9333      0.00000
    253       5.0231      0.00000
    254       5.0640      0.00000
 k-point     3 :       0.0000    0.0000   -0.5000
  band No.  band energies     occupation
    243       2.9881      2.00000
    244       3.0576      2.00000
    245       3.0848      2.00000
    246       3.1532      2.00000
    247       3.2277      2.00000
    248       3.2625      2.00000
    249       4.4237      0.00000
    250       4.5553      0.00000
    251       4.7769      0.00000
    252       4.8620      0.00000
    253       4.9298      0.00000
    254       5.0008      0.00000
```

Pattern 3, reversed: 15 cycles, energy −976.1517 eV, root mean square force 0.567 eV/Å.

```
 k-point     2 :       0.3333    0.3333    0.0000
  band No.  band energies     occupation
    243       2.9975      2.00000
    244       3.0472      2.00000
    245       3.0796      2.00000
    246       3.1696      2.00000
    247       3.2370      2.00000
    248       3.3113      2.00000
    249       4.2758      0.00000
    250       4.5413      0.00000
    251       4.7639      0.00000
    252       4.9114      0.00000
    253       4.9788      0.00000
    254       5.1123      0.00000
 k-point     3 :       0.0000    0.0000   -0.5000
  band No.  band energies     occupation
    243       2.9796      2.00000
    244       3.0430      2.00000
    245       3.0604      2.00000
    246       3.1439      2.00000
    247       3.2453      2.00000
    248       3.3208      2.00000
    249       4.1704      0.00000
    250       4.4749      0.00000
    251       4.6658      0.00000
    252       4.9050      0.00000
    253       4.9881      0.00000
    254       5.0546      0.00000
```

| Pattern | Separation, forward (eV) | Reversed (eV) | Their mean (eV) | Less that at rest (meV) | Valence edge's shift (meV) | Conduction edge's shift (meV) |
| --- | --- | --- | --- | --- | --- | --- |
| 1 | 1.1535 | 1.2293 | 1.1914 | −270.8 | +125.6 | −145.2 |
| 2 | 1.1402 | 1.1969 | 1.1686 | −293.6 | +103.7 | −190.0 |
| 3 | 1.2183 | 1.0485 | 1.1334 | −328.8 | +76.8 | −252.0 |

The mean shift of the gap is −297.8 meV, with a standard error of 16.9 meV over the 3 patterns.

#### Main supercell at 600 K

Pattern 1, forward: 12 cycles, energy −972.9412 eV, root mean square force 0.780 eV/Å.

```
 k-point     2 :       0.3333    0.3333    0.0000
  band No.  band energies     occupation
    243       3.0802      2.00000
    244       3.1339      2.00000
    245       3.2234      2.00000
    246       3.2608      2.00000
    247       3.3355      2.00000
    248       3.4903      2.00000
    249       4.4070      0.00000
    250       4.5415      0.00000
    251       4.6466      0.00000
    252       4.8706      0.00000
    253       4.9136      0.00000
    254       4.9738      0.00000
 k-point     3 :       0.0000    0.0000   -0.5000
  band No.  band energies     occupation
    243       3.0146      2.00000
    244       3.1416      2.00000
    245       3.2141      2.00000
    246       3.2851      2.00000
    247       3.3318      2.00000
    248       3.5333      2.00000
    249       4.2805      0.00000
    250       4.4307      0.00000
    251       4.6283      0.00000
    252       4.7516      0.00000
    253       4.8367      0.00000
    254       4.9757      0.00000
```

Pattern 1, reversed: 12 cycles, energy −973.5089 eV, root mean square force 0.752 eV/Å.

```
 k-point     2 :       0.3333    0.3333    0.0000
  band No.  band energies     occupation
    243       3.0101      2.00000
    244       3.1231      2.00000
    245       3.1809      2.00000
    246       3.2572      2.00000
    247       3.3571      2.00000
    248       3.4476      2.00000
    249       4.3785      0.00000
    250       4.5959      0.00000
    251       4.6675      0.00000
    252       4.8257      0.00000
    253       4.8603      0.00000
    254       4.9427      0.00000
 k-point     3 :       0.0000    0.0000   -0.5000
  band No.  band energies     occupation
    243       3.0095      2.00000
    244       3.1063      2.00000
    245       3.1705      2.00000
    246       3.2293      2.00000
    247       3.3594      2.00000
    248       3.4671      2.00000
    249       4.3557      0.00000
    250       4.5657      0.00000
    251       4.6627      0.00000
    252       4.7721      0.00000
    253       4.8104      0.00000
    254       4.8785      0.00000
```

Pattern 2, forward: 12 cycles, energy −973.4129 eV, root mean square force 0.718 eV/Å.

```
 k-point     2 :       0.3333    0.3333    0.0000
  band No.  band energies     occupation
    243       3.0056      2.00000
    244       3.0468      2.00000
    245       3.2183      2.00000
    246       3.3254      2.00000
    247       3.3764      2.00000
    248       3.5036      2.00000
    249       4.2687      0.00000
    250       4.6407      0.00000
    251       4.8230      0.00000
    252       4.8978      0.00000
    253       4.9808      0.00000
    254       5.0211      0.00000
 k-point     3 :       0.0000    0.0000   -0.5000
  band No.  band energies     occupation
    243       3.0705      2.00000
    244       3.1137      2.00000
    245       3.1999      2.00000
    246       3.3185      2.00000
    247       3.3936      2.00000
    248       3.4797      2.00000
    249       4.2583      0.00000
    250       4.5334      0.00000
    251       4.8128      0.00000
    252       4.8181      0.00000
    253       4.8516      0.00000
    254       4.9399      0.00000
```

Pattern 2, reversed: 12 cycles, energy −972.9598 eV, root mean square force 0.811 eV/Å.

```
 k-point     2 :       0.3333    0.3333    0.0000
  band No.  band energies     occupation
    243       3.0236      2.00000
    244       3.1132      2.00000
    245       3.1704      2.00000
    246       3.2067      2.00000
    247       3.3115      2.00000
    248       3.3769      2.00000
    249       4.2517      0.00000
    250       4.5249      0.00000
    251       4.6029      0.00000
    252       4.6544      0.00000
    253       4.6960      0.00000
    254       4.8447      0.00000
 k-point     3 :       0.0000    0.0000   -0.5000
  band No.  band energies     occupation
    243       3.0864      2.00000
    244       3.1006      2.00000
    245       3.1740      2.00000
    246       3.2176      2.00000
    247       3.3198      2.00000
    248       3.3931      2.00000
    249       4.1396      0.00000
    250       4.4427      0.00000
    251       4.5789      0.00000
    252       4.6458      0.00000
    253       4.7305      0.00000
    254       4.8149      0.00000
```

Pattern 3, forward: 13 cycles, energy −973.0369 eV, root mean square force 0.742 eV/Å.

```
 k-point     2 :       0.3333    0.3333    0.0000
  band No.  band energies     occupation
    243       2.9995      2.00000
    244       3.0564      2.00000
    245       3.1230      2.00000
    246       3.2347      2.00000
    247       3.3276      2.00000
    248       3.3674      2.00000
    249       4.3416      0.00000
    250       4.4329      0.00000
    251       4.7306      0.00000
    252       4.8140      0.00000
    253       4.8955      0.00000
    254       4.9459      0.00000
 k-point     3 :       0.0000    0.0000   -0.5000
  band No.  band energies     occupation
    243       3.0197      2.00000
    244       3.0915      2.00000
    245       3.1163      2.00000
    246       3.2089      2.00000
    247       3.2787      2.00000
    248       3.3359      2.00000
    249       4.3231      0.00000
    250       4.4175      0.00000
    251       4.6704      0.00000
    252       4.7371      0.00000
    253       4.7900      0.00000
    254       4.8658      0.00000
```

Pattern 3, reversed: 12 cycles, energy −973.2727 eV, root mean square force 0.758 eV/Å.

```
 k-point     2 :       0.3333    0.3333    0.0000
  band No.  band energies     occupation
    243       3.0197      2.00000
    244       3.0663      2.00000
    245       3.1300      2.00000
    246       3.1843      2.00000
    247       3.2811      2.00000
    248       3.3593      2.00000
    249       4.0680      0.00000
    250       4.3805      0.00000
    251       4.6769      0.00000
    252       4.7614      0.00000
    253       4.8431      0.00000
    254       4.9468      0.00000
 k-point     3 :       0.0000    0.0000   -0.5000
  band No.  band energies     occupation
    243       2.9841      2.00000
    244       3.0458      2.00000
    245       3.1196      2.00000
    246       3.1520      2.00000
    247       3.2739      2.00000
    248       3.3759      2.00000
    249       3.9758      0.00000
    250       4.3440      0.00000
    251       4.5723      0.00000
    252       4.7472      0.00000
    253       4.8486      0.00000
    254       4.9221      0.00000
```

| Pattern | Separation, forward (eV) | Reversed (eV) | Their mean (eV) | Less that at rest (meV) | Valence edge's shift (meV) | Conduction edge's shift (meV) |
| --- | --- | --- | --- | --- | --- | --- |
| 1 | 0.9427 | 1.0583 | 1.0005 | −461.7 | +211.8 | −250.0 |
| 2 | 0.9559 | 0.9470 | 0.9514 | −510.8 | +196.3 | −314.6 |
| 3 | 1.0228 | 0.8397 | 0.9313 | −531.0 | +138.0 | −393.0 |

The mean shift of the gap is −501.2 meV, with a standard error of 20.6 meV over the 3 patterns.

### The small supercell, of 37 atoms

At rest its 248 electrons fill 124 bands. VASP's settings, its cycles and its levels round the gap were:

```
ENCUT = 500
EDIFF = 1.1099999999999999e-05
NBANDS = 158
ISMEAR = 0
SIGMA = 0.02
METAGGA = R2SCAN
LUSE_VDW = True
BPARAM = 11.95
CPARAM = 0.0093
ISYM = -1
```

```
       N       E                     dE             d eps       ncg     rms          rms(c)
DAV:   1    -0.489539140221E+03   -0.48954E+03   -0.96039E+00  1140   0.906E+00    0.553E+01
DAV:   2    -0.489493925440E+03    0.45215E-01   -0.64025E-01  1605   0.326E+00    0.439E+01
DAV:   3    -0.489640818823E+03   -0.14689E+00   -0.14522E+00  1440   0.320E+00    0.330E+01
DAV:   4    -0.489459490672E+03    0.18133E+00   -0.63319E-01  1455   0.240E+00    0.386E+00
DAV:   5    -0.489469469783E+03   -0.99791E-02   -0.13012E-01  1170   0.730E-01    0.147E+00
DAV:   6    -0.489469090130E+03    0.37965E-03   -0.57584E-03  1485   0.327E-01    0.264E-01
DAV:   7    -0.489469155664E+03   -0.65534E-04   -0.11497E-03  1260   0.855E-02    0.602E-02
DAV:   8    -0.489469144311E+03    0.11354E-04   -0.70543E-05  1350   0.339E-02    0.164E-01
DAV:   9    -0.489469149906E+03   -0.55950E-05   -0.15441E-05   765   0.122E-02    0.124E-02
DAV:  10    -0.489469150430E+03   -0.52389E-06   -0.38267E-06   630   0.964E-03    0.590E-03
DAV:  11    -0.489469150476E+03   -0.46006E-07   -0.15331E-06   630   0.834E-03    0.237E-03
DAV:  12    -0.489469150435E+03    0.40447E-07   -0.74021E-07   630   0.555E-03
   1 F= -.48946915E+03 E0= -.48946915E+03  d E =-.236916E-76
```

```
 k-point     2 :       0.3333    0.0000    0.0000
  band No.  band energies     occupation
    119       2.7151      2.00000
    120       2.7652      2.00000
    121       2.8580      2.00000
    122       2.9956      2.00000
    123       3.0892      2.00000
    124       3.2013      2.00000
    125       4.7564      0.00000
    126       5.1078      0.00000
    127       5.2238      0.00000
    128       5.2549      0.00000
    129       5.4136      0.00000
    130       5.5314      0.00000
 k-point     3 :       0.0000    0.0000   -0.5000
  band No.  band energies     occupation
    119       2.5704      2.00000
    120       2.7218      2.00000
    121       2.9320      2.00000
    122       3.0073      2.00000
    123       3.0958      2.00000
    124       3.1703      2.00000
    125       4.6439      0.00000
    126       5.0978      0.00000
    127       5.2204      0.00000
    128       5.2916      0.00000
    129       5.3187      0.00000
    130       5.3528      0.00000
```

In the supercell's zone the valence edge lies at (0.333, 0, 0), and the conduction edge at (0, 0, −0.5). The gap at rest is 4.6439 − 3.2013 = 1.4426 eV, the energy is −489.4692 eV, and the root mean square force 0.072 eV/Å.

Vibrations mix levels that are closer than a phonon's energy, which here reaches 65 meV. So each edge is followed as the mean of a group of levels, cut off at the widest spacing that starts within 65 meV of the edge and ends beyond 35 meV. That is one level for the valence edge, at 3.2013 eV, and one level for the conduction edge, at 4.6439 eV. Their separation at rest is 1.4426 eV, and its change is taken as the gap's shift.

#### Small supercell at 300 K

Pattern 1, forward: 12 cycles, energy −487.9157 eV, root mean square force 0.541 eV/Å.

```
 k-point     2 :       0.3333    0.0000    0.0000
  band No.  band energies     occupation
    119       2.6743      2.00000
    120       2.8602      2.00000
    121       2.8928      2.00000
    122       2.9918      2.00000
    123       3.0128      2.00000
    124       3.1256      2.00000
    125       4.3620      0.00000
    126       4.9384      0.00000
    127       5.0225      0.00000
    128       5.1298      0.00000
    129       5.2396      0.00000
    130       5.3148      0.00000
 k-point     3 :       0.0000    0.0000   -0.5000
  band No.  band energies     occupation
    119       2.6325      2.00000
    120       2.8208      2.00000
    121       2.8616      2.00000
    122       2.9891      2.00000
    123       3.0579      2.00000
    124       3.0972      2.00000
    125       4.3658      0.00000
    126       4.9166      0.00000
    127       5.0133      0.00000
    128       5.0676      0.00000
    129       5.1874      0.00000
    130       5.2198      0.00000
```

Pattern 1, reversed: 12 cycles, energy −487.7968 eV, root mean square force 0.581 eV/Å.

```
 k-point     2 :       0.3333    0.0000    0.0000
  band No.  band energies     occupation
    119       2.8380      2.00000
    120       2.8436      2.00000
    121       2.9199      2.00000
    122       3.0842      2.00000
    123       3.2982      2.00000
    124       3.3723      2.00000
    125       4.7643      0.00000
    126       4.8638      0.00000
    127       5.0758      0.00000
    128       5.2923      0.00000
    129       5.3534      0.00000
    130       5.5162      0.00000
 k-point     3 :       0.0000    0.0000   -0.5000
  band No.  band energies     occupation
    119       2.7528      2.00000
    120       2.8276      2.00000
    121       2.9386      2.00000
    122       3.1421      2.00000
    123       3.2737      2.00000
    124       3.3428      2.00000
    125       4.4406      0.00000
    126       4.8500      0.00000
    127       4.9183      0.00000
    128       5.0336      0.00000
    129       5.3050      0.00000
    130       5.4598      0.00000
```

Pattern 2, forward: 12 cycles, energy −487.7922 eV, root mean square force 0.531 eV/Å.

```
 k-point     2 :       0.3333    0.0000    0.0000
  band No.  band energies     occupation
    119       2.7149      2.00000
    120       2.8029      2.00000
    121       2.8619      2.00000
    122       2.9507      2.00000
    123       3.0766      2.00000
    124       3.4085      1.99997
    125       4.6047      0.00000
    126       4.9773      0.00000
    127       5.1098      0.00000
    128       5.2227      0.00000
    129       5.2722      0.00000
    130       5.3754      0.00000
 k-point     3 :       0.0000    0.0000   -0.5000
  band No.  band energies     occupation
    119       2.6172      2.00000
    120       2.8282      2.00000
    121       2.8774      2.00000
    122       3.0353      2.00000
    123       3.1047      2.00000
    124       3.3535      2.00000
    125       4.5301      0.00000
    126       4.9144      0.00000
    127       5.0228      0.00000
    128       5.1359      0.00000
    129       5.2144      0.00000
    130       5.2764      0.00000
```

Pattern 2, reversed: 12 cycles, energy −487.8344 eV, root mean square force 0.624 eV/Å.

```
 k-point     2 :       0.3333    0.0000    0.0000
  band No.  band energies     occupation
    119       2.7310      2.00000
    120       2.8023      2.00000
    121       2.9100      2.00000
    122       3.0511      2.00000
    123       3.1086      2.00000
    124       3.2691      2.00000
    125       4.6679      0.00000
    126       4.8031      0.00000
    127       5.0835      0.00000
    128       5.1702      0.00000
    129       5.1919      0.00000
    130       5.4017      0.00000
 k-point     3 :       0.0000    0.0000   -0.5000
  band No.  band energies     occupation
    119       2.5701      2.00000
    120       2.7224      2.00000
    121       2.9177      2.00000
    122       3.0756      2.00000
    123       3.0859      2.00000
    124       3.2617      2.00000
    125       4.5755      0.00000
    126       4.9403      0.00000
    127       5.0095      0.00000
    128       5.0702      0.00000
    129       5.2063      0.00000
    130       5.2728      0.00000
```

| Pattern | Separation, forward (eV) | Reversed (eV) | Their mean (eV) | Less that at rest (meV) | Valence edge's shift (meV) | Conduction edge's shift (meV) |
| --- | --- | --- | --- | --- | --- | --- |
| 1 | 1.2402 | 1.0683 | 1.1542 | −288.4 | +47.6 | −240.7 |
| 2 | 1.1216 | 1.3064 | 1.2140 | −228.6 | +137.5 | −91.1 |

The mean shift of the gap is −258.5 meV, with a standard error of 29.9 meV over the 2 patterns.

### Wider groups of levels

Displacements also make the edge's levels repel those a little further out. That narrows the gap in the real crystal too, but a supercell holds only a few of those levels, and one that happens to lie close can push far too hard. In a flat band the outermost level is also just that of the site which the displacements favour most. The mean of a wider group, cut off at the widest spacing between 0.15 and 0.35 eV from the edge, has none of these effects among its own levels, real or not, though it keeps those with deeper ones, and may take in other bands that move differently. Its difference from the edge's own shift is counted as an error. In the main supercell the wide groups have 4 and 3 of the valence and conduction levels, whose means lie 1.5463 eV apart at rest. In the small supercell the wide groups have 3 and 1 of the valence and conduction levels, whose means lie 1.5485 eV apart at rest.

| Supercell | T (K) | Pattern | Separation, forward (eV) | Reversed (eV) | Their mean less that at rest (meV) |
| --- | --- | --- | --- | --- | --- |
| Main | 0 | 1 | 1.4052 | 1.4915 | −97.9 |
| Main | 0 | 2 | 1.4341 | 1.5005 | −79.0 |
| Main | 0 | 3 | 1.5215 | 1.3670 | −102.1 |
| Main | 300 | 1 | 1.3043 | 1.3829 | −202.7 |
| Main | 300 | 2 | 1.3400 | 1.3427 | −204.9 |
| Main | 300 | 3 | 1.3819 | 1.2377 | −236.5 |
| Main | 600 | 1 | 1.1190 | 1.2173 | −378.1 |
| Main | 600 | 2 | 1.1789 | 1.1207 | −396.5 |
| Main | 600 | 3 | 1.2072 | 1.0587 | −413.4 |
| Small | 300 | 1 | 1.3224 | 1.1890 | −292.8 |
| Small | 300 | 2 | 1.3848 | 1.4326 | −139.8 |

### The amplitudes against DFT's forces

The displaced supercells also test the amplitudes. DFT's forces F do the work W = −F·u against the displacements u, which for harmonic motion is twice the energy E above rest. So 2E − W/2 is the quadratic part of DFT's energy, which should equal the potential's harmonic energy, and W/2 − E is the quartic part.

| T (K) | Pattern | Potential's harmonic energy (eV) | E, mean of the pair (eV) | W, mean of the pair (eV) | Quadratic part (eV) | Quartic part (eV) |
| --- | --- | --- | --- | --- | --- | --- |
| 0 | 1 | 1.385 | 1.436 | 2.885 | 1.429 | 0.007 |
| 0 | 2 | 1.385 | 1.438 | 2.880 | 1.436 | 0.002 |
| 0 | 3 | 1.385 | 1.433 | 2.870 | 1.431 | 0.002 |
| 300 | 1 | 3.134 | 3.301 | 6.684 | 3.260 | 0.041 |
| 300 | 2 | 3.134 | 3.317 | 6.707 | 3.281 | 0.036 |
| 300 | 3 | 3.134 | 3.328 | 6.735 | 3.288 | 0.040 |
| 600 | 1 | 5.819 | 6.213 | 12.703 | 6.074 | 0.139 |
| 600 | 2 | 5.819 | 6.251 | 12.801 | 6.102 | 0.149 |
| 600 | 3 | 5.819 | 6.283 | 12.846 | 6.143 | 0.140 |

The mean work over twice the potential's mean harmonic energy is r = 1.039 at 0 K, r = 1.070 at 300 K and r = 1.098 at 600 K. A ratio above 1, from either part, means that DFT's own amplitudes would be smaller. Their squares, and with them the shift, go as 1/√r at 0 K and nearer to 1/r when warm.

### Polar waves longer than the supercell

A periodic supercell holds no wave longer than itself, and so misses the long-range field of those longitudinal optical phonons, which binds a free electron and a free hole. That part is added by Fröhlich's model, to lowest order, over a sphere of wave vectors with the volume of the supercell's zone. Its radius is q = (6π²/1857)^(1/3) = 0.3171 Å⁻¹. A phonon of energy ħω and strength s moves an edge of mass m into the gap by s (e²k/π) [(n + 1) arctan(q/k) + (n/2) ln|(q − k)/(q + k)|], where k = √(2mω/ħ), n is its Bose occupation and e² = 14.400 eV Å. The second term, for absorption, works against the first, so this part need not grow on warming. Its singularity at q = k is rounded off over a tenth of k.

The phonons and strengths are the poles of the inverse of the direction-averaged permittivity, from this structure's Born charges, modes at Γ and electronic permittivity, ε∞ = 5.805. Those three are taken from the calculation of the permittivity and Born charges, by perturbation theory and finite displacements. The strengths add up to 0.0412, which is 1/ε∞ less the inverse of the static permittivity. The bands' curvatures are second differences of VASP's r²SCAN levels in the relaxed structure, at each edge and 0.05 Å⁻¹ to either side of it:

| Inverse mass (1/mₑ) | Along x | Along y | Along z |
| --- | --- | --- | --- |
| Holes | 0.052 | 0.047 | 0.079 |
| Electrons | 0.619 | 0.714 | 0.294 |

The masses are the inverses of these, and are capped at 50 electron masses. An inverse mass under 0.1 means that the level moves by under 1 meV over that step, or the wrong way, so it shows little more than that the band is flat there. The formula is averaged over 400 directions d, along each of which the inverse mass is the sum of d²/m over x, y and z.

| Phonon (meV) | Strength s | Hole at 0 K (meV) | Electron at 0 K (meV) | Hole at 300 K (meV) | Electron at 300 K (meV) | Hole at 600 K (meV) | Electron at 600 K (meV) |
| --- | --- | --- | --- | --- | --- | --- | --- |
| 2.91 | 0.0004 | 0.2 | 0.1 | 1.6 | 0.8 | 3.0 | 1.6 |
| 4.31 | 0.0009 | 0.7 | 0.3 | 3.0 | 1.7 | 5.4 | 3.2 |
| 4.82 | 0.0001 | 0.1 | 0.0 | 0.3 | 0.2 | 0.6 | 0.4 |
| 5.30 | 0.0001 | 0.1 | 0.0 | 0.4 | 0.2 | 0.6 | 0.4 |
| 5.65 | 0.0002 | 0.2 | 0.1 | 0.6 | 0.4 | 1.0 | 0.7 |
| 5.78 | 0.0002 | 0.2 | 0.1 | 0.6 | 0.4 | 1.0 | 0.7 |
| 6.14 | 0.0008 | 0.6 | 0.3 | 1.7 | 1.1 | 2.9 | 2.1 |
| 6.60 | 0.0004 | 0.3 | 0.2 | 0.9 | 0.6 | 1.4 | 1.1 |
| 6.78 | 0.0003 | 0.3 | 0.1 | 0.7 | 0.5 | 1.1 | 0.9 |
| 7.09 | 0.0001 | 0.1 | 0.1 | 0.3 | 0.2 | 0.4 | 0.4 |
| 7.29 | 0.0006 | 0.5 | 0.2 | 1.1 | 0.8 | 1.7 | 1.4 |
| 7.68 | 0.0001 | 0.1 | 0.1 | 0.2 | 0.2 | 0.4 | 0.3 |
| 8.20 | 0.0004 | 0.4 | 0.2 | 0.7 | 0.6 | 1.1 | 1.1 |
| 8.61 | 0.0003 | 0.3 | 0.1 | 0.5 | 0.4 | 0.8 | 0.7 |
| 9.13 | 0.0002 | 0.2 | 0.1 | 0.3 | 0.3 | 0.4 | 0.5 |
| 9.25 | 0.0002 | 0.2 | 0.1 | 0.3 | 0.3 | 0.4 | 0.5 |
| 9.76 | 0.0001 | 0.1 | 0.1 | 0.2 | 0.2 | 0.3 | 0.3 |
| 10.19 | 0.0002 | 0.2 | 0.1 | 0.3 | 0.3 | 0.3 | 0.4 |
| 10.38 | 0.0003 | 0.3 | 0.1 | 0.3 | 0.3 | 0.4 | 0.6 |
| 10.48 | 0.0004 | 0.4 | 0.2 | 0.5 | 0.4 | 0.6 | 0.8 |
| 10.96 | 0.0004 | 0.4 | 0.2 | 0.4 | 0.4 | 0.5 | 0.8 |
| 11.45 | 0.0004 | 0.4 | 0.2 | 0.4 | 0.4 | 0.4 | 0.7 |
| 11.68 | 0.0001 | 0.1 | 0.1 | 0.1 | 0.1 | 0.1 | 0.3 |
| 11.90 | 0.0004 | 0.4 | 0.2 | 0.4 | 0.5 | 0.4 | 0.8 |
| 12.61 | 0.0007 | 0.7 | 0.3 | 0.7 | 0.8 | 0.6 | 1.3 |
| 12.94 | 0.0004 | 0.4 | 0.2 | 0.3 | 0.4 | 0.3 | 0.7 |
| 13.40 | 0.0004 | 0.4 | 0.2 | 0.3 | 0.4 | 0.2 | 0.7 |
| 13.71 | 0.0011 | 1.1 | 0.5 | 0.9 | 1.2 | 0.6 | 2.0 |
| 14.21 | 0.0003 | 0.3 | 0.2 | 0.3 | 0.4 | 0.1 | 0.6 |
| 14.42 | 0.0004 | 0.4 | 0.2 | 0.3 | 0.4 | 0.1 | 0.7 |
| 14.77 | 0.0002 | 0.2 | 0.1 | 0.1 | 0.2 | 0.0 | 0.3 |
| 14.95 | 0.0006 | 0.6 | 0.3 | 0.4 | 0.6 | 0.1 | 1.0 |
| 15.68 | 0.0012 | 1.3 | 0.6 | 0.7 | 1.2 | 0.0 | 2.0 |
| 16.28 | 0.0003 | 0.3 | 0.2 | 0.2 | 0.3 | 0.0 | 0.5 |
| 16.87 | 0.0003 | 0.4 | 0.2 | 0.2 | 0.3 | −0.1 | 0.6 |
| 17.00 | 0.0001 | 0.1 | 0.1 | 0.1 | 0.1 | 0.0 | 0.2 |
| 18.33 | 0.0004 | 0.4 | 0.2 | 0.2 | 0.3 | −0.2 | 0.5 |
| 18.69 | 0.0001 | 0.1 | 0.1 | 0.0 | 0.1 | −0.1 | 0.2 |
| 18.89 | 0.0002 | 0.2 | 0.1 | 0.1 | 0.2 | −0.1 | 0.3 |
| 20.33 | 0.0008 | 0.9 | 0.5 | 0.3 | 0.7 | −0.5 | 1.2 |
| 23.24 | 0.0003 | 0.3 | 0.2 | 0.2 | 0.3 | −0.1 | 0.4 |
| 23.52 | 0.0008 | 0.9 | 0.5 | 0.4 | 0.7 | −0.4 | 1.1 |
| 24.49 | 0.0002 | 0.2 | 0.1 | 0.1 | 0.2 | −0.1 | 0.2 |
| 24.93 | 0.0001 | 0.2 | 0.1 | 0.1 | 0.1 | 0.0 | 0.2 |
| 25.20 | 0.0004 | 0.5 | 0.3 | 0.3 | 0.4 | −0.1 | 0.6 |
| 25.86 | 0.0006 | 0.7 | 0.4 | 0.4 | 0.5 | −0.1 | 0.8 |
| 26.80 | 0.0017 | 2.0 | 1.1 | 1.2 | 1.5 | −0.3 | 2.2 |
| 27.54 | 0.0001 | 0.2 | 0.1 | 0.1 | 0.1 | 0.0 | 0.2 |
| 27.81 | 0.0001 | 0.1 | 0.1 | 0.1 | 0.1 | 0.0 | 0.2 |
| 27.94 | 0.0009 | 1.1 | 0.6 | 0.7 | 0.8 | 0.0 | 1.2 |
| 28.25 | 0.0003 | 0.3 | 0.2 | 0.2 | 0.2 | 0.0 | 0.3 |
| 28.67 | 0.0002 | 0.2 | 0.1 | 0.1 | 0.1 | 0.0 | 0.2 |
| 28.94 | 0.0011 | 1.3 | 0.7 | 0.9 | 1.0 | 0.1 | 1.4 |
| 29.42 | 0.0013 | 1.6 | 0.9 | 1.1 | 1.2 | 0.1 | 1.7 |
| 30.06 | 0.0004 | 0.5 | 0.3 | 0.3 | 0.3 | 0.1 | 0.5 |
| 30.27 | 0.0008 | 1.0 | 0.6 | 0.7 | 0.7 | 0.1 | 1.0 |
| 31.30 | 0.0002 | 0.3 | 0.1 | 0.2 | 0.2 | 0.1 | 0.3 |
| 32.15 | 0.0008 | 0.9 | 0.5 | 0.7 | 0.7 | 0.3 | 0.9 |
| 32.66 | 0.0006 | 0.7 | 0.4 | 0.6 | 0.5 | 0.2 | 0.7 |
| 32.90 | 0.0003 | 0.4 | 0.2 | 0.3 | 0.3 | 0.1 | 0.4 |
| 33.53 | 0.0004 | 0.5 | 0.3 | 0.4 | 0.3 | 0.2 | 0.4 |
| 33.78 | 0.0008 | 1.0 | 0.6 | 0.8 | 0.7 | 0.4 | 1.0 |
| 34.41 | 0.0005 | 0.7 | 0.4 | 0.5 | 0.5 | 0.3 | 0.6 |
| 34.58 | 0.0017 | 2.1 | 1.2 | 1.7 | 1.5 | 0.9 | 2.0 |
| 34.82 | 0.0003 | 0.4 | 0.2 | 0.3 | 0.3 | 0.2 | 0.4 |
| 35.10 | 0.0004 | 0.4 | 0.3 | 0.4 | 0.3 | 0.2 | 0.4 |
| 35.55 | 0.0015 | 1.9 | 1.1 | 1.5 | 1.3 | 0.8 | 1.8 |
| 35.91 | 0.0005 | 0.6 | 0.3 | 0.5 | 0.4 | 0.3 | 0.5 |
| 36.71 | 0.0008 | 1.0 | 0.6 | 0.8 | 0.7 | 0.5 | 0.9 |
| 37.83 | 0.0025 | 3.1 | 1.8 | 2.6 | 2.2 | 1.7 | 2.9 |
| 38.74 | 0.0007 | 0.8 | 0.5 | 0.7 | 0.6 | 0.5 | 0.7 |
| 39.06 | 0.0020 | 2.5 | 1.5 | 2.2 | 1.7 | 1.4 | 2.3 |
| 40.99 | 0.0001 | 0.2 | 0.1 | 0.1 | 0.1 | 0.1 | 0.1 |
| 44.45 | 0.0005 | 0.7 | 0.4 | 0.6 | 0.5 | 0.5 | 0.6 |
| 44.51 | 0.0008 | 1.0 | 0.6 | 0.9 | 0.7 | 0.7 | 0.8 |
| 45.24 | 0.0002 | 0.2 | 0.1 | 0.2 | 0.1 | 0.1 | 0.2 |
| 47.70 | 0.0001 | 0.2 | 0.1 | 0.2 | 0.1 | 0.1 | 0.1 |
| 55.11 | 0.0002 | 0.3 | 0.2 | 0.3 | 0.2 | 0.2 | 0.2 |
| 56.97 | 0.0003 | 0.4 | 0.2 | 0.4 | 0.3 | 0.3 | 0.3 |
| 64.12 | 0.0001 | 0.1 | 0.1 | 0.1 | 0.1 | 0.1 | 0.1 |
| Sum | 0.0412 | 46.2 | 25.1 | 44.4 | 41.5 | 36.0 | 64.3 |

Both edges move into the gap, so its shift is minus their sum. A band isn't parabolic over the whole sphere, so the sum is repeated with every mass halved and doubled, and the larger change is its error bar.

| T (K) | Shift of the gap (meV) | With the masses halved | Doubled | Error bar |
| --- | --- | --- | --- | --- |
| 0 | −71.3 | −59.1 | −83.0 | 12.2 |
| 300 | −85.9 | −83.0 | −85.7 | 2.9 |
| 600 | −100.3 | −111.0 | −87.4 | 12.9 |

Fröhlich's coupling constant, the sum of s e²k/2ħω averaged over directions, is 4.54 for holes and 1.52 for electrons with these masses. The carriers' calculation uses its own bands' thermally averaged masses and one effective phonon, so its constants differ.

### Thermal expansion

The supercells keep the static lattice. In the calculation of compression and biaxial strain, VASP's relaxations under pressure changed this polymorph's gap by dE/d ln V = 1.10 eV. The calculation of thermal expansion and heat capacity works to first order in the phonons' Grüneisen tensors, in the structure search's learned potential, which isn't PET-MAD. It gave the volume's expansion coefficient, in 10⁻⁶/K, as 60.4 at 100 K, 70.5 at 200 K, 73.4 at 300 K, 74.5 at 400 K and 75.3 at 600 K. That is joined by straight lines from zero at 0 K and integrated. This leaves out the expansion by zero-point motion, and takes the cell to swell in the shape in which it shrinks under pressure.

| T (K) | ΔV/V | Shift of the gap (meV) |
| --- | --- | --- |
| 300 | 0.01676 | 1.10 eV × 0.01676 = +18.5 |
| 600 | 0.03913 | 1.10 eV × 0.03913 = +43.1 |

### Error bars and the sum

The sampling error is the standard error over the patterns. The error from the choice of levels is the difference from the wide groups' mean shifts, of −93.0 meV at 0 K, −214.7 meV at 300 K and −396.0 meV at 600 K. The error from the size is the difference between the two supercells' wide groups at 300 K, |−214.7 − (−216.3)| = 1.6 meV, or that difference's standard error of 77.3 meV if it is more. It includes the smaller supercell's sampling noise and its coarser sum over the electrons' wave vectors, and tests no direction in which the two are equally long. At another temperature it is multiplied by the ratio of the wide groups' shifts, capped at 2. The error from the amplitudes is the shift times |1/√r − 1| at 0 K, and times |1/r − 1| above.

| T (K) | Sampling (meV) | Choice of levels (meV) | Supercell's size, by the wider groups (meV) | Amplitudes (meV) | In quadrature (meV) | DFT's restoring work over the harmonic one |
| --- | --- | --- | --- | --- | --- | --- |
| 0 | 11.1 | 46.8 | 33.5 | 2.7 | 58.7 | 1.04 |
| 300 | 16.9 | 83.1 | 77.3 | 19.6 | 116.3 | 1.07 |
| 600 | 20.6 | 105.2 | 142.5 | 44.9 | 183.9 | 1.10 |

The parts add up as follows, and their bars in quadrature.

| T (K) | In the supercell (meV) | By longer polar waves (meV) | By expansion (meV) | In all (meV) |
| --- | --- | --- | --- | --- |
| 0 | −140 ± 59 | −71 ± 12 | 0 | −211 ± 60 |
| 300 | −298 ± 116 | −86 ± 3 | +18 | −366 ± 116 |
| 600 | −501 ± 184 | −100 ± 13 | +43 | −558 ± 184 |

Between 300 and 600 K the slope is (−558 − (−366))/300 = −0.640 meV/K. The patterns' own slopes in the supercell are −0.636, −0.724 and −0.674 meV/K, with a standard error of 0.025. The errors from the levels, the size and the amplitudes change between those temperatures by 0.074, 0.217 and 0.085 meV/K, and all four in quadrature give ±0.246 meV/K.

If one phonon of energy E did it all, the supercell's shift would be A coth(E/2kT). A least-squares fit to the three temperatures gives A = −145.9 meV and E = 30.4 meV, and misses by at most 21.4 meV. Fitted one at a time, the patterns give 27.7, 30.9 and 32.2 meV, a standard error of 1.3. Fitted in the same way, the wider groups of levels give 24.9. The supercell's mean phonon has 25.3 meV.

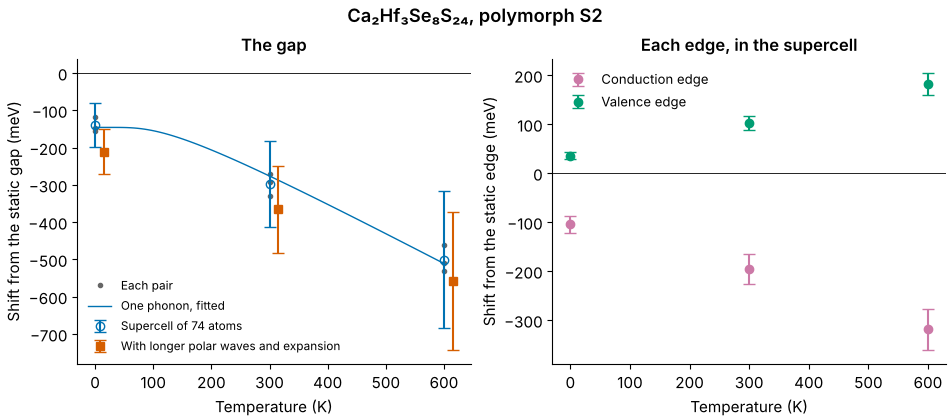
The gap's shift from its value with the atoms at rest, with its error bars (left), and each edge's shift in the main supercell, with its standard error (right). Points of one temperature are set a little apart.

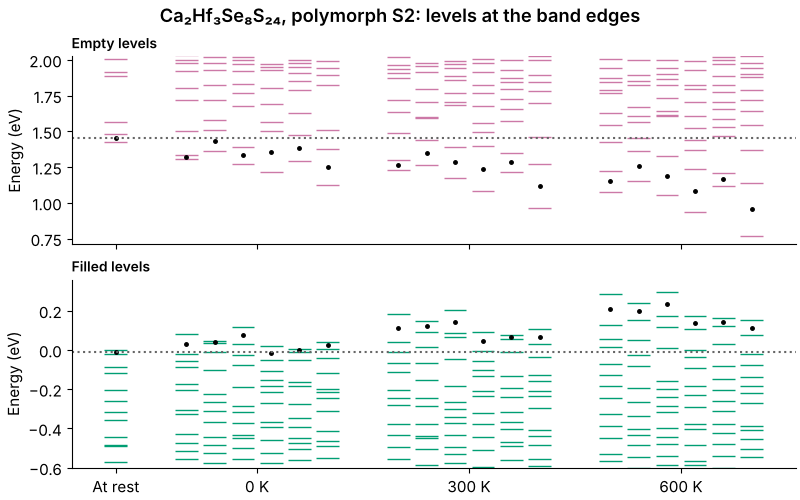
The levels at each band edge's wave vector in the main supercell, at rest and in each displaced arrangement that is used, measured from the highest filled level at rest. Black dots are the means that stand for the edges, and the dotted lines are those at rest.

### Limits

No bar covers the functional's error in the coupling, or the error of the expansion's part. Self-trapping and spin–orbit coupling are left out. Each edge is followed at one wave vector, and another may pass it.

The phonons are those of the potential's own structure, whose atoms lie up to 0.15 Å from DFT's.

Fröhlich's coupling constant is 4.5 for holes, from the masses at the very edges and summed over all polar phonons (thermally averaged masses and one effective phonon, as used for mobility, give other values). The longer polar waves are taken only to lowest order, which no bar covers.

The longer polar waves' part is for a free electron and a free hole, and would be smaller for a bound pair. Its bar is from halving and doubling the masses.

The expansion by zero-point motion is left out.

### Wall time and hardware

Phonons by finite displacements in PET-MAD, supercells of 74 and 37 atoms: 45 s of wall time on 16 virtual x86-64 CPUs (AMD EPYC), loading included

## Molecular dynamics of Ca2Hf3Se8S24, polymorph S2

Classical molecular dynamics in a learned interatomic potential, by velocity Verlet with stochastic rescaling of the velocities and of the cell, which sample the constant-temperature, constant-pressure ensemble. It asks whether the structure survives heat, where it melts, and how its atoms move. The nuclei are classical, which overstates the heat capacity and the expansion of light or stiffly bound atoms near room temperature, and understates their motion. The potential has no explicit electrons. The runs last tens of picoseconds in small boxes, so surviving them shows that nothing happens quickly, and says nothing of slow decomposition.

### The box

Relaxed again in the learned potential, the cell has 37 atoms, with a = 8.100, b = 8.628 and c = 14.004 Å, α = 77.7°, β = 89.5° and γ = 74.5°. Its volume is 24.869 Å³ per atom, 0.9% less than in r²SCAN+rVV10. This is the smallest cell with its shortest edges, and all directions below refer to it.

| Atom | Element | x | y | z |
| --- | --- | --- | --- | --- |
| 1 | S | 0.6683 | 0.0162 | 0.1508 |
| 2 | S | 0.7126 | 0.4550 | 0.8735 |
| 3 | S | 0.2739 | 0.6740 | 0.6842 |
| 4 | S | 0.6770 | 0.3424 | 0.2979 |
| 5 | S | 0.0211 | 0.5854 | 0.4490 |
| 6 | S | 0.8433 | 0.7249 | 0.3330 |
| 7 | S | 0.5253 | 0.9962 | 0.3907 |
| 8 | S | 0.6436 | 0.8150 | 0.6764 |
| 9 | S | 0.9421 | 0.3060 | 0.2872 |
| 10 | S | 0.6465 | 0.0667 | 0.8703 |
| 11 | S | 0.1497 | 0.9548 | 0.2758 |
| 12 | S | 0.8548 | 0.0963 | 0.7968 |
| 13 | S | 0.3119 | 0.4600 | 0.6342 |
| 14 | S | 0.1778 | 0.3044 | 0.7226 |
| 15 | S | 0.5777 | 0.5751 | 0.5106 |
| 16 | S | 0.9117 | 0.9871 | 0.4847 |
| 17 | S | 0.1734 | 0.1914 | 0.9847 |
| 18 | S | 0.3106 | 0.0947 | 0.6820 |
| 19 | S | 0.2354 | 0.1277 | 0.5342 |
| 20 | S | 0.8695 | 0.6267 | 0.6807 |
| 21 | S | 0.4647 | 0.7573 | 0.1703 |
| 22 | S | 0.8085 | 0.1802 | 0.1022 |
| 23 | S | 0.7427 | 0.2410 | 0.6637 |
| 24 | S | 0.4252 | 0.2019 | 0.4510 |
| 25 | Ca | 0.2520 | 0.8010 | 0.4664 |
| 26 | Ca | 0.8524 | 0.3222 | 0.4744 |
| 27 | Se | 0.0368 | 0.5351 | 0.0795 |
| 28 | Se | 0.4988 | 0.6228 | 0.0538 |
| 29 | Se | 0.2596 | 0.6929 | 0.2651 |
| 30 | Se | 0.2572 | 0.2841 | 0.1049 |
| 31 | Se | 0.0917 | 0.6399 | 0.9199 |
| 32 | Se | 0.2952 | 0.7921 | 0.9302 |
| 33 | Se | 0.5072 | 0.3384 | 0.8739 |
| 34 | Se | 0.0279 | 0.0109 | 0.0385 |
| 35 | Hf | 0.8276 | 0.0487 | 0.2956 |
| 36 | Hf | 0.5941 | 0.5215 | 0.7017 |
| 37 | Hf | 0.7627 | 0.7695 | 0.5070 |

It was repeated 2×2×2 times, which gives 296 atoms and a box 15.6 Å wide at its narrowest. The time step was 3 fs, set by the lightest atom.

### Heating until it flows

Three independent runs began at 100 K and were heated at 20 K/ps at zero pressure, with the cell free to change size and shape. The first run's table has every element. Each row is a mean over 2 ps. An element's order is the projection of its 20 strongest Bragg amplitudes on those of the crystal at rest, Re Σ F(hkl) F₀(hkl)* / Σ |F₀(hkl)|². Vibration lowers it gently, and melting takes it to 0. Its move is the mean squared shift, in Å², of its atoms' mean positions since two rows before. The order counts as lost from where its mean over the atoms stays under 0.25, which sliding layers or turning groups can bring about too. The box flows from where every element's move stays over 1.5 Å².

| T (K) | Enthalpy (meV/atom) | V (Å³/atom) | S order | Ca order | Se order | Hf order | Mean order | S move | Ca move | Se move | Hf move |
| --- | --- | --- | --- | --- | --- | --- | --- | --- | --- | --- | --- |
| 120 | 0.0 | 25.101 | 0.97 | 0.99 | 0.96 | 0.99 | 0.97 | 0.00 | 0.00 | 0.00 | 0.00 |
| 160 | 9.9 | 25.248 | 0.97 | 0.99 | 0.95 | 0.99 | 0.97 | 0.00 | 0.00 | 0.00 | 0.00 |
| 199 | 21.7 | 25.322 | 0.96 | 0.99 | 0.94 | 0.99 | 0.96 | 0.00 | 0.00 | 0.00 | 0.00 |
| 239 | 30.2 | 25.399 | 0.95 | 0.99 | 0.94 | 0.99 | 0.95 | 0.00 | 0.00 | 0.00 | 0.00 |
| 279 | 40.3 | 25.363 | 0.94 | 0.98 | 0.92 | 0.98 | 0.94 | 0.00 | 0.00 | 0.01 | 0.00 |
| 319 | 51.9 | 25.359 | 0.94 | 0.98 | 0.90 | 0.98 | 0.94 | 0.00 | 0.00 | 0.01 | 0.00 |
| 358 | 61.4 | 25.540 | 0.93 | 0.98 | 0.88 | 0.98 | 0.93 | 0.01 | 0.00 | 0.01 | 0.00 |
| 398 | 72.8 | 25.556 | 0.93 | 0.98 | 0.89 | 0.98 | 0.93 | 0.01 | 0.01 | 0.01 | 0.01 |
| 438 | 82.9 | 25.664 | 0.91 | 0.97 | 0.88 | 0.98 | 0.91 | 0.01 | 0.01 | 0.02 | 0.01 |
| 478 | 97.9 | 25.972 | 0.90 | 0.97 | 0.85 | 0.97 | 0.90 | 0.01 | 0.01 | 0.02 | 0.01 |
| 518 | 105.9 | 26.004 | 0.90 | 0.97 | 0.83 | 0.97 | 0.89 | 0.01 | 0.01 | 0.02 | 0.01 |
| 557 | 115.6 | 26.163 | 0.90 | 0.97 | 0.84 | 0.97 | 0.90 | 0.01 | 0.01 | 0.03 | 0.01 |
| 597 | 129.2 | 26.037 | 0.87 | 0.96 | 0.82 | 0.97 | 0.87 | 0.01 | 0.00 | 0.02 | 0.00 |
| 637 | 140.7 | 26.110 | 0.86 | 0.95 | 0.83 | 0.96 | 0.87 | 0.02 | 0.01 | 0.02 | 0.01 |
| 677 | 151.2 | 26.451 | 0.85 | 0.96 | 0.79 | 0.96 | 0.85 | 0.03 | 0.02 | 0.06 | 0.02 |
| 716 | 163.7 | 26.695 | 0.84 | 0.95 | 0.73 | 0.95 | 0.83 | 0.02 | 0.02 | 0.06 | 0.01 |
| 756 | 171.2 | 26.676 | 0.82 | 0.95 | 0.70 | 0.96 | 0.81 | 0.04 | 0.03 | 0.07 | 0.03 |
| 796 | 186.4 | 26.826 | 0.78 | 0.94 | 0.60 | 0.93 | 0.76 | 0.07 | 0.03 | 0.58 | 0.02 |
| 836 | 197.4 | 27.098 | 0.75 | 0.92 | 0.56 | 0.94 | 0.73 | 0.15 | 0.09 | 0.81 | 0.07 |
| 876 | 210.6 | 27.312 | 0.73 | 0.91 | 0.58 | 0.93 | 0.72 | 0.16 | 0.07 | 0.28 | 0.05 |
| 915 | 218.2 | 27.398 | 0.69 | 0.90 | 0.54 | 0.91 | 0.68 | 0.16 | 0.05 | 0.61 | 0.05 |
| 955 | 230.9 | 27.325 | 0.64 | 0.89 | 0.58 | 0.88 | 0.66 | 0.37 | 0.23 | 0.50 | 0.24 |
| 995 | 247.4 | 27.772 | 0.62 | 0.88 | 0.42 | 0.88 | 0.61 | 0.20 | 0.07 | 0.85 | 0.07 |
| 1035 | 266.8 | 28.455 | 0.53 | 0.85 | 0.40 | 0.82 | 0.54 | 0.89 | 0.58 | 2.26 | 0.75 |
| 1074 | 289.8 | 28.458 | 0.55 | 0.85 | 0.38 | 0.85 | 0.56 | 0.47 | 0.15 | 1.91 | 0.15 |
| 1114 | 304.4 | 28.645 | 0.47 | 0.79 | 0.37 | 0.84 | 0.50 | 0.59 | 0.43 | 1.71 | 0.18 |
| 1154 | 317.8 | 29.083 | 0.38 | 0.68 | 0.31 | 0.76 | 0.41 | 0.90 | 0.59 | 2.29 | 0.38 |
| 1194 | 331.0 | 29.018 | 0.35 | 0.68 | 0.23 | 0.76 | 0.38 | 1.23 | 0.73 | 1.96 | 0.36 |
| 1234 | 347.2 | 29.211 | 0.34 | 0.63 | 0.23 | 0.72 | 0.36 | 1.86 | 0.96 | 2.19 | 0.71 |
| 1273 | 366.8 | 29.537 | 0.23 | 0.57 | 0.20 | 0.57 | 0.27 | 2.01 | 1.06 | 3.70 | 1.00 |
| 1313 | 394.5 | 29.418 | 0.13 | 0.49 | 0.16 | 0.47 | 0.18 | 2.65 | 1.85 | 3.42 | 1.28 |
| 1353 | 409.3 | 29.568 | 0.15 | 0.49 | 0.13 | 0.47 | 0.19 | 2.47 | 3.13 | 4.03 | 1.33 |
| 1393 | 433.4 | 30.742 | 0.15 | 0.43 | 0.12 | 0.54 | 0.19 | 4.10 | 3.14 | 5.31 | 1.09 |
| 1433 | 455.4 | 30.797 | 0.08 | 0.35 | 0.10 | 0.41 | 0.12 | 5.25 | 5.02 | 8.51 | 1.63 |
| 1472 | 477.8 | 30.623 | 0.02 | 0.14 | 0.08 | 0.22 | 0.06 | 6.18 | 9.58 | 10.17 | 2.05 |
| 1512 | 511.9 | 30.758 | 0.04 | 0.06 | 0.09 | 0.08 | 0.05 | 7.07 | 10.44 | 9.49 | 3.18 |
| 1552 | 527.1 | 30.863 | 0.02 | 0.05 | 0.05 | 0.03 | 0.03 | 10.90 | 15.54 | 12.71 | 3.90 |
| 1592 | 558.6 | 31.712 | 0.03 | 0.08 | 0.03 | 0.04 | 0.03 | 13.67 | 15.40 | 16.08 | 5.99 |
| 1631 | 583.3 | 33.344 | 0.01 | -0.02 | 0.09 | 0.02 | 0.03 | 13.16 | 14.80 | 14.82 | 6.95 |

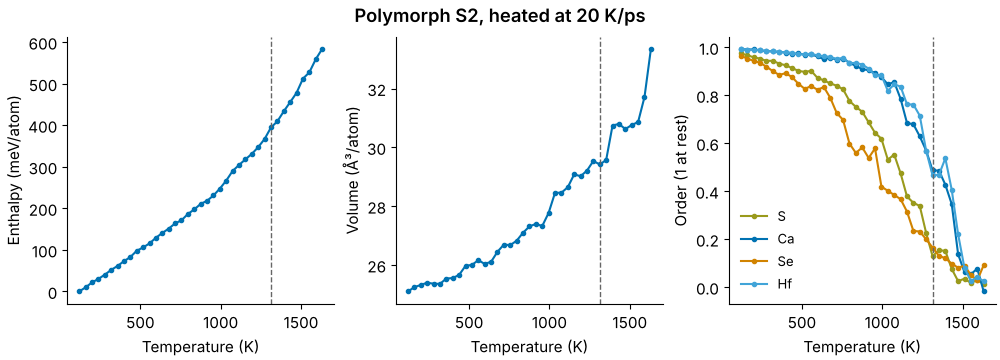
The enthalpy (from the first point), volume and each element's order as polymorph S2 is heated at 20 K/ps in the learned potential. The dashed line, at 1313 K, is where the order's mean over the atoms falls under 0.25 for good.

Heated at 20 K/ps, the crystal lost its order at about 1313 K, and all its atoms flowed from about 1433 K. A perfect crystal with no surface superheats at this rate, so it would melt below where it flowed.

Another run, with the order's mean over the atoms, and the least move among the elements:

| T (K) | Enthalpy (meV/atom) | V (Å³/atom) | Mean order | Move |
| --- | --- | --- | --- | --- |
| 120 | 0.0 | 25.133 | 0.98 | 0.00 |
| 160 | 9.5 | 25.394 | 0.97 | 0.00 |
| 199 | 21.7 | 25.290 | 0.96 | 0.00 |
| 239 | 31.9 | 25.620 | 0.95 | 0.00 |
| 279 | 41.4 | 25.533 | 0.94 | 0.00 |
| 319 | 52.8 | 25.845 | 0.93 | 0.00 |
| 358 | 62.6 | 25.711 | 0.93 | 0.00 |
| 398 | 74.2 | 25.679 | 0.93 | 0.00 |
| 438 | 83.9 | 25.788 | 0.91 | 0.01 |
| 478 | 97.5 | 25.911 | 0.89 | 0.01 |
| 518 | 106.0 | 25.924 | 0.89 | 0.00 |
| 557 | 110.5 | 25.649 | 0.90 | 0.00 |
| 597 | 127.9 | 25.991 | 0.87 | 0.01 |
| 637 | 143.7 | 26.586 | 0.82 | 0.01 |
| 677 | 153.7 | 27.022 | 0.81 | 0.01 |
| 716 | 166.4 | 26.831 | 0.75 | 0.03 |
| 756 | 175.0 | 26.786 | 0.76 | 0.05 |
| 796 | 184.0 | 27.191 | 0.78 | 0.02 |
| 836 | 206.7 | 26.962 | 0.75 | 0.04 |
| 876 | 204.7 | 27.121 | 0.75 | 0.06 |
| 915 | 215.4 | 26.871 | 0.75 | 0.06 |
| 955 | 231.4 | 26.886 | 0.72 | 0.07 |
| 995 | 239.4 | 27.021 | 0.72 | 0.04 |
| 1035 | 258.1 | 27.085 | 0.69 | 0.13 |
| 1074 | 270.6 | 27.743 | 0.59 | 0.15 |
| 1114 | 285.1 | 28.281 | 0.58 | 0.11 |
| 1154 | 307.3 | 28.200 | 0.54 | 0.32 |
| 1194 | 327.8 | 28.530 | 0.55 | 0.16 |
| 1234 | 333.8 | 28.374 | 0.43 | 0.26 |
| 1273 | 375.0 | 29.405 | 0.38 | 0.44 |
| 1313 | 402.1 | 29.945 | 0.30 | 1.16 |
| 1353 | 413.4 | 29.920 | 0.24 | 0.43 |
| 1393 | 418.7 | 29.792 | 0.25 | 0.68 |
| 1433 | 452.6 | 30.132 | 0.14 | 1.45 |
| 1472 | 470.2 | 30.358 | 0.06 | 2.32 |
| 1512 | 504.9 | 30.418 | 0.06 | 4.36 |
| 1552 | 529.0 | 30.226 | 0.05 | 5.62 |
| 1592 | 545.6 | 30.627 | 0.03 | 8.33 |
| 1631 | 578.3 | 31.177 | 0.02 | 8.48 |

Another run, with the order's mean over the atoms, and the least move among the elements:

| T (K) | Enthalpy (meV/atom) | V (Å³/atom) | Mean order | Move |
| --- | --- | --- | --- | --- |
| 120 | 0.0 | 25.133 | 0.97 | 0.00 |
| 160 | 12.2 | 25.160 | 0.97 | 0.00 |
| 199 | 20.9 | 25.124 | 0.96 | 0.00 |
| 239 | 31.0 | 25.224 | 0.95 | 0.00 |
| 279 | 38.6 | 25.422 | 0.95 | 0.01 |
| 319 | 52.0 | 25.559 | 0.93 | 0.01 |
| 358 | 62.6 | 25.622 | 0.93 | 0.00 |
| 398 | 73.5 | 25.673 | 0.92 | 0.01 |
| 438 | 83.3 | 25.716 | 0.92 | 0.01 |
| 478 | 95.6 | 25.973 | 0.90 | 0.00 |
| 518 | 107.0 | 25.899 | 0.90 | 0.00 |
| 557 | 121.6 | 26.180 | 0.87 | 0.02 |
| 597 | 131.5 | 26.332 | 0.84 | 0.02 |
| 637 | 138.0 | 26.477 | 0.86 | 0.01 |
| 677 | 154.1 | 26.334 | 0.83 | 0.03 |
| 716 | 159.9 | 26.619 | 0.82 | 0.05 |
| 756 | 176.8 | 26.770 | 0.79 | 0.05 |
| 796 | 183.7 | 26.723 | 0.84 | 0.04 |
| 836 | 196.4 | 26.597 | 0.82 | 0.04 |
| 876 | 207.9 | 26.796 | 0.80 | 0.01 |
| 915 | 216.9 | 27.283 | 0.73 | 0.08 |
| 955 | 230.0 | 27.572 | 0.69 | 0.03 |
| 995 | 242.9 | 27.320 | 0.63 | 0.06 |
| 1035 | 266.6 | 27.335 | 0.69 | 0.03 |
| 1074 | 271.0 | 27.545 | 0.67 | 0.10 |
| 1114 | 291.6 | 27.948 | 0.64 | 0.08 |
| 1154 | 292.2 | 27.869 | 0.57 | 0.17 |
| 1194 | 312.1 | 28.099 | 0.58 | 0.09 |
| 1234 | 333.7 | 28.170 | 0.55 | 0.29 |
| 1273 | 338.3 | 28.331 | 0.49 | 0.18 |
| 1313 | 351.3 | 28.642 | 0.47 | 0.19 |
| 1353 | 388.2 | 29.233 | 0.39 | 0.46 |
| 1393 | 409.5 | 29.576 | 0.28 | 0.81 |
| 1433 | 428.5 | 30.024 | 0.14 | 1.85 |
| 1472 | 463.6 | 29.886 | 0.07 | 3.07 |
| 1512 | 499.8 | 30.421 | 0.05 | 2.65 |
| 1552 | 501.4 | 30.684 | 0.03 | 3.81 |
| 1592 | 524.2 | 30.525 | 0.02 | 4.91 |
| 1631 | 569.4 | 30.671 | 0.03 | 6.42 |
| 1671 | 598.5 | 31.213 | 0.01 | 6.02 |

Read in the same way, the runs give:

| Run | Order lost (K) | Flows (K) |
| --- | --- | --- |
| 1 | 1313 | 1433 |
| 2 | 1433 | 1472 |
| 3 | 1433 | 1433 |

Over 3 independent heating runs the order was lost at 1393 ± 40 K. That error is the runs' scatter, and leaves out the potential's own. It is the standard error of the mean, or half the step between rows if that is larger.

### The crystal beside its own melt

A second copy of the box was melted, and cooled to 1030 K. That melt and the crystal were each followed there for 8 ps at zero pressure. The enthalpy is from the crystal at rest. Errors are from five blocks, and are doubled, since blocks so short are correlated.

|  | Enthalpy (meV/atom) | V (Å³/atom) |
| --- | --- | --- |
| Crystal | 305.4 ± 2.1 | 28.785 ± 0.224 |
| Melt | 373.6 ± 8.8 | 29.904 ± 0.381 |

So the heat of melting at that temperature is 373.6 − 305.4 = 68 ± 9 meV per atom, and the volume changes by 29.904/28.785 − 1 = 4%. A melt that is thick at that temperature may not have had time to settle, which those errors leave out.

A surface takes away the barrier to melting, so such a melt was stacked on a slab of the crystal 33.2 Å thick, cut across the b axis where that leaves the least dipole. That gave 888 atoms, 52.6 Å long, with two interfaces of 507 Å². Copies settled for 4 ps at each temperature and then ran for 40 ps at zero pressure. Melting takes up heat and freezing gives it out, so the enthalpy shows which side grows. The table has it in meV per atom, from the mean of each run's first three values.

| Time (ps) | 820 K | 930 K | 1030 K | 1130 K | 1240 K | 1340 K |
| --- | --- | --- | --- | --- | --- | --- |
| 1 | 5.5 | -1.2 | -2.3 | -3.6 | -2.0 | 0.0 |
| 3 | -2.7 | 2.2 | 4.6 | 0.4 | 6.5 | 3.6 |
| 5 | -2.8 | -1.0 | -2.3 | 3.2 | -4.5 | -3.6 |
| 7 | -5.4 | -5.5 | -4.8 | 3.7 | -13.5 | -7.8 |
| 9 | -7.7 | -10.2 | -7.3 | 7.6 | -10.6 | -9.6 |
| 11 | -6.2 | -6.6 | -6.9 | 1.6 | -10.9 | -1.3 |
| 13 | -5.5 | -6.1 | -0.9 | 3.3 | -5.5 | 3.2 |
| 15 | -4.4 | -4.9 | -7.1 | 8.0 | -11.9 | 7.9 |
| 17 | -4.8 | -12.4 | -11.5 | 11.7 | -7.0 | 13.1 |
| 19 | -5.5 | -8.6 | -12.5 | 14.0 | -14.4 | 12.6 |
| 21 | -8.1 | -9.6 | -0.1 | 9.5 | -10.1 | 17.1 |
| 23 | -10.2 | -9.4 | -3.7 | 11.8 | -10.3 | 17.7 |
| 25 | -8.4 | -14.2 | -6.2 | 9.0 | 1.5 | 11.7 |
| 27 | -6.2 | -5.5 | -8.7 | 5.0 | -3.7 | 25.3 |
| 29 | -7.5 | -9.0 | -5.6 | 7.8 | 2.4 | 34.1 |
| 31 | -4.1 | -9.8 | -4.0 | 8.7 | -3.6 | 21.1 |
| 33 | -5.8 | -8.7 | -9.7 | 5.7 | -5.8 | 25.2 |
| 35 | -6.1 | -9.7 | 2.3 | 4.3 | -6.5 | 31.1 |
| 37 | -4.3 | -14.4 | -3.0 | 14.6 | -12.9 | 28.0 |
| 39 | -13.0 | -16.4 | -2.1 | 11.7 | -4.7 | 21.7 |

The mean of the last three values, over the heat of melting of 68 meV per atom, is the run's rise, which is about the share of the box that melted between those times. It misses what melted sooner, so it can be small in a hot run whose slab has gone. Its error is from the scatter between successive values, taken 1.6 times since they are correlated. The table also gives the share of each element's atoms in the slab that ended within 1.5 Å of where they began, and the share of the melt's atoms within 0.7 Å of the crystal's lattice, carried on beyond its faces, at the start and at the end. A run melts if its rise is over 6% and over twice its error. If instead no element kept 30% of its places, its slab counts as gone, by melting while it settled, provided that a colder run melted. Otherwise it has only left its places, as sliding would do too. It grows if half the melt ends on the lattice, or if the enthalpy fell by 6% and the share on the lattice rose by 10 points, since a cold melt also gives out heat by relaxing.

| T (K) | Rise (%) | S kept (%) | Ca kept (%) | Se kept (%) | Hf kept (%) | Melt on the lattice (%) | Verdict |
| --- | --- | --- | --- | --- | --- | --- | --- |
| 820 | -11 ± 4 | 84 | 91 | 49 | 98 | 2 to 3 | steady |
| 930 | -20 ± 5 | 80 | 91 | 38 | 94 | 1 to 3 | steady |
| 1030 | -1 ± 8 | 53 | 66 | 21 | 77 | 3 to 2 | steady |
| 1130 | 15 ± 5 | 29 | 31 | 9 | 40 | 4 to 3 | melts |
| 1240 | -12 ± 9 | 7 | 3 | 2 | 8 | 2 to 4 | slab gone |
| 1340 | 39 ± 9 | 2 | 3 | 2 | 2 | 3 to 1 | melts |

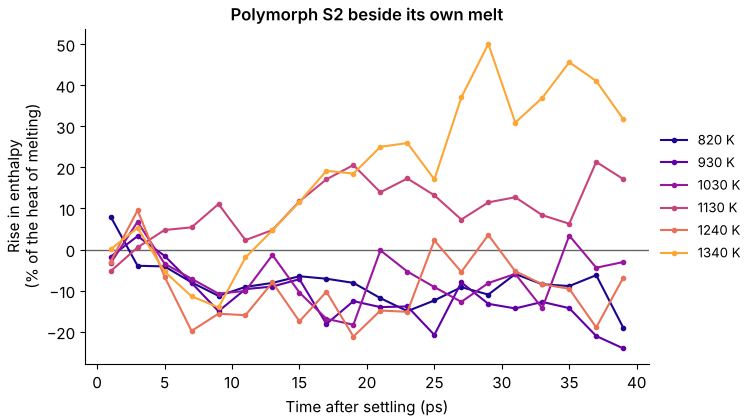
The enthalpy of a box of polymorph S2 and its melt against time, at 6 temperatures, from each run's start and as a share of the heat of melting. A rising line is melting, and a falling one is growth or a relaxing melt. A level line is a slab that neither melts nor grows, or one that has already gone. At 1240 K the slab had gone, but any rise from the run's start to its end is too small or too uncertain to show by itself that it melted.

Beside its own melt it melted from 1130 K, and at 1030 K did not clearly melt in 40 ps. It was never seen to grow, so the melting point may be well below 1130 K, and below runs in which the slab stood. A complex crystal grows far more slowly than it melts, and a slab this thin can melt a little below the bulk. This is melting to a liquid of the same composition, and a real sample may first split into other compounds, which takes longer than any of these runs.

### Runs at fixed temperatures

Independent runs began from the crystal at rest. Each settled for 10 ps and was measured for 20 ps at zero pressure, and then ran for 20 ps in its mean cell with a weak thermostat, so that the vibrations are undisturbed. The temperatures were chosen from the runs above. The enthalpy is measured from the crystal at rest, and errors are from five blocks.

| T set (K) | T found (K) | Enthalpy (meV/atom) | V (Å³/atom) | a (Å) | b (Å) | c (Å) | α (°) | β (°) | γ (°) |
| --- | --- | --- | --- | --- | --- | --- | --- | --- | --- |
| 300 | 303 | 79.9 ± 0.6 | 25.548 ± 0.052 | 8.145 ± 0.009 | 8.743 ± 0.009 | 14.187 ± 0.027 | 77.09 ± 0.10 | 89.01 ± 0.16 | 73.95 ± 0.10 |
| 500 | 498 | 135.2 ± 0.5 | 26.298 ± 0.057 | 8.278 ± 0.012 | 8.726 ± 0.014 | 14.387 ± 0.026 | 76.67 ± 0.24 | 89.55 ± 0.18 | 74.59 ± 0.41 |
| 675 | 673 | 182.4 ± 1.5 | 26.462 ± 0.030 | 8.193 ± 0.024 | 8.778 ± 0.017 | 14.578 ± 0.036 | 76.68 ± 0.35 | 87.99 ± 0.22 | 73.83 ± 0.14 |
| 850 | 842 | 234.0 ± 2.0 | 27.146 ± 0.097 | 8.340 ± 0.031 | 8.807 ± 0.027 | 14.650 ± 0.084 | 76.57 ± 0.51 | 89.31 ± 0.43 | 74.08 ± 0.17 |
| 1050 | 1047 | 302.7 ± 2.3 | 28.473 ± 0.162 | 8.407 ± 0.041 | 8.878 ± 0.021 | 15.200 ± 0.064 | 73.46 ± 0.43 | 87.92 ± 0.15 | 75.85 ± 0.40 |

A run that is still changing shows a drift. These are successive tenths of each measured stretch, as the enthalpy in meV per atom and V in Å³ per atom.

| Tenth | 300 K | 500 K | 675 K | 850 K | 1050 K |
| --- | --- | --- | --- | --- | --- |
| 1 | 77.5, 25.484 | 134.6, 26.238 | 178.3, 26.457 | 235.0, 27.458 | 304.2, 28.319 |
| 2 | 80.4, 25.553 | 139.0, 26.395 | 176.6, 26.509 | 225.8, 27.149 | 300.8, 28.695 |
| 3 | 83.0, 25.357 | 133.3, 26.276 | 179.8, 26.356 | 234.7, 26.864 | 312.0, 28.618 |
| 4 | 79.2, 25.381 | 136.0, 26.398 | 185.6, 26.353 | 231.4, 26.837 | 308.7, 28.294 |
| 5 | 81.5, 25.569 | 132.1, 26.381 | 187.6, 26.424 | 231.8, 26.814 | 296.6, 27.940 |
| 6 | 81.1, 25.528 | 138.0, 26.373 | 185.3, 26.597 | 238.8, 27.151 | 297.2, 27.906 |
| 7 | 81.4, 25.542 | 139.0, 26.452 | 189.5, 26.474 | 249.3, 27.369 | 298.6, 28.246 |
| 8 | 78.1, 25.739 | 132.8, 26.321 | 177.9, 26.414 | 233.0, 27.302 | 308.8, 28.825 |
| 9 | 78.5, 25.724 | 133.3, 26.158 | 176.9, 26.508 | 230.4, 27.171 | 301.5, 28.991 |
| 10 | 78.0, 25.605 | 134.2, 25.993 | 186.4, 26.525 | 230.0, 27.348 | 298.2, 28.890 |

Straight lines were put through the runs at 300, 500 and 675 K. They take the two coldest runs, and further ones for as long as the framework stands, no element diffuses and the relaxed frame stays within 3 meV per atom of the coldest's (below). A line's slope is Σ (T − T̄) y / Σ (T − T̄)², where T is the temperature found and Σ (T − T̄)² = 68517 K². With y = ln V, the volume's expansion is 6.575/68517 = 96 ± 33 × 10⁻⁶/K. The same for a, b and c gives 17 ± 41, 10 ± 13 and 73 ± 8 × 10⁻⁶/K. With y the enthalpy in meV, the heat capacity is 18993/68517 = 0.2772 meV/K per atom, or 3.22 ± 0.05 k. The errors are from the blocks' errors, or from the points' scatter about the line where that is larger. These are means over that range with classical nuclei, and a classical harmonic crystal has exactly 3 k.

### Whether it survives

The last frame of each run was relaxed at 0 K, cell and all. A crystal that only vibrated returns to its starting energy, one that gathered defects ends above it, and an end below it is a lower structure or distortion that this box can hold. The framework counts as standing if the order's mean over the atoms is over 0.2 and some element's is over 0.3.

| T (K) | S order | Ca order | Se order | Hf order | Mean order | Relaxed energy (meV/atom) | Relaxed V (Å³/atom) | Atoms off their sites |
| --- | --- | --- | --- | --- | --- | --- | --- | --- |
| 300 | 0.95 | 0.98 | 0.91 | 0.99 | 0.94 | 0.0 | 24.869 | 0 |
| 500 | 0.87 | 0.96 | 0.79 | 0.96 | 0.87 | 0.0 | 24.869 | 0 |
| 675 | 0.76 | 0.93 | 0.63 | 0.93 | 0.76 | 2.7 | 24.939 | 5 S, 8 Se |
| 850 | 0.73 | 0.92 | 0.49 | 0.93 | 0.71 | 6.3 | 25.631 | 19 S, 36 Se |
| 1050 | 0.42 | 0.77 | 0.23 | 0.76 | 0.42 | 16.1 | 26.399 | 105 S, 3 Ca, 56 Se, 7 Hf |

The framework stood for 50 ps at 300, 500, 675, 850 and 1050 K. Relaxed at 0 K, the last frame from 300 and 500 K returned to the starting structure. That from 1050 K ended 16.1 meV per atom above the starting structure, with 171 atoms more than 0.7 Å from any starting site of their element, and 675 and 850 K gave a higher state too. S changed place at 1050 K without travelling far, whether by hops, by groups that turn or by a part that slid. Most Ca atoms were at some time over 1 Å from their first site at 1050 K, though no D was resolved. Wide swings, groups that turn or tilt, and a few hops can each do that. Se changed place at 850 and 1050 K without travelling far, whether by hops, by groups that turn or by a part that slid. Most Se atoms were at some time over 1 Å from their first site at 500 and 675 K, though no D was resolved. Wide swings, groups that turn or tilt, and a few hops can each do that. Most Hf atoms were at some time over 1 Å from their first site at 1050 K, though no D was resolved. Wide swings, groups that turn or tilt, and a few hops can each do that.

### Thermal motion

The atoms' paths were followed over the last 40 ps of each run.

The mean squared displacement of S, in Å²:

| Time (ps) | 300 K | 500 K | 675 K | 850 K | 1050 K |
| --- | --- | --- | --- | --- | --- |
| 0.05 | 0.036 | 0.063 | 0.085 | 0.108 | 0.136 |
| 0.10 | 0.072 | 0.129 | 0.174 | 0.223 | 0.289 |
| 0.15 | 0.099 | 0.182 | 0.243 | 0.315 | 0.420 |
| 0.26 | 0.134 | 0.258 | 0.341 | 0.450 | 0.639 |
| 0.46 | 0.150 | 0.319 | 0.412 | 0.569 | 0.906 |
| 0.77 | 0.152 | 0.343 | 0.450 | 0.638 | 1.109 |
| 1.33 | 0.143 | 0.339 | 0.453 | 0.673 | 1.306 |
| 2.29 | 0.127 | 0.303 | 0.428 | 0.671 | 1.445 |
| 3.98 | 0.134 | 0.317 | 0.428 | 0.690 | 1.506 |
| 6.02 | 0.130 | 0.336 | 0.420 | 0.709 | 1.618 |
| 8.01 | 0.148 | 0.337 | 0.440 | 0.712 | 1.728 |
| 10.00 | 0.143 | 0.348 | 0.436 | 0.720 | 1.784 |
| 11.98 | 0.142 | 0.331 | 0.462 | 0.742 | 1.972 |
| 13.97 | 0.140 | 0.324 | 0.441 | 0.730 | 1.975 |
| 16.01 | 0.137 | 0.340 | 0.436 | 0.754 | 2.039 |

The mean squared displacement of Ca, in Å²:

| Time (ps) | 300 K | 500 K | 675 K | 850 K | 1050 K |
| --- | --- | --- | --- | --- | --- |
| 0.05 | 0.038 | 0.065 | 0.087 | 0.110 | 0.140 |
| 0.10 | 0.086 | 0.151 | 0.200 | 0.264 | 0.349 |
| 0.15 | 0.109 | 0.195 | 0.258 | 0.355 | 0.493 |
| 0.26 | 0.108 | 0.210 | 0.274 | 0.397 | 0.626 |
| 0.46 | 0.130 | 0.264 | 0.327 | 0.456 | 0.753 |
| 0.77 | 0.130 | 0.276 | 0.333 | 0.474 | 0.867 |
| 1.33 | 0.129 | 0.289 | 0.337 | 0.497 | 0.996 |
| 2.29 | 0.112 | 0.230 | 0.324 | 0.487 | 1.118 |
| 3.98 | 0.111 | 0.244 | 0.313 | 0.508 | 1.119 |
| 6.02 | 0.109 | 0.276 | 0.306 | 0.477 | 1.142 |
| 8.01 | 0.122 | 0.274 | 0.321 | 0.523 | 1.260 |
| 10.00 | 0.117 | 0.305 | 0.301 | 0.507 | 1.168 |
| 11.98 | 0.124 | 0.248 | 0.342 | 0.505 | 1.322 |
| 13.97 | 0.113 | 0.243 | 0.304 | 0.522 | 1.280 |
| 16.01 | 0.117 | 0.258 | 0.332 | 0.517 | 1.442 |

The mean squared displacement of Se, in Å²:

| Time (ps) | 300 K | 500 K | 675 K | 850 K | 1050 K |
| --- | --- | --- | --- | --- | --- |
| 0.05 | 0.020 | 0.036 | 0.047 | 0.060 | 0.076 |
| 0.10 | 0.058 | 0.105 | 0.135 | 0.174 | 0.226 |
| 0.15 | 0.100 | 0.185 | 0.235 | 0.309 | 0.413 |
| 0.26 | 0.168 | 0.329 | 0.412 | 0.563 | 0.799 |
| 0.46 | 0.237 | 0.540 | 0.656 | 0.984 | 1.520 |
| 0.77 | 0.238 | 0.667 | 0.810 | 1.347 | 2.251 |
| 1.33 | 0.176 | 0.626 | 0.780 | 1.529 | 2.834 |
| 2.29 | 0.182 | 0.595 | 0.777 | 1.652 | 3.332 |
| 3.98 | 0.188 | 0.625 | 0.816 | 1.684 | 3.787 |
| 6.02 | 0.181 | 0.649 | 0.829 | 1.885 | 4.070 |
| 8.01 | 0.211 | 0.661 | 0.886 | 1.928 | 4.326 |
| 10.00 | 0.200 | 0.654 | 0.898 | 1.999 | 4.698 |
| 11.98 | 0.186 | 0.691 | 0.966 | 2.065 | 4.830 |
| 13.97 | 0.206 | 0.667 | 0.897 | 1.985 | 5.002 |
| 16.01 | 0.187 | 0.653 | 0.853 | 2.058 | 5.204 |

The mean squared displacement of Hf, in Å²:

| Time (ps) | 300 K | 500 K | 675 K | 850 K | 1050 K |
| --- | --- | --- | --- | --- | --- |
| 0.05 | 0.009 | 0.016 | 0.022 | 0.027 | 0.036 |
| 0.10 | 0.026 | 0.047 | 0.062 | 0.079 | 0.103 |
| 0.15 | 0.044 | 0.081 | 0.105 | 0.135 | 0.178 |
| 0.26 | 0.067 | 0.129 | 0.163 | 0.213 | 0.293 |
| 0.46 | 0.085 | 0.181 | 0.217 | 0.282 | 0.431 |
| 0.77 | 0.087 | 0.205 | 0.243 | 0.327 | 0.562 |
| 1.33 | 0.084 | 0.203 | 0.249 | 0.338 | 0.672 |
| 2.29 | 0.068 | 0.162 | 0.229 | 0.335 | 0.752 |
| 3.98 | 0.072 | 0.178 | 0.223 | 0.341 | 0.734 |
| 6.02 | 0.069 | 0.192 | 0.213 | 0.337 | 0.794 |
| 8.01 | 0.085 | 0.211 | 0.222 | 0.333 | 0.852 |
| 10.00 | 0.077 | 0.210 | 0.224 | 0.340 | 0.829 |
| 11.98 | 0.085 | 0.180 | 0.228 | 0.344 | 0.952 |
| 13.97 | 0.077 | 0.173 | 0.221 | 0.355 | 0.918 |
| 16.01 | 0.071 | 0.198 | 0.205 | 0.361 | 0.882 |

U is the variance of an atom's position along one direction, for the atoms that kept to one site, with their mean position over each picosecond within 1 Å of it, and B = 8π²U is the thermal factor that diffraction would measure. Their errors are from the scatter among copies of one site, and from how far the run was off its temperature, and are doubled, since the copies don't move independently. The counts and the furthest move compare an atom's mean position in the last picosecond with that in the first, so they leave out vibration and fast turning. D is a sixth of the slope of the mean squared displacement, between a tenth and four tenths of the run. It is resolved if it's over three times its error, from resampling the atoms, and ten atoms went beyond 2 Å, or if it's over twice its error and five went beyond 6 Å. The element then diffuses if two went beyond 6 Å, and otherwise D is an upper limit. Short of that, it changes place if any atom went beyond 2 Å, and strays if over a quarter of its atoms didn't keep to one site. Otherwise it vibrates, off its site if half its atoms ended over 0.5 Å from any.

| T (K) | Element | Atoms | Kept one site | Median from a site (Å) | U (Å²) | B (Å²) | Over 2 Å | Over 6 Å | Furthest (Å) | D (cm²/s) | Verdict |
| --- | --- | --- | --- | --- | --- | --- | --- | --- | --- | --- | --- |
| 300 | S | 192 | 192 | 0.07 | 0.0227 ± 0.0005 | 1.79 ± 0.04 | 0 | 0 | 0.2 | not resolved | vibrates |
| 300 | Ca | 16 | 16 | 0.06 | 0.0196 ± 0.0006 | 1.55 ± 0.05 | 0 | 0 | 0.1 | not resolved | vibrates |
| 300 | Se | 64 | 64 | 0.08 | 0.0316 ± 0.0010 | 2.49 ± 0.08 | 0 | 0 | 0.2 | not resolved | vibrates |
| 300 | Hf | 24 | 24 | 0.05 | 0.0126 ± 0.0004 | 0.99 ± 0.03 | 0 | 0 | 0.1 | not resolved | vibrates |
| 500 | S | 192 | 182 | 0.12 | 0.0506 ± 0.0006 | 4.00 ± 0.05 | 0 | 0 | 1.6 | not resolved | vibrates |
| 500 | Ca | 16 | 16 | 0.09 | 0.0426 ± 0.0013 | 3.37 ± 0.11 | 0 | 0 | 0.2 | not resolved | vibrates |
| 500 | Se | 64 | 27 | 0.24 | 0.0667 ± 0.0021 | 5.27 ± 0.17 | 0 | 0 | 1.4 | not resolved | strays |
| 500 | Hf | 24 | 24 | 0.08 | 0.0299 ± 0.0009 | 2.36 ± 0.07 | 0 | 0 | 0.3 | not resolved | vibrates |
| 675 | S | 192 | 179 | 0.43 | 0.0683 ± 0.0010 | 5.39 ± 0.08 | 0 | 0 | 1.8 | not resolved | vibrates |
| 675 | Ca | 16 | 16 | 0.34 | 0.0542 ± 0.0013 | 4.28 ± 0.11 | 0 | 0 | 0.7 | not resolved | vibrates |
| 675 | Se | 64 | 30 | 0.65 | 0.0933 ± 0.0044 | 7.37 ± 0.35 | 1 | 0 | 2.1 | not resolved | changes place |
| 675 | Hf | 24 | 24 | 0.36 | 0.0381 ± 0.0014 | 3.01 ± 0.11 | 0 | 0 | 0.9 | not resolved | vibrates |
| 850 | S | 192 | 158 | 0.38 | 0.0967 ± 0.0022 | 7.63 ± 0.17 | 3 | 0 | 2.9 | not resolved | changes place |
| 850 | Ca | 16 | 16 | 0.35 | 0.0824 ± 0.0036 | 6.51 ± 0.28 | 0 | 0 | 0.6 | not resolved | vibrates |
| 850 | Se | 64 | 9 | 0.83 | 0.1156 ± 0.0077 | 9.13 ± 0.61 | 13 | 0 | 3.8 | at most 4.35e-7 ± 1.02e-7 | changes place |
| 850 | Hf | 24 | 24 | 0.30 | 0.0556 ± 0.0019 | 4.39 ± 0.15 | 0 | 0 | 0.6 | not resolved | vibrates |
| 1050 | S | 192 | 14 | 0.73 | 0.1363 ± 0.0035 | 10.76 ± 0.28 | 13 | 0 | 3.0 | at most 7.60e-7 ± 8.64e-8 | changes place |
| 1050 | Ca | 16 | 1 | 0.71 | none | none | 0 | 0 | 1.4 | not resolved | strays |
| 1050 | Se | 64 | 0 | 1.35 | none | none | 28 | 0 | 3.7 | at most 1.97e-6 ± 2.77e-7 | changes place |
| 1050 | Hf | 24 | 4 | 0.62 | 0.1141 ± 0.0078 | 9.01 ± 0.61 | 0 | 0 | 1.3 | not resolved | strays |

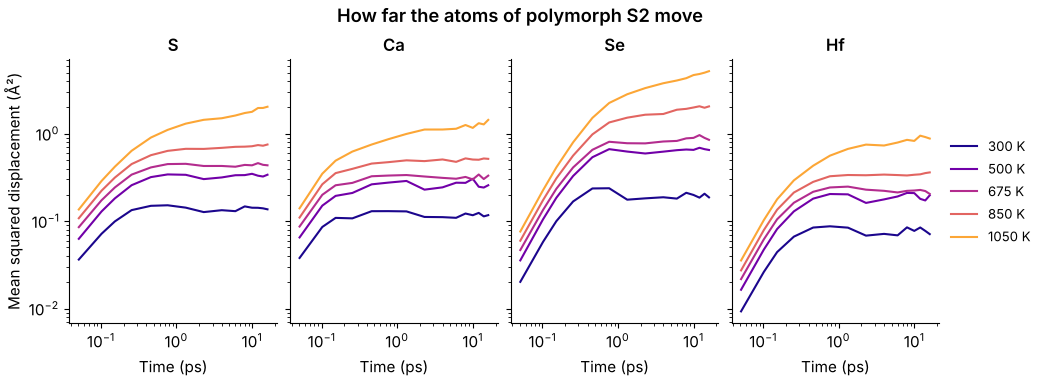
Each element's mean squared displacement against time in polymorph S2, with no defects put in. A level line is bounded motion, such as vibration or a group's turning, and one that keeps rising is hopping, diffusion or the sliding of layers or chains.

### Radial distributions

g(r) is the density of one element's atoms at a distance r from another's, over their mean density. It was gathered in the mean cell in steps of 0.05 Å, and is printed in steps of 0.1 Å from the first that isn't empty.

At 300 K:

| r (Å) | S–S | S–Ca | S–Se | S–Hf | Ca–Ca | Ca–Se | Ca–Hf | Se–Se | Se–Hf | Hf–Hf |
| --- | --- | --- | --- | --- | --- | --- | --- | --- | --- | --- |
| 1.95 | 0.54 | 0 | 0 | 0 | 0 | 0 | 0 | 0 | 0 | 0 |
| 2.05 | 4.20 | 0 | 0.10 | 0 | 0 | 0 | 0 | 0 | 0 | 0 |
| 2.15 | 2.34 | 0 | 2.36 | 0 | 0 | 0 | 0 | 0.03 | 0 | 0 |
| 2.25 | 0.16 | 0 | 2.83 | 0 | 0 | 0 | 0 | 2.93 | 0 | 0 |
| 2.35 | 0 | 0 | 0.84 | 0.37 | 0 | 0 | 0 | 9.29 | 0 | 0 |
| 2.45 | 0 | 0 | 0.15 | 5.83 | 0 | 0 | 0 | 4.08 | 0 | 0 |
| 2.55 | 0 | 0.10 | 0.02 | 13.06 | 0 | 0 | 0 | 0.48 | 0 | 0 |
| 2.65 | 0 | 1.89 | 0 | 9.33 | 0 | 0 | 0 | 0.03 | 0.38 | 0 |
| 2.75 | 0.01 | 6.38 | 0 | 3.66 | 0 | 0 | 0 | 0.02 | 1.93 | 0 |
| 2.85 | 0.08 | 6.53 | 0 | 1.04 | 0 | 0.03 | 0 | 0.08 | 1.45 | 0 |
| 2.95 | 0.32 | 4.14 | 0 | 0.37 | 0 | 0.46 | 0 | 0.29 | 0.25 | 0 |
| 3.05 | 0.70 | 2.81 | 0.04 | 0.19 | 0 | 0.80 | 0 | 0.47 | 0.01 | 0 |
| 3.15 | 1.26 | 2.18 | 0.18 | 0.07 | 0 | 1.31 | 0 | 0.68 | 0 | 0 |
| 3.25 | 1.48 | 1.55 | 0.57 | 0.05 | 0 | 1.00 | 0 | 0.46 | 0 | 0 |
| 3.35 | 1.62 | 1.04 | 1.03 | 0 | 0 | 0.66 | 0 | 0.59 | 0 | 0.56 |
| 3.45 | 2.01 | 0.58 | 1.33 | 0.04 | 0 | 0.23 | 0 | 1.44 | 0 | 5.05 |
| 3.55 | 2.22 | 0.44 | 1.50 | 0.12 | 0 | 0.09 | 0.05 | 2.90 | 0 | 10.88 |
| 3.65 | 1.96 | 0.44 | 1.36 | 0.27 | 0 | 0.04 | 0.43 | 3.53 | 0 | 7.81 |
| 3.75 | 1.58 | 0.47 | 1.17 | 0.37 | 0 | 0 | 2.95 | 3.84 | 0.08 | 1.83 |
| 3.85 | 1.42 | 0.51 | 1.06 | 0.44 | 0 | 0 | 6.85 | 3.59 | 0.42 | 0.06 |
| 3.95 | 1.29 | 0.66 | 0.94 | 0.75 | 0 | 0 | 9.67 | 3.04 | 0.95 | 0 |
| 4.05 | 1.11 | 0.80 | 0.87 | 0.82 | 0 | 0 | 10.43 | 2.41 | 1.29 | 0 |
| 4.15 | 0.95 | 0.95 | 0.78 | 0.55 | 0 | 0 | 10.67 | 1.65 | 0.81 | 0 |
| 4.25 | 0.83 | 1.01 | 0.74 | 0.34 | 0 | 0 | 7.96 | 1.69 | 0.24 | 0 |
| 4.35 | 0.76 | 1.24 | 0.73 | 0.28 | 0 | 0 | 3.17 | 1.21 | 0.09 | 0 |
| 4.45 | 0.82 | 1.46 | 0.74 | 0.31 | 0.05 | 0 | 0.88 | 1.23 | 0.12 | 0 |
| 4.55 | 0.90 | 1.59 | 0.78 | 0.60 | 0.65 | 0 | 0.08 | 1.43 | 0.22 | 0 |
| 4.65 | 0.98 | 1.48 | 0.85 | 0.90 | 2.03 | 0 | 0.01 | 1.50 | 0.30 | 0 |
| 4.75 | 1.03 | 1.35 | 0.96 | 1.08 | 3.19 | 0 | 0.17 | 1.30 | 0.49 | 0 |
| 4.85 | 1.11 | 1.14 | 0.98 | 1.33 | 4.36 | 0 | 0.87 | 1.06 | 0.63 | 0 |
| 4.95 | 1.15 | 0.99 | 0.96 | 1.35 | 3.53 | 0.02 | 1.88 | 0.83 | 0.78 | 0 |
| 5.05 | 1.14 | 0.73 | 0.98 | 1.16 | 1.70 | 0.02 | 1.41 | 0.96 | 1.08 | 0 |
| 5.15 | 1.13 | 0.67 | 0.91 | 1.10 | 0.76 | 0.08 | 0.54 | 0.90 | 1.21 | 0 |
| 5.25 | 1.04 | 0.57 | 0.91 | 1.03 | 1.08 | 0.13 | 0.16 | 0.85 | 1.47 | 0 |
| 5.35 | 0.94 | 0.70 | 0.87 | 1.05 | 2.58 | 0.24 | 0 | 0.88 | 1.38 | 0 |
| 5.45 | 0.96 | 1.00 | 0.94 | 1.10 | 3.52 | 0.43 | 0 | 0.76 | 1.12 | 0 |
| 5.55 | 0.97 | 1.43 | 0.95 | 1.30 | 3.21 | 0.77 | 0.04 | 0.74 | 0.96 | 0 |
| 5.65 | 0.97 | 1.69 | 0.97 | 1.57 | 2.11 | 0.83 | 0.13 | 0.79 | 0.72 | 0 |
| 5.75 | 0.93 | 1.69 | 0.98 | 1.80 | 2.24 | 0.99 | 0.48 | 0.86 | 0.68 | 0 |
| 5.85 | 0.90 | 1.74 | 1.03 | 1.68 | 2.38 | 1.06 | 0.55 | 0.91 | 0.64 | 0 |
| 5.95 | 0.83 | 1.99 | 0.99 | 1.53 | 2.52 | 1.16 | 0.87 | 1.04 | 0.65 | 0 |

At 500 K:

| r (Å) | S–S | S–Ca | S–Se | S–Hf | Ca–Ca | Ca–Se | Ca–Hf | Se–Se | Se–Hf | Hf–Hf |
| --- | --- | --- | --- | --- | --- | --- | --- | --- | --- | --- |
| 1.85 | 0.01 | 0 | 0 | 0 | 0 | 0 | 0 | 0 | 0 | 0 |
| 1.95 | 0.80 | 0 | 0 | 0 | 0 | 0 | 0 | 0 | 0 | 0 |
| 2.05 | 3.84 | 0 | 0.26 | 0 | 0 | 0 | 0 | 0 | 0 | 0 |
| 2.15 | 2.44 | 0 | 2.23 | 0 | 0 | 0 | 0 | 0.18 | 0 | 0 |
| 2.25 | 0.32 | 0 | 2.77 | 0.02 | 0 | 0 | 0 | 3.90 | 0 | 0 |
| 2.35 | 0.02 | 0 | 0.98 | 0.74 | 0 | 0 | 0 | 8.03 | 0 | 0 |
| 2.45 | 0 | 0.02 | 0.19 | 6.26 | 0 | 0 | 0 | 4.19 | 0 | 0 |
| 2.55 | 0 | 0.34 | 0.04 | 11.96 | 0 | 0 | 0 | 0.93 | 0.07 | 0 |
| 2.65 | 0.01 | 2.46 | 0 | 9.23 | 0 | 0 | 0 | 0.12 | 0.73 | 0 |
| 2.75 | 0.04 | 5.24 | 0 | 4.07 | 0 | 0 | 0 | 0.02 | 1.64 | 0 |
| 2.85 | 0.15 | 5.69 | 0.01 | 1.33 | 0 | 0.09 | 0 | 0.08 | 1.23 | 0 |
| 2.95 | 0.36 | 4.67 | 0.02 | 0.56 | 0 | 0.64 | 0 | 0.21 | 0.40 | 0 |
| 3.05 | 0.68 | 3.05 | 0.11 | 0.25 | 0 | 1.08 | 0 | 0.27 | 0.08 | 0 |
| 3.15 | 1.12 | 2.22 | 0.26 | 0.12 | 0 | 0.95 | 0 | 0.39 | 0 | 0 |
| 3.25 | 1.41 | 1.49 | 0.59 | 0.08 | 0 | 0.63 | 0 | 0.59 | 0 | 0.12 |
| 3.35 | 1.73 | 1.03 | 0.91 | 0.10 | 0 | 0.45 | 0 | 1.03 | 0 | 0.77 |
| 3.45 | 1.91 | 0.91 | 1.18 | 0.08 | 0 | 0.43 | 0.06 | 2.06 | 0 | 4.59 |
| 3.55 | 2.15 | 0.76 | 1.23 | 0.18 | 0 | 0.19 | 0.26 | 2.97 | 0.05 | 8.14 |
| 3.65 | 1.99 | 0.56 | 1.22 | 0.29 | 0 | 0.08 | 1.28 | 3.75 | 0.08 | 8.54 |
| 3.75 | 1.61 | 0.58 | 1.08 | 0.34 | 0 | 0.06 | 3.53 | 3.55 | 0.28 | 3.60 |
| 3.85 | 1.41 | 0.65 | 0.99 | 0.45 | 0 | 0.02 | 6.34 | 2.79 | 0.57 | 0.74 |
| 3.95 | 1.23 | 0.81 | 0.90 | 0.70 | 0 | 0.06 | 8.30 | 2.41 | 0.87 | 0.09 |
| 4.05 | 1.06 | 0.78 | 0.81 | 0.72 | 0 | 0.02 | 8.78 | 1.98 | 0.98 | 0 |
| 4.15 | 0.93 | 0.87 | 0.84 | 0.53 | 0 | 0.01 | 8.58 | 1.73 | 0.63 | 0 |
| 4.25 | 0.87 | 1.01 | 0.77 | 0.36 | 0 | 0 | 7.64 | 1.58 | 0.37 | 0 |
| 4.35 | 0.87 | 1.13 | 0.77 | 0.31 | 0.05 | 0 | 4.83 | 1.43 | 0.17 | 0 |
| 4.45 | 0.88 | 1.31 | 0.78 | 0.41 | 0.15 | 0 | 2.98 | 1.44 | 0.12 | 0 |
| 4.55 | 0.89 | 1.34 | 0.79 | 0.61 | 0.71 | 0 | 1.10 | 1.54 | 0.17 | 0 |
| 4.65 | 0.95 | 1.32 | 0.86 | 0.78 | 1.10 | 0 | 0.41 | 1.51 | 0.25 | 0 |
| 4.75 | 1.04 | 1.43 | 0.93 | 1.09 | 1.97 | 0.01 | 0.60 | 1.55 | 0.37 | 0 |
| 4.85 | 1.11 | 1.19 | 1.00 | 1.17 | 2.81 | 0.02 | 0.94 | 1.35 | 0.46 | 0 |
| 4.95 | 1.15 | 1.12 | 0.99 | 1.27 | 3.19 | 0.02 | 1.42 | 1.21 | 0.64 | 0 |
| 5.05 | 1.18 | 0.94 | 1.01 | 1.32 | 2.95 | 0.04 | 1.19 | 1.04 | 0.78 | 0 |
| 5.15 | 1.14 | 0.77 | 0.95 | 1.18 | 2.27 | 0.06 | 0.57 | 0.93 | 0.90 | 0 |
| 5.25 | 1.08 | 0.69 | 0.95 | 1.12 | 1.87 | 0.14 | 0.34 | 0.91 | 1.09 | 0 |
| 5.35 | 1.01 | 0.85 | 0.90 | 1.05 | 2.21 | 0.25 | 0.01 | 0.82 | 1.17 | 0 |
| 5.45 | 0.97 | 0.88 | 0.91 | 1.12 | 2.32 | 0.37 | 0.04 | 0.80 | 1.16 | 0 |
| 5.55 | 0.94 | 1.22 | 0.91 | 1.32 | 2.99 | 0.53 | 0.03 | 0.83 | 0.96 | 0 |
| 5.65 | 0.96 | 1.51 | 0.93 | 1.42 | 3.50 | 0.61 | 0.04 | 0.83 | 0.91 | 0 |
| 5.75 | 0.93 | 1.64 | 0.99 | 1.53 | 3.35 | 0.77 | 0.20 | 0.87 | 0.81 | 0 |
| 5.85 | 0.91 | 1.82 | 0.94 | 1.58 | 2.48 | 0.89 | 0.35 | 0.87 | 0.86 | 0 |
| 5.95 | 0.85 | 1.83 | 1.00 | 1.53 | 2.04 | 1.27 | 0.84 | 0.87 | 0.83 | 0 |

At 675 K:

| r (Å) | S–S | S–Ca | S–Se | S–Hf | Ca–Ca | Ca–Se | Ca–Hf | Se–Se | Se–Hf | Hf–Hf |
| --- | --- | --- | --- | --- | --- | --- | --- | --- | --- | --- |
| 1.85 | 0.04 | 0 | 0 | 0 | 0 | 0 | 0 | 0 | 0 | 0 |
| 1.95 | 0.97 | 0 | 0.01 | 0 | 0 | 0 | 0 | 0 | 0 | 0 |
| 2.05 | 3.43 | 0 | 0.40 | 0 | 0 | 0 | 0 | 0 | 0 | 0 |
| 2.15 | 2.43 | 0 | 2.16 | 0 | 0 | 0 | 0 | 0.41 | 0 | 0 |
| 2.25 | 0.53 | 0 | 2.40 | 0.04 | 0 | 0 | 0 | 3.79 | 0 | 0 |
| 2.35 | 0.05 | 0 | 1.12 | 1.22 | 0 | 0 | 0 | 7.75 | 0 | 0 |
| 2.45 | 0.01 | 0.04 | 0.32 | 6.99 | 0 | 0 | 0 | 4.24 | 0 | 0 |
| 2.55 | 0 | 0.76 | 0.06 | 11.06 | 0 | 0 | 0 | 1.00 | 0.07 | 0 |
| 2.65 | 0.01 | 2.56 | 0.02 | 8.09 | 0 | 0 | 0 | 0.24 | 0.52 | 0 |
| 2.75 | 0.07 | 4.97 | 0 | 4.19 | 0 | 0.08 | 0 | 0.03 | 1.37 | 0 |
| 2.85 | 0.21 | 5.72 | 0.03 | 1.85 | 0 | 0.14 | 0 | 0.11 | 1.18 | 0 |
| 2.95 | 0.41 | 4.35 | 0.07 | 0.68 | 0 | 0.51 | 0 | 0.16 | 0.68 | 0 |
| 3.05 | 0.74 | 3.01 | 0.16 | 0.28 | 0 | 0.69 | 0 | 0.24 | 0.18 | 0 |
| 3.15 | 1.15 | 2.00 | 0.32 | 0.16 | 0 | 0.75 | 0 | 0.39 | 0.07 | 0 |
| 3.25 | 1.43 | 1.48 | 0.56 | 0.13 | 0 | 0.69 | 0 | 0.79 | 0.03 | 0.04 |
| 3.35 | 1.73 | 1.16 | 0.85 | 0.10 | 0 | 0.48 | 0 | 1.30 | 0.01 | 1.13 |
| 3.45 | 1.99 | 0.85 | 1.05 | 0.09 | 0 | 0.37 | 0.06 | 2.16 | 0.01 | 4.63 |
| 3.55 | 2.06 | 0.71 | 1.12 | 0.22 | 0 | 0.19 | 0.63 | 3.01 | 0.08 | 7.42 |
| 3.65 | 1.82 | 0.71 | 1.16 | 0.30 | 0 | 0.17 | 1.76 | 3.44 | 0.19 | 6.70 |
| 3.75 | 1.65 | 0.74 | 1.04 | 0.37 | 0 | 0.17 | 3.59 | 3.28 | 0.36 | 4.53 |
| 3.85 | 1.35 | 0.73 | 0.94 | 0.46 | 0 | 0.09 | 6.67 | 2.66 | 0.46 | 1.38 |
| 3.95 | 1.17 | 0.83 | 0.88 | 0.58 | 0 | 0.03 | 8.24 | 2.37 | 0.67 | 0.57 |
| 4.05 | 1.05 | 0.91 | 0.88 | 0.72 | 0.06 | 0.05 | 8.63 | 1.88 | 0.63 | 0.11 |
| 4.15 | 0.92 | 0.91 | 0.78 | 0.57 | 0 | 0.05 | 7.56 | 1.66 | 0.63 | 0.03 |
| 4.25 | 0.88 | 0.95 | 0.82 | 0.48 | 0 | 0.03 | 7.34 | 1.66 | 0.50 | 0 |
| 4.35 | 0.84 | 1.08 | 0.78 | 0.40 | 0.37 | 0.01 | 5.33 | 1.62 | 0.32 | 0 |
| 4.45 | 0.89 | 1.20 | 0.81 | 0.50 | 0.60 | 0.01 | 2.66 | 1.63 | 0.28 | 0 |
| 4.55 | 0.91 | 1.25 | 0.83 | 0.64 | 0.91 | 0.01 | 1.20 | 1.49 | 0.25 | 0 |
| 4.65 | 1.00 | 1.25 | 0.92 | 0.81 | 1.56 | 0.01 | 0.83 | 1.42 | 0.24 | 0 |
| 4.75 | 1.05 | 1.23 | 0.90 | 1.05 | 2.21 | 0.01 | 0.66 | 1.38 | 0.37 | 0 |
| 4.85 | 1.11 | 1.25 | 0.99 | 1.15 | 2.62 | 0.04 | 0.85 | 1.37 | 0.53 | 0 |
| 4.95 | 1.16 | 1.15 | 1.00 | 1.28 | 2.92 | 0.02 | 1.07 | 1.41 | 0.53 | 0 |
| 5.05 | 1.19 | 0.97 | 0.97 | 1.21 | 2.93 | 0.06 | 1.04 | 1.07 | 0.73 | 0 |
| 5.15 | 1.18 | 0.94 | 1.00 | 1.12 | 2.02 | 0.07 | 0.80 | 1.09 | 0.84 | 0 |
| 5.25 | 1.11 | 0.91 | 0.94 | 1.07 | 2.63 | 0.18 | 0.42 | 1.07 | 0.87 | 0 |
| 5.35 | 1.03 | 0.92 | 0.94 | 1.18 | 2.15 | 0.26 | 0.19 | 0.94 | 1.06 | 0 |
| 5.45 | 1.00 | 1.05 | 0.90 | 1.26 | 2.84 | 0.25 | 0.09 | 0.94 | 1.01 | 0 |
| 5.55 | 0.95 | 1.23 | 0.91 | 1.30 | 2.80 | 0.43 | 0.09 | 0.85 | 0.97 | 0 |
| 5.65 | 0.94 | 1.48 | 0.91 | 1.47 | 2.37 | 0.56 | 0.22 | 0.93 | 0.91 | 0 |
| 5.75 | 0.90 | 1.55 | 0.93 | 1.55 | 2.38 | 0.63 | 0.30 | 0.79 | 0.90 | 0 |
| 5.85 | 0.90 | 1.74 | 0.97 | 1.54 | 2.53 | 0.82 | 0.57 | 0.82 | 0.88 | 0 |
| 5.95 | 0.84 | 1.76 | 0.99 | 1.43 | 1.77 | 1.00 | 0.60 | 0.82 | 0.84 | 0 |

At 850 K:

| r (Å) | S–S | S–Ca | S–Se | S–Hf | Ca–Ca | Ca–Se | Ca–Hf | Se–Se | Se–Hf | Hf–Hf |
| --- | --- | --- | --- | --- | --- | --- | --- | --- | --- | --- |
| 1.85 | 0.06 | 0 | 0 | 0 | 0 | 0 | 0 | 0 | 0 | 0 |
| 1.95 | 1.25 | 0 | 0.02 | 0 | 0 | 0 | 0 | 0 | 0 | 0 |
| 2.05 | 3.20 | 0 | 0.54 | 0 | 0 | 0 | 0 | 0.01 | 0 | 0 |
| 2.15 | 2.36 | 0 | 2.01 | 0 | 0 | 0 | 0 | 0.77 | 0 | 0 |
| 2.25 | 0.62 | 0 | 2.33 | 0.07 | 0 | 0 | 0 | 4.80 | 0 | 0 |
| 2.35 | 0.13 | 0 | 1.23 | 1.68 | 0 | 0 | 0 | 6.85 | 0 | 0 |
| 2.45 | 0.02 | 0.12 | 0.37 | 6.64 | 0 | 0 | 0 | 4.10 | 0 | 0 |
| 2.55 | 0.01 | 0.88 | 0.10 | 10.59 | 0 | 0 | 0 | 1.14 | 0.14 | 0 |
| 2.65 | 0.04 | 2.81 | 0.02 | 8.01 | 0 | 0.02 | 0 | 0.29 | 0.53 | 0 |
| 2.75 | 0.09 | 4.69 | 0.01 | 4.53 | 0 | 0.17 | 0 | 0.07 | 1.09 | 0 |
| 2.85 | 0.22 | 5.15 | 0.03 | 1.95 | 0 | 0.22 | 0 | 0.05 | 0.99 | 0 |
| 2.95 | 0.43 | 4.31 | 0.07 | 0.92 | 0 | 0.57 | 0 | 0.14 | 0.73 | 0 |
| 3.05 | 0.77 | 3.09 | 0.18 | 0.45 | 0 | 0.53 | 0 | 0.27 | 0.34 | 0 |
| 3.15 | 1.11 | 2.17 | 0.36 | 0.22 | 0 | 0.45 | 0 | 0.49 | 0.18 | 0 |
| 3.25 | 1.43 | 1.49 | 0.60 | 0.19 | 0 | 0.65 | 0 | 0.94 | 0.09 | 0.22 |
| 3.35 | 1.66 | 1.22 | 0.86 | 0.19 | 0 | 0.44 | 0.06 | 1.67 | 0.03 | 1.57 |
| 3.45 | 1.90 | 1.00 | 0.99 | 0.17 | 0 | 0.29 | 0.34 | 2.16 | 0.08 | 3.27 |
| 3.55 | 1.96 | 0.95 | 1.04 | 0.23 | 0 | 0.29 | 0.72 | 2.70 | 0.15 | 6.33 |
| 3.65 | 1.84 | 0.84 | 1.07 | 0.26 | 0 | 0.20 | 2.28 | 2.83 | 0.22 | 6.87 |
| 3.75 | 1.64 | 0.90 | 1.03 | 0.36 | 0 | 0.18 | 3.97 | 2.75 | 0.41 | 4.78 |
| 3.85 | 1.42 | 0.84 | 0.93 | 0.46 | 0 | 0.18 | 5.98 | 2.31 | 0.45 | 2.66 |
| 3.95 | 1.23 | 0.91 | 0.86 | 0.66 | 0 | 0.07 | 6.98 | 2.10 | 0.55 | 0.84 |
| 4.05 | 1.08 | 0.98 | 0.81 | 0.60 | 0 | 0.07 | 8.04 | 1.89 | 0.58 | 0.25 |
| 4.15 | 0.95 | 0.99 | 0.78 | 0.57 | 0.18 | 0.04 | 7.66 | 1.48 | 0.50 | 0.08 |
| 4.25 | 0.87 | 1.03 | 0.80 | 0.46 | 0.06 | 0.08 | 6.49 | 1.56 | 0.53 | 0 |
| 4.35 | 0.85 | 1.12 | 0.76 | 0.46 | 0.27 | 0.05 | 5.37 | 1.43 | 0.40 | 0 |
| 4.45 | 0.86 | 1.17 | 0.83 | 0.55 | 0.26 | 0.02 | 3.37 | 1.45 | 0.35 | 0 |
| 4.55 | 0.89 | 1.13 | 0.80 | 0.67 | 1.08 | 0.01 | 2.22 | 1.47 | 0.33 | 0 |
| 4.65 | 0.96 | 1.16 | 0.81 | 0.85 | 1.69 | 0.02 | 1.21 | 1.57 | 0.27 | 0 |
| 4.75 | 1.03 | 1.17 | 0.90 | 0.99 | 1.58 | 0.03 | 0.96 | 1.62 | 0.31 | 0 |
| 4.85 | 1.10 | 1.18 | 0.94 | 1.09 | 2.12 | 0.04 | 1.11 | 1.33 | 0.33 | 0 |
| 4.95 | 1.16 | 1.13 | 0.92 | 1.18 | 2.33 | 0.07 | 0.93 | 1.38 | 0.38 | 0 |
| 5.05 | 1.19 | 1.00 | 0.98 | 1.27 | 2.64 | 0.06 | 1.11 | 1.34 | 0.48 | 0 |
| 5.15 | 1.16 | 0.95 | 0.99 | 1.21 | 2.35 | 0.11 | 0.81 | 1.34 | 0.62 | 0 |
| 5.25 | 1.13 | 0.90 | 1.01 | 1.14 | 2.14 | 0.14 | 0.45 | 1.22 | 0.81 | 0 |
| 5.35 | 1.07 | 0.98 | 0.95 | 1.13 | 2.46 | 0.22 | 0.25 | 1.09 | 0.87 | 0 |
| 5.45 | 1.01 | 1.07 | 0.96 | 1.17 | 3.26 | 0.31 | 0.18 | 1.10 | 0.95 | 0 |
| 5.55 | 0.98 | 1.21 | 0.96 | 1.33 | 2.42 | 0.35 | 0.11 | 1.08 | 0.91 | 0 |
| 5.65 | 0.95 | 1.40 | 0.90 | 1.40 | 2.97 | 0.47 | 0.15 | 0.93 | 0.94 | 0 |
| 5.75 | 0.96 | 1.54 | 0.91 | 1.41 | 2.84 | 0.63 | 0.17 | 0.92 | 0.93 | 0 |
| 5.85 | 0.93 | 1.63 | 0.95 | 1.38 | 2.36 | 0.75 | 0.30 | 0.86 | 0.88 | 0 |
| 5.95 | 0.88 | 1.78 | 0.93 | 1.48 | 2.30 | 0.94 | 0.43 | 0.94 | 0.95 | 0 |

At 1050 K:

| r (Å) | S–S | S–Ca | S–Se | S–Hf | Ca–Ca | Ca–Se | Ca–Hf | Se–Se | Se–Hf | Hf–Hf |
| --- | --- | --- | --- | --- | --- | --- | --- | --- | --- | --- |
| 1.85 | 0.13 | 0 | 0 | 0 | 0 | 0 | 0 | 0 | 0 | 0 |
| 1.95 | 1.21 | 0 | 0.02 | 0 | 0 | 0 | 0 | 0 | 0 | 0 |
| 2.05 | 3.07 | 0 | 0.61 | 0 | 0 | 0 | 0 | 0.03 | 0 | 0 |
| 2.15 | 2.44 | 0 | 2.07 | 0.01 | 0 | 0 | 0 | 0.96 | 0 | 0 |
| 2.25 | 0.85 | 0 | 2.34 | 0.27 | 0 | 0 | 0 | 4.68 | 0 | 0 |
| 2.35 | 0.20 | 0.01 | 1.29 | 2.20 | 0 | 0 | 0 | 7.34 | 0 | 0 |
| 2.45 | 0.04 | 0.22 | 0.40 | 7.25 | 0 | 0 | 0 | 4.03 | 0.03 | 0 |
| 2.55 | 0.02 | 1.24 | 0.15 | 9.88 | 0 | 0.02 | 0 | 1.30 | 0.11 | 0 |
| 2.65 | 0.04 | 3.15 | 0.06 | 7.90 | 0 | 0.04 | 0 | 0.38 | 0.40 | 0 |
| 2.75 | 0.12 | 4.29 | 0.03 | 4.39 | 0 | 0.07 | 0 | 0.11 | 0.85 | 0 |
| 2.85 | 0.24 | 4.39 | 0.07 | 2.14 | 0 | 0.16 | 0 | 0.07 | 1.00 | 0 |
| 2.95 | 0.45 | 4.08 | 0.16 | 1.04 | 0 | 0.34 | 0 | 0.21 | 0.65 | 0 |
| 3.05 | 0.75 | 3.14 | 0.27 | 0.61 | 0 | 0.40 | 0 | 0.37 | 0.36 | 0.05 |
| 3.15 | 1.13 | 2.31 | 0.45 | 0.33 | 0 | 0.45 | 0.04 | 0.68 | 0.21 | 0.05 |
| 3.25 | 1.41 | 1.76 | 0.63 | 0.25 | 0 | 0.35 | 0.10 | 0.97 | 0.20 | 0.67 |
| 3.35 | 1.73 | 1.29 | 0.80 | 0.27 | 0 | 0.33 | 0.13 | 1.59 | 0.20 | 1.14 |
| 3.45 | 1.88 | 1.22 | 0.95 | 0.24 | 0 | 0.31 | 0.42 | 2.34 | 0.19 | 3.42 |
| 3.55 | 1.93 | 1.10 | 0.98 | 0.32 | 0 | 0.36 | 1.27 | 2.74 | 0.25 | 4.27 |
| 3.65 | 1.78 | 0.96 | 0.99 | 0.41 | 0 | 0.18 | 2.51 | 2.62 | 0.45 | 5.85 |
| 3.75 | 1.62 | 1.00 | 0.92 | 0.48 | 0 | 0.20 | 4.61 | 2.27 | 0.46 | 4.46 |
| 3.85 | 1.42 | 1.08 | 0.86 | 0.56 | 0.14 | 0.15 | 5.84 | 2.00 | 0.53 | 3.30 |
| 3.95 | 1.21 | 1.06 | 0.75 | 0.62 | 0.14 | 0.22 | 6.56 | 1.73 | 0.49 | 2.01 |
| 4.05 | 1.03 | 1.14 | 0.74 | 0.62 | 0.52 | 0.23 | 6.42 | 1.49 | 0.65 | 1.02 |
| 4.15 | 0.97 | 1.12 | 0.74 | 0.55 | 0.25 | 0.19 | 6.52 | 1.47 | 0.44 | 0.58 |
| 4.25 | 0.92 | 1.10 | 0.74 | 0.52 | 0.65 | 0.13 | 6.10 | 1.21 | 0.46 | 0.26 |
| 4.35 | 0.90 | 1.06 | 0.73 | 0.51 | 0.51 | 0.13 | 4.90 | 1.33 | 0.37 | 0.13 |
| 4.45 | 0.92 | 1.11 | 0.74 | 0.57 | 0.59 | 0.14 | 4.49 | 1.29 | 0.22 | 0.07 |
| 4.55 | 0.97 | 1.04 | 0.75 | 0.70 | 0.67 | 0.12 | 2.48 | 1.22 | 0.31 | 0 |
| 4.65 | 0.99 | 1.09 | 0.81 | 0.70 | 0.84 | 0.09 | 2.29 | 1.27 | 0.33 | 0.04 |
| 4.75 | 1.03 | 0.99 | 0.84 | 0.88 | 0.90 | 0.13 | 1.37 | 1.32 | 0.36 | 0 |
| 4.85 | 1.09 | 1.05 | 0.86 | 0.88 | 1.09 | 0.15 | 1.23 | 1.30 | 0.32 | 0 |
| 4.95 | 1.13 | 1.02 | 0.89 | 1.04 | 1.53 | 0.18 | 1.15 | 1.40 | 0.40 | 0 |
| 5.05 | 1.16 | 1.00 | 0.92 | 1.10 | 2.10 | 0.22 | 0.88 | 1.26 | 0.48 | 0 |
| 5.15 | 1.17 | 1.01 | 0.98 | 1.13 | 2.26 | 0.23 | 0.95 | 1.40 | 0.59 | 0 |
| 5.25 | 1.09 | 1.01 | 0.95 | 1.25 | 2.21 | 0.23 | 0.75 | 1.27 | 0.62 | 0 |
| 5.35 | 1.07 | 1.13 | 0.96 | 1.24 | 2.50 | 0.31 | 0.50 | 1.28 | 0.69 | 0 |
| 5.45 | 1.02 | 1.15 | 0.97 | 1.35 | 3.10 | 0.42 | 0.32 | 1.25 | 0.74 | 0 |
| 5.55 | 0.98 | 1.29 | 0.94 | 1.41 | 2.61 | 0.46 | 0.27 | 1.11 | 0.80 | 0 |
| 5.65 | 0.94 | 1.36 | 0.95 | 1.43 | 2.72 | 0.42 | 0.30 | 1.19 | 0.87 | 0 |
| 5.75 | 0.92 | 1.52 | 0.93 | 1.53 | 2.84 | 0.64 | 0.33 | 1.10 | 0.84 | 0.01 |
| 5.85 | 0.92 | 1.62 | 0.98 | 1.41 | 2.35 | 0.69 | 0.35 | 1.08 | 0.97 | 0.03 |
| 5.95 | 0.92 | 1.55 | 0.94 | 1.40 | 2.63 | 0.71 | 0.46 | 1.01 | 0.90 | 0 |

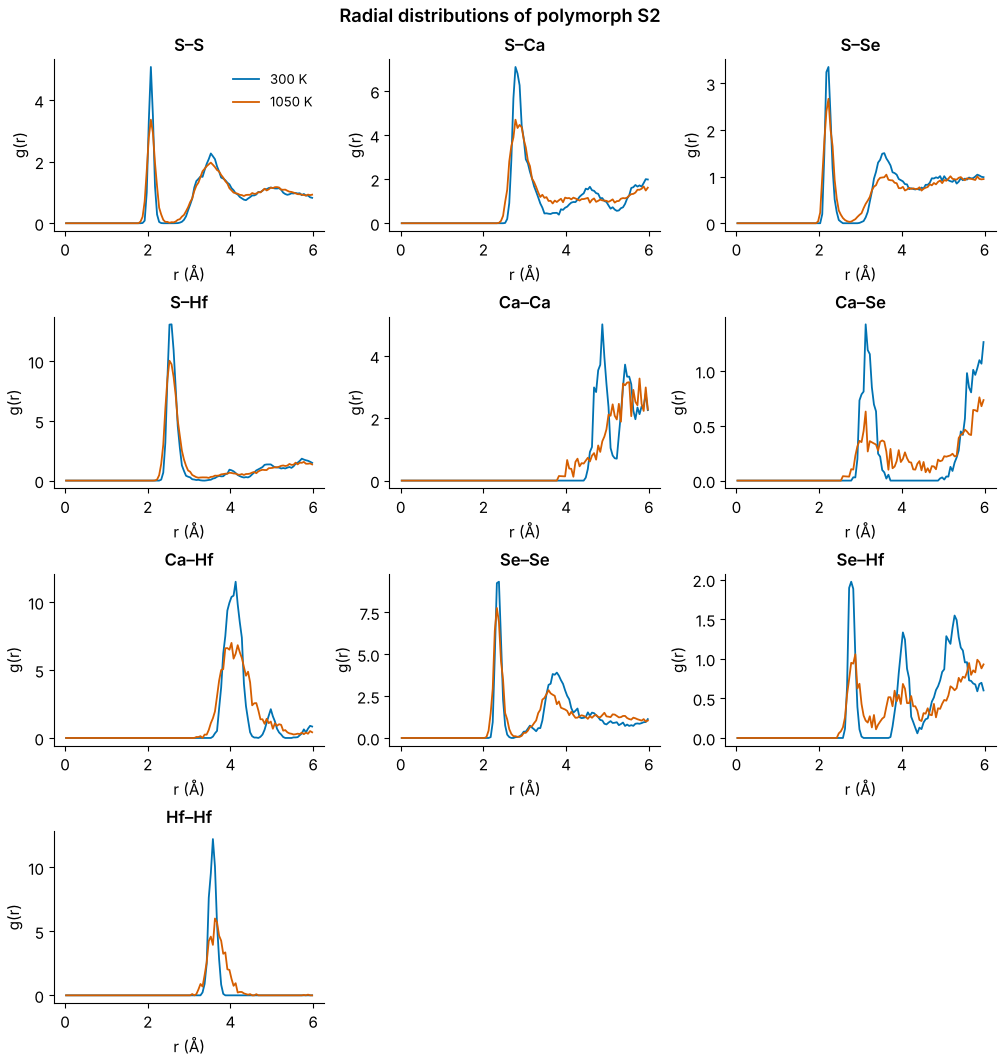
The radial distribution of each pair of elements in polymorph S2, at 300 and 1050 K.

The number of neighbours is the integral of 4πr²ρ g(r) out to the minimum after the first peak, on the finer steps. A peak under 0.8 doesn't count, and a pair is left out unless g(r), smoothed, then falls to under 1 and under 0.6 of the peak within the range gathered.

| T (K) | Pair | Peak (Å) | Height | Minimum (Å) | Of the second round the first | Of the first round the second |
| --- | --- | --- | --- | --- | --- | --- |
| 300 | S–S | 2.08 | 5.1 | 2.50 | 1.00 | 1.00 |
| 500 | S–S | 2.08 | 4.5 | 2.50 | 1.00 | 1.00 |
| 675 | S–S | 2.08 | 3.8 | 2.55 | 1.00 | 1.00 |
| 850 | S–S | 2.08 | 3.5 | 2.55 | 1.00 | 1.00 |
| 1050 | S–S | 2.08 | 3.4 | 2.55 | 1.00 | 1.00 |
| 300 | S–Ca | 2.78 | 7.1 | 3.60 | 0.64 | 7.64 |
| 500 | S–Ca | 2.83 | 6.0 | 3.75 | 0.66 | 7.91 |
| 675 | S–Ca | 2.88 | 5.7 | 3.65 | 0.63 | 7.56 |
| 850 | S–Ca | 2.88 | 5.3 | 3.70 | 0.64 | 7.68 |
| 1050 | S–Ca | 2.78 | 4.7 | 3.70 | 0.62 | 7.48 |
| 300 | S–Se | 2.23 | 3.4 | 2.70 | 0.33 | 1.00 |
| 500 | S–Se | 2.23 | 3.1 | 2.75 | 0.33 | 1.00 |
| 675 | S–Se | 2.23 | 2.7 | 2.75 | 0.33 | 1.00 |
| 850 | S–Se | 2.23 | 2.5 | 2.75 | 0.33 | 1.00 |
| 1050 | S–Se | 2.23 | 2.7 | 2.75 | 0.33 | 1.00 |
| 300 | S–Hf | 2.58 | 13.1 | 3.40 | 0.92 | 7.33 |
| 500 | S–Hf | 2.58 | 12.2 | 3.25 | 0.91 | 7.27 |
| 675 | S–Hf | 2.53 | 11.1 | 3.40 | 0.91 | 7.30 |
| 850 | S–Hf | 2.53 | 10.8 | 3.40 | 0.91 | 7.30 |
| 1050 | S–Hf | 2.53 | 10.0 | 3.30 | 0.89 | 7.10 |
| 300 | Ca–Ca | 4.88 | 5.0 | 5.20 | 1.02 | 1.02 |
| 300 | Ca–Se | 3.12 | 1.4 | 3.85 | 0.50 | 0.12 |
| 500 | Ca–Se | 3.08 | 1.4 | 4.30 | 0.50 | 0.12 |
| 300 | Ca–Hf | 4.12 | 11.5 | 4.65 | 3.50 | 2.33 |
| 500 | Ca–Hf | 4.03 | 9.3 | 5.50 | 4.00 | 2.67 |
| 675 | Ca–Hf | 4.03 | 9.1 | 5.50 | 4.00 | 2.67 |
| 850 | Ca–Hf | 4.03 | 8.4 | 5.60 | 4.01 | 2.67 |
| 1050 | Ca–Hf | 4.03 | 7.0 | 5.60 | 3.97 | 2.65 |
| 300 | Se–Se | 2.38 | 9.3 | 2.75 | 1.00 | 1.00 |
| 500 | Se–Se | 2.33 | 8.1 | 2.80 | 1.00 | 1.00 |
| 675 | Se–Se | 2.38 | 7.9 | 2.80 | 1.00 | 1.00 |
| 850 | Se–Se | 2.33 | 7.7 | 2.85 | 1.00 | 1.00 |
| 1050 | Se–Se | 2.33 | 7.8 | 2.85 | 1.00 | 1.00 |
| 300 | Se–Hf | 2.78 | 2.0 | 3.20 | 0.13 | 0.33 |
| 500 | Se–Hf | 2.78 | 1.9 | 3.25 | 0.13 | 0.33 |
| 675 | Se–Hf | 2.78 | 1.7 | 3.40 | 0.13 | 0.34 |
| 850 | Se–Hf | 2.83 | 1.2 | 3.35 | 0.12 | 0.33 |
| 1050 | Se–Hf | 2.88 | 1.1 | 3.40 | 0.12 | 0.32 |
| 300 | Hf–Hf | 3.58 | 12.2 | 4.00 | 1.33 | 1.33 |
| 500 | Hf–Hf | 3.58 | 9.3 | 4.10 | 1.33 | 1.33 |
| 675 | Hf–Hf | 3.58 | 7.9 | 4.30 | 1.33 | 1.33 |
| 850 | Hf–Hf | 3.68 | 7.2 | 4.30 | 1.33 | 1.33 |
| 1050 | Hf–Hf | 3.62 | 6.0 | 4.80 | 1.33 | 1.33 |

### Vibrational spectra

Each element's spectrum is the power of the Fourier transform of its velocities, in overlapping windows of 4 ps, with the frequencies corrected for the time step. For comparison the 888 harmonic modes of the same box were found at 0 K by finite displacements, up to 15.9 THz, and none is imaginary beyond 0.3i THz. The difference between the two is from expansion and anharmonic motion.

The spectrum of S in 1/THz, smoothed by a Gaussian of σ = 0.15 THz, up to 18.1 THz and without the empty rows:

| THz | Harmonic | 300 K | 500 K | 675 K | 850 K | 1050 K |
| --- | --- | --- | --- | --- | --- | --- |
| 0.12 | 0.005 | 0.003 | 0.005 | 0.007 | 0.007 | 0.016 |
| 0.38 | 0.009 | 0.010 | 0.017 | 0.017 | 0.020 | 0.033 |
| 0.62 | 0.024 | 0.022 | 0.034 | 0.032 | 0.036 | 0.052 |
| 0.88 | 0.038 | 0.035 | 0.053 | 0.047 | 0.054 | 0.069 |
| 1.12 | 0.052 | 0.051 | 0.070 | 0.060 | 0.069 | 0.080 |
| 1.38 | 0.070 | 0.071 | 0.081 | 0.072 | 0.078 | 0.084 |
| 1.62 | 0.081 | 0.085 | 0.087 | 0.085 | 0.086 | 0.088 |
| 1.88 | 0.080 | 0.083 | 0.087 | 0.091 | 0.090 | 0.088 |
| 2.12 | 0.077 | 0.080 | 0.085 | 0.091 | 0.088 | 0.085 |
| 2.38 | 0.087 | 0.084 | 0.083 | 0.085 | 0.085 | 0.083 |
| 2.62 | 0.086 | 0.083 | 0.084 | 0.083 | 0.085 | 0.084 |
| 2.88 | 0.082 | 0.082 | 0.090 | 0.088 | 0.091 | 0.085 |
| 3.12 | 0.089 | 0.085 | 0.097 | 0.087 | 0.092 | 0.085 |
| 3.38 | 0.091 | 0.085 | 0.091 | 0.079 | 0.084 | 0.084 |
| 3.62 | 0.091 | 0.073 | 0.075 | 0.074 | 0.077 | 0.080 |
| 3.88 | 0.063 | 0.066 | 0.071 | 0.074 | 0.078 | 0.076 |
| 4.12 | 0.055 | 0.081 | 0.081 | 0.077 | 0.078 | 0.076 |
| 4.38 | 0.086 | 0.090 | 0.083 | 0.080 | 0.076 | 0.077 |
| 4.62 | 0.083 | 0.077 | 0.073 | 0.074 | 0.075 | 0.074 |
| 4.88 | 0.073 | 0.060 | 0.065 | 0.067 | 0.075 | 0.071 |
| 5.12 | 0.045 | 0.056 | 0.064 | 0.067 | 0.071 | 0.070 |
| 5.38 | 0.045 | 0.064 | 0.065 | 0.068 | 0.071 | 0.072 |
| 5.62 | 0.065 | 0.067 | 0.068 | 0.071 | 0.075 | 0.077 |
| 5.88 | 0.078 | 0.069 | 0.075 | 0.080 | 0.081 | 0.079 |
| 6.12 | 0.070 | 0.079 | 0.089 | 0.090 | 0.086 | 0.081 |
| 6.38 | 0.100 | 0.093 | 0.098 | 0.095 | 0.091 | 0.084 |
| 6.62 | 0.097 | 0.103 | 0.100 | 0.095 | 0.095 | 0.088 |
| 6.88 | 0.110 | 0.107 | 0.102 | 0.097 | 0.095 | 0.091 |
| 7.12 | 0.104 | 0.116 | 0.102 | 0.103 | 0.098 | 0.095 |
| 7.38 | 0.103 | 0.114 | 0.101 | 0.105 | 0.103 | 0.098 |
| 7.62 | 0.089 | 0.107 | 0.101 | 0.104 | 0.105 | 0.099 |
| 7.88 | 0.092 | 0.112 | 0.098 | 0.107 | 0.103 | 0.096 |
| 8.12 | 0.112 | 0.109 | 0.105 | 0.116 | 0.100 | 0.093 |
| 8.38 | 0.104 | 0.117 | 0.116 | 0.115 | 0.097 | 0.090 |
| 8.62 | 0.151 | 0.119 | 0.103 | 0.097 | 0.086 | 0.081 |
| 8.88 | 0.140 | 0.086 | 0.074 | 0.073 | 0.068 | 0.069 |
| 9.12 | 0.064 | 0.055 | 0.052 | 0.053 | 0.052 | 0.059 |
| 9.38 | 0.046 | 0.038 | 0.035 | 0.037 | 0.042 | 0.053 |
| 9.62 | 0.039 | 0.022 | 0.022 | 0.027 | 0.037 | 0.047 |
| 9.88 | 0.008 | 0.013 | 0.019 | 0.028 | 0.037 | 0.043 |
| 10.12 | 0.000 | 0.020 | 0.028 | 0.037 | 0.038 | 0.041 |
| 10.38 | 0.010 | 0.035 | 0.038 | 0.044 | 0.040 | 0.041 |
| 10.62 | 0.032 | 0.044 | 0.043 | 0.046 | 0.042 | 0.040 |
| 10.88 | 0.045 | 0.048 | 0.042 | 0.044 | 0.042 | 0.038 |
| 11.12 | 0.074 | 0.045 | 0.039 | 0.044 | 0.040 | 0.035 |
| 11.38 | 0.030 | 0.048 | 0.040 | 0.045 | 0.039 | 0.033 |
| 11.62 | 0.055 | 0.051 | 0.039 | 0.037 | 0.036 | 0.030 |
| 11.88 | 0.031 | 0.045 | 0.029 | 0.026 | 0.031 | 0.028 |
| 12.12 | 0.062 | 0.024 | 0.018 | 0.020 | 0.027 | 0.027 |
| 12.38 | 0.019 | 0.010 | 0.017 | 0.020 | 0.027 | 0.028 |
| 12.62 | 0.000 | 0.016 | 0.022 | 0.024 | 0.030 | 0.031 |
| 12.88 | 0.002 | 0.027 | 0.031 | 0.030 | 0.032 | 0.034 |
| 13.12 | 0.031 | 0.036 | 0.043 | 0.035 | 0.033 | 0.037 |
| 13.38 | 0.053 | 0.043 | 0.039 | 0.035 | 0.031 | 0.041 |
| 13.62 | 0.051 | 0.030 | 0.028 | 0.035 | 0.034 | 0.046 |
| 13.88 | 0.015 | 0.021 | 0.037 | 0.043 | 0.043 | 0.053 |
| 14.12 | 0.008 | 0.042 | 0.052 | 0.051 | 0.051 | 0.059 |
| 14.38 | 0.064 | 0.064 | 0.054 | 0.051 | 0.056 | 0.060 |
| 14.62 | 0.076 | 0.067 | 0.057 | 0.060 | 0.062 | 0.059 |
| 14.88 | 0.053 | 0.073 | 0.070 | 0.065 | 0.066 | 0.054 |
| 15.12 | 0.078 | 0.078 | 0.076 | 0.061 | 0.062 | 0.041 |
| 15.38 | 0.090 | 0.063 | 0.062 | 0.054 | 0.043 | 0.026 |
| 15.62 | 0.062 | 0.051 | 0.041 | 0.036 | 0.022 | 0.015 |
| 15.88 | 0.053 | 0.033 | 0.020 | 0.015 | 0.010 | 0.009 |
| 16.12 | 0.014 | 0.011 | 0.007 | 0.005 | 0.006 | 0.006 |
| 16.38 | 0.000 | 0.002 | 0.003 | 0.003 | 0.004 | 0.004 |
| 16.62 | 0.000 | 0.001 | 0.002 | 0.002 | 0.003 | 0.003 |
| 16.88 | 0.000 | 0.001 | 0.001 | 0.002 | 0.002 | 0.003 |
| 17.12 | 0.000 | 0.001 | 0.001 | 0.002 | 0.002 | 0.002 |
| 17.38 | 0.000 | 0.001 | 0.001 | 0.001 | 0.002 | 0.002 |
| 17.62 | 0.000 | 0.001 | 0.001 | 0.001 | 0.001 | 0.002 |
| 17.88 | 0.000 | 0.000 | 0.001 | 0.001 | 0.001 | 0.001 |
| 18.12 | 0.000 | 0.000 | 0.001 | 0.001 | 0.001 | 0.001 |

The spectrum of Ca in 1/THz, smoothed by a Gaussian of σ = 0.15 THz, up to 18.1 THz and without the empty rows:

| THz | Harmonic | 300 K | 500 K | 675 K | 850 K | 1050 K |
| --- | --- | --- | --- | --- | --- | --- |
| 0.12 | 0.006 | 0.003 | 0.004 | 0.005 | 0.005 | 0.013 |
| 0.38 | 0.008 | 0.010 | 0.015 | 0.013 | 0.013 | 0.027 |
| 0.62 | 0.017 | 0.018 | 0.030 | 0.026 | 0.029 | 0.047 |
| 0.88 | 0.031 | 0.027 | 0.046 | 0.039 | 0.048 | 0.068 |
| 1.12 | 0.036 | 0.037 | 0.056 | 0.049 | 0.062 | 0.087 |
| 1.38 | 0.045 | 0.052 | 0.063 | 0.061 | 0.072 | 0.105 |
| 1.62 | 0.052 | 0.074 | 0.071 | 0.074 | 0.086 | 0.121 |
| 1.88 | 0.072 | 0.077 | 0.078 | 0.085 | 0.108 | 0.132 |
| 2.12 | 0.066 | 0.073 | 0.091 | 0.101 | 0.133 | 0.149 |
| 2.38 | 0.067 | 0.107 | 0.127 | 0.134 | 0.165 | 0.169 |
| 2.62 | 0.127 | 0.177 | 0.174 | 0.180 | 0.190 | 0.182 |
| 2.88 | 0.195 | 0.230 | 0.204 | 0.208 | 0.201 | 0.188 |
| 3.12 | 0.188 | 0.242 | 0.219 | 0.206 | 0.205 | 0.186 |
| 3.38 | 0.199 | 0.233 | 0.221 | 0.193 | 0.200 | 0.172 |
| 3.62 | 0.214 | 0.201 | 0.200 | 0.170 | 0.178 | 0.152 |
| 3.88 | 0.208 | 0.163 | 0.162 | 0.150 | 0.157 | 0.149 |
| 4.12 | 0.158 | 0.140 | 0.143 | 0.150 | 0.149 | 0.150 |
| 4.38 | 0.114 | 0.142 | 0.153 | 0.151 | 0.146 | 0.139 |
| 4.62 | 0.174 | 0.146 | 0.153 | 0.147 | 0.144 | 0.126 |
| 4.88 | 0.174 | 0.135 | 0.143 | 0.140 | 0.132 | 0.118 |
| 5.12 | 0.150 | 0.119 | 0.127 | 0.128 | 0.122 | 0.111 |
| 5.38 | 0.078 | 0.112 | 0.114 | 0.128 | 0.113 | 0.104 |
| 5.62 | 0.064 | 0.129 | 0.115 | 0.129 | 0.100 | 0.096 |
| 5.88 | 0.156 | 0.134 | 0.108 | 0.113 | 0.091 | 0.096 |
| 6.12 | 0.194 | 0.099 | 0.093 | 0.097 | 0.089 | 0.100 |
| 6.38 | 0.094 | 0.069 | 0.081 | 0.097 | 0.091 | 0.099 |
| 6.62 | 0.054 | 0.063 | 0.079 | 0.098 | 0.097 | 0.095 |
| 6.88 | 0.067 | 0.066 | 0.085 | 0.101 | 0.101 | 0.087 |
| 7.12 | 0.081 | 0.072 | 0.094 | 0.104 | 0.098 | 0.080 |
| 7.38 | 0.076 | 0.079 | 0.105 | 0.100 | 0.094 | 0.081 |
| 7.62 | 0.069 | 0.096 | 0.114 | 0.098 | 0.089 | 0.080 |
| 7.88 | 0.096 | 0.123 | 0.112 | 0.095 | 0.079 | 0.071 |
| 8.12 | 0.128 | 0.141 | 0.095 | 0.080 | 0.066 | 0.061 |
| 8.38 | 0.199 | 0.121 | 0.070 | 0.063 | 0.053 | 0.052 |
| 8.62 | 0.138 | 0.074 | 0.046 | 0.048 | 0.043 | 0.044 |
| 8.88 | 0.063 | 0.038 | 0.032 | 0.038 | 0.037 | 0.037 |
| 9.12 | 0.017 | 0.031 | 0.029 | 0.033 | 0.033 | 0.030 |
| 9.38 | 0.026 | 0.037 | 0.027 | 0.028 | 0.027 | 0.025 |
| 9.62 | 0.058 | 0.031 | 0.020 | 0.021 | 0.021 | 0.021 |
| 9.88 | 0.015 | 0.016 | 0.014 | 0.016 | 0.018 | 0.018 |
| 10.12 | 0.000 | 0.008 | 0.011 | 0.013 | 0.016 | 0.015 |
| 10.38 | 0.000 | 0.007 | 0.010 | 0.012 | 0.013 | 0.012 |
| 10.62 | 0.001 | 0.007 | 0.008 | 0.010 | 0.010 | 0.011 |
| 10.88 | 0.007 | 0.006 | 0.007 | 0.008 | 0.008 | 0.009 |
| 11.12 | 0.007 | 0.004 | 0.005 | 0.007 | 0.007 | 0.008 |
| 11.38 | 0.001 | 0.003 | 0.004 | 0.005 | 0.006 | 0.007 |
| 11.62 | 0.001 | 0.003 | 0.004 | 0.005 | 0.005 | 0.006 |
| 11.88 | 0.000 | 0.002 | 0.003 | 0.004 | 0.004 | 0.005 |
| 12.12 | 0.000 | 0.002 | 0.003 | 0.003 | 0.004 | 0.005 |
| 12.38 | 0.000 | 0.001 | 0.002 | 0.003 | 0.003 | 0.004 |
| 12.62 | 0.000 | 0.001 | 0.002 | 0.003 | 0.003 | 0.004 |
| 12.88 | 0.000 | 0.001 | 0.002 | 0.002 | 0.003 | 0.003 |
| 13.12 | 0.000 | 0.001 | 0.002 | 0.002 | 0.003 | 0.003 |
| 13.38 | 0.000 | 0.001 | 0.001 | 0.002 | 0.002 | 0.002 |
| 13.62 | 0.000 | 0.001 | 0.001 | 0.002 | 0.002 | 0.002 |
| 13.88 | 0.000 | 0.001 | 0.001 | 0.002 | 0.002 | 0.002 |
| 14.12 | 0.000 | 0.001 | 0.001 | 0.002 | 0.002 | 0.002 |
| 14.38 | 0.000 | 0.001 | 0.001 | 0.002 | 0.002 | 0.002 |
| 14.62 | 0.001 | 0.001 | 0.001 | 0.002 | 0.002 | 0.002 |
| 14.88 | 0.001 | 0.001 | 0.002 | 0.002 | 0.002 | 0.002 |
| 15.12 | 0.001 | 0.001 | 0.002 | 0.001 | 0.001 | 0.001 |
| 15.38 | 0.001 | 0.001 | 0.001 | 0.001 | 0.001 | 0.001 |
| 15.62 | 0.000 | 0.001 | 0.001 | 0.001 | 0.001 | 0.001 |
| 15.88 | 0.000 | 0.000 | 0.001 | 0.001 | 0.001 | 0.001 |
| 16.12 | 0.000 | 0.000 | 0.000 | 0.001 | 0.001 | 0.001 |
| 16.38 | 0.000 | 0.000 | 0.000 | 0.001 | 0.001 | 0.001 |
| 16.62 | 0.000 | 0.000 | 0.000 | 0.000 | 0.001 | 0.001 |
| 16.88 | 0.000 | 0.000 | 0.000 | 0.000 | 0.000 | 0.001 |
| 17.12 | 0.000 | 0.000 | 0.000 | 0.000 | 0.000 | 0.001 |

The spectrum of Se in 1/THz, smoothed by a Gaussian of σ = 0.15 THz, up to 18.1 THz and without the empty rows:

| THz | Harmonic | 300 K | 500 K | 675 K | 850 K | 1050 K |
| --- | --- | --- | --- | --- | --- | --- |
| 0.12 | 0.012 | 0.011 | 0.028 | 0.045 | 0.062 | 0.107 |
| 0.38 | 0.036 | 0.057 | 0.108 | 0.114 | 0.146 | 0.208 |
| 0.62 | 0.147 | 0.143 | 0.205 | 0.189 | 0.223 | 0.273 |
| 0.88 | 0.222 | 0.200 | 0.250 | 0.216 | 0.240 | 0.273 |
| 1.12 | 0.214 | 0.220 | 0.241 | 0.209 | 0.218 | 0.249 |
| 1.38 | 0.226 | 0.231 | 0.216 | 0.211 | 0.200 | 0.220 |
| 1.62 | 0.206 | 0.238 | 0.205 | 0.211 | 0.190 | 0.193 |
| 1.88 | 0.204 | 0.217 | 0.194 | 0.200 | 0.172 | 0.173 |
| 2.12 | 0.213 | 0.185 | 0.182 | 0.190 | 0.159 | 0.156 |
| 2.38 | 0.179 | 0.180 | 0.174 | 0.171 | 0.157 | 0.143 |
| 2.62 | 0.185 | 0.165 | 0.156 | 0.149 | 0.148 | 0.130 |
| 2.88 | 0.144 | 0.133 | 0.131 | 0.128 | 0.135 | 0.117 |
| 3.12 | 0.118 | 0.105 | 0.115 | 0.116 | 0.121 | 0.108 |
| 3.38 | 0.096 | 0.094 | 0.111 | 0.110 | 0.108 | 0.105 |
| 3.62 | 0.107 | 0.098 | 0.109 | 0.112 | 0.110 | 0.098 |
| 3.88 | 0.105 | 0.114 | 0.121 | 0.121 | 0.115 | 0.088 |
| 4.12 | 0.133 | 0.142 | 0.139 | 0.116 | 0.106 | 0.077 |
| 4.38 | 0.162 | 0.134 | 0.116 | 0.096 | 0.085 | 0.069 |
| 4.62 | 0.102 | 0.082 | 0.068 | 0.068 | 0.065 | 0.060 |
| 4.88 | 0.050 | 0.039 | 0.038 | 0.044 | 0.051 | 0.047 |
| 5.12 | 0.016 | 0.026 | 0.028 | 0.031 | 0.038 | 0.034 |
| 5.38 | 0.029 | 0.022 | 0.021 | 0.024 | 0.028 | 0.027 |
| 5.62 | 0.015 | 0.015 | 0.016 | 0.021 | 0.024 | 0.024 |
| 5.88 | 0.005 | 0.013 | 0.017 | 0.023 | 0.023 | 0.024 |
| 6.12 | 0.011 | 0.017 | 0.021 | 0.028 | 0.026 | 0.025 |
| 6.38 | 0.024 | 0.019 | 0.026 | 0.033 | 0.036 | 0.028 |
| 6.62 | 0.011 | 0.035 | 0.041 | 0.046 | 0.048 | 0.036 |
| 6.88 | 0.017 | 0.090 | 0.068 | 0.071 | 0.062 | 0.050 |
| 7.12 | 0.110 | 0.153 | 0.098 | 0.100 | 0.079 | 0.067 |
| 7.38 | 0.177 | 0.177 | 0.115 | 0.112 | 0.098 | 0.085 |
| 7.62 | 0.193 | 0.113 | 0.095 | 0.098 | 0.106 | 0.094 |
| 7.88 | 0.025 | 0.048 | 0.070 | 0.084 | 0.095 | 0.088 |
| 8.12 | 0.037 | 0.058 | 0.074 | 0.076 | 0.074 | 0.068 |
| 8.38 | 0.109 | 0.056 | 0.060 | 0.052 | 0.050 | 0.046 |
| 8.62 | 0.033 | 0.031 | 0.031 | 0.026 | 0.031 | 0.030 |
| 8.88 | 0.022 | 0.016 | 0.016 | 0.016 | 0.021 | 0.023 |
| 9.12 | 0.012 | 0.008 | 0.009 | 0.012 | 0.017 | 0.019 |
| 9.38 | 0.002 | 0.004 | 0.006 | 0.011 | 0.015 | 0.020 |
| 9.62 | 0.001 | 0.003 | 0.005 | 0.010 | 0.016 | 0.021 |
| 9.88 | 0.000 | 0.005 | 0.006 | 0.013 | 0.017 | 0.023 |
| 10.12 | 0.000 | 0.012 | 0.010 | 0.020 | 0.021 | 0.025 |
| 10.38 | 0.009 | 0.020 | 0.019 | 0.029 | 0.025 | 0.027 |
| 10.62 | 0.024 | 0.028 | 0.029 | 0.035 | 0.029 | 0.026 |
| 10.88 | 0.020 | 0.040 | 0.033 | 0.036 | 0.028 | 0.024 |
| 11.12 | 0.060 | 0.042 | 0.031 | 0.034 | 0.024 | 0.021 |
| 11.38 | 0.030 | 0.041 | 0.028 | 0.029 | 0.021 | 0.018 |
| 11.62 | 0.053 | 0.032 | 0.022 | 0.020 | 0.018 | 0.014 |
| 11.88 | 0.014 | 0.019 | 0.014 | 0.012 | 0.013 | 0.010 |
| 12.12 | 0.021 | 0.009 | 0.006 | 0.007 | 0.009 | 0.009 |
| 12.38 | 0.010 | 0.003 | 0.003 | 0.005 | 0.008 | 0.008 |
| 12.62 | 0.000 | 0.001 | 0.004 | 0.005 | 0.009 | 0.008 |
| 12.88 | 0.000 | 0.003 | 0.009 | 0.008 | 0.010 | 0.008 |
| 13.12 | 0.002 | 0.010 | 0.018 | 0.011 | 0.010 | 0.006 |
| 13.38 | 0.022 | 0.015 | 0.015 | 0.008 | 0.006 | 0.004 |
| 13.62 | 0.013 | 0.008 | 0.006 | 0.004 | 0.003 | 0.003 |
| 13.88 | 0.001 | 0.002 | 0.002 | 0.002 | 0.002 | 0.002 |
| 14.12 | 0.000 | 0.001 | 0.001 | 0.002 | 0.002 | 0.002 |
| 14.38 | 0.000 | 0.001 | 0.001 | 0.002 | 0.002 | 0.002 |
| 14.62 | 0.000 | 0.001 | 0.001 | 0.002 | 0.002 | 0.002 |
| 14.88 | 0.000 | 0.001 | 0.001 | 0.001 | 0.002 | 0.001 |
| 15.12 | 0.000 | 0.001 | 0.001 | 0.001 | 0.001 | 0.001 |
| 15.38 | 0.000 | 0.001 | 0.001 | 0.001 | 0.001 | 0.001 |
| 15.62 | 0.000 | 0.000 | 0.001 | 0.001 | 0.001 | 0.001 |
| 15.88 | 0.000 | 0.000 | 0.000 | 0.001 | 0.001 | 0.001 |
| 16.12 | 0.000 | 0.000 | 0.000 | 0.001 | 0.001 | 0.001 |
| 16.38 | 0.000 | 0.000 | 0.000 | 0.000 | 0.001 | 0.001 |

The spectrum of Hf in 1/THz, smoothed by a Gaussian of σ = 0.15 THz, up to 18.1 THz and without the empty rows:

| THz | Harmonic | 300 K | 500 K | 675 K | 850 K | 1050 K |
| --- | --- | --- | --- | --- | --- | --- |
| 0.12 | 0.027 | 0.014 | 0.020 | 0.026 | 0.022 | 0.045 |
| 0.38 | 0.040 | 0.045 | 0.069 | 0.065 | 0.064 | 0.095 |
| 0.62 | 0.092 | 0.090 | 0.130 | 0.120 | 0.118 | 0.148 |
| 0.88 | 0.153 | 0.138 | 0.189 | 0.165 | 0.166 | 0.186 |
| 1.12 | 0.190 | 0.176 | 0.225 | 0.179 | 0.206 | 0.207 |
| 1.38 | 0.196 | 0.207 | 0.216 | 0.185 | 0.230 | 0.218 |
| 1.62 | 0.194 | 0.223 | 0.207 | 0.208 | 0.234 | 0.230 |
| 1.88 | 0.189 | 0.215 | 0.219 | 0.236 | 0.236 | 0.239 |
| 2.12 | 0.227 | 0.226 | 0.229 | 0.244 | 0.241 | 0.236 |
| 2.38 | 0.245 | 0.245 | 0.225 | 0.241 | 0.234 | 0.233 |
| 2.62 | 0.231 | 0.238 | 0.219 | 0.238 | 0.213 | 0.218 |
| 2.88 | 0.218 | 0.222 | 0.207 | 0.220 | 0.193 | 0.191 |
| 3.12 | 0.198 | 0.198 | 0.190 | 0.191 | 0.185 | 0.173 |
| 3.38 | 0.177 | 0.169 | 0.167 | 0.154 | 0.163 | 0.149 |
| 3.62 | 0.161 | 0.130 | 0.124 | 0.112 | 0.124 | 0.115 |
| 3.88 | 0.105 | 0.087 | 0.081 | 0.083 | 0.103 | 0.093 |
| 4.12 | 0.048 | 0.067 | 0.070 | 0.078 | 0.096 | 0.078 |
| 4.38 | 0.049 | 0.081 | 0.082 | 0.080 | 0.080 | 0.062 |
| 4.62 | 0.102 | 0.090 | 0.077 | 0.066 | 0.061 | 0.050 |
| 4.88 | 0.098 | 0.065 | 0.052 | 0.044 | 0.045 | 0.042 |
| 5.12 | 0.038 | 0.037 | 0.034 | 0.034 | 0.034 | 0.034 |
| 5.38 | 0.021 | 0.026 | 0.027 | 0.030 | 0.031 | 0.030 |
| 5.62 | 0.013 | 0.024 | 0.027 | 0.029 | 0.030 | 0.031 |
| 5.88 | 0.022 | 0.026 | 0.029 | 0.030 | 0.032 | 0.033 |
| 6.12 | 0.027 | 0.030 | 0.032 | 0.034 | 0.034 | 0.036 |
| 6.38 | 0.040 | 0.037 | 0.037 | 0.041 | 0.036 | 0.041 |
| 6.62 | 0.045 | 0.045 | 0.042 | 0.045 | 0.037 | 0.044 |
| 6.88 | 0.045 | 0.049 | 0.047 | 0.048 | 0.041 | 0.048 |
| 7.12 | 0.042 | 0.063 | 0.052 | 0.056 | 0.050 | 0.056 |
| 7.38 | 0.069 | 0.067 | 0.053 | 0.064 | 0.062 | 0.064 |
| 7.62 | 0.049 | 0.058 | 0.058 | 0.071 | 0.073 | 0.069 |
| 7.88 | 0.039 | 0.067 | 0.066 | 0.084 | 0.080 | 0.072 |
| 8.12 | 0.072 | 0.080 | 0.084 | 0.100 | 0.086 | 0.072 |
| 8.38 | 0.078 | 0.106 | 0.102 | 0.104 | 0.086 | 0.069 |
| 8.62 | 0.136 | 0.121 | 0.095 | 0.086 | 0.073 | 0.060 |
| 8.88 | 0.132 | 0.089 | 0.068 | 0.058 | 0.052 | 0.047 |
| 9.12 | 0.074 | 0.051 | 0.042 | 0.036 | 0.032 | 0.034 |
| 9.38 | 0.042 | 0.027 | 0.023 | 0.020 | 0.019 | 0.024 |
| 9.62 | 0.019 | 0.012 | 0.011 | 0.012 | 0.013 | 0.017 |
| 9.88 | 0.003 | 0.005 | 0.007 | 0.009 | 0.010 | 0.012 |
| 10.12 | 0.000 | 0.004 | 0.007 | 0.008 | 0.008 | 0.009 |
| 10.38 | 0.000 | 0.005 | 0.007 | 0.007 | 0.006 | 0.007 |
| 10.62 | 0.001 | 0.006 | 0.006 | 0.005 | 0.005 | 0.005 |
| 10.88 | 0.008 | 0.004 | 0.003 | 0.004 | 0.004 | 0.004 |
| 11.12 | 0.008 | 0.002 | 0.002 | 0.003 | 0.003 | 0.004 |
| 11.38 | 0.001 | 0.001 | 0.002 | 0.002 | 0.003 | 0.003 |
| 11.62 | 0.001 | 0.001 | 0.001 | 0.002 | 0.002 | 0.003 |
| 11.88 | 0.000 | 0.001 | 0.001 | 0.002 | 0.002 | 0.003 |
| 12.12 | 0.001 | 0.001 | 0.001 | 0.002 | 0.002 | 0.003 |
| 12.38 | 0.000 | 0.001 | 0.001 | 0.001 | 0.002 | 0.003 |
| 12.62 | 0.000 | 0.001 | 0.001 | 0.001 | 0.002 | 0.002 |
| 12.88 | 0.000 | 0.001 | 0.002 | 0.002 | 0.002 | 0.002 |
| 13.12 | 0.000 | 0.002 | 0.003 | 0.002 | 0.002 | 0.002 |
| 13.38 | 0.002 | 0.002 | 0.002 | 0.002 | 0.002 | 0.002 |
| 13.62 | 0.001 | 0.001 | 0.001 | 0.001 | 0.001 | 0.002 |
| 13.88 | 0.000 | 0.001 | 0.001 | 0.001 | 0.001 | 0.002 |
| 14.12 | 0.000 | 0.001 | 0.001 | 0.001 | 0.001 | 0.002 |
| 14.38 | 0.001 | 0.001 | 0.001 | 0.001 | 0.001 | 0.002 |
| 14.62 | 0.001 | 0.001 | 0.001 | 0.001 | 0.002 | 0.002 |
| 14.88 | 0.000 | 0.001 | 0.001 | 0.002 | 0.002 | 0.002 |
| 15.12 | 0.001 | 0.001 | 0.002 | 0.002 | 0.002 | 0.002 |
| 15.38 | 0.001 | 0.001 | 0.002 | 0.002 | 0.002 | 0.002 |
| 15.62 | 0.001 | 0.001 | 0.001 | 0.002 | 0.001 | 0.001 |
| 15.88 | 0.001 | 0.001 | 0.001 | 0.001 | 0.001 | 0.001 |
| 16.12 | 0.000 | 0.000 | 0.001 | 0.001 | 0.001 | 0.001 |
| 16.38 | 0.000 | 0.000 | 0.001 | 0.001 | 0.001 | 0.001 |
| 16.62 | 0.000 | 0.000 | 0.001 | 0.001 | 0.001 | 0.001 |
| 16.88 | 0.000 | 0.000 | 0.000 | 0.001 | 0.001 | 0.001 |
| 17.12 | 0.000 | 0.000 | 0.000 | 0.000 | 0.000 | 0.001 |

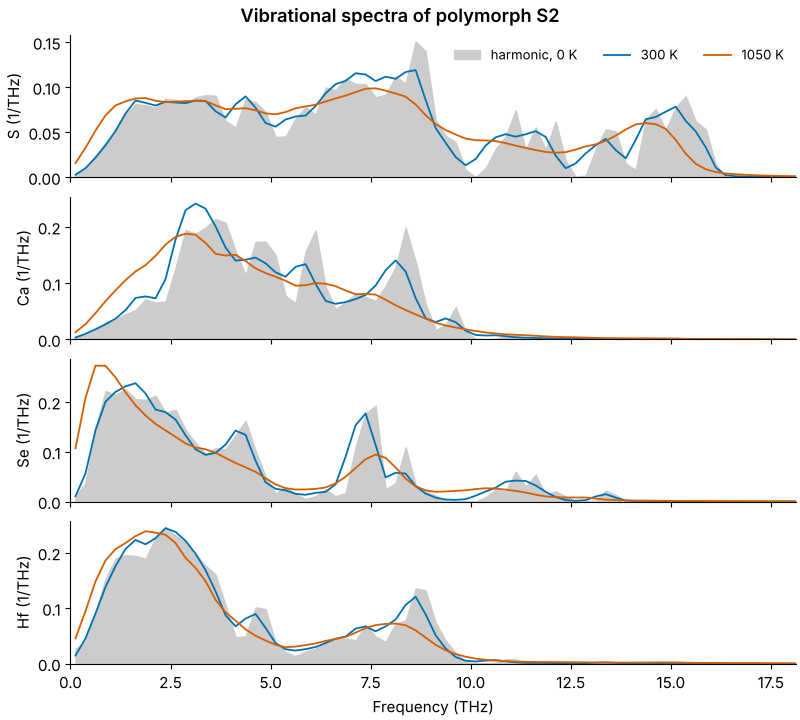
Each element's vibrational spectrum in polymorph S2, from its velocities at 300 and 1050 K, over the harmonic spectrum of the same box at 0 K (grey). Each curve has an area of 1.

Each element's mean frequency is the first moment of its spectrum before smoothing, from 0.2 THz to a quarter above the highest harmonic mode. Broad tails count in it, so it can rise while the peaks fall. The table has it in THz, with the error from the scatter between parts of the run, and its change from the harmonic one.

| Element | Harmonic | 300 K | 500 K | 675 K | 850 K | 1050 K |
| --- | --- | --- | --- | --- | --- | --- |
| S | 7.50 | 7.45 ± 0.05 (−0.7%) | 7.20 ± 0.05 (−4.0%) | 7.23 ± 0.05 (−3.7%) | 7.12 ± 0.06 (−5.0%) | 7.00 ± 0.03 (−6.6%) |
| Ca | 5.13 | 4.94 ± 0.03 (−3.7%) | 4.81 ± 0.03 (−6.1%) | 4.88 ± 0.05 (−4.9%) | 4.72 ± 0.04 (−8.0%) | 4.56 ± 0.04 (−11.0%) |
| Se | 4.11 | 4.14 ± 0.11 (+0.8%) | 3.89 ± 0.06 (−5.3%) | 4.01 ± 0.06 (−2.4%) | 3.95 ± 0.05 (−3.8%) | 3.68 ± 0.09 (−10.4%) |
| Hf | 3.88 | 3.89 ± 0.07 (+0.3%) | 3.70 ± 0.01 (−4.6%) | 3.80 ± 0.07 (−2.0%) | 3.69 ± 0.02 (−4.9%) | 3.61 ± 0.01 (−6.8%) |

